# Simulated properties of Rb3SrCaCdCl9, polymorph F1

The nominal charges in Rb3SrCaCdCl9 are Rb +1, Sr +2, Ca +2, Cd +2 and Cl -1. A structure search gave the polymorphs and their orderings their names. “The learned potential” is the interatomic potential of that search. Our DFT code, like VASP, is a plane-wave DFT code. These logs supplement a report on the compound, whose other calculations supply the inputs that aren't derived here.

F1-1, one ordering of polymorph F1, as relaxed in r²SCAN+rVV10 with no U, in fractional coordinates:
P1; a 10.582, b 12.939, c 14.976, α 72.5, β 88.4, γ 66.6
Rb 0.450 0.135 0.610
Rb 0.629 0.815 0.933
Rb 0.702 0.512 0.737
Rb 0.889 0.191 0.058
Rb 0.118 0.804 0.941
Rb 0.291 0.490 0.262
Rb 0.364 0.176 0.068
Rb 0.541 0.865 0.384
Rb 0.784 0.477 0.275
Rb 0.965 0.152 0.597
Rb 0.040 0.851 0.398
Rb 0.210 0.523 0.728
Sr 0.664 0.167 0.830
Sr 0.664 0.166 0.337
Sr 0.000 0.498 0.502
Sr 0.332 0.833 0.663
Ca 0.833 0.831 0.165
Ca 0.999 0.498 0.998
Ca 0.331 0.834 0.165
Ca 0.499 0.499 0.002
Cd 0.833 0.829 0.669
Cd 0.496 0.504 0.497
Cd 0.166 0.163 0.836
Cd 0.164 0.170 0.327
Cl 0.384 0.631 0.824
Cl 0.593 0.827 0.715
Cl 0.433 0.104 0.854
Cl 0.887 0.643 0.103
Cl 0.514 0.370 0.673
Cl 0.894 0.637 0.623
Cl 0.815 0.966 0.986
Cl 0.462 0.683 0.554
Cl 0.898 0.227 0.814
Cl 0.747 0.505 0.956
Cl 0.429 0.696 0.054
Cl 0.950 0.693 0.843
Cl 0.046 0.308 0.156
Cl 0.250 0.492 0.043
Cl 0.109 0.777 0.186
Cl 0.533 0.321 0.443
Cl 0.188 0.023 0.010
Cl 0.568 0.299 0.956
Cl 0.473 0.642 0.320
Cl 0.114 0.347 0.897
Cl 0.556 0.888 0.145
Cl 0.403 0.175 0.283
Cl 0.104 0.356 0.382
Cl 0.614 0.369 0.179
Cl 0.716 0.959 0.495
Cl 0.930 0.158 0.378
Cl 0.766 0.437 0.516
Cl 0.209 0.985 0.773
Cl 0.850 0.696 0.344
Cl 0.226 0.982 0.271
Cl 0.150 0.299 0.662
Cl 0.784 0.019 0.224
Cl 0.227 0.566 0.481
Cl 0.070 0.835 0.620
Cl 0.772 0.022 0.712
Cl 0.281 0.034 0.500
Rb has 8 Cl at 3.23–3.74 Å; Sr has 6 Cl at 2.83–2.86 Å; Ca has 6 Cl at 2.68–2.74 Å; Cd has 6 Cl at 2.60–2.67 Å.
By those neighbours, the Rb polyhedra share corners and edges with one another and form a three-dimensional network; no two Sr share an anion; the Ca polyhedra share corners with one another and form chains; no two Cd share an anion. All the bonds between cations and anions together form a three-dimensional network.

F1-149, an ordering of polymorph F1, as relaxed in r²SCAN+rVV10 with no U, in fractional coordinates:
P1; a 10.575, b 12.926, c 14.992, α 72.6, β 88.6, γ 66.6
Rb 0.526 0.485 0.997
Rb 0.044 0.496 0.983
Rb 0.874 0.799 0.677
Rb 0.373 0.811 0.668
Rb 0.201 0.140 0.335
Rb 0.719 0.154 0.325
Rb 0.450 0.508 0.473
Rb 0.968 0.518 0.461
Rb 0.793 0.851 0.122
Rb 0.292 0.859 0.110
Rb 0.123 0.172 0.793
Rb 0.641 0.191 0.783
Sr 0.414 0.167 0.063
Sr 0.751 0.497 0.231
Sr 0.086 0.830 0.395
Sr 0.416 0.167 0.558
Ca 0.585 0.831 0.893
Ca 0.916 0.168 0.054
Ca 0.585 0.828 0.396
Ca 0.752 0.497 0.726
Cd 0.246 0.505 0.224
Cd 0.084 0.831 0.893
Cd 0.251 0.498 0.732
Cd 0.919 0.160 0.565
Cl 0.367 0.368 0.901
Cl 0.981 0.976 0.993
Cl 0.863 0.782 0.912
Cl 0.978 0.566 0.213
Cl 0.217 0.649 0.047
Cl 0.183 0.685 0.793
Cl 0.605 0.699 0.073
Cl 0.279 0.326 0.165
Cl 0.159 0.172 0.006
Cl 0.306 0.879 0.874
Cl 0.562 0.965 0.713
Cl 0.521 0.033 0.434
Cl 0.037 0.030 0.232
Cl 0.649 0.641 0.833
Cl 0.517 0.437 0.237
Cl 0.677 0.157 0.110
Cl 0.793 0.309 0.880
Cl 0.853 0.364 0.105
Cl 0.268 0.369 0.400
Cl 0.956 0.981 0.505
Cl 0.831 0.828 0.344
Cl 0.009 0.486 0.770
Cl 0.137 0.632 0.561
Cl 0.222 0.679 0.287
Cl 0.705 0.692 0.576
Cl 0.318 0.310 0.678
Cl 0.185 0.103 0.581
Cl 0.339 0.831 0.449
Cl 0.464 0.958 0.217
Cl 0.535 0.021 0.948
Cl 0.948 0.015 0.740
Cl 0.648 0.624 0.358
Cl 0.491 0.511 0.688
Cl 0.651 0.224 0.544
Cl 0.901 0.296 0.390
Cl 0.864 0.343 0.626
Rb has 7 to 9 Cl at 3.22–3.84 Å (uncounted ones from 3.90); Sr has 6 Cl at 2.81–2.87 Å; Ca has 6 Cl at 2.67–2.77 Å; Cd has 6 Cl at 2.59–2.69 Å.
By those neighbours, the Rb polyhedra share corners, edges and faces with one another and form a three-dimensional network; no two Sr share an anion; the Ca polyhedra share corners with one another and form isolated groups; the Cd polyhedra share corners with one another and form isolated groups. All the bonds between cations and anions together form a three-dimensional network.

F1-1201, an ordering of polymorph F1, as relaxed in r²SCAN+rVV10 with no U, in fractional coordinates:
P1; a 10.586, b 12.894, c 15.051, α 72.6, β 88.8, γ 66.4
Rb 0.438 0.141 0.619
Rb 0.626 0.837 0.913
Rb 0.715 0.508 0.728
Rb 0.878 0.198 0.045
Rb 0.101 0.835 0.920
Rb 0.291 0.479 0.268
Rb 0.367 0.187 0.054
Rb 0.557 0.835 0.405
Rb 0.793 0.475 0.282
Rb 0.957 0.154 0.611
Rb 0.039 0.829 0.423
Rb 0.225 0.513 0.725
Sr 0.332 0.834 0.164
Sr 0.492 0.508 0.994
Sr 0.671 0.161 0.332
Sr 0.167 0.161 0.336
Ca 0.835 0.831 0.165
Ca 0.991 0.502 0.998
Ca 0.833 0.830 0.669
Ca 0.500 0.493 0.503
Cd 0.665 0.164 0.833
Cd 0.000 0.499 0.502
Cd 0.333 0.833 0.666
Cd 0.162 0.172 0.830
Cl 0.362 0.654 0.809
Cl 0.589 0.810 0.707
Cl 0.433 0.127 0.848
Cl 0.856 0.652 0.097
Cl 0.540 0.348 0.683
Cl 0.910 0.637 0.606
Cl 0.794 0.982 0.983
Cl 0.430 0.682 0.567
Cl 0.893 0.209 0.815
Cl 0.750 0.507 0.941
Cl 0.425 0.726 0.024
Cl 0.954 0.691 0.844
Cl 0.035 0.309 0.151
Cl 0.242 0.488 0.048
Cl 0.111 0.761 0.162
Cl 0.537 0.306 0.446
Cl 0.186 0.040 0.004
Cl 0.566 0.303 0.934
Cl 0.478 0.626 0.322
Cl 0.103 0.356 0.889
Cl 0.558 0.901 0.163
Cl 0.415 0.171 0.272
Cl 0.105 0.361 0.401
Cl 0.620 0.372 0.179
Cl 0.715 0.961 0.493
Cl 0.912 0.169 0.397
Cl 0.777 0.452 0.518
Cl 0.239 0.988 0.767
Cl 0.870 0.684 0.348
Cl 0.230 0.945 0.301
Cl 0.127 0.314 0.657
Cl 0.827 0.009 0.228
Cl 0.223 0.543 0.489
Cl 0.075 0.856 0.630
Cl 0.756 0.023 0.731
Cl 0.301 0.012 0.521
Rb has 7 to 9 Cl at 3.19–3.94 Å (uncounted ones from 3.93); Sr has 6 Cl at 2.79–2.88 Å; Ca has 6 Cl at 2.68–2.77 Å; Cd has 6 Cl at 2.56–2.72 Å.
By those neighbours, the Rb polyhedra share corners, edges and faces with one another and form a three-dimensional network; the Sr polyhedra share corners with one another and form sheets; the Ca polyhedra share corners with one another and form isolated groups; the Cd polyhedra share corners with one another and form chains. All the bonds between cations and anions together form a three-dimensional network.

F1-2302, an ordering of polymorph F1, as relaxed in r²SCAN+rVV10 with no U, in fractional coordinates:
P1; a 10.583, b 12.884, c 15.046, α 72.5, β 88.7, γ 66.6
Rb 0.448 0.139 0.611
Rb 0.635 0.822 0.924
Rb 0.698 0.519 0.723
Rb 0.876 0.183 0.057
Rb 0.110 0.818 0.938
Rb 0.277 0.489 0.276
Rb 0.384 0.167 0.074
Rb 0.559 0.843 0.397
Rb 0.782 0.479 0.281
Rb 0.955 0.157 0.598
Rb 0.040 0.840 0.404
Rb 0.214 0.535 0.711
Sr 0.003 0.497 0.003
Sr 0.497 0.505 0.992
Sr 0.665 0.165 0.332
Sr 0.165 0.169 0.831
Ca 0.333 0.831 0.169
Ca 0.831 0.833 0.666
Ca 0.495 0.499 0.502
Ca 0.166 0.159 0.338
Cd 0.833 0.831 0.164
Cd 0.665 0.164 0.833
Cd 0.995 0.503 0.496
Cd 0.328 0.836 0.661
Cl 0.370 0.651 0.807
Cl 0.582 0.820 0.707
Cl 0.457 0.104 0.847
Cl 0.869 0.653 0.108
Cl 0.527 0.353 0.682
Cl 0.899 0.641 0.602
Cl 0.802 0.975 0.987
Cl 0.430 0.691 0.561
Cl 0.876 0.222 0.816
Cl 0.755 0.499 0.937
Cl 0.430 0.714 0.044
Cl 0.953 0.699 0.841
Cl 0.042 0.294 0.162
Cl 0.250 0.502 0.061
Cl 0.102 0.780 0.179
Cl 0.545 0.313 0.443
Cl 0.191 0.028 0.021
Cl 0.564 0.294 0.941
Cl 0.467 0.636 0.321
Cl 0.154 0.357 0.894
Cl 0.564 0.880 0.159
Cl 0.400 0.180 0.285
Cl 0.092 0.357 0.396
Cl 0.636 0.363 0.175
Cl 0.708 0.967 0.493
Cl 0.927 0.148 0.389
Cl 0.771 0.455 0.515
Cl 0.220 0.975 0.763
Cl 0.869 0.685 0.345
Cl 0.240 0.961 0.287
Cl 0.130 0.320 0.643
Cl 0.786 0.007 0.227
Cl 0.218 0.551 0.481
Cl 0.077 0.848 0.619
Cl 0.765 0.028 0.725
Cl 0.292 0.019 0.515
Rb has 7 to 9 Cl at 3.20–3.88 Å (uncounted ones from 3.92); Sr has 6 Cl at 2.80–2.86 Å; Ca has 6 Cl at 2.66–2.76 Å; Cd has 6 Cl at 2.56–2.73 Å.
By those neighbours, the Rb polyhedra share corners, edges and faces with one another and form a three-dimensional network; the Sr polyhedra share corners with one another and form chains; the Ca polyhedra share corners with one another and form isolated groups; the Cd polyhedra share corners with one another and form isolated groups. All the bonds between cations and anions together form a three-dimensional network.

A calculation below may use another cell or other axes, or relax the structure again.

## Charges and bonding of Rb3SrCaCdCl9 in polymorph F1

Values are weighted means over 3 orderings of this polymorph, ordering F1-1 (P1) (37%), ordering F1-149 (P1) (36%) and ordering F1-1201 (P1) (23%), which together stand for 96% of its weight at 300 K. Each one's share includes the orderings that it stands for, which have no DFT of their own.

Bader's analysis divides space at the surfaces across which the electron density has no gradient, so that each nucleus has a basin. The basins were found in the density of all electrons, rebuilt from the projector-augmented waves, with the weights of Yu and Trinkle in critic2. The smooth valence density was then added up in them, since a grid can't resolve the cusps at the nuclei.

### Ordering F1-1 (P1)

The cell has 60 atoms, and these vectors in Å, which fix the axes x, y and z and all fractional coordinates: a₁ = (10.5819, 0.0026, -0.0023); a₂ = (5.1398, 11.8741, 0.0144); a₃ = (0.4184, 4.7222, 14.2061). The density is that of r²SCAN+rVV10 in VASP at 600 eV, on a 2×2×2 mesh of k-points, and is tabulated on a grid of 160×192×216 points.

```
       N       E                     dE             d eps       ncg     rms          rms(c)
DAV:   1    -0.742430810292E+03   -0.74243E+03   -0.17610E+01  5328   0.106E+01    0.167E+01
DAV:   2    -0.742325732841E+03    0.10508E+00   -0.27492E+00  7744   0.473E+00    0.207E+01
DAV:   3    -0.742304962655E+03    0.20770E-01   -0.26774E-01  9176   0.150E+00    0.144E+01
DAV:   4    -0.742206501351E+03    0.98461E-01   -0.45843E-01  6104   0.175E+00    0.397E+00
DAV:   5    -0.742231227716E+03   -0.24726E-01   -0.26858E-01  7536   0.103E+00    0.789E+00
DAV:   6    -0.742227538748E+03    0.36890E-02   -0.26701E-02  8976   0.483E-01    0.735E+00
DAV:   7    -0.742227558477E+03   -0.19729E-04   -0.28990E-02  6976   0.322E-01    0.196E+00
DAV:   8    -0.742225327229E+03    0.22312E-02   -0.54530E-03  7320   0.233E-01    0.194E+00
DAV:   9    -0.742225009677E+03    0.31755E-03   -0.50005E-03  7552   0.124E-01    0.208E+00
DAV:  10    -0.742225103075E+03   -0.93398E-04   -0.74555E-04  6832   0.716E-02    0.217E+00
DAV:  11    -0.742225026921E+03    0.76153E-04   -0.10369E-04  5472   0.380E-02    0.211E+00
DAV:  12    -0.742224887892E+03    0.13903E-03   -0.96150E-05  5104   0.381E-02    0.142E+00
DAV:  13    -0.742224783791E+03    0.10410E-03   -0.23002E-04  6600   0.470E-02    0.560E-01
DAV:  14    -0.742224782661E+03    0.11305E-05   -0.21648E-04  5960   0.289E-02    0.429E-01
DAV:  15    -0.742224749805E+03    0.32855E-04   -0.20085E-05  3768   0.251E-02    0.294E-01
DAV:  16    -0.742224728232E+03    0.21574E-04   -0.18885E-04  5840   0.336E-02    0.216E-01
DAV:  17    -0.742224736847E+03   -0.86151E-05   -0.96520E-05  5600   0.267E-02
   1 F= -.74222474E+03 E0= -.74222474E+03  d E =-.557400E-13
```

This is critic2's table, with the atoms in order of atomic number. Volumes are in bohr³, each of 0.14818 Å³. The last column has the valence electrons in each basin, and the columns cp, ncp and mult, which label the sites, aren't used. Nor are Pop and Lap, the sums of the whole density and its Laplacian, which the cusps spoil.

```
* Integrated atomic properties
# Integrable properties 1 to 4
# Id   cp   ncp   Name  Z   mult     Volume            Pop             Lap          electrons
  1    1    1      Cl   17  --   2.39095484E+02  1.76840354E+01  5.26413867E-01  7.82181522E+00
  2    2    2      Cl   17  --   2.30098752E+02  1.74455186E+01 -1.42903318E+00  7.76286027E+00
  3    3    3      Cl   17  --   2.32029071E+02  1.73903829E+01 -3.25648953E+00  7.76277615E+00
  4    4    4      Cl   17  --   2.38706056E+02  1.74706730E+01 -5.52195770E-01  7.81986924E+00
  5    5    5      Cl   17  --   2.33799626E+02  1.74743749E+01  5.47827201E+00  7.76828981E+00
  6    6    6      Cl   17  --   2.32941981E+02  1.73981588E+01  2.68662685E-01  7.75756324E+00
  7    7    7      Cl   17  --   2.38031910E+02  1.75904929E+01  8.29933149E-01  7.81918836E+00
  8    8    8      Cl   17  --   2.35020765E+02  1.84963852E+01  2.64395880E+00  7.75764627E+00
  9    9    9      Cl   17  --   2.31284453E+02  1.75301208E+01  1.24644214E+00  7.76301534E+00
  10   10   10     Cl   17  --   2.38278140E+02  1.73600974E+01 -1.97055313E+00  7.82311874E+00
  11   11   11     Cl   17  --   2.39133156E+02  1.73920838E+01  1.63707717E+00  7.81981222E+00
  12   12   12     Cl   17  --   2.28169896E+02  1.92371918E+01 -6.28219912E-01  7.76764434E+00
  13   13   13     Cl   17  --   2.25130471E+02  1.76330741E+01  7.47456684E-01  7.76240473E+00
  14   14   14     Cl   17  --   2.38418509E+02  1.76150521E+01  7.42650882E-01  7.82262188E+00
  15   15   15     Cl   17  --   2.35933588E+02  1.76280141E+01 -3.02776263E+00  7.82205276E+00
  16   16   16     Cl   17  --   2.36490317E+02  1.73876090E+01 -1.33813078E+00  7.75943177E+00
  17   17   17     Cl   17  --   2.24822280E+02  1.78260340E+01 -1.29151631E+00  7.76110631E+00
  18   18   18     Cl   17  --   2.46079317E+02  1.74624930E+01  4.08701970E-02  7.82163489E+00
  19   19   19     Cl   17  --   2.30127766E+02  1.77687697E+01 -2.83668087E+00  7.76695243E+00
  20   20   20     Cl   17  --   2.31004135E+02  1.74605991E+01 -1.46884179E-01  7.76571732E+00
  21   21   21     Cl   17  --   2.36568126E+02  1.74633959E+01 -2.32928218E+00  7.82295542E+00
  22   22   22     Cl   17  --   2.30111347E+02  1.75309891E+01 -2.98342173E+00  7.75930806E+00
  23   23   23     Cl   17  --   2.34722283E+02  1.73747589E+01  3.51714196E-01  7.76369828E+00
  24   24   24     Cl   17  --   2.37695584E+02  1.78763598E+01  6.34067565E-02  7.81926083E+00
  25   25   25     Cl   17  --   2.34275946E+02  1.78968045E+01 -2.36618507E-01  7.76863298E+00
  26   26   26     Cl   17  --   2.33121285E+02  1.76826752E+01 -1.91505627E+00  7.76255577E+00
  27   27   27     Cl   17  --   2.32880134E+02  1.73250624E+01  8.69337365E-01  7.76651254E+00
  28   28   28     Cl   17  --   2.34160724E+02  1.77108419E+01 -2.32781954E+00  7.76424848E+00
  29   29   29     Cl   17  --   2.41133366E+02  1.79506565E+01 -8.08750374E-01  7.82106130E+00
  30   30   30     Cl   17  --   2.30689466E+02  1.73786102E+01  5.62877931E-01  7.76758470E+00
  31   31   31     Cl   17  --   2.31248650E+02  1.80801399E+01 -4.54650217E-01  7.76440310E+00
  32   32   32     Cl   17  --   2.42903310E+02  1.74072993E+01  1.27773812E+00  7.82096510E+00
  33   33   33     Cl   17  --   2.32672394E+02  1.76595850E+01 -6.26627987E-01  7.76456785E+00
  34   34   34     Cl   17  --   2.33523879E+02  1.75797002E+01 -5.62738575E+00  7.76438783E+00
  35   35   35     Cl   17  --   2.36820203E+02  1.75543027E+01  4.48989910E-01  7.76096389E+00
  36   36   36     Cl   17  --   2.32072250E+02  1.78186356E+01  9.10756489E-01  7.76776037E+00
  37   37   37     Ca   20  --   8.72090252E+01  1.77469564E+01  3.27119327E-01  8.41388820E+00
  38   38   38     Ca   20  --   8.87343960E+01  1.78489622E+01  5.65836573E-01  8.40942213E+00
  39   39   39     Ca   20  --   8.86569038E+01  1.96190812E+01  5.68866805E+00  8.41039582E+00
  40   40   40     Ca   20  --   8.73150401E+01  1.80027557E+01  8.60172638E-01  8.41347049E+00
  41   41   41     Rb   37  --   1.94896339E+02  4.14243470E+01 -1.14786363E+00  8.12784852E+00
  42   42   42     Rb   37  --   1.93039423E+02  3.46697086E+01  2.54688392E-01  8.12750851E+00
  43   43   43     Rb   37  --   1.93246108E+02  3.47804792E+01 -6.73930872E-02  8.12818391E+00
  44   44   44     Rb   37  --   1.94929696E+02  3.46515328E+01 -4.92030469E-01  8.12585646E+00
  45   45   45     Rb   37  --   1.93295906E+02  3.47824496E+01  4.05613781E-01  8.12849100E+00
  46   46   46     Rb   37  --   1.94173127E+02  3.46246028E+01 -5.50550290E-01  8.12569155E+00
  47   47   47     Rb   37  --   1.91925673E+02  3.52378922E+01  3.37608584E+00  8.12711720E+00
  48   48   48     Rb   37  --   1.92014452E+02  3.53980273E+01  4.21778442E-01  8.12993691E+00
  49   49   49     Rb   37  --   1.94187064E+02  3.46443464E+01  3.49413048E+00  8.12694194E+00
  50   50   50     Rb   37  --   1.94684148E+02  3.48482640E+01  1.06746385E+00  8.12758838E+00
  51   51   51     Rb   37  --   1.95246125E+02  3.48011925E+01  9.22069441E-01  8.12615002E+00
  52   52   52     Rb   37  --   1.94464807E+02  3.45750364E+01 -1.07841557E+00  8.12759424E+00
  53   53   53     Sr   38  --   1.23572352E+02  3.54677156E+01  3.67064867E-01  8.39329776E+00
  54   54   54     Sr   38  --   1.23699842E+02  3.69419462E+01  2.29868446E+00  8.39268844E+00
  55   55   55     Sr   38  --   1.23936977E+02  3.48784365E+01 -9.27493320E-02  8.39277711E+00
  56   56   56     Sr   38  --   1.23652663E+02  3.98900575E+01  6.01780841E+00  8.39381579E+00
  57   57   57     Cd   48  --   1.06730391E+02  4.50322095E+01 -2.18354701E+00  1.07667814E+01
  58   58   58     Cd   48  --   1.06914696E+02  4.57739841E+01 -1.70535669E+00  1.07660835E+01
  59   59   59     Cd   48  --   1.06741435E+02  4.50274443E+01 -1.50824295E+00  1.07667942E+01
  60   60   60     Cd   48  --   1.06811699E+02  4.50869764E+01 -2.10051505E+00  1.07672889E+01
------------------------------------------------------------------------------------------------
  Sum                            1.20392729E+04  1.46129538E+03  1.57029945E-12  4.88000000E+02
```

critic2 took 25.4 s, reading the grids included, with 16 threads (AMD EPYC).

The basins hold 488.000 of the cell's 488 valence electrons, and fill 1784.04 of its 1784.04 Å³. An atom's charge is the valence count that the calculation gives it, less the electrons N in its basin. Its radius is that of a sphere of the basin's volume.

| Site | Atoms | Fractional position | Valence | N | Charge (e) | Volume (Å³) | Radius (Å) |
| --- | --- | --- | --- | --- | --- | --- | --- |
| Rb1 | 1 | 0.450 0.135 0.610 | 9 | 8.128 | +0.872 | 28.88 | 1.90 |
| Rb2 | 1 | 0.629 0.815 0.933 | 9 | 8.127 | +0.873 | 28.61 | 1.90 |
| Rb3 | 1 | 0.702 0.512 0.737 | 9 | 8.128 | +0.872 | 28.64 | 1.90 |
| Rb4 | 1 | 0.889 0.191 0.058 | 9 | 8.126 | +0.874 | 28.89 | 1.90 |
| Rb5 | 1 | 0.118 0.804 0.941 | 9 | 8.129 | +0.871 | 28.64 | 1.90 |
| Rb6 | 1 | 0.291 0.490 0.262 | 9 | 8.126 | +0.874 | 28.77 | 1.90 |
| Rb7 | 1 | 0.364 0.176 0.068 | 9 | 8.127 | +0.873 | 28.44 | 1.89 |
| Rb8 | 1 | 0.541 0.865 0.384 | 9 | 8.130 | +0.870 | 28.45 | 1.89 |
| Rb9 | 1 | 0.784 0.477 0.275 | 9 | 8.127 | +0.873 | 28.78 | 1.90 |
| Rb10 | 1 | 0.965 0.152 0.597 | 9 | 8.128 | +0.872 | 28.85 | 1.90 |
| Rb11 | 1 | 0.040 0.851 0.398 | 9 | 8.126 | +0.874 | 28.93 | 1.90 |
| Rb12 | 1 | 0.210 0.523 0.728 | 9 | 8.128 | +0.872 | 28.82 | 1.90 |
| Sr1 | 1 | 0.664 0.167 0.830 | 10 | 8.393 | +1.607 | 18.31 | 1.64 |
| Sr2 | 1 | 0.664 0.166 0.337 | 10 | 8.393 | +1.607 | 18.33 | 1.64 |
| Sr3 | 1 | 0.000 0.498 0.502 | 10 | 8.393 | +1.607 | 18.37 | 1.64 |
| Sr4 | 1 | 0.332 0.833 0.663 | 10 | 8.394 | +1.606 | 18.32 | 1.64 |
| Ca1 | 1 | 0.833 0.831 0.165 | 10 | 8.414 | +1.586 | 12.92 | 1.46 |
| Ca2 | 1 | 0.999 0.498 0.998 | 10 | 8.409 | +1.591 | 13.15 | 1.46 |
| Ca3 | 1 | 0.331 0.834 0.165 | 10 | 8.410 | +1.590 | 13.14 | 1.46 |
| Ca4 | 1 | 0.499 0.499 0.002 | 10 | 8.414 | +1.586 | 12.94 | 1.46 |
| Cd1 | 1 | 0.833 0.829 0.669 | 12 | 10.767 | +1.233 | 15.82 | 1.56 |
| Cd2 | 1 | 0.496 0.504 0.497 | 12 | 10.766 | +1.234 | 15.84 | 1.56 |
| Cd3 | 1 | 0.166 0.163 0.836 | 12 | 10.767 | +1.233 | 15.82 | 1.56 |
| Cd4 | 1 | 0.165 0.170 0.327 | 12 | 10.767 | +1.233 | 15.83 | 1.56 |
| Cl1 | 1 | 0.384 0.631 0.824 | 7 | 7.822 | -0.822 | 35.43 | 2.04 |
| Cl2 | 1 | 0.593 0.827 0.715 | 7 | 7.763 | -0.763 | 34.10 | 2.01 |
| Cl3 | 1 | 0.433 0.104 0.854 | 7 | 7.763 | -0.763 | 34.38 | 2.02 |
| Cl4 | 1 | 0.887 0.643 0.103 | 7 | 7.820 | -0.820 | 35.37 | 2.04 |
| Cl5 | 1 | 0.514 0.370 0.673 | 7 | 7.768 | -0.768 | 34.65 | 2.02 |
| Cl6 | 1 | 0.894 0.637 0.623 | 7 | 7.758 | -0.758 | 34.52 | 2.02 |
| Cl7 | 1 | 0.815 0.966 0.986 | 7 | 7.819 | -0.819 | 35.27 | 2.03 |
| Cl8 | 1 | 0.462 0.683 0.554 | 7 | 7.758 | -0.758 | 34.83 | 2.03 |
| Cl9 | 1 | 0.898 0.227 0.814 | 7 | 7.763 | -0.763 | 34.27 | 2.02 |
| Cl10 | 1 | 0.747 0.505 0.956 | 7 | 7.823 | -0.823 | 35.31 | 2.04 |
| Cl11 | 1 | 0.429 0.696 0.054 | 7 | 7.820 | -0.820 | 35.44 | 2.04 |
| Cl12 | 1 | 0.950 0.693 0.843 | 7 | 7.768 | -0.768 | 33.81 | 2.01 |
| Cl13 | 1 | 0.046 0.308 0.156 | 7 | 7.762 | -0.762 | 33.36 | 2.00 |
| Cl14 | 1 | 0.250 0.492 0.043 | 7 | 7.823 | -0.823 | 35.33 | 2.04 |
| Cl15 | 1 | 0.109 0.777 0.186 | 7 | 7.822 | -0.822 | 34.96 | 2.03 |
| Cl16 | 1 | 0.533 0.321 0.443 | 7 | 7.759 | -0.759 | 35.04 | 2.03 |
| Cl17 | 1 | 0.188 0.023 0.010 | 7 | 7.761 | -0.761 | 33.32 | 2.00 |
| Cl18 | 1 | 0.568 0.299 0.956 | 7 | 7.822 | -0.822 | 36.47 | 2.06 |
| Cl19 | 1 | 0.473 0.642 0.320 | 7 | 7.767 | -0.767 | 34.10 | 2.01 |
| Cl20 | 1 | 0.114 0.347 0.897 | 7 | 7.766 | -0.766 | 34.23 | 2.01 |
| Cl21 | 1 | 0.556 0.888 0.145 | 7 | 7.823 | -0.823 | 35.06 | 2.03 |
| Cl22 | 1 | 0.403 0.175 0.283 | 7 | 7.759 | -0.759 | 34.10 | 2.01 |
| Cl23 | 1 | 0.104 0.356 0.382 | 7 | 7.764 | -0.764 | 34.78 | 2.02 |
| Cl24 | 1 | 0.614 0.369 0.179 | 7 | 7.819 | -0.819 | 35.22 | 2.03 |
| Cl25 | 1 | 0.716 0.959 0.495 | 7 | 7.769 | -0.769 | 34.72 | 2.02 |
| Cl26 | 1 | 0.930 0.158 0.378 | 7 | 7.763 | -0.763 | 34.54 | 2.02 |
| Cl27 | 1 | 0.766 0.437 0.516 | 7 | 7.766 | -0.766 | 34.51 | 2.02 |
| Cl28 | 1 | 0.209 0.985 0.773 | 7 | 7.764 | -0.764 | 34.70 | 2.02 |
| Cl29 | 1 | 0.850 0.696 0.344 | 7 | 7.821 | -0.821 | 35.73 | 2.04 |
| Cl30 | 1 | 0.226 0.982 0.271 | 7 | 7.768 | -0.768 | 34.18 | 2.01 |
| Cl31 | 1 | 0.150 0.299 0.662 | 7 | 7.764 | -0.764 | 34.27 | 2.01 |
| Cl32 | 1 | 0.784 0.019 0.224 | 7 | 7.821 | -0.821 | 35.99 | 2.05 |
| Cl33 | 1 | 0.227 0.566 0.481 | 7 | 7.765 | -0.765 | 34.48 | 2.02 |
| Cl34 | 1 | 0.070 0.835 0.620 | 7 | 7.764 | -0.764 | 34.60 | 2.02 |
| Cl35 | 1 | 0.772 0.022 0.712 | 7 | 7.761 | -0.761 | 35.09 | 2.03 |
| Cl36 | 1 | 0.281 0.034 0.500 | 7 | 7.768 | -0.768 | 34.39 | 2.02 |

For an error bar the charges were found again in r²SCAN with lighter settings: 500 eV, a 1×1×1 mesh, a grid of 128×160×180 points and no rVV10.

```
* Integrated atomic properties
# Integrable properties 1 to 4
# Id   cp   ncp   Name  Z   mult     Volume            Pop             Lap          electrons
  1    1    1      Cl   17  --   2.39027670E+02  1.83552497E+01  1.44549747E+00  7.82265424E+00
  2    2    2      Cl   17  --   2.29859824E+02  1.85422122E+01 -1.09260947E+00  7.76446570E+00
  3    3    3      Cl   17  --   2.31733124E+02  1.71405738E+01 -1.53459601E+00  7.76434058E+00
  4    4    4      Cl   17  --   2.38726372E+02  1.70964564E+01  3.08471450E-01  7.82076769E+00
  5    5    5      Cl   17  --   2.33766753E+02  1.80389077E+01 -2.04883974E-01  7.76825875E+00
  6    6    6      Cl   17  --   2.32866187E+02  1.76190749E+01  9.18009562E-01  7.75728160E+00
  7    7    7      Cl   17  --   2.37975192E+02  1.71757773E+01 -9.84746141E-01  7.81998762E+00
  8    8    8      Cl   17  --   2.35051910E+02  1.78526258E+01  2.88013442E-01  7.75752301E+00
  9    9    9      Cl   17  --   2.31003137E+02  1.73611390E+01 -3.40310649E+00  7.76460905E+00
  10   10   10     Cl   17  --   2.38017835E+02  1.77355255E+01 -2.79407661E+00  7.82556783E+00
  11   11   11     Cl   17  --   2.39067380E+02  1.79595984E+01 -5.49658871E-01  7.82059878E+00
  12   12   12     Cl   17  --   2.28136630E+02  1.73371883E+01  4.88057372E-01  7.76761719E+00
  13   13   13     Cl   17  --   2.25088615E+02  1.92197295E+01 -6.76883374E+00  7.76207985E+00
  14   14   14     Cl   17  --   2.38151791E+02  1.76455728E+01 -1.09970266E+00  7.82507220E+00
  15   15   15     Cl   17  --   2.35667706E+02  1.72920466E+01  2.91735350E-01  7.82451208E+00
  16   16   16     Cl   17  --   2.36539745E+02  1.71769334E+01  4.68420585E-01  7.75919509E+00
  17   17   17     Cl   17  --   2.24780437E+02  1.73618404E+01  7.39910339E+00  7.76082693E+00
  18   18   18     Cl   17  --   2.46019101E+02  1.81274594E+01  3.55636435E-01  7.82246479E+00
  19   19   19     Cl   17  --   2.30085407E+02  1.70250715E+01 -5.77393817E-01  7.76691825E+00
  20   20   20     Cl   17  --   2.31054425E+02  1.70517014E+01 -1.36200738E+00  7.76555625E+00
  21   21   21     Cl   17  --   2.36290579E+02  2.01148556E+01 -1.89121530E+00  7.82534065E+00
  22   22   22     Cl   17  --   2.29864052E+02  1.75731327E+01  1.81126772E+01  7.76090493E+00
  23   23   23     Cl   17  --   2.34664942E+02  1.79554137E+01 -1.02287989E+01  7.76347459E+00
  24   24   24     Cl   17  --   2.37645455E+02  1.74071563E+01 -6.79337295E-01  7.82008541E+00
  25   25   25     Cl   17  --   2.34228630E+02  1.75404006E+01 -1.27425228E+00  7.76859974E+00
  26   26   26     Cl   17  --   2.32865232E+02  1.78352655E+01  1.27020999E+01  7.76424886E+00
  27   27   27     Cl   17  --   2.32587730E+02  1.97048337E+01 -1.30159125E+00  7.76803261E+00
  28   28   28     Cl   17  --   2.34202168E+02  1.72700312E+01 -1.13275833E+00  7.76419825E+00
  29   29   29     Cl   17  --   2.41081358E+02  1.79643468E+01 -1.38134171E+00  7.82185297E+00
  30   30   30     Cl   17  --   2.30648115E+02  1.87859652E+01 -1.14235014E+01  7.76726288E+00
  31   31   31     Cl   17  --   2.31210632E+02  1.90879295E+01 -8.68147899E+00  7.76408982E+00
  32   32   32     Cl   17  --   2.42926654E+02  1.73333079E+01 -9.79254567E-01  7.82189186E+00
  33   33   33     Cl   17  --   2.32387122E+02  1.72167990E+01 -2.05522549E+00  7.76607309E+00
  34   34   34     Cl   17  --   2.33272703E+02  1.72249887E+01 -1.23076130E+00  7.76601973E+00
  35   35   35     Cl   17  --   2.36763135E+02  1.73602231E+01  2.35793159E+00  7.76052395E+00
  36   36   36     Cl   17  --   2.32015615E+02  1.76490599E+01  5.69755959E+00  7.76754724E+00
  37   37   37     Ca   20  --   8.73959728E+01  1.76305515E+01 -5.68750279E-02  8.41260529E+00
  38   38   38     Ca   20  --   8.89328605E+01  1.77339562E+01  8.64532951E-01  8.40795591E+00
  39   39   39     Ca   20  --   8.88445650E+01  1.75943398E+01  2.56028823E+00  8.40884654E+00
  40   40   40     Ca   20  --   8.74945583E+01  1.83117899E+01  3.27851828E-01  8.41218204E+00
  41   41   41     Rb   37  --   1.95002499E+02  3.45349467E+01  4.39101573E-01  8.12564333E+00
  42   42   42     Rb   37  --   1.93319522E+02  3.46478873E+01  4.58945165E-01  8.12631067E+00
  43   43   43     Rb   37  --   1.93506916E+02  3.46576663E+01  5.46183105E-01  8.12665771E+00
  44   44   44     Rb   37  --   1.95013198E+02  3.44712088E+01  7.03158109E-01  8.12396822E+00
  45   45   45     Rb   37  --   1.93419778E+02  3.50737939E+01  1.35441436E+00  8.12691767E+00
  46   46   46     Rb   37  --   1.94436513E+02  3.45522862E+01 -3.24598611E+00  8.12430537E+00
  47   47   47     Rb   37  --   1.92185606E+02  3.46679817E+01  1.47421105E+00  8.12566589E+00
  48   48   48     Rb   37  --   1.92140272E+02  3.45960839E+01  1.35256284E+00  8.12819018E+00
  49   49   49     Rb   37  --   1.94322423E+02  3.44541416E+01  2.20993435E+00  8.12526440E+00
  50   50   50     Rb   37  --   1.94960773E+02  3.44579114E+01 -6.25366158E-01  8.12575892E+00
  51   51   51     Rb   37  --   1.95561250E+02  3.61556474E+01  1.95627670E+00  8.12474868E+00
  52   52   52     Rb   37  --   1.94626805E+02  3.68536069E+01  3.83655814E+00  8.12576194E+00
  53   53   53     Sr   38  --   1.23793400E+02  3.57053521E+01  6.25787061E+00  8.39426978E+00
  54   54   54     Sr   38  --   1.23900834E+02  3.48511684E+01 -5.57715095E+00  8.39361416E+00
  55   55   55     Sr   38  --   1.24165626E+02  3.48809629E+01  2.49147332E+00  8.39367426E+00
  56   56   56     Sr   38  --   1.23863602E+02  3.47173147E+01  1.16132644E+00  8.39477384E+00
  57   57   57     Cd   48  --   1.06703406E+02  4.43964082E+01 -4.12795627E+00  1.07657385E+01
  58   58   58     Cd   48  --   1.06901038E+02  4.44428754E+01 -1.67946443E+00  1.07651375E+01
  59   59   59     Cd   48  --   1.06724669E+02  4.46871008E+01  2.32576208E+00  1.07655797E+01
  60   60   60     Cd   48  --   1.06783459E+02  6.83267186E+01 -3.20973326E+00  1.07659824E+01
------------------------------------------------------------------------------------------------
  Sum                            1.20392729E+04  1.47354009E+03  1.22475363E-11  4.87999997E+02
```

critic2 took 9.8 s, reading the grids included, with 16 threads (AMD EPYC).

Then they were found with those settings in the hybrid HSE06.

```
       N       E                     dE             d eps       ncg     rms          rms(c)
DAV:   1    -0.323217292833E+03   -0.32322E+03   -0.57486E+00   816   0.826E+00    0.192E+01
DAV:   2    -0.323277301501E+03   -0.60009E-01   -0.42631E-01   976   0.185E+00    0.176E+01
DAV:   3    -0.323277842219E+03   -0.54072E-03   -0.53565E-02   960   0.489E-01    0.148E+01
DAV:   4    -0.323276988517E+03    0.85370E-03   -0.14247E-02   640   0.217E-01    0.114E+01
DAV:   5    -0.323276660593E+03    0.32792E-03   -0.53169E-03   544   0.195E-01    0.876E+00
DAV:   6    -0.323276508764E+03    0.15183E-03   -0.21920E-03   480   0.195E-01    0.662E+00
DAV:   7    -0.323276456865E+03    0.51899E-04   -0.15301E-03   432   0.168E-01    0.498E+00
DAV:   8    -0.323276505410E+03   -0.48544E-04   -0.11764E-03   432   0.178E-01    0.374E+00
DAV:   9    -0.323276578835E+03   -0.73426E-04   -0.92506E-04   384   0.141E-01    0.281E+00
DAV:  10    -0.323276648138E+03   -0.69303E-04   -0.65969E-04   384   0.138E-01    0.211E+00
DAV:  11    -0.323276702291E+03   -0.54153E-04   -0.46134E-04   384   0.105E-01    0.158E+00
DAV:  12    -0.323276741559E+03   -0.39268E-04   -0.31330E-04   384   0.970E-02    0.118E+00
DAV:  13    -0.323276768333E+03   -0.26774E-04   -0.20935E-04   384   0.730E-02    0.881E-01
DAV:  14    -0.323276786704E+03   -0.18371E-04   -0.14308E-04   384   0.666E-02
   1 F= -.32327679E+03 E0= -.32327679E+03  d E =-.117797E-31
```

```
* Integrated atomic properties
# Integrable properties 1 to 4
# Id   cp   ncp   Name  Z   mult     Volume            Pop             Lap          electrons
  1    1    1      Cl   17  --   2.38925085E+02  1.83571029E+01  1.41905371E+00  7.82434742E+00
  2    2    2      Cl   17  --   2.29755887E+02  1.85427671E+01 -1.02957121E+00  7.76524059E+00
  3    3    3      Cl   17  --   2.31633832E+02  1.71412443E+01 -1.41131734E+00  7.76531737E+00
  4    4    4      Cl   17  --   2.38661180E+02  1.70998462E+01  2.70547774E-01  7.82361404E+00
  5    5    5      Cl   17  --   2.33690728E+02  1.80401679E+01 -2.45266335E-01  7.76983444E+00
  6    6    6      Cl   17  --   2.32799398E+02  1.76197223E+01  8.90007630E-01  7.75813077E+00
  7    7    7      Cl   17  --   2.37895519E+02  1.71778464E+01 -8.99319088E-01  7.82186809E+00
  8    8    8      Cl   17  --   2.35004925E+02  1.78534405E+01  1.18245479E-01  7.75854086E+00
  9    9    9      Cl   17  --   2.30907724E+02  1.73617956E+01 -3.36259413E+00  7.76559170E+00
  10   10   10     Cl   17  --   2.37931189E+02  1.77385329E+01 -2.84269057E+00  7.82827023E+00
  11   11   11     Cl   17  --   2.39001779E+02  1.79629225E+01 -5.57823756E-01  7.82338848E+00
  12   12   12     Cl   17  --   2.28102169E+02  1.73400324E+01  4.77180551E-01  7.77034043E+00
  13   13   13     Cl   17  --   2.25051308E+02  1.92222878E+01 -6.93933614E+00  7.76476889E+00
  14   14   14     Cl   17  --   2.38058006E+02  1.76487420E+01 -1.22338556E+00  7.82785288E+00
  15   15   15     Cl   17  --   2.35563409E+02  1.72950656E+01  3.69466897E-01  7.82707374E+00
  16   16   16     Cl   17  --   2.36487012E+02  1.71777465E+01  4.21360685E-01  7.76039624E+00
  17   17   17     Cl   17  --   2.24743239E+02  1.73643540E+01  7.45615363E+00  7.76341975E+00
  18   18   18     Cl   17  --   2.45944490E+02  1.81294506E+01  3.17818689E-01  7.82434922E+00
  19   19   19     Cl   17  --   2.30054213E+02  1.70280239E+01 -6.30470567E-01  7.76975909E+00
  20   20   20     Cl   17  --   2.31024959E+02  1.70541698E+01 -1.36047205E+00  7.76819490E+00
  21   21   21     Cl   17  --   2.36195424E+02  2.01177065E+01 -1.76870572E+00  7.82792768E+00
  22   22   22     Cl   17  --   2.29765179E+02  1.75736833E+01  1.88442894E+01  7.76171772E+00
  23   23   23     Cl   17  --   2.34593783E+02  1.79563568E+01 -1.01691136E+01  7.76473381E+00
  24   24   24     Cl   17  --   2.37549416E+02  1.74091406E+01 -7.51464340E-01  7.82194534E+00
  25   25   25     Cl   17  --   2.34169301E+02  1.75417393E+01 -1.24584967E+00  7.77020302E+00
  26   26   26     Cl   17  --   2.32780118E+02  1.78358421E+01  1.31404866E+01  7.76523083E+00
  27   27   27     Cl   17  --   2.32503250E+02  1.97055551E+01 -1.29832904E+00  7.76914791E+00
  28   28   28     Cl   17  --   2.34138811E+02  1.72709908E+01 -1.18615812E+00  7.76551592E+00
  29   29   29     Cl   17  --   2.41003228E+02  1.79664333E+01 -1.38211856E+00  7.82374695E+00
  30   30   30     Cl   17  --   2.30613084E+02  1.87884803E+01 -1.11858086E+01  7.76994793E+00
  31   31   31     Cl   17  --   2.31146964E+02  1.90889553E+01 -9.06149437E+00  7.76560713E+00
  32   32   32     Cl   17  --   2.42841943E+02  1.73353210E+01 -9.72214284E-01  7.82378277E+00
  33   33   33     Cl   17  --   2.32281030E+02  1.72175445E+01 -1.92304494E+00  7.76701179E+00
  34   34   34     Cl   17  --   2.33181758E+02  1.72256725E+01 -1.24381613E+00  7.76701043E+00
  35   35   35     Cl   17  --   2.36709724E+02  1.73610299E+01  2.30758512E+00  7.76175613E+00
  36   36   36     Cl   17  --   2.31960292E+02  1.76503197E+01  5.87484668E+00  7.76922605E+00
  37   37   37     Ca   20  --   8.72785134E+01  1.76209664E+01 -2.93594306E-02  8.40292718E+00
  38   38   38     Ca   20  --   8.88123396E+01  1.77240636E+01  8.65277480E-01  8.39807451E+00
  39   39   39     Ca   20  --   8.87243009E+01  1.75844231E+01  2.40906604E+00  8.39893278E+00
  40   40   40     Ca   20  --   8.73796284E+01  1.83022588E+01  3.59967304E-01  8.40252411E+00
  41   41   41     Rb   37  --   1.95426160E+02  3.45346730E+01  4.58901298E-01  8.12578669E+00
  42   42   42     Rb   37  --   1.93685857E+02  3.46479386E+01  4.95610074E-01  8.12590615E+00
  43   43   43     Rb   37  --   1.93894822E+02  3.46575398E+01  6.03745880E-01  8.12642875E+00
  44   44   44     Rb   37  --   1.95391137E+02  3.44712144E+01  6.04558489E-01  8.12370183E+00
  45   45   45     Rb   37  --   1.93778410E+02  3.50738414E+01  1.47308676E+00  8.12651804E+00
  46   46   46     Rb   37  --   1.94819163E+02  3.45522347E+01 -3.00871797E+00  8.12392450E+00
  47   47   47     Rb   37  --   1.92530688E+02  3.46679652E+01  1.39630218E+00  8.12551362E+00
  48   48   48     Rb   37  --   1.92486057E+02  3.45959743E+01  1.36186653E+00  8.12793798E+00
  49   49   49     Rb   37  --   1.94712539E+02  3.44541752E+01  2.23073560E+00  8.12492332E+00
  50   50   50     Rb   37  --   1.95404686E+02  3.44577161E+01 -5.72434197E-01  8.12594749E+00
  51   51   51     Rb   37  --   1.95995302E+02  3.61555437E+01  2.06392656E+00  8.12455743E+00
  52   52   52     Rb   37  --   1.95055865E+02  3.68534751E+01  4.32821060E+00  8.12565506E+00
  53   53   53     Sr   38  --   1.23753091E+02  3.57033099E+01  6.06300592E+00  8.39210382E+00
  54   54   54     Sr   38  --   1.23862306E+02  3.48491420E+01 -5.40776012E+00  8.39146101E+00
  55   55   55     Sr   38  --   1.24122883E+02  3.48788354E+01  2.40622868E+00  8.39144998E+00
  56   56   56     Sr   38  --   1.23824119E+02  3.47151954E+01  1.19509264E+00  8.39254189E+00
  57   57   57     Cd   48  --   1.06346001E+02  4.43931086E+01 -4.09676201E+00  1.07623542E+01
  58   58   58     Cd   48  --   1.06532568E+02  4.44394191E+01 -1.46221130E+00  1.07615809E+01
  59   59   59     Cd   48  --   1.06361903E+02  4.46835886E+01  2.21311744E+00  1.07620151E+01
  60   60   60     Cd   48  --   1.06425213E+02  6.83232019E+01 -5.16813332E+00  1.07624200E+01
------------------------------------------------------------------------------------------------
  Sum                            1.20392729E+04  1.47353984E+03 -3.56159546E-12  4.87999997E+02
```

The error bar is the root of the sum of the squares of the two changes in each element's mean. It covers the settings and the choice between these two functionals, and not the choice of how to divide space.

| Element | First run (e) | Lighter settings (e) | HSE06 (e) | ± |
| --- | --- | --- | --- | --- |
| Rb | +0.873 | +0.874 | +0.874 | 0.002 |
| Sr | +1.607 | +1.606 | +1.608 | 0.002 |
| Ca | +1.588 | +1.590 | +1.599 | 0.010 |
| Cd | +1.233 | +1.234 | +1.238 | 0.004 |
| Cl | -0.783 | -0.784 | -0.785 | 0.002 |

Hirshfeld's rule divides space otherwise. It shares the density at each point among the atoms in proportion to their free, neutral densities, and usually gives smaller charges. Here it was applied to the smooth valence density of the first run.

```
* Integrated atomic properties
# Integrable properties 1 to 4
# Id   cp   ncp   Name  Z   mult     Volume            Pop             Lap          electrons
  1    1    1      Cl   17  --   1.63048510E+02  1.70452480E+01 -1.48378945E+00  7.18889130E+00
  2    2    2      Cl   17  --   1.63700614E+02  1.68859459E+01 -1.23742274E+00  7.20511719E+00
  3    3    3      Cl   17  --   1.64498365E+02  1.68286651E+01 -1.24130762E+00  7.20289438E+00
  4    4    4      Cl   17  --   1.61994613E+02  1.68239989E+01 -1.47290129E+00  7.17968819E+00
  5    5    5      Cl   17  --   1.65473823E+02  1.69162854E+01 -1.24550253E+00  7.21222264E+00
  6    6    6      Cl   17  --   1.64191949E+02  1.68445290E+01 -1.21411305E+00  7.20560772E+00
  7    7    7      Cl   17  --   1.62957153E+02  1.69557623E+01 -1.47027800E+00  7.19035129E+00
  8    8    8      Cl   17  --   1.64781926E+02  1.79409372E+01 -1.23459286E+00  7.20386516E+00
  9    9    9      Cl   17  --   1.64226995E+02  1.69692560E+01 -1.24119500E+00  7.20399400E+00
  10   10   10     Cl   17  --   1.62836800E+02  1.67124080E+01 -1.47352224E+00  7.18181312E+00
  11   11   11     Cl   17  --   1.61917885E+02  1.67454976E+01 -1.46707339E+00  7.17973453E+00
  12   12   12     Cl   17  --   1.63756371E+02  1.86687568E+01 -1.27833123E+00  7.20188763E+00
  13   13   13     Cl   17  --   1.62681899E+02  1.70674025E+01 -1.24720630E+00  7.19929598E+00
  14   14   14     Cl   17  --   1.62895760E+02  1.69678249E+01 -1.47735637E+00  7.18176899E+00
  15   15   15     Cl   17  --   1.61625648E+02  1.69795313E+01 -1.48030909E+00  7.18001279E+00
  16   16   16     Cl   17  --   1.65459623E+02  1.68310926E+01 -1.22321823E+00  7.20463211E+00
  17   17   17     Cl   17  --   1.62334060E+02  1.72601314E+01 -1.24883562E+00  7.19772110E+00
  18   18   18     Cl   17  --   1.64391098E+02  1.68250417E+01 -1.46883675E+00  7.19004053E+00
  19   19   19     Cl   17  --   1.64426475E+02  1.72000804E+01 -1.25889754E+00  7.20086489E+00
  20   20   20     Cl   17  --   1.63481105E+02  1.68904613E+01 -1.24671031E+00  7.19818523E+00
  21   21   21     Cl   17  --   1.61798140E+02  1.68138313E+01 -1.48065530E+00  7.17981765E+00
  22   22   22     Cl   17  --   1.63406408E+02  1.69708943E+01 -1.23708131E+00  7.20097162E+00
  23   23   23     Cl   17  --   1.64860518E+02  1.68158810E+01 -1.23154722E+00  7.20663343E+00
  24   24   24     Cl   17  --   1.62965696E+02  1.72422760E+01 -1.47399864E+00  7.19104810E+00
  25   25   25     Cl   17  --   1.65924329E+02  1.73378629E+01 -1.25385254E+00  7.21172501E+00
  26   26   26     Cl   17  --   1.64598105E+02  1.71210353E+01 -1.24431891E+00  7.20275811E+00
  27   27   27     Cl   17  --   1.65262346E+02  1.67658916E+01 -1.23785965E+00  7.20924656E+00
  28   28   28     Cl   17  --   1.64645632E+02  1.71522849E+01 -1.23913692E+00  7.20756009E+00
  29   29   29     Cl   17  --   1.63856379E+02  1.73124958E+01 -1.48344436E+00  7.18876755E+00
  30   30   30     Cl   17  --   1.63199957E+02  1.68054034E+01 -1.25097089E+00  7.19702847E+00
  31   31   31     Cl   17  --   1.64437926E+02  1.75216626E+01 -1.25144413E+00  7.20791502E+00
  32   32   32     Cl   17  --   1.63929072E+02  1.67706967E+01 -1.46784385E+00  7.19022678E+00
  33   33   33     Cl   17  --   1.65196985E+02  1.71009905E+01 -1.23885117E+00  7.20777744E+00
  34   34   34     Cl   17  --   1.65074506E+02  1.70193176E+01 -1.24157712E+00  7.20584071E+00
  35   35   35     Cl   17  --   1.65485161E+02  1.69962008E+01 -1.23011241E+00  7.20460241E+00
  36   36   36     Cl   17  --   1.64836352E+02  1.72580388E+01 -1.25701355E+00  7.20925180E+00
  37   37   37     Ca   20  --   2.29293330E+02  1.90962920E+01  2.94940104E+00  9.74816293E+00
  38   38   38     Ca   20  --   2.33358737E+02  1.92005550E+01  2.98185043E+00  9.74614900E+00
  39   39   39     Ca   20  --   2.32230795E+02  2.09703034E+01  2.95798868E+00  9.74670215E+00
  40   40   40     Ca   20  --   2.30176191E+02  1.93517827E+01  2.94653878E+00  9.74747858E+00
  41   41   41     Rb   37  --   2.87281869E+02  4.20539243E+01  1.61469495E+00  8.75001436E+00
  42   42   42     Rb   37  --   2.81627938E+02  3.52850248E+01  1.55774076E+00  8.73707961E+00
  43   43   43     Rb   37  --   2.83731468E+02  3.54038734E+01  1.58690205E+00  8.74486170E+00
  44   44   44     Rb   37  --   2.82562347E+02  3.52675666E+01  1.56359795E+00  8.73593257E+00
  45   45   45     Rb   37  --   2.81604079E+02  3.53962524E+01  1.55580651E+00  8.73675994E+00
  46   46   46     Rb   37  --   2.82998866E+02  3.52450074E+01  1.57925377E+00  8.73980711E+00
  47   47   47     Rb   37  --   2.80938994E+02  3.58662118E+01  1.60914254E+00  8.74880271E+00
  48   48   48     Rb   37  --   2.82800416E+02  3.60240869E+01  1.60007303E+00  8.74934864E+00
  49   49   49     Rb   37  --   2.83028398E+02  3.52672192E+01  1.58942934E+00  8.74324616E+00
  50   50   50     Rb   37  --   2.87896853E+02  3.54783261E+01  1.61348136E+00  8.75026165E+00
  51   51   51     Rb   37  --   2.86498752E+02  3.54217807E+01  1.57781744E+00  8.74034800E+00
  52   52   52     Rb   37  --   2.85470926E+02  3.52047326E+01  1.61678941E+00  8.75017990E+00
  53   53   53     Sr   38  --   2.86559887E+02  3.67850987E+01  3.07290314E+00  9.70035096E+00
  54   54   54     Sr   38  --   2.86604009E+02  3.82589561E+01  3.07847927E+00  9.69936105E+00
  55   55   55     Sr   38  --   2.87483640E+02  3.61980157E+01  3.08850974E+00  9.70192957E+00
  56   56   56     Sr   38  --   2.86185356E+02  4.12096790E+01  3.09419239E+00  9.70300534E+00
  57   57   57     Cd   48  --   1.65405737E+02  4.57895868E+01  1.07953072E+00  1.15383934E+01
  58   58   58     Cd   48  --   1.65805419E+02  4.65318912E+01  1.07991282E+00  1.15381009E+01
  59   59   59     Cd   48  --   1.64796709E+02  4.57834137E+01  1.07009248E+00  1.15371192E+01
  60   60   60     Cd   48  --   1.64774008E+02  4.58421819E+01  1.06697898E+00  1.15368453E+01
------------------------------------------------------------------------------------------------
  Sum                            1.20392729E+04  1.46129538E+03 -7.36783079E-10  4.88000000E+02
```

critic2 took 41.9 s, reading the grids included, with 16 threads (AMD EPYC).

| Element | Valence | Mean N | Hirshfeld charge (e) | Bader charge (e) |
| --- | --- | --- | --- | --- |
| Rb | 9 | 8.744 | +0.256 | +0.873 |
| Sr | 10 | 9.701 | +0.299 | +1.607 |
| Ca | 10 | 9.747 | +0.253 | +1.588 |
| Cd | 12 | 11.538 | +0.462 | +1.233 |
| Cl | 7 | 7.198 | -0.198 | -0.783 |

The nominal charges are oxidation states that were assumed with the composition, and not calculated, so they need not be this structure's. Against them the mean Bader charges are Rb +0.87 for +1 (87%), Sr +1.61 for +2 (80%), Ca +1.59 for +2 (79%), Cd +1.23 for +2 (62%) and Cl -0.78 for -1 (78%).

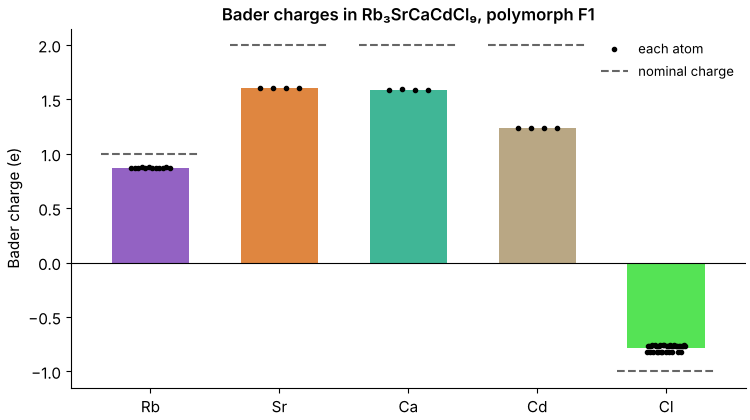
Ordering F1-1 (P1). The Bader charge of each atom (dots) and each element's mean (bars), with the assumed nominal charges (dashed).

Neighbours are pairs with no third atom in the sphere that they span, and within 1.2 times either atom's nearest distance, with each distance scaled by the two covalent radii. A contact with under a fifth of the density of the densest one between the same elements is left out, as is one whose line dips twice. Along each pair's straight line the density of all electrons was interpolated, and its least value found. That lies close to the bond critical point of an unbent bond. It is low where closed shells touch, and higher where electrons are shared. Its place divides the distance into two radii.

| Pair | Distance (Å) | In the cell | Least density (e/Å³) | First radius (Å) | Second radius (Å) |
| --- | --- | --- | --- | --- | --- |
| Cd2–Cl8 | 2.599 | 1 | 0.316 | 1.25 | 1.35 |
| Cd1–Cl6 | 2.600 | 1 | 0.315 | 1.25 | 1.35 |
| Cd2–Cl16 | 2.604 | 1 | 0.313 | 1.25 | 1.35 |
| Cd1–Cl35 | 2.607 | 1 | 0.311 | 1.25 | 1.36 |
| Cd4–Cl22 | 2.608 | 1 | 0.312 | 1.25 | 1.36 |
| Cd4–Cl26 | 2.617 | 1 | 0.305 | 1.26 | 1.36 |
| Cd3–Cl3 | 2.619 | 1 | 0.304 | 1.26 | 1.36 |
| Cd4–Cl23 | 2.619 | 1 | 0.303 | 1.26 | 1.36 |
| Cd3–Cl9 | 2.620 | 1 | 0.303 | 1.26 | 1.36 |
| Cd1–Cl2 | 2.621 | 1 | 0.303 | 1.26 | 1.36 |
| Cd1–Cl34 | 2.624 | 1 | 0.301 | 1.26 | 1.36 |
| Cd3–Cl28 | 2.625 | 1 | 0.299 | 1.26 | 1.36 |
| Cd2–Cl33 | 2.627 | 1 | 0.299 | 1.26 | 1.37 |
| Cd3–Cl31 | 2.635 | 1 | 0.293 | 1.26 | 1.37 |
| Cd2–Cl27 | 2.636 | 1 | 0.292 | 1.27 | 1.37 |
| Cd3–Cl17 | 2.638 | 1 | 0.292 | 1.27 | 1.37 |
| Cd3–Cl20 | 2.644 | 1 | 0.287 | 1.27 | 1.37 |
| Cd4–Cl13 | 2.644 | 1 | 0.288 | 1.27 | 1.37 |
| Cd4–Cl30 | 2.647 | 1 | 0.285 | 1.27 | 1.38 |
| Cd4–Cl36 | 2.651 | 1 | 0.283 | 1.27 | 1.38 |
| Cd2–Cl5 | 2.653 | 1 | 0.283 | 1.27 | 1.38 |
| Cd1–Cl25 | 2.655 | 1 | 0.281 | 1.27 | 1.38 |
| Cd2–Cl19 | 2.664 | 1 | 0.276 | 1.28 | 1.39 |
| Cd1–Cl12 | 2.670 | 1 | 0.272 | 1.28 | 1.39 |
| Ca1–Cl7 | 2.683 | 1 | 0.211 | 1.23 | 1.45 |
| Ca4–Cl18 | 2.688 | 1 | 0.208 | 1.24 | 1.45 |
| Ca4–Cl24 | 2.688 | 1 | 0.208 | 1.24 | 1.45 |
| Ca1–Cl32 | 2.690 | 1 | 0.207 | 1.24 | 1.45 |
| Ca1–Cl29 | 2.691 | 1 | 0.208 | 1.24 | 1.45 |
| Ca3–Cl11 | 2.698 | 1 | 0.203 | 1.24 | 1.46 |
| Ca1–Cl4 | 2.703 | 1 | 0.200 | 1.24 | 1.46 |
| Ca2–Cl4 | 2.704 | 1 | 0.200 | 1.24 | 1.46 |
| Ca4–Cl1 | 2.704 | 1 | 0.201 | 1.24 | 1.46 |
| Ca4–Cl11 | 2.705 | 1 | 0.199 | 1.24 | 1.46 |
| Ca3–Cl15 | 2.707 | 1 | 0.200 | 1.25 | 1.46 |
| Ca3–Cl21 | 2.714 | 1 | 0.197 | 1.25 | 1.47 |
| Ca2–Cl14 | 2.716 | 1 | 0.195 | 1.25 | 1.47 |
| Ca2–Cl10 | 2.718 | 1 | 0.195 | 1.25 | 1.47 |
| Ca4–Cl14 | 2.721 | 1 | 0.193 | 1.25 | 1.47 |
| Ca2–Cl20 | 2.722 | 1 | 0.191 | 1.25 | 1.47 |
| Ca3–Cl30 | 2.723 | 1 | 0.190 | 1.25 | 1.47 |
| Ca1–Cl15 | 2.724 | 1 | 0.191 | 1.25 | 1.47 |
| Ca4–Cl10 | 2.724 | 1 | 0.192 | 1.25 | 1.47 |
| Ca1–Cl21 | 2.733 | 1 | 0.187 | 1.26 | 1.48 |
| Ca2–Cl13 | 2.736 | 1 | 0.186 | 1.26 | 1.48 |
| Ca2–Cl12 | 2.740 | 1 | 0.185 | 1.26 | 1.48 |
| Ca3–Cl17 | 2.744 | 1 | 0.182 | 1.26 | 1.48 |
| Ca3–Cl19 | 2.744 | 1 | 0.183 | 1.26 | 1.48 |
| Sr1–Cl18 | 2.827 | 1 | 0.198 | 1.36 | 1.47 |
| Sr2–Cl32 | 2.830 | 1 | 0.197 | 1.36 | 1.47 |
| Sr4–Cl8 | 2.830 | 1 | 0.196 | 1.36 | 1.47 |
| Sr3–Cl6 | 2.831 | 1 | 0.195 | 1.36 | 1.47 |
| Sr1–Cl7 | 2.832 | 1 | 0.196 | 1.36 | 1.47 |
| Sr2–Cl24 | 2.832 | 1 | 0.197 | 1.36 | 1.47 |
| Sr2–Cl16 | 2.835 | 1 | 0.194 | 1.36 | 1.47 |
| Sr3–Cl29 | 2.836 | 1 | 0.195 | 1.36 | 1.47 |
| Sr3–Cl23 | 2.839 | 1 | 0.192 | 1.36 | 1.48 |
| Sr4–Cl1 | 2.839 | 1 | 0.194 | 1.36 | 1.48 |
| Sr4–Cl28 | 2.839 | 1 | 0.192 | 1.36 | 1.48 |
| Sr1–Cl35 | 2.841 | 1 | 0.191 | 1.36 | 1.48 |
| Sr1–Cl5 | 2.846 | 1 | 0.190 | 1.37 | 1.48 |
| Sr2–Cl25 | 2.846 | 1 | 0.191 | 1.37 | 1.48 |
| Sr4–Cl34 | 2.848 | 1 | 0.189 | 1.37 | 1.48 |
| Sr1–Cl9 | 2.850 | 1 | 0.188 | 1.37 | 1.48 |
| Sr3–Cl31 | 2.850 | 1 | 0.188 | 1.37 | 1.48 |
| Sr4–Cl36 | 2.850 | 1 | 0.189 | 1.37 | 1.48 |
| Sr1–Cl3 | 2.853 | 1 | 0.187 | 1.37 | 1.48 |
| Sr3–Cl33 | 2.853 | 1 | 0.188 | 1.37 | 1.48 |
| Sr2–Cl26 | 2.854 | 1 | 0.186 | 1.37 | 1.48 |
| Sr4–Cl2 | 2.855 | 1 | 0.186 | 1.37 | 1.48 |
| Sr2–Cl22 | 2.857 | 1 | 0.184 | 1.37 | 1.49 |
| Sr3–Cl27 | 2.860 | 1 | 0.185 | 1.37 | 1.49 |
| Rb3–Cl6 | 3.233 | 1 | 0.086 | 1.58 | 1.65 |
| Rb5–Cl7 | 3.238 | 1 | 0.086 | 1.59 | 1.65 |
| Rb9–Cl24 | 3.248 | 1 | 0.084 | 1.59 | 1.66 |
| Rb2–Cl2 | 3.249 | 1 | 0.084 | 1.59 | 1.66 |
| Rb7–Cl22 | 3.252 | 1 | 0.083 | 1.59 | 1.66 |
| Rb8–Cl8 | 3.255 | 1 | 0.083 | 1.59 | 1.66 |
| Rb4–Cl17 | 3.263 | 1 | 0.082 | 1.60 | 1.66 |
| Rb1–Cl31 | 3.265 | 1 | 0.081 | 1.60 | 1.67 |
| Rb4–Cl13 | 3.267 | 1 | 0.081 | 1.60 | 1.67 |
| Rb11–Cl33 | 3.268 | 1 | 0.081 | 1.60 | 1.67 |
| Rb12–Cl5 | 3.273 | 1 | 0.080 | 1.60 | 1.67 |
| Rb6–Cl15 | 3.274 | 1 | 0.080 | 1.60 | 1.67 |
| Rb10–Cl27 | 3.276 | 1 | 0.080 | 1.61 | 1.67 |
| Rb10–Cl26 | 3.277 | 1 | 0.079 | 1.61 | 1.67 |
| Rb11–Cl34 | 3.278 | 1 | 0.079 | 1.61 | 1.67 |
| Rb8–Cl29 | 3.280 | 1 | 0.079 | 1.61 | 1.67 |
| Rb7–Cl20 | 3.281 | 1 | 0.080 | 1.61 | 1.67 |
| Rb12–Cl1 | 3.281 | 1 | 0.078 | 1.61 | 1.67 |
| Rb1–Cl16 | 3.282 | 1 | 0.078 | 1.61 | 1.67 |
| Rb3–Cl9 | 3.282 | 1 | 0.079 | 1.61 | 1.67 |
| Rb9–Cl4 | 3.282 | 1 | 0.078 | 1.61 | 1.67 |
| Rb10–Cl35 | 3.284 | 1 | 0.078 | 1.61 | 1.67 |
| Rb5–Cl28 | 3.285 | 1 | 0.078 | 1.61 | 1.68 |
| Rb2–Cl11 | 3.287 | 1 | 0.077 | 1.61 | 1.68 |
| Rb6–Cl23 | 3.288 | 1 | 0.077 | 1.61 | 1.68 |
| Rb5–Cl12 | 3.289 | 1 | 0.078 | 1.61 | 1.68 |
| Rb12–Cl6 | 3.291 | 1 | 0.078 | 1.61 | 1.68 |
| Rb4–Cl32 | 3.292 | 1 | 0.076 | 1.61 | 1.68 |
| Rb10–Cl28 | 3.294 | 1 | 0.078 | 1.61 | 1.68 |
| Rb12–Cl20 | 3.295 | 1 | 0.076 | 1.61 | 1.68 |
| Rb5–Cl11 | 3.297 | 1 | 0.077 | 1.62 | 1.68 |
| Rb7–Cl21 | 3.298 | 1 | 0.076 | 1.62 | 1.68 |
| Rb3–Cl10 | 3.300 | 1 | 0.076 | 1.62 | 1.68 |
| Rb8–Cl25 | 3.301 | 1 | 0.076 | 1.62 | 1.68 |
| Rb11–Cl30 | 3.302 | 1 | 0.075 | 1.62 | 1.68 |
| Rb1–Cl36 | 3.305 | 1 | 0.075 | 1.62 | 1.69 |
| Rb7–Cl18 | 3.307 | 1 | 0.074 | 1.62 | 1.69 |
| Rb6–Cl14 | 3.312 | 1 | 0.074 | 1.62 | 1.69 |
| Rb2–Cl3 | 3.315 | 1 | 0.073 | 1.62 | 1.69 |
| Rb4–Cl18 | 3.319 | 1 | 0.074 | 1.63 | 1.69 |
| Rb9–Cl19 | 3.319 | 1 | 0.073 | 1.63 | 1.69 |
| Rb6–Cl16 | 3.321 | 1 | 0.074 | 1.63 | 1.69 |
| Rb8–Cl30 | 3.321 | 1 | 0.074 | 1.63 | 1.69 |
| Rb1–Cl35 | 3.322 | 1 | 0.074 | 1.63 | 1.69 |
| Rb3–Cl8 | 3.322 | 1 | 0.073 | 1.63 | 1.69 |
| Rb2–Cl4 | 3.324 | 1 | 0.073 | 1.63 | 1.70 |
| Rb9–Cl23 | 3.326 | 1 | 0.073 | 1.63 | 1.70 |
| Rb11–Cl32 | 3.339 | 1 | 0.071 | 1.64 | 1.70 |
| Rb3–Cl1 | 3.495 | 1 | 0.052 | 1.68 | 1.82 |
| Rb8–Cl21 | 3.495 | 1 | 0.052 | 1.68 | 1.82 |
| Rb9–Cl27 | 3.500 | 1 | 0.052 | 1.68 | 1.82 |
| Rb1–Cl2 | 3.501 | 1 | 0.051 | 1.68 | 1.82 |
| Rb7–Cl17 | 3.504 | 1 | 0.051 | 1.68 | 1.82 |
| Rb3–Cl5 | 3.505 | 1 | 0.051 | 1.68 | 1.82 |
| Rb8–Cl22 | 3.509 | 1 | 0.051 | 1.68 | 1.82 |
| Rb6–Cl24 | 3.510 | 1 | 0.051 | 1.68 | 1.83 |
| Rb2–Cl7 | 3.518 | 1 | 0.050 | 1.69 | 1.83 |
| Rb5–Cl14 | 3.533 | 1 | 0.048 | 1.70 | 1.84 |
| Rb6–Cl19 | 3.541 | 1 | 0.047 | 1.70 | 1.84 |
| Rb7–Cl13 | 3.541 | 1 | 0.047 | 1.70 | 1.84 |
| Rb10–Cl31 | 3.541 | 1 | 0.048 | 1.70 | 1.84 |
| Rb12–Cl34 | 3.542 | 1 | 0.047 | 1.70 | 1.84 |
| Rb12–Cl12 | 3.543 | 1 | 0.047 | 1.70 | 1.84 |
| Rb10–Cl36 | 3.550 | 1 | 0.047 | 1.70 | 1.85 |
| Rb2–Cl12 | 3.553 | 1 | 0.046 | 1.71 | 1.85 |
| Rb4–Cl9 | 3.553 | 1 | 0.046 | 1.71 | 1.85 |
| Rb2–Cl21 | 3.557 | 1 | 0.045 | 1.71 | 1.85 |
| Rb1–Cl3 | 3.558 | 1 | 0.046 | 1.71 | 1.85 |
| Rb4–Cl10 | 3.563 | 1 | 0.045 | 1.71 | 1.85 |
| Rb8–Cl36 | 3.565 | 1 | 0.045 | 1.71 | 1.85 |
| Rb11–Cl15 | 3.569 | 1 | 0.044 | 1.71 | 1.86 |
| Rb5–Cl15 | 3.580 | 1 | 0.044 | 1.72 | 1.86 |
| Rb7–Cl3 | 3.581 | 1 | 0.043 | 1.72 | 1.86 |
| Rb11–Cl26 | 3.586 | 1 | 0.043 | 1.72 | 1.86 |
| Rb12–Cl33 | 3.587 | 1 | 0.043 | 1.72 | 1.87 |
| Rb9–Cl13 | 3.588 | 1 | 0.042 | 1.72 | 1.87 |
| Rb11–Cl25 | 3.589 | 1 | 0.043 | 1.72 | 1.87 |
| Rb2–Cl10 | 3.596 | 1 | 0.042 | 1.73 | 1.87 |
| Rb9–Cl26 | 3.603 | 1 | 0.042 | 1.73 | 1.87 |
| Rb8–Cl19 | 3.606 | 1 | 0.041 | 1.73 | 1.88 |
| Rb11–Cl29 | 3.606 | 1 | 0.042 | 1.73 | 1.88 |
| Rb9–Cl29 | 3.607 | 1 | 0.042 | 1.73 | 1.88 |
| Rb5–Cl17 | 3.612 | 1 | 0.041 | 1.73 | 1.88 |
| Rb5–Cl1 | 3.618 | 1 | 0.041 | 1.74 | 1.88 |
| Rb12–Cl31 | 3.619 | 1 | 0.040 | 1.74 | 1.88 |
| Rb1–Cl25 | 3.622 | 1 | 0.040 | 1.74 | 1.88 |
| Rb10–Cl9 | 3.632 | 1 | 0.039 | 1.74 | 1.89 |
| Rb3–Cl2 | 3.672 | 1 | 0.036 | 1.76 | 1.91 |
| Rb6–Cl33 | 3.673 | 1 | 0.036 | 1.76 | 1.91 |
| Rb7–Cl14 | 3.676 | 1 | 0.036 | 1.76 | 1.91 |
| Rb6–Cl22 | 3.678 | 1 | 0.036 | 1.77 | 1.91 |
| Rb3–Cl27 | 3.695 | 1 | 0.035 | 1.77 | 1.92 |
| Rb10–Cl34 | 3.705 | 1 | 0.034 | 1.78 | 1.93 |
| Rb4–Cl24 | 3.738 | 1 | 0.032 | 1.79 | 1.94 |
| Rb1–Cl5 | 3.739 | 1 | 0.032 | 1.79 | 1.94 |
| Rb4–Cl7 | 3.742 | 1 | 0.032 | 1.80 | 1.95 |
| Rb7–Cd3 | 4.186 | 1 | 0.024 | 1.97 | 2.22 |
| Rb8–Cd4 | 4.227 | 1 | 0.024 | 1.99 | 2.24 |
| Rb8–Ca3 | 4.203 | 1 | 0.021 | 2.06 | 2.14 |
| Rb2–Ca1 | 4.236 | 1 | 0.022 | 2.03 | 2.20 |
| Rb5–Ca4 | 4.250 | 1 | 0.021 | 2.04 | 2.21 |
| Rb2–Ca2 | 4.260 | 1 | 0.021 | 2.04 | 2.22 |
| Rb1–Sr1 | 4.253 | 1 | 0.018 | 2.08 | 2.17 |
| Rb10–Sr4 | 4.253 | 1 | 0.019 | 2.08 | 2.17 |
| Rb12–Sr3 | 4.270 | 1 | 0.019 | 2.09 | 2.18 |
| Rb11–Sr2 | 4.274 | 1 | 0.018 | 2.09 | 2.18 |
| Rb3–Sr4 | 4.282 | 1 | 0.019 | 2.10 | 2.18 |
| Rb9–Sr3 | 4.283 | 1 | 0.019 | 2.10 | 2.18 |
| Rb6–Sr2 | 4.321 | 1 | 0.019 | 2.07 | 2.25 |

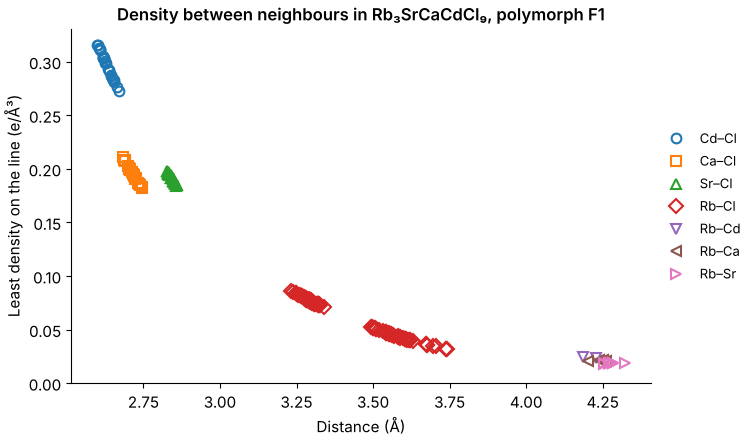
Ordering F1-1 (P1). The least electron density on the straight line between each pair of neighbours, against their distance.

This is the density in e/Å³ along the densest contact of each pair of elements, against the share of the way from the first atom to the second.

| Share | Cd–Cl, 2.60 Å | Ca–Cl, 2.68 Å | Sr–Cl, 2.83 Å | Rb–Cl, 3.23 Å | Rb–Cd, 4.19 Å | Rb–Ca, 4.24 Å | Rb–Sr, 4.32 Å |
| --- | --- | --- | --- | --- | --- | --- | --- |
| 0.15 | 19.4 | 6.07 | 9.34 | 5.46 | 2.6 | 2.53 | 2.42 |
| 0.20 | 10.6 | 4.12 | 3.65 | 2.42 | 1.22 | 1.17 | 1.1 |
| 0.25 | 4.64 | 2.24 | 2.15 | 1.36 | 0.498 | 0.471 | 0.428 |
| 0.30 | 1.95 | 1.08 | 1.18 | 0.696 | 0.189 | 0.176 | 0.157 |
| 0.35 | 0.887 | 0.518 | 0.612 | 0.337 | 0.0734 | 0.0682 | 0.0599 |
| 0.40 | 0.476 | 0.281 | 0.327 | 0.168 | 0.0348 | 0.0325 | 0.0285 |
| 0.45 | 0.336 | 0.213 | 0.215 | 0.0992 | 0.0247 | 0.0227 | 0.02 |
| 0.50 | 0.323 | 0.234 | 0.203 | 0.0875 | 0.0254 | 0.0219 | 0.0191 |
| 0.55 | 0.398 | 0.323 | 0.262 | 0.118 | 0.032 | 0.0242 | 0.0215 |
| 0.60 | 0.558 | 0.487 | 0.395 | 0.195 | 0.0456 | 0.0284 | 0.0279 |
| 0.65 | 0.82 | 0.75 | 0.625 | 0.347 | 0.0749 | 0.0383 | 0.0483 |
| 0.70 | 1.2 | 1.14 | 0.984 | 0.626 | 0.151 | 0.0757 | 0.121 |
| 0.75 | 1.67 | 1.62 | 1.48 | 1.08 | 0.397 | 0.229 | 0.366 |
| 0.80 | 2.14 | 2.1 | 1.98 | 1.69 | 1.33 | 0.815 | 1.08 |
| 0.85 | 4.46 | 3.94 | 3.28 | 2.39 | 5.32 | 2.64 | 2.68 |

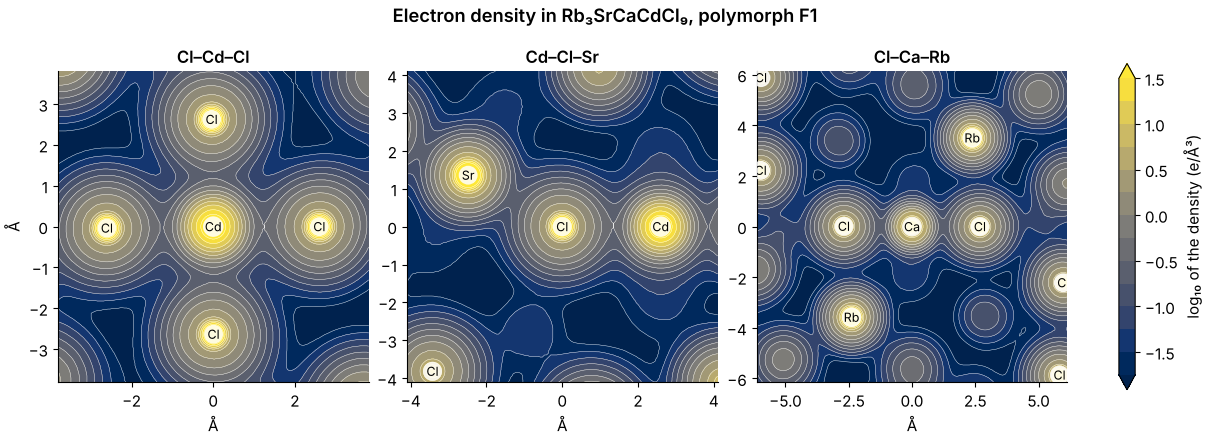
Ordering F1-1 (P1). The density of all electrons in planes through Cl–Cd–Cl, Cd–Cl–Sr and Cl–Ca–Rb, with contours a quarter of a decade apart. Atoms within 0.35 Å of a plane are labelled.

The electron localisation function, ELF, is near 1 where electrons pair, 0.5 in a uniform gas, and near 0 between closed shells. It was found from the smooth valence orbitals on a grid of 64×80×90 points, so it is only qualitative near a nucleus, and means nothing inside the cores. These are its values along the same lines.

| Share | Cd–Cl | Ca–Cl | Sr–Cl | Rb–Cl | Rb–Cd | Rb–Ca | Rb–Sr |
| --- | --- | --- | --- | --- | --- | --- | --- |
| 0.25 | 0.13 | 0.86 | 0.88 | 0.89 | 0.82 | 0.81 | 0.80 |
| 0.30 | 0.22 | 0.76 | 0.84 | 0.84 | 0.58 | 0.56 | 0.53 |
| 0.35 | 0.23 | 0.43 | 0.65 | 0.66 | 0.15 | 0.14 | 0.12 |
| 0.40 | 0.17 | 0.13 | 0.28 | 0.26 | 0.02 | 0.02 | 0.02 |
| 0.45 | 0.13 | 0.07 | 0.09 | 0.05 | 0.01 | 0.01 | 0.01 |
| 0.50 | 0.23 | 0.22 | 0.13 | 0.04 | 0.01 | 0.01 | 0.01 |
| 0.55 | 0.49 | 0.58 | 0.38 | 0.21 | 0.03 | 0.01 | 0.01 |
| 0.60 | 0.74 | 0.79 | 0.70 | 0.60 | 0.04 | 0.01 | 0.01 |
| 0.65 | 0.84 | 0.86 | 0.83 | 0.81 | 0.07 | 0.01 | 0.02 |
| 0.70 | 0.87 | 0.88 | 0.87 | 0.87 | 0.11 | 0.03 | 0.17 |
| 0.75 | 0.85 | 0.87 | 0.87 | 0.89 | 0.20 | 0.30 | 0.63 |

| Pair | Mean ELF where the density is least |
| --- | --- |
| Cd–Cl | 0.15 |
| Ca–Cl | 0.08 |
| Sr–Cl | 0.08 |
| Rb–Cl | 0.03 |
| Rb–Cd | 0.01 |
| Rb–Ca | 0.01 |
| Rb–Sr | 0.01 |

Its maxima above 0.6 that lie over 0.45 Å from every nucleus mark bonding pairs, lone pairs, or the closed outer shell of an anion or a cation. One this close to a heavy atom can lie inside its core. In a void with almost no density the function is unreliable. Those over 0.5 Å beyond the nearest atom's covalent radius aren't listed. This is the highest beside each site.

| Nearest site | ELF | Fractional position | Distance (Å) | Next nearest | Its distance (Å) |
| --- | --- | --- | --- | --- | --- |
| Rb4 | 0.90 | 0.922 0.225 0.022 | 0.76 | Cl17 | 3.04 |
| Rb5 | 0.90 | 0.062 0.850 0.900 | 0.77 | Cl7 | 2.93 |
| Rb10 | 0.90 | 0.953 0.162 0.644 | 0.76 | Cl9 | 2.87 |
| Rb12 | 0.90 | 0.234 0.562 0.689 | 0.77 | Cl5 | 3.07 |
| Rb8 | 0.90 | 0.594 0.812 0.422 | 0.76 | Cl8 | 2.89 |
| Rb11 | 0.90 | 0.109 0.838 0.422 | 0.76 | Cl34 | 2.97 |
| Rb3 | 0.90 | 0.766 0.500 0.767 | 0.76 | Cl10 | 2.85 |
| Rb1 | 0.90 | 0.391 0.188 0.578 | 0.76 | Cl31 | 2.85 |
| Rb9 | 0.90 | 0.734 0.525 0.233 | 0.76 | Cl4 | 2.95 |
| Rb6 | 0.90 | 0.328 0.525 0.233 | 0.75 | Cl15 | 3.03 |
| Rb2 | 0.90 | 0.562 0.838 0.900 | 0.77 | Cl2 | 2.82 |
| Rb7 | 0.90 | 0.438 0.162 0.089 | 0.77 | Cl18 | 2.94 |
| Cl13 | 0.89 | 0.000 0.275 0.144 | 0.81 | Rb4 | 2.49 |
| Cl17 | 0.89 | 0.109 0.050 0.022 | 0.81 | Rb4 | 2.49 |
| Cl2 | 0.89 | 0.594 0.825 0.767 | 0.77 | Rb2 | 2.49 |
| Cl26 | 0.89 | 0.938 0.150 0.433 | 0.80 | Rb10 | 2.48 |
| Cl19 | 0.89 | 0.547 0.612 0.300 | 0.81 | Rb9 | 2.52 |
| Cl34 | 0.89 | 0.062 0.838 0.567 | 0.79 | Rb11 | 2.48 |
| Cl31 | 0.89 | 0.219 0.262 0.644 | 0.78 | Rb1 | 2.49 |
| Cl22 | 0.89 | 0.406 0.162 0.233 | 0.81 | Rb7 | 2.47 |
| Cl3 | 0.89 | 0.453 0.038 0.878 | 0.77 | Rb2 | 2.61 |
| Cl12 | 0.89 | 0.984 0.725 0.867 | 0.80 | Rb5 | 2.49 |
| Cl33 | 0.89 | 0.188 0.638 0.467 | 0.81 | Rb11 | 2.47 |
| Cl25 | 0.89 | 0.672 0.925 0.489 | 0.78 | Rb8 | 2.59 |
| Cl5 | 0.89 | 0.438 0.400 0.689 | 0.81 | Rb12 | 2.47 |
| Cl36 | 0.89 | 0.312 0.075 0.511 | 0.78 | Rb1 | 2.58 |
| Cl27 | 0.89 | 0.797 0.362 0.533 | 0.84 | Rb10 | 2.48 |
| Cl8 | 0.89 | 0.484 0.725 0.511 | 0.81 | Rb8 | 2.45 |
| Cl9 | 0.89 | 0.859 0.300 0.800 | 0.83 | Rb3 | 2.47 |
| Cl6 | 0.89 | 0.844 0.612 0.656 | 0.81 | Rb3 | 2.43 |
| Cl35 | 0.89 | 0.812 0.050 0.678 | 0.76 | Rb10 | 2.54 |
| Cl16 | 0.89 | 0.484 0.300 0.478 | 0.79 | Rb1 | 2.58 |
| Cl30 | 0.89 | 0.172 0.962 0.300 | 0.79 | Rb11 | 2.53 |
| Cl20 | 0.89 | 0.141 0.388 0.856 | 0.81 | Rb12 | 2.49 |
| Cl23 | 0.89 | 0.141 0.388 0.344 | 0.78 | Rb6 | 2.53 |
| Cl28 | 0.89 | 0.172 0.950 0.811 | 0.81 | Rb5 | 2.50 |
| Sr4 | 0.89 | 0.297 0.838 0.622 | 0.70 | Cl34 | 2.41 |
| Sr2 | 0.89 | 0.703 0.175 0.300 | 0.69 | Cl24 | 2.44 |
| Sr1 | 0.89 | 0.656 0.225 0.822 | 0.69 | Cl18 | 2.48 |
| Cl10 | 0.89 | 0.750 0.512 0.900 | 0.81 | Rb3 | 2.51 |
| Sr3 | 0.89 | 0.016 0.512 0.456 | 0.70 | Cl23 | 2.44 |
| Cl14 | 0.89 | 0.250 0.475 0.100 | 0.82 | Rb6 | 2.55 |
| Cl29 | 0.89 | 0.781 0.725 0.367 | 0.79 | Rb8 | 2.52 |
| Cl15 | 0.89 | 0.141 0.712 0.222 | 0.79 | Rb6 | 2.56 |
| Cl24 | 0.89 | 0.656 0.400 0.200 | 0.82 | Rb9 | 2.43 |
| Cl1 | 0.89 | 0.359 0.588 0.811 | 0.78 | Rb12 | 2.55 |
| Cl7 | 0.89 | 0.891 0.938 0.967 | 0.82 | Rb5 | 2.44 |
| Cl21 | 0.89 | 0.531 0.950 0.111 | 0.76 | Rb7 | 2.63 |
| Cl18 | 0.89 | 0.531 0.262 0.989 | 0.78 | Rb7 | 2.54 |
| Cl4 | 0.89 | 0.859 0.600 0.144 | 0.83 | Rb9 | 2.46 |
| Cl32 | 0.89 | 0.812 0.062 0.189 | 0.80 | Rb4 | 2.50 |
| Cl11 | 0.89 | 0.453 0.738 0.011 | 0.81 | Rb2 | 2.55 |

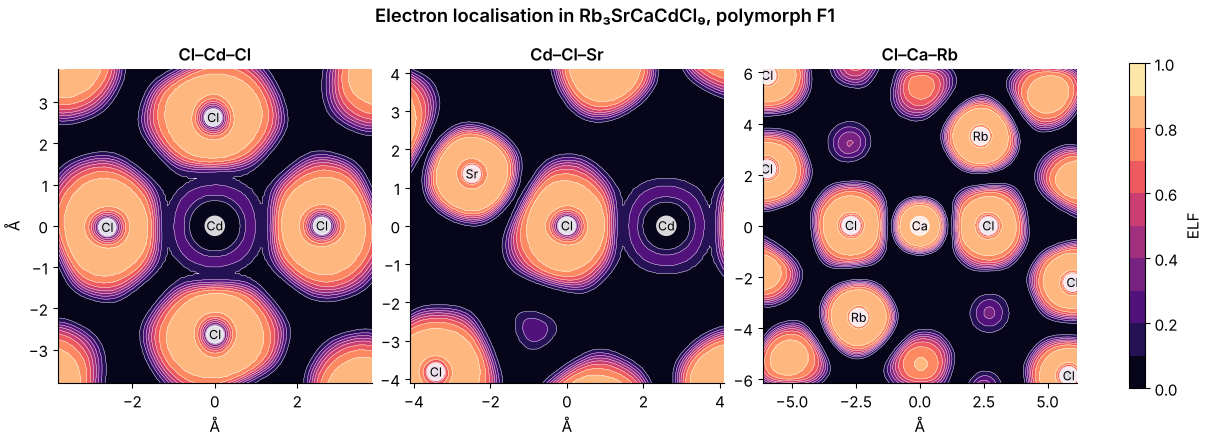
Ordering F1-1 (P1). The electron localisation function of the valence electrons in planes through Cl–Cd–Cl, Cd–Cl–Sr and Cl–Ca–Rb. Atoms within 0.35 Å of a plane are labelled, and values inside their cores mean nothing. Any specks or ragged edges where the density is low are numerical noise.

VASP averages an electron's electrostatic energy in the smooth density over a small sphere round each nucleus. Between atoms of one element, a lower energy tends to bind the core electrons more tightly. It isn't a core level, which also feels exchange and correlation, and the true shape of the atom's own shells inside its sphere. So calculated core levels can split by more or less. These are VASP's values in eV, with the atoms in order of atomic number.

```
 average (electrostatic) potential at core
       1-151.2427       2-151.2808       3-151.2994       4-151.2142       5-151.2213
       6-151.2765       7-151.1881       8-151.2969       9-151.2908      10-151.1939
      11-151.2260      12-151.2238      13-151.2449      14-151.1718      15-151.2172
      16-151.3042      17-151.2606      18-151.1966      19-151.2242      20-151.2916
      21-151.2331      22-151.2970      23-151.2748      24-151.1804      25-151.2199
      26-151.3227      27-151.2549      28-151.2823      29-151.2190      30-151.3137
      31-151.2838      32-151.1943      33-151.2447      34-151.2824      35-151.3077
      36-151.2874      37-101.4777      38-101.6254      39-101.6435      40-101.4757
      41 -58.6160      42 -58.5415      43 -58.5653      44 -58.5646      45 -58.5227
      46 -58.5606      47 -58.5129      48 -58.5290      49 -58.5445      50 -58.6100
      51 -58.5878      52 -58.5469      53 -63.2142      54 -63.2230      55 -63.2433
      56 -63.2595      57 -74.9528      58 -74.9472      59 -74.9910      60 -74.9977
```

| Site | Energy at the core (eV) | Below the element's mean (eV) | Madelung potential of the Bader charges (V) | Of the nominal charges (V) |
| --- | --- | --- | --- | --- |
| Rb1 | -58.616 | +0.06 | -6.50 | -7.66 |
| Rb2 | -58.541 | -0.02 | -6.60 | -7.82 |
| Rb3 | -58.565 | +0.01 | -6.58 | -7.79 |
| Rb4 | -58.565 | +0.01 | -6.61 | -7.82 |
| Rb5 | -58.523 | -0.04 | -6.61 | -7.85 |
| Rb6 | -58.561 | 0.00 | -6.60 | -7.79 |
| Rb7 | -58.513 | -0.05 | -6.66 | -7.82 |
| Rb8 | -58.529 | -0.03 | -6.59 | -7.79 |
| Rb9 | -58.544 | -0.01 | -6.63 | -7.80 |
| Rb10 | -58.610 | +0.05 | -6.52 | -7.67 |
| Rb11 | -58.588 | +0.03 | -6.56 | -7.74 |
| Rb12 | -58.547 | -0.01 | -6.61 | -7.76 |
| Sr1 | -63.214 | -0.02 | -12.03 | -15.22 |
| Sr2 | -63.223 | -0.01 | -12.03 | -15.23 |
| Sr3 | -63.243 | +0.01 | -12.00 | -15.22 |
| Sr4 | -63.260 | +0.02 | -11.94 | -15.15 |
| Ca1 | -101.478 | -0.08 | -12.98 | -16.37 |
| Ca2 | -101.625 | +0.07 | -12.81 | -16.22 |
| Ca3 | -101.644 | +0.09 | -12.76 | -16.17 |
| Ca4 | -101.476 | -0.08 | -12.99 | -16.37 |
| Cd1 | -74.953 | -0.02 | -11.63 | -17.08 |
| Cd2 | -74.947 | -0.02 | -11.64 | -17.08 |
| Cd3 | -74.991 | +0.02 | -11.56 | -17.00 |
| Cd4 | -74.998 | +0.03 | -11.55 | -16.98 |
| Cl1 | -151.243 | -0.01 | +7.34 | +8.77 |
| Cl2 | -151.281 | +0.03 | +6.43 | +8.71 |
| Cl3 | -151.299 | +0.05 | +6.44 | +8.75 |
| Cl4 | -151.214 | -0.04 | +7.29 | +8.78 |
| Cl5 | -151.221 | -0.03 | +6.43 | +8.66 |
| Cl6 | -151.276 | +0.02 | +6.39 | +8.74 |
| Cl7 | -151.188 | -0.06 | +7.21 | +8.66 |
| Cl8 | -151.297 | +0.05 | +6.43 | +8.79 |
| Cl9 | -151.291 | +0.04 | +6.43 | +8.73 |
| Cl10 | -151.194 | -0.06 | +7.22 | +8.68 |
| Cl11 | -151.226 | -0.03 | +7.31 | +8.80 |
| Cl12 | -151.224 | -0.03 | +6.41 | +8.67 |
| Cl13 | -151.245 | -0.01 | +6.38 | +8.71 |
| Cl14 | -151.172 | -0.08 | +7.21 | +8.66 |
| Cl15 | -151.217 | -0.03 | +7.29 | +8.74 |
| Cl16 | -151.304 | +0.05 | +6.45 | +8.80 |
| Cl17 | -151.261 | +0.01 | +6.38 | +8.72 |
| Cl18 | -151.197 | -0.06 | +7.28 | +8.70 |
| Cl19 | -151.224 | -0.03 | +6.39 | +8.66 |
| Cl20 | -151.292 | +0.04 | +6.52 | +8.85 |
| Cl21 | -151.233 | -0.02 | +7.31 | +8.78 |
| Cl22 | -151.297 | +0.05 | +6.41 | +8.72 |
| Cl23 | -151.275 | +0.02 | +6.46 | +8.74 |
| Cl24 | -151.180 | -0.07 | +7.21 | +8.64 |
| Cl25 | -151.220 | -0.03 | +6.42 | +8.63 |
| Cl26 | -151.323 | +0.07 | +6.45 | +8.78 |
| Cl27 | -151.255 | 0.00 | +6.42 | +8.68 |
| Cl28 | -151.282 | +0.03 | +6.48 | +8.77 |
| Cl29 | -151.219 | -0.03 | +7.27 | +8.71 |
| Cl30 | -151.314 | +0.06 | +6.56 | +8.89 |
| Cl31 | -151.284 | +0.03 | +6.47 | +8.75 |
| Cl32 | -151.194 | -0.06 | +7.25 | +8.66 |
| Cl33 | -151.245 | -0.01 | +6.39 | +8.65 |
| Cl34 | -151.282 | +0.03 | +6.43 | +8.73 |
| Cl35 | -151.308 | +0.06 | +6.47 | +8.82 |
| Cl36 | -151.287 | +0.04 | +6.52 | +8.77 |

The Madelung potentials are Ewald sums over point charges at the other nuclei. A higher one binds electrons more tightly, but it leaves out the atom's own charge and the shapes of its neighbours, so it need not follow small shifts. Their energy, E = ½ Σ qV, is -3.96 eV per atom with the Bader charges and -6.63 with the nominal ones.

### Ordering F1-149 (P1)

The cell has 60 atoms, and these vectors in Å, which fix the axes x, y and z and all fractional coordinates: a₁ = (10.5748, 0.0057, -0.0067); a₂ = (5.1344, 11.8622, 0.0100); a₃ = (0.3822, 4.7150, 14.2262). The density is that of r²SCAN+rVV10 in VASP at 600 eV, on a 2×2×2 mesh of k-points, and is tabulated on a grid of 160×192×216 points.

```
       N       E                     dE             d eps       ncg     rms          rms(c)
DAV:   1    -0.742330722654E+03   -0.74233E+03   -0.16828E+01  5184   0.103E+01    0.171E+01
DAV:   2    -0.742245480758E+03    0.85242E-01   -0.24071E+00  7808   0.469E+00    0.221E+01
DAV:   3    -0.742227235989E+03    0.18245E-01   -0.26518E-01  9304   0.147E+00    0.144E+01
DAV:   4    -0.742151150069E+03    0.76086E-01   -0.47625E-01  6168   0.178E+00    0.506E+00
DAV:   5    -0.742170569458E+03   -0.19419E-01   -0.24051E-01  7376   0.107E+00    0.820E+00
DAV:   6    -0.742167990833E+03    0.25786E-02   -0.28464E-02  9024   0.465E-01    0.795E+00
DAV:   7    -0.742167718723E+03    0.27211E-03   -0.24160E-02  7280   0.315E-01    0.217E+00
DAV:   8    -0.742166019672E+03    0.16991E-02   -0.52446E-03  7272   0.222E-01    0.273E+00
DAV:   9    -0.742165508896E+03    0.51078E-03   -0.45646E-03  7448   0.142E-01    0.196E+00
DAV:  10    -0.742165703301E+03   -0.19441E-03   -0.12673E-03  6592   0.947E-02    0.211E+00
DAV:  11    -0.742165720597E+03   -0.17296E-04   -0.25865E-04  6584   0.330E-02    0.193E+00
DAV:  12    -0.742165672437E+03    0.48160E-04   -0.22993E-05  3752   0.250E-02    0.176E+00
DAV:  13    -0.742165539726E+03    0.13271E-03   -0.45580E-04  6080   0.660E-02    0.693E-01
DAV:  14    -0.742165531396E+03    0.83300E-05   -0.35207E-04  6088   0.296E-02    0.744E-01
DAV:  15    -0.742165551661E+03   -0.20266E-04   -0.27406E-05  3744   0.195E-02    0.846E-01
DAV:  16    -0.742165464129E+03    0.87532E-04   -0.84159E-05  5016   0.264E-02    0.479E-01
DAV:  17    -0.742165454166E+03    0.99627E-05   -0.24721E-04  6224   0.285E-02    0.303E-01
DAV:  18    -0.742165448990E+03    0.51765E-05   -0.19912E-05  3336   0.155E-02
   1 F= -.74216545E+03 E0= -.74216545E+03  d E =-.326452E-38
```

This is critic2's table, with the atoms in order of atomic number. Volumes are in bohr³, each of 0.14818 Å³. The last column has the valence electrons in each basin, and the columns cp, ncp and mult, which label the sites, aren't used. Nor are Pop and Lap, the sums of the whole density and its Laplacian, which the cusps spoil.

```
* Integrated atomic properties
# Integrable properties 1 to 4
# Id   cp   ncp   Name  Z   mult     Volume            Pop             Lap          electrons
  1    1    1      Cl   17  --   2.26626055E+02  1.73138234E+01  7.53866603E-01  7.75197938E+00
  2    2    2      Cl   17  --   2.28700146E+02  1.74505304E+01  2.15774085E-01  7.76070193E+00
  3    3    3      Cl   17  --   2.22720802E+02  1.85679323E+01 -4.13008687E-01  7.76123593E+00
  4    4    4      Cl   17  --   2.33719855E+02  1.76502677E+01 -6.52033966E-02  7.76135469E+00
  5    5    5      Cl   17  --   2.17650625E+02  1.75286334E+01 -2.78433060E+00  7.71342386E+00
  6    6    6      Cl   17  --   2.17644185E+02  1.76221242E+01  2.14535522E-02  7.71168783E+00
  7    7    7      Cl   17  --   2.40848246E+02  1.78628932E+01  6.82783383E-01  7.82081409E+00
  8    8    8      Cl   17  --   2.37268727E+02  1.73358245E+01  1.41884347E+00  7.75980467E+00
  9    9    9      Cl   17  --   2.38115167E+02  1.75214051E+01 -2.92648816E+00  7.81967236E+00
  10   10   10     Cl   17  --   2.26942931E+02  1.82137283E+01  2.32198483E+00  7.76494517E+00
  11   11   11     Cl   17  --   2.41302033E+02  1.86908393E+01  2.83791029E+00  7.81960867E+00
  12   12   12     Cl   17  --   2.46734924E+02  1.75674555E+01 -1.18062120E+00  7.82052163E+00
  13   13   13     Cl   17  --   2.43401280E+02  1.84308022E+01 -6.19996396E-01  7.82428738E+00
  14   14   14     Cl   17  --   2.35633440E+02  1.89873545E+01 -4.18397388E-01  7.81972607E+00
  15   15   15     Cl   17  --   2.35542043E+02  1.79500764E+01 -1.72121169E-01  7.76370342E+00
  16   16   16     Cl   17  --   2.44580204E+02  1.76042763E+01 -3.81101572E+00  7.82333394E+00
  17   17   17     Cl   17  --   2.32962874E+02  1.85043013E+01  1.95140760E+00  7.81736149E+00
  18   18   18     Cl   17  --   2.46265449E+02  1.75079062E+01 -5.44115602E-01  7.82245030E+00
  19   19   19     Cl   17  --   2.31599946E+02  1.75840455E+01  4.53899697E-01  7.76911352E+00
  20   20   20     Cl   17  --   2.34393990E+02  1.79242843E+01  1.14518332E+00  7.75946285E+00
  21   21   21     Cl   17  --   2.44436276E+02  1.77741100E+01 -4.74417586E-01  7.82335933E+00
  22   22   22     Cl   17  --   2.28465335E+02  1.74155289E+01  4.91473481E-01  7.76698324E+00
  23   23   23     Cl   17  --   2.29250681E+02  1.79118981E+01 -2.67082286E-01  7.75787101E+00
  24   24   24     Cl   17  --   2.36093138E+02  1.76509349E+01  1.73905153E+00  7.75708155E+00
  25   25   25     Cl   17  --   2.39053920E+02  1.79152665E+01 -4.86089176E-01  7.82131338E+00
  26   26   26     Cl   17  --   2.35806479E+02  1.73789147E+01 -1.32558588E-01  7.76526455E+00
  27   27   27     Cl   17  --   2.31794791E+02  1.72957337E+01 -8.23219430E-01  7.76074948E+00
  28   28   28     Cl   17  --   2.38902070E+02  1.77390632E+01 -4.67332266E-01  7.82149216E+00
  29   29   29     Cl   17  --   2.45694057E+02  1.83309568E+01 -3.05930695E-01  7.82374667E+00
  30   30   30     Cl   17  --   2.42314146E+02  1.79779873E+01 -4.78421668E-01  7.82015997E+00
  31   31   31     Cl   17  --   2.17691607E+02  1.76899027E+01 -1.21481670E+00  7.71007985E+00
  32   32   32     Cl   17  --   2.43693768E+02  1.74326572E+01  5.19733970E-01  7.81890113E+00
  33   33   33     Cl   17  --   2.28855795E+02  1.74744464E+01  3.33770864E+00  7.77002043E+00
  34   34   34     Cl   17  --   2.29051627E+02  1.75670567E+01  2.32634707E+00  7.76044461E+00
  35   35   35     Cl   17  --   2.31264834E+02  1.80734497E+01 -1.81027226E+00  7.76685748E+00
  36   36   36     Cl   17  --   2.30217882E+02  1.80660518E+01  7.22788060E-01  7.76560189E+00
  37   37   37     Ca   20  --   8.76568411E+01  1.79516817E+01 -4.27783627E-02  8.41442748E+00
  38   38   38     Ca   20  --   8.71496354E+01  1.81257588E+01  7.34317699E-01  8.41519130E+00
  39   39   39     Ca   20  --   8.71986776E+01  1.78593292E+01  9.69284406E-01  8.41268504E+00
  40   40   40     Ca   20  --   8.88300776E+01  1.79593149E+01  2.34860519E-01  8.40898194E+00
  41   41   41     Rb   37  --   1.96257726E+02  3.47280580E+01  5.06918059E-01  8.12429639E+00
  42   42   42     Rb   37  --   1.93396461E+02  3.46657626E+01 -5.91674981E-01  8.12492691E+00
  43   43   43     Rb   37  --   1.91080428E+02  3.47905943E+01  5.52493205E-01  8.12879110E+00
  44   44   44     Rb   37  --   1.93144058E+02  3.46837503E+01  1.20485314E+00  8.12693845E+00
  45   45   45     Rb   37  --   1.95154338E+02  3.50195826E+01  1.02201736E+00  8.12879543E+00
  46   46   46     Rb   37  --   1.93487901E+02  3.62336714E+01  4.02397155E-02  8.12992689E+00
  47   47   47     Rb   37  --   1.93177320E+02  3.48574667E+01  5.76760312E-01  8.12848451E+00
  48   48   48     Rb   37  --   1.95912890E+02  3.50817782E+01  1.40697344E+00  8.12632127E+00
  49   49   49     Rb   37  --   1.94246925E+02  3.46226493E+01 -1.62130568E-02  8.12758288E+00
  50   50   50     Rb   37  --   1.90880350E+02  3.50395175E+01  8.94652557E-01  8.13091353E+00
  51   51   51     Rb   37  --   1.93470407E+02  3.54803539E+01  5.07062484E+00  8.12518762E+00
  52   52   52     Rb   37  --   1.94395170E+02  3.48977184E+01 -3.54097356E+00  8.12544112E+00
  53   53   53     Sr   38  --   1.23294493E+02  3.49948612E+01  1.32490685E+00  8.39216121E+00
  54   54   54     Sr   38  --   1.24180448E+02  3.49375554E+01 -8.08030772E-01  8.38999944E+00
  55   55   55     Sr   38  --   1.23480267E+02  3.49120415E+01  6.73769277E-01  8.39257732E+00
  56   56   56     Sr   38  --   1.23215236E+02  3.48117781E+01 -9.36886223E-01  8.39463911E+00
  57   57   57     Cd   48  --   1.07418441E+02  4.50388190E+01 -1.52198304E+00  1.07668657E+01
  58   58   58     Cd   48  --   1.08573013E+02  4.54223830E+01 -1.46825851E+00  1.07716572E+01
  59   59   59     Cd   48  --   1.07660566E+02  4.62606923E+01 -5.76339947E+00  1.07691756E+01
  60   60   60     Cd   48  --   1.07108373E+02  4.64371967E+01 -2.06724401E+00  1.07689186E+01
------------------------------------------------------------------------------------------------
  Sum                            1.20356094E+04  1.45632478E+03  6.35003161E-12  4.88000002E+02
```

critic2 took 30.1 s, reading the grids included, with 16 threads (AMD EPYC).

The basins hold 488.000 of the cell's 488 valence electrons, and fill 1783.49 of its 1783.49 Å³. An atom's charge is the valence count that the calculation gives it, less the electrons N in its basin. Its radius is that of a sphere of the basin's volume.

| Site | Atoms | Fractional position | Valence | N | Charge (e) | Volume (Å³) | Radius (Å) |
| --- | --- | --- | --- | --- | --- | --- | --- |
| Rb1 | 1 | 0.526 0.485 0.997 | 9 | 8.124 | +0.876 | 29.08 | 1.91 |
| Rb2 | 1 | 0.044 0.496 0.983 | 9 | 8.125 | +0.875 | 28.66 | 1.90 |
| Rb3 | 1 | 0.874 0.799 0.677 | 9 | 8.129 | +0.871 | 28.32 | 1.89 |
| Rb4 | 1 | 0.373 0.811 0.668 | 9 | 8.127 | +0.873 | 28.62 | 1.90 |
| Rb5 | 1 | 0.201 0.140 0.335 | 9 | 8.129 | +0.871 | 28.92 | 1.90 |
| Rb6 | 1 | 0.719 0.154 0.325 | 9 | 8.130 | +0.870 | 28.67 | 1.90 |
| Rb7 | 1 | 0.450 0.508 0.473 | 9 | 8.129 | +0.871 | 28.63 | 1.90 |
| Rb8 | 1 | 0.968 0.518 0.461 | 9 | 8.126 | +0.874 | 29.03 | 1.91 |
| Rb9 | 1 | 0.793 0.851 0.122 | 9 | 8.128 | +0.872 | 28.78 | 1.90 |
| Rb10 | 1 | 0.292 0.859 0.110 | 9 | 8.131 | +0.869 | 28.29 | 1.89 |
| Rb11 | 1 | 0.123 0.172 0.793 | 9 | 8.125 | +0.875 | 28.67 | 1.90 |
| Rb12 | 1 | 0.641 0.191 0.783 | 9 | 8.125 | +0.875 | 28.81 | 1.90 |
| Sr1 | 1 | 0.414 0.167 0.063 | 10 | 8.392 | +1.608 | 18.27 | 1.63 |
| Sr2 | 1 | 0.751 0.497 0.231 | 10 | 8.390 | +1.610 | 18.40 | 1.64 |
| Sr3 | 1 | 0.086 0.830 0.395 | 10 | 8.393 | +1.607 | 18.30 | 1.63 |
| Sr4 | 1 | 0.416 0.167 0.557 | 10 | 8.395 | +1.605 | 18.26 | 1.63 |
| Ca1 | 1 | 0.585 0.831 0.893 | 10 | 8.414 | +1.586 | 12.99 | 1.46 |
| Ca2 | 1 | 0.916 0.168 0.054 | 10 | 8.415 | +1.585 | 12.91 | 1.46 |
| Ca3 | 1 | 0.585 0.828 0.396 | 10 | 8.413 | +1.587 | 12.92 | 1.46 |
| Ca4 | 1 | 0.752 0.497 0.726 | 10 | 8.409 | +1.591 | 13.16 | 1.46 |
| Cd1 | 1 | 0.246 0.505 0.224 | 12 | 10.767 | +1.233 | 15.92 | 1.56 |
| Cd2 | 1 | 0.084 0.831 0.893 | 12 | 10.772 | +1.228 | 16.09 | 1.57 |
| Cd3 | 1 | 0.251 0.498 0.732 | 12 | 10.769 | +1.231 | 15.95 | 1.56 |
| Cd4 | 1 | 0.919 0.160 0.565 | 12 | 10.769 | +1.231 | 15.87 | 1.56 |
| Cl1 | 1 | 0.367 0.368 0.900 | 7 | 7.752 | -0.752 | 33.58 | 2.00 |
| Cl2 | 1 | 0.981 0.976 0.993 | 7 | 7.761 | -0.761 | 33.89 | 2.01 |
| Cl3 | 1 | 0.863 0.782 0.912 | 7 | 7.761 | -0.761 | 33.00 | 1.99 |
| Cl4 | 1 | 0.978 0.567 0.213 | 7 | 7.761 | -0.761 | 34.63 | 2.02 |
| Cl5 | 1 | 0.217 0.649 0.047 | 7 | 7.713 | -0.713 | 32.25 | 1.97 |
| Cl6 | 1 | 0.183 0.685 0.793 | 7 | 7.712 | -0.712 | 32.25 | 1.97 |
| Cl7 | 1 | 0.605 0.699 0.073 | 7 | 7.821 | -0.821 | 35.69 | 2.04 |
| Cl8 | 1 | 0.279 0.326 0.165 | 7 | 7.760 | -0.760 | 35.16 | 2.03 |
| Cl9 | 1 | 0.159 0.172 0.006 | 7 | 7.820 | -0.820 | 35.29 | 2.03 |
| Cl10 | 1 | 0.306 0.879 0.874 | 7 | 7.765 | -0.765 | 33.63 | 2.00 |
| Cl11 | 1 | 0.562 0.965 0.713 | 7 | 7.820 | -0.820 | 35.76 | 2.04 |
| Cl12 | 1 | 0.521 0.033 0.434 | 7 | 7.821 | -0.821 | 36.56 | 2.06 |
| Cl13 | 1 | 0.037 0.030 0.232 | 7 | 7.824 | -0.824 | 36.07 | 2.05 |
| Cl14 | 1 | 0.649 0.641 0.833 | 7 | 7.820 | -0.820 | 34.92 | 2.03 |
| Cl15 | 1 | 0.517 0.437 0.237 | 7 | 7.764 | -0.764 | 34.90 | 2.03 |
| Cl16 | 1 | 0.677 0.157 0.110 | 7 | 7.823 | -0.823 | 36.24 | 2.05 |
| Cl17 | 1 | 0.793 0.309 0.880 | 7 | 7.817 | -0.817 | 34.52 | 2.02 |
| Cl18 | 1 | 0.853 0.364 0.105 | 7 | 7.822 | -0.822 | 36.49 | 2.06 |
| Cl19 | 1 | 0.268 0.369 0.400 | 7 | 7.769 | -0.769 | 34.32 | 2.02 |
| Cl20 | 1 | 0.956 0.981 0.505 | 7 | 7.760 | -0.760 | 34.73 | 2.02 |
| Cl21 | 1 | 0.831 0.828 0.344 | 7 | 7.823 | -0.823 | 36.22 | 2.05 |
| Cl22 | 1 | 0.009 0.486 0.770 | 7 | 7.767 | -0.767 | 33.86 | 2.01 |
| Cl23 | 1 | 0.137 0.632 0.561 | 7 | 7.758 | -0.758 | 33.97 | 2.01 |
| Cl24 | 1 | 0.222 0.679 0.287 | 7 | 7.757 | -0.757 | 34.99 | 2.03 |
| Cl25 | 1 | 0.705 0.692 0.576 | 7 | 7.821 | -0.821 | 35.42 | 2.04 |
| Cl26 | 1 | 0.318 0.310 0.678 | 7 | 7.765 | -0.765 | 34.94 | 2.03 |
| Cl27 | 1 | 0.185 0.103 0.581 | 7 | 7.761 | -0.761 | 34.35 | 2.02 |
| Cl28 | 1 | 0.339 0.831 0.449 | 7 | 7.822 | -0.822 | 35.40 | 2.04 |
| Cl29 | 1 | 0.464 0.958 0.217 | 7 | 7.824 | -0.824 | 36.41 | 2.06 |
| Cl30 | 1 | 0.535 0.021 0.948 | 7 | 7.820 | -0.820 | 35.91 | 2.05 |
| Cl31 | 1 | 0.948 0.015 0.740 | 7 | 7.710 | -0.710 | 32.26 | 1.97 |
| Cl32 | 1 | 0.648 0.624 0.358 | 7 | 7.819 | -0.819 | 36.11 | 2.05 |
| Cl33 | 1 | 0.491 0.511 0.688 | 7 | 7.770 | -0.770 | 33.91 | 2.01 |
| Cl34 | 1 | 0.651 0.224 0.544 | 7 | 7.760 | -0.760 | 33.94 | 2.01 |
| Cl35 | 1 | 0.901 0.296 0.390 | 7 | 7.767 | -0.767 | 34.27 | 2.01 |
| Cl36 | 1 | 0.864 0.343 0.626 | 7 | 7.766 | -0.766 | 34.11 | 2.01 |

For an error bar the charges were found again in r²SCAN with lighter settings: 500 eV, a 1×1×1 mesh, a grid of 128×160×180 points and no rVV10.

```
* Integrated atomic properties
# Integrable properties 1 to 4
# Id   cp   ncp   Name  Z   mult     Volume            Pop             Lap          electrons
  1    1    1      Cl   17  --   2.26569209E+02  2.07873627E+01 -1.42094356E+00  7.75155146E+00
  2    2    2      Cl   17  --   2.28629217E+02  1.73487619E+01  2.05187501E-01  7.76021682E+00
  3    3    3      Cl   17  --   2.22398375E+02  1.73595853E+01  4.64837140E+00  7.76203239E+00
  4    4    4      Cl   17  --   2.33420687E+02  1.74595941E+01 -4.78551223E+00  7.76244348E+00
  5    5    5      Cl   17  --   2.17633936E+02  1.73066105E+01  2.60779967E+00  7.71239022E+00
  6    6    6      Cl   17  --   2.17603788E+02  1.71462749E+01 -5.90729873E-02  7.71077764E+00
  7    7    7      Cl   17  --   2.40811439E+02  1.78430700E+01 -1.82771049E+00  7.82175053E+00
  8    8    8      Cl   17  --   2.37309060E+02  1.77896974E+01 -2.77866641E+00  7.75924650E+00
  9    9    9      Cl   17  --   2.37928699E+02  1.74304007E+01 -5.76165092E+00  7.82286758E+00
  10   10   10     Cl   17  --   2.26628384E+02  1.75177144E+01  1.39279641E-01  7.76589397E+00
  11   11   11     Cl   17  --   2.41258875E+02  1.72961729E+01 -6.74569867E-01  7.82048742E+00
  12   12   12     Cl   17  --   2.46634503E+02  1.79319222E+01  1.42335771E+00  7.82144091E+00
  13   13   13     Cl   17  --   2.43333111E+02  1.73494132E+01  4.10076955E-01  7.82517128E+00
  14   14   14     Cl   17  --   2.35667021E+02  1.81157984E+01  1.43666236E-01  7.82092522E+00
  15   15   15     Cl   17  --   2.35245845E+02  1.76611085E+01 -1.63250119E+00  7.76489222E+00
  16   16   16     Cl   17  --   2.44398254E+02  1.76054387E+01 -6.56207770E+00  7.82642245E+00
  17   17   17     Cl   17  --   2.32921833E+02  1.71290002E+01  2.04451852E-01  7.81831854E+00
  18   18   18     Cl   17  --   2.46190282E+02  1.77055691E+01  2.13794916E+00  7.82330836E+00
  19   19   19     Cl   17  --   2.31544892E+02  1.89082350E+01 -1.02293704E+00  7.76853468E+00
  20   20   20     Cl   17  --   2.34411293E+02  1.78014911E+01  1.46378916E+01  7.75893962E+00
  21   21   21     Cl   17  --   2.44258790E+02  1.75287595E+01 -1.48053324E+01  7.82648956E+00
  22   22   22     Cl   17  --   2.28154345E+02  1.73724191E+01  5.78572591E+00  7.76807350E+00
  23   23   23     Cl   17  --   2.29184501E+02  1.75786719E+01  1.59482746E+00  7.75745696E+00
  24   24   24     Cl   17  --   2.36101545E+02  1.70451761E+01 -1.12952561E+01  7.75644901E+00
  25   25   25     Cl   17  --   2.39018896E+02  1.72269766E+01  4.43180928E-01  7.82256197E+00
  26   26   26     Cl   17  --   2.35770791E+02  1.74320379E+01 -1.03572720E+00  7.76497975E+00
  27   27   27     Cl   17  --   2.31491537E+02  1.71935372E+01 -4.34824866E+00  7.76205976E+00
  28   28   28     Cl   17  --   2.38712697E+02  1.75435761E+01 -1.89129670E+01  7.82463751E+00
  29   29   29     Cl   17  --   2.45666872E+02  1.73343393E+01  2.46478541E-01  7.82505855E+00
  30   30   30     Cl   17  --   2.42347343E+02  1.72919979E+01  2.90814597E+00  7.82133897E+00
  31   31   31     Cl   17  --   2.17676663E+02  1.71191186E+01  7.53668617E+00  7.70916478E+00
  32   32   32     Cl   17  --   2.43573259E+02  1.74980147E+01  5.51919653E-01  7.81967122E+00
  33   33   33     Cl   17  --   2.28547884E+02  1.83969010E+01  4.33940810E+00  7.77123158E+00
  34   34   34     Cl   17  --   2.28745249E+02  1.80799820E+01 -2.64942504E+00  7.76168106E+00
  35   35   35     Cl   17  --   2.31222286E+02  1.71897463E+01 -1.00749598E+01  7.76648148E+00
  36   36   36     Cl   17  --   2.30256115E+02  1.72100627E+01  7.95612141E-02  7.76537962E+00
  37   37   37     Ca   20  --   8.79452513E+01  1.92653102E+01 -1.36030625E+00  8.41734916E+00
  38   38   38     Ca   20  --   8.73286508E+01  1.91900698E+01  1.63884748E+00  8.41353173E+00
  39   39   39     Ca   20  --   8.73721253E+01  1.76514499E+01 -1.43596661E+00  8.41119506E+00
  40   40   40     Ca   20  --   8.91201420E+01  1.75687820E+01  1.61207174E+00  8.41188005E+00
  41   41   41     Rb   37  --   1.96395662E+02  3.44848740E+01  2.93872568E+00  8.12248643E+00
  42   42   42     Rb   37  --   1.93633224E+02  3.47942082E+01  2.23484443E+00  8.12320580E+00
  43   43   43     Rb   37  --   1.91216903E+02  3.95772752E+01 -1.37360314E+01  8.12706915E+00
  44   44   44     Rb   37  --   1.93468113E+02  3.48014410E+01  1.43132734E+00  8.12575414E+00
  45   45   45     Rb   37  --   1.95288295E+02  3.44951212E+01 -1.53611248E+01  8.12699801E+00
  46   46   46     Rb   37  --   1.93751342E+02  3.45498932E+01  6.03104158E-01  8.12847244E+00
  47   47   47     Rb   37  --   1.93396357E+02  3.50733770E+01  3.46357952E+00  8.12668205E+00
  48   48   48     Rb   37  --   1.96099209E+02  4.18185157E+01  2.08048406E+01  8.12450119E+00
  49   49   49     Rb   37  --   1.94582873E+02  3.50822944E+01  4.52308156E+00  8.12648263E+00
  50   50   50     Rb   37  --   1.91022419E+02  3.44901678E+01 -3.15349946E-02  8.12933102E+00
  51   51   51     Rb   37  --   1.93756869E+02  3.46446188E+01  1.51540609E+00  8.12376760E+00
  52   52   52     Rb   37  --   1.94486803E+02  3.47926098E+01  6.23451630E-01  8.12355625E+00
  53   53   53     Sr   38  --   1.23373135E+02  3.62797459E+01  4.57283372E+00  8.38914308E+00
  54   54   54     Sr   38  --   1.24413571E+02  3.47660552E+01  2.09122256E+00  8.39102354E+00
  55   55   55     Sr   38  --   1.23578071E+02  4.94539138E+01  2.74475519E+01  8.38962876E+00
  56   56   56     Sr   38  --   1.23440449E+02  3.55197664E+01  6.80411337E+00  8.39571934E+00
  57   57   57     Cd   48  --   1.07399460E+02  4.46254626E+01  9.67485507E-01  1.07657821E+01
  58   58   58     Cd   48  --   1.08553427E+02  4.55079838E+01 -5.58233402E+00  1.07702297E+01
  59   59   59     Cd   48  --   1.07632220E+02  4.51393221E+01 -7.32323809E+00  1.07682196E+01
  60   60   60     Cd   48  --   1.07087322E+02  4.47428108E+01  1.16164184E+00  1.07676701E+01
------------------------------------------------------------------------------------------------
  Sum                            1.20356094E+04  1.47284961E+03  1.53077551E-12  4.88000006E+02
```

critic2 took 19.2 s, reading the grids included, with 16 threads (AMD EPYC).

Then they were found with those settings in the hybrid HSE06.

```
       N       E                     dE             d eps       ncg     rms          rms(c)
DAV:   1    -0.323140275595E+03   -0.32314E+03   -0.59277E+00   768   0.876E+00    0.217E+01
DAV:   2    -0.323198033211E+03   -0.57758E-01   -0.37246E-01   864   0.186E+00    0.178E+01
DAV:   3    -0.323196920301E+03    0.11129E-02   -0.42847E-02   864   0.486E-01    0.148E+01
DAV:   4    -0.323195267676E+03    0.16526E-02   -0.73404E-03   576   0.217E-01    0.112E+01
DAV:   5    -0.323194577343E+03    0.69033E-03   -0.22222E-03   384   0.177E-01    0.843E+00
DAV:   6    -0.323194415616E+03    0.16173E-03   -0.20886E-03   400   0.204E-01    0.634E+00
DAV:   7    -0.323194427718E+03   -0.12102E-04   -0.13582E-03   368   0.171E-01    0.476E+00
DAV:   8    -0.323194511907E+03   -0.84189E-04   -0.10832E-03   368   0.181E-01    0.357E+00
DAV:   9    -0.323194605112E+03   -0.93205E-04   -0.86736E-04   368   0.148E-01    0.268E+00
DAV:  10    -0.323194688426E+03   -0.83315E-04   -0.63045E-04   368   0.142E-01    0.201E+00
DAV:  11    -0.323194751564E+03   -0.63138E-04   -0.44885E-04   368   0.111E-01    0.151E+00
DAV:  12    -0.323194796140E+03   -0.44575E-04   -0.30998E-04   368   0.101E-01    0.113E+00
DAV:  13    -0.323194826372E+03   -0.30232E-04   -0.21151E-04   368   0.789E-02    0.840E-01
DAV:  14    -0.323194846676E+03   -0.20304E-04   -0.14785E-04   368   0.705E-02
   1 F= -.32319485E+03 E0= -.32319485E+03  d E =-.180397E-11
```

```
* Integrated atomic properties
# Integrable properties 1 to 4
# Id   cp   ncp   Name  Z   mult     Volume            Pop             Lap          electrons
  1    1    1      Cl   17  --   2.26497908E+02  2.07881992E+01 -1.42584772E+00  7.75273413E+00
  2    2    2      Cl   17  --   2.28588994E+02  1.73511274E+01  2.70681828E-01  7.76276431E+00
  3    3    3      Cl   17  --   2.22349449E+02  1.73616367E+01  4.74586284E+00  7.76451887E+00
  4    4    4      Cl   17  --   2.33342335E+02  1.74602204E+01 -4.73125769E+00  7.76407585E+00
  5    5    5      Cl   17  --   2.17666888E+02  1.73086635E+01  2.64164946E+00  7.71557148E+00
  6    6    6      Cl   17  --   2.17608327E+02  1.71479850E+01  8.67873822E-03  7.71326148E+00
  7    7    7      Cl   17  --   2.40725212E+02  1.78451942E+01 -1.80115927E+00  7.82364688E+00
  8    8    8      Cl   17  --   2.37268188E+02  1.77905076E+01 -3.28264251E+00  7.76094279E+00
  9    9    9      Cl   17  --   2.37799318E+02  1.74321783E+01 -5.52488786E+00  7.82404328E+00
  10   10   10     Cl   17  --   2.26582679E+02  1.75199650E+01  3.03343209E-01  7.76850458E+00
  11   11   11     Cl   17  --   2.41178996E+02  1.72984358E+01 -6.29575754E-01  7.82257858E+00
  12   12   12     Cl   17  --   2.46563946E+02  1.79336671E+01  1.42050353E+00  7.82288912E+00
  13   13   13     Cl   17  --   2.43226199E+02  1.73515510E+01  2.41053508E-01  7.82674528E+00
  14   14   14     Cl   17  --   2.35585970E+02  1.81192879E+01  1.91024335E-01  7.82360474E+00
  15   15   15     Cl   17  --   2.35184479E+02  1.76619011E+01 -1.70144011E+00  7.76671568E+00
  16   16   16     Cl   17  --   2.44266529E+02  1.76072331E+01 -6.51140411E+00  7.82756693E+00
  17   17   17     Cl   17  --   2.32842299E+02  1.71325327E+01  1.97988916E-01  7.82108940E+00
  18   18   18     Cl   17  --   2.46100159E+02  1.77077421E+01  2.02198024E+00  7.82519091E+00
  19   19   19     Cl   17  --   2.31496638E+02  1.89091059E+01 -1.10325280E+00  7.77073533E+00
  20   20   20     Cl   17  --   2.34371619E+02  1.78023163E+01  1.37780368E+01  7.76039320E+00
  21   21   21     Cl   17  --   2.44111234E+02  1.75305691E+01 -1.41749390E+01  7.82766238E+00
  22   22   22     Cl   17  --   2.28105479E+02  1.73749038E+01  6.06035972E+00  7.77053827E+00
  23   23   23     Cl   17  --   2.29124238E+02  1.75798058E+01  1.86714203E+00  7.75898106E+00
  24   24   24     Cl   17  --   2.36078819E+02  1.70459454E+01 -1.26175663E+01  7.75808010E+00
  25   25   25     Cl   17  --   2.38928625E+02  1.72306016E+01  5.35838803E-01  7.82503102E+00
  26   26   26     Cl   17  --   2.35712653E+02  1.74329578E+01 -1.08241843E+00  7.76652797E+00
  27   27   27     Cl   17  --   2.31403443E+02  1.71940717E+01 -4.17096544E+00  7.76339292E+00
  28   28   28     Cl   17  --   2.38566021E+02  1.75452019E+01 -1.85767205E+01  7.82570483E+00
  29   29   29     Cl   17  --   2.45556341E+02  1.73367849E+01  3.20414808E-01  7.82633454E+00
  30   30   30     Cl   17  --   2.42255047E+02  1.72942101E+01  2.92408427E+00  7.82296167E+00
  31   31   31     Cl   17  --   2.17705856E+02  1.71213037E+01  7.36813782E+00  7.71213417E+00
  32   32   32     Cl   17  --   2.43488122E+02  1.74997738E+01  5.33028825E-01  7.82113370E+00
  33   33   33     Cl   17  --   2.28506098E+02  1.83994055E+01  4.35647979E+00  7.77371665E+00
  34   34   34     Cl   17  --   2.28669958E+02  1.80803668E+01 -2.44253874E+00  7.76296775E+00
  35   35   35     Cl   17  --   2.31160724E+02  1.71906419E+01 -9.90430489E+00  7.76823277E+00
  36   36   36     Cl   17  --   2.30232761E+02  1.72125151E+01  5.54011417E-02  7.76820621E+00
  37   37   37     Ca   20  --   8.78142617E+01  1.92552185E+01 -1.30179439E+00  8.40706375E+00
  38   38   38     Ca   20  --   8.72062349E+01  1.91805280E+01  1.62807983E+00  8.40366847E+00
  39   39   39     Ca   20  --   8.72489012E+01  1.76420831E+01 -1.34742734E+00  8.40150578E+00
  40   40   40     Ca   20  --   8.89902926E+01  1.75585276E+01  1.59624711E+00  8.40148974E+00
  41   41   41     Rb   37  --   1.96810942E+02  3.44847927E+01  3.27871308E+00  8.12224242E+00
  42   42   42     Rb   37  --   1.94019346E+02  3.47940381E+01  2.09691073E+00  8.12318508E+00
  43   43   43     Rb   37  --   1.91560831E+02  3.95772255E+01 -1.39762016E+01  8.12681269E+00
  44   44   44     Rb   37  --   1.93862223E+02  3.48014672E+01  1.54629982E+00  8.12537871E+00
  45   45   45     Rb   37  --   1.95688909E+02  3.44950784E+01 -1.47064831E+01  8.12680433E+00
  46   46   46     Rb   37  --   1.94135050E+02  3.45498936E+01  4.53824671E-01  8.12826620E+00
  47   47   47     Rb   37  --   1.93782790E+02  3.50732212E+01  3.34783678E+00  8.12672137E+00
  48   48   48     Rb   37  --   1.96538651E+02  4.18184236E+01  2.15315985E+01  8.12446852E+00
  49   49   49     Rb   37  --   1.94997638E+02  3.50823531E+01  4.42008281E+00  8.12602781E+00
  50   50   50     Rb   37  --   1.91337817E+02  3.44902019E+01 -2.00452466E-01  8.12896927E+00
  51   51   51     Rb   37  --   1.94137336E+02  3.46445629E+01  1.58494756E+00  8.12354705E+00
  52   52   52     Rb   37  --   1.94869916E+02  3.47924652E+01  5.23269076E-01  8.12326121E+00
  53   53   53     Sr   38  --   1.23335735E+02  3.62781574E+01  4.59874701E+00  8.38698893E+00
  54   54   54     Sr   38  --   1.24371576E+02  3.47641378E+01  2.03444100E+00  8.38889232E+00
  55   55   55     Sr   38  --   1.23541844E+02  4.94522034E+01  2.71342786E+01  8.38745816E+00
  56   56   56     Sr   38  --   1.23400405E+02  3.55177686E+01  6.56608230E+00  8.39357356E+00
  57   57   57     Cd   48  --   1.07016563E+02  4.46217141E+01  1.19201809E+00  1.07619616E+01
  58   58   58     Cd   48  --   1.08133503E+02  4.55027516E+01 -5.67080218E+00  1.07649055E+01
  59   59   59     Cd   48  --   1.07245043E+02  4.51352144E+01 -7.60335093E+00  1.07638555E+01
  60   60   60     Cd   48  --   1.06712009E+02  4.47390777E+01  1.11236558E+00  1.07637788E+01
------------------------------------------------------------------------------------------------
  Sum                            1.20356094E+04  1.47284961E+03 -1.59767755E-11  4.88000006E+02
```

The error bar is the root of the sum of the squares of the two changes in each element's mean. It covers the settings and the choice between these two functionals, and not the choice of how to divide space.

| Element | First run (e) | Lighter settings (e) | HSE06 (e) | ± |
| --- | --- | --- | --- | --- |
| Rb | +0.873 | +0.874 | +0.875 | 0.002 |
| Sr | +1.608 | +1.609 | +1.611 | 0.002 |
| Ca | +1.587 | +1.587 | +1.597 | 0.010 |
| Cd | +1.231 | +1.232 | +1.236 | 0.004 |
| Cl | -0.783 | -0.783 | -0.785 | 0.002 |

Hirshfeld's rule divides space otherwise. It shares the density at each point among the atoms in proportion to their free, neutral densities, and usually gives smaller charges. Here it was applied to the smooth valence density of the first run.

```
* Integrated atomic properties
# Integrable properties 1 to 4
# Id   cp   ncp   Name  Z   mult     Volume            Pop             Lap          electrons
  1    1    1      Cl   17  --   1.63437231E+02  1.67614908E+01 -1.21762806E+00  7.20126194E+00
  2    2    2      Cl   17  --   1.62272533E+02  1.68804154E+01 -1.24290456E+00  7.19303595E+00
  3    3    3      Cl   17  --   1.60785109E+02  1.79996152E+01 -1.25849174E+00  7.19549219E+00
  4    4    4      Cl   17  --   1.65801300E+02  1.70945254E+01 -1.23002204E+00  7.20730115E+00
  5    5    5      Cl   17  --   1.64264933E+02  1.70400250E+01 -1.03328110E+00  7.22405008E+00
  6    6    6      Cl   17  --   1.62493899E+02  1.71280352E+01 -1.02686449E+00  7.21662013E+00
  7    7    7      Cl   17  --   1.63519395E+02  1.72240892E+01 -1.48298514E+00  7.18796220E+00
  8    8    8      Cl   17  --   1.65562265E+02  1.67793891E+01 -1.22459284E+00  7.20507921E+00
  9    9    9      Cl   17  --   1.62560171E+02  1.68861525E+01 -1.46240078E+00  7.19041581E+00
  10   10   10     Cl   17  --   1.62222421E+02  1.76402298E+01 -1.27073023E+00  7.19404464E+00
  11   11   11     Cl   17  --   1.63839045E+02  1.80537003E+01 -1.49143654E+00  7.18841140E+00
  12   12   12     Cl   17  --   1.64491567E+02  1.69347362E+01 -1.45930703E+00  7.19366549E+00
  13   13   13     Cl   17  --   1.64324992E+02  1.77900721E+01 -1.50018635E+00  7.18936733E+00
  14   14   14     Cl   17  --   1.61281251E+02  1.83392518E+01 -1.49990017E+00  7.17823294E+00
  15   15   15     Cl   17  --   1.66242701E+02  1.73930801E+01 -1.24081953E+00  7.20849003E+00
  16   16   16     Cl   17  --   1.64149969E+02  1.69623831E+01 -1.48121576E+00  7.18735674E+00
  17   17   17     Cl   17  --   1.61389845E+02  1.78631548E+01 -1.47872522E+00  7.18276889E+00
  18   18   18     Cl   17  --   1.65033603E+02  1.68710593E+01 -1.46805490E+00  7.19146415E+00
  19   19   19     Cl   17  --   1.64758620E+02  1.70258375E+01 -1.24793037E+00  7.21297009E+00
  20   20   20     Cl   17  --   1.64685115E+02  1.73687991E+01 -1.23058800E+00  7.20569416E+00
  21   21   21     Cl   17  --   1.64642607E+02  1.71355243E+01 -1.47783500E+00  7.19062041E+00
  22   22   22     Cl   17  --   1.63487181E+02  1.68469086E+01 -1.24711006E+00  7.20093544E+00
  23   23   23     Cl   17  --   1.63690934E+02  1.73518580E+01 -1.25094694E+00  7.19967721E+00
  24   24   24     Cl   17  --   1.65050309E+02  1.70963827E+01 -1.22328006E+00  7.20417677E+00
  25   25   25     Cl   17  --   1.63238848E+02  1.72695992E+01 -1.48235417E+00  7.18202865E+00
  26   26   26     Cl   17  --   1.65189563E+02  1.68161255E+01 -1.24257716E+00  7.20431118E+00
  27   27   27     Cl   17  --   1.64340817E+02  1.67331420E+01 -1.23843059E+00  7.19994019E+00
  28   28   28     Cl   17  --   1.63032813E+02  1.71037425E+01 -1.46954373E+00  7.19208976E+00
  29   29   29     Cl   17  --   1.65495497E+02  1.76932140E+01 -1.49169046E+00  7.19170963E+00
  30   30   30     Cl   17  --   1.63793367E+02  1.73429602E+01 -1.47291143E+00  7.19107089E+00
  31   31   31     Cl   17  --   1.64263365E+02  1.72018833E+01 -1.03080267E+00  7.22120793E+00
  32   32   32     Cl   17  --   1.63975997E+02  1.68030052E+01 -1.44766141E+00  7.19515145E+00
  33   33   33     Cl   17  --   1.63330140E+02  1.69035479E+01 -1.25739930E+00  7.20180451E+00
  34   34   34     Cl   17  --   1.63156915E+02  1.70072338E+01 -1.23845916E+00  7.20246139E+00
  35   35   35     Cl   17  --   1.64242237E+02  1.75144951E+01 -1.25604695E+00  7.20994825E+00
  36   36   36     Cl   17  --   1.63287806E+02  1.74949004E+01 -1.25673511E+00  7.19706952E+00
  37   37   37     Ca   20  --   2.29597759E+02  1.93029430E+01  2.98558983E+00  9.75045227E+00
  38   38   38     Ca   20  --   2.30361030E+02  1.94772195E+01  2.95995630E+00  9.75140255E+00
  39   39   39     Ca   20  --   2.33212089E+02  1.92080580E+01  2.95440063E+00  9.74633386E+00
  40   40   40     Ca   20  --   2.32941056E+02  1.93100111E+01  2.98770743E+00  9.74481377E+00
  41   41   41     Rb   37  --   2.84669832E+02  3.53492027E+01  1.58852311E+00  8.73916404E+00
  42   42   42     Rb   37  --   2.83155687E+02  3.53066606E+01  1.66137167E+00  8.75827750E+00
  43   43   43     Rb   37  --   2.81881996E+02  3.54335912E+01  1.67376460E+00  8.76430708E+00
  44   44   44     Rb   37  --   2.83484588E+02  3.53114745E+01  1.61050181E+00  8.74829798E+00
  45   45   45     Rb   37  --   2.84678089E+02  3.56277494E+01  1.53144579E+00  8.73078774E+00
  46   46   46     Rb   37  --   2.84303949E+02  3.68437719E+01  1.53589271E+00  8.73372491E+00
  47   47   47     Rb   37  --   2.83493646E+02  3.54824015E+01  1.59349948E+00  8.74649497E+00
  48   48   48     Rb   37  --   2.85475451E+02  3.57006500E+01  1.57511427E+00  8.73882700E+00
  49   49   49     Rb   37  --   2.83950321E+02  3.52344551E+01  1.54515459E+00  8.73349743E+00
  50   50   50     Rb   37  --   2.80877217E+02  3.56641976E+01  1.59483016E+00  8.74895861E+00
  51   51   51     Rb   37  --   2.83865882E+02  3.61166022E+01  1.64566602E+00  8.75433420E+00
  52   52   52     Rb   37  --   2.83781227E+02  3.55292103E+01  1.62945635E+00  8.75003623E+00
  53   53   53     Sr   38  --   2.85645069E+02  3.63063458E+01  3.05957133E+00  9.69352861E+00
  54   54   54     Sr   38  --   2.88607108E+02  3.62500594E+01  3.06918152E+00  9.69231681E+00
  55   55   55     Sr   38  --   2.85737669E+02  3.62250863E+01  3.07391905E+00  9.69541208E+00
  56   56   56     Sr   38  --   2.85384419E+02  3.61292909E+01  3.07826736E+00  9.70179093E+00
  57   57   57     Cd   48  --   1.66787537E+02  4.57956291E+01  1.08614927E+00  1.15375844E+01
  58   58   58     Cd   48  --   1.65994158E+02  4.61676014E+01  1.06606846E+00  1.15309715E+01
  59   59   59     Cd   48  --   1.65285304E+02  4.70109598E+01  1.05963591E+00  1.15336997E+01
  60   60   60     Cd   48  --   1.65103926E+02  4.71910417E+01  1.06618145E+00  1.15371000E+01
------------------------------------------------------------------------------------------------
  Sum                            1.20356094E+04  1.45632478E+03  4.30782743E-10  4.88000002E+02
```

critic2 took 53.8 s, reading the grids included, with 16 threads (AMD EPYC).

| Element | Valence | Mean N | Hirshfeld charge (e) | Bader charge (e) |
| --- | --- | --- | --- | --- |
| Rb | 9 | 8.746 | +0.254 | +0.873 |
| Sr | 10 | 9.696 | +0.304 | +1.608 |
| Ca | 10 | 9.748 | +0.252 | +1.587 |
| Cd | 12 | 11.535 | +0.465 | +1.231 |
| Cl | 7 | 7.198 | -0.198 | -0.783 |

The nominal charges are oxidation states that were assumed with the composition, and not calculated, so they need not be this structure's. Against them the mean Bader charges are Rb +0.87 for +1 (87%), Sr +1.61 for +2 (80%), Ca +1.59 for +2 (79%), Cd +1.23 for +2 (62%) and Cl -0.78 for -1 (78%).

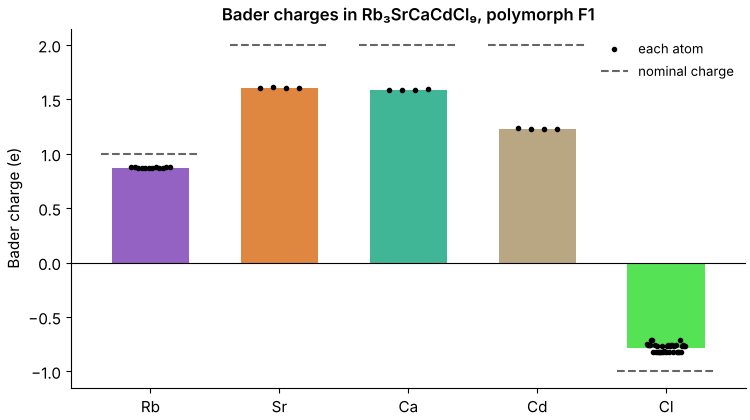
Ordering F1-149 (P1). The Bader charge of each atom (dots) and each element's mean (bars), with the assumed nominal charges (dashed).

Neighbours are pairs with no third atom in the sphere that they span, and within 1.2 times either atom's nearest distance, with each distance scaled by the two covalent radii. A contact with under a fifth of the density of the densest one between the same elements is left out, as is one whose line dips twice. Along each pair's straight line the density of all electrons was interpolated, and its least value found. That lies close to the bond critical point of an unbent bond. It is low where closed shells touch, and higher where electrons are shared. Its place divides the distance into two radii.

| Pair | Distance (Å) | In the cell | Least density (e/Å³) | First radius (Å) | Second radius (Å) |
| --- | --- | --- | --- | --- | --- |
| Cd3–Cl1 | 2.591 | 1 | 0.322 | 1.24 | 1.35 |
| Cd1–Cl24 | 2.603 | 1 | 0.314 | 1.25 | 1.35 |
| Cd4–Cl20 | 2.610 | 1 | 0.310 | 1.25 | 1.36 |
| Cd4–Cl27 | 2.610 | 1 | 0.309 | 1.25 | 1.36 |
| Cd1–Cl8 | 2.612 | 1 | 0.308 | 1.25 | 1.36 |
| Cd4–Cl34 | 2.613 | 1 | 0.307 | 1.25 | 1.36 |
| Cd3–Cl23 | 2.615 | 1 | 0.306 | 1.26 | 1.36 |
| Cd1–Cl4 | 2.616 | 1 | 0.306 | 1.26 | 1.36 |
| Cd3–Cl26 | 2.620 | 1 | 0.302 | 1.26 | 1.36 |
| Cd2–Cl2 | 2.621 | 1 | 0.301 | 1.26 | 1.36 |
| Cd1–Cl15 | 2.629 | 1 | 0.297 | 1.26 | 1.37 |
| Cd2–Cl3 | 2.635 | 1 | 0.293 | 1.26 | 1.37 |
| Cd2–Cl6 | 2.638 | 1 | 0.289 | 1.27 | 1.37 |
| Cd4–Cl36 | 2.646 | 1 | 0.286 | 1.27 | 1.38 |
| Cd4–Cl35 | 2.648 | 1 | 0.285 | 1.27 | 1.38 |
| Cd2–Cl10 | 2.649 | 1 | 0.285 | 1.27 | 1.38 |
| Cd1–Cl19 | 2.654 | 1 | 0.281 | 1.27 | 1.38 |
| Cd3–Cl22 | 2.655 | 1 | 0.281 | 1.27 | 1.38 |
| Cd2–Cl5 | 2.668 | 1 | 0.273 | 1.28 | 1.39 |
| Cd3–Cl33 | 2.671 | 1 | 0.272 | 1.28 | 1.39 |
| Cd4–Cl31 | 2.671 | 1 | 0.271 | 1.28 | 1.39 |
| Cd2–Cl31 | 2.672 | 1 | 0.270 | 1.28 | 1.39 |
| Cd3–Cl6 | 2.674 | 1 | 0.267 | 1.28 | 1.39 |
| Cd1–Cl5 | 2.689 | 1 | 0.261 | 1.29 | 1.40 |
| Ca2–Cl9 | 2.671 | 1 | 0.217 | 1.23 | 1.44 |
| Ca1–Cl30 | 2.675 | 1 | 0.215 | 1.23 | 1.44 |
| Ca1–Cl11 | 2.681 | 1 | 0.212 | 1.23 | 1.45 |
| Ca3–Cl32 | 2.681 | 1 | 0.211 | 1.23 | 1.45 |
| Ca1–Cl7 | 2.686 | 1 | 0.210 | 1.24 | 1.45 |
| Ca2–Cl16 | 2.687 | 1 | 0.209 | 1.24 | 1.45 |
| Ca3–Cl28 | 2.689 | 1 | 0.208 | 1.24 | 1.45 |
| Ca2–Cl18 | 2.690 | 1 | 0.207 | 1.24 | 1.45 |
| Ca3–Cl12 | 2.692 | 1 | 0.206 | 1.24 | 1.45 |
| Ca1–Cl14 | 2.693 | 1 | 0.205 | 1.24 | 1.45 |
| Ca3–Cl21 | 2.695 | 1 | 0.205 | 1.24 | 1.46 |
| Ca4–Cl17 | 2.697 | 1 | 0.204 | 1.24 | 1.46 |
| Ca2–Cl17 | 2.701 | 1 | 0.201 | 1.24 | 1.46 |
| Ca4–Cl14 | 2.706 | 1 | 0.199 | 1.24 | 1.46 |
| Ca4–Cl25 | 2.707 | 1 | 0.201 | 1.25 | 1.46 |
| Ca2–Cl13 | 2.723 | 1 | 0.193 | 1.25 | 1.47 |
| Ca3–Cl29 | 2.724 | 1 | 0.192 | 1.25 | 1.47 |
| Ca4–Cl36 | 2.726 | 1 | 0.189 | 1.25 | 1.47 |
| Ca3–Cl25 | 2.736 | 1 | 0.186 | 1.26 | 1.48 |
| Ca2–Cl2 | 2.740 | 1 | 0.182 | 1.26 | 1.48 |
| Ca4–Cl22 | 2.748 | 1 | 0.180 | 1.26 | 1.48 |
| Ca1–Cl3 | 2.750 | 1 | 0.178 | 1.27 | 1.49 |
| Ca4–Cl33 | 2.755 | 1 | 0.178 | 1.27 | 1.49 |
| Ca1–Cl10 | 2.770 | 1 | 0.171 | 1.27 | 1.50 |
| Sr2–Cl32 | 2.815 | 1 | 0.204 | 1.35 | 1.46 |
| Sr1–Cl9 | 2.818 | 1 | 0.202 | 1.35 | 1.47 |
| Sr4–Cl12 | 2.820 | 1 | 0.202 | 1.35 | 1.47 |
| Sr3–Cl28 | 2.824 | 1 | 0.200 | 1.36 | 1.47 |
| Sr1–Cl16 | 2.826 | 1 | 0.199 | 1.36 | 1.47 |
| Sr3–Cl21 | 2.826 | 1 | 0.199 | 1.36 | 1.47 |
| Sr2–Cl18 | 2.828 | 1 | 0.198 | 1.36 | 1.47 |
| Sr4–Cl11 | 2.829 | 1 | 0.197 | 1.36 | 1.47 |
| Sr1–Cl30 | 2.837 | 1 | 0.194 | 1.36 | 1.48 |
| Sr3–Cl24 | 2.840 | 1 | 0.192 | 1.36 | 1.48 |
| Sr4–Cl19 | 2.841 | 1 | 0.192 | 1.36 | 1.48 |
| Sr4–Cl26 | 2.842 | 1 | 0.190 | 1.36 | 1.48 |
| Sr3–Cl20 | 2.843 | 1 | 0.190 | 1.36 | 1.48 |
| Sr1–Cl8 | 2.844 | 1 | 0.190 | 1.37 | 1.48 |
| Sr2–Cl7 | 2.845 | 1 | 0.190 | 1.37 | 1.48 |
| Sr4–Cl34 | 2.846 | 1 | 0.190 | 1.37 | 1.48 |
| Sr1–Cl29 | 2.848 | 1 | 0.191 | 1.37 | 1.48 |
| Sr3–Cl13 | 2.851 | 1 | 0.189 | 1.37 | 1.48 |
| Sr4–Cl27 | 2.853 | 1 | 0.187 | 1.37 | 1.48 |
| Sr1–Cl1 | 2.854 | 1 | 0.186 | 1.37 | 1.48 |
| Sr2–Cl4 | 2.859 | 1 | 0.185 | 1.37 | 1.49 |
| Sr2–Cl35 | 2.864 | 1 | 0.182 | 1.37 | 1.49 |
| Sr3–Cl23 | 2.866 | 1 | 0.181 | 1.38 | 1.49 |
| Sr2–Cl15 | 2.869 | 1 | 0.181 | 1.38 | 1.49 |
| Rb7–Cl32 | 3.221 | 1 | 0.088 | 1.58 | 1.64 |
| Rb11–Cl9 | 3.227 | 1 | 0.087 | 1.58 | 1.65 |
| Rb6–Cl12 | 3.229 | 1 | 0.087 | 1.58 | 1.65 |
| Rb4–Cl28 | 3.235 | 1 | 0.086 | 1.59 | 1.65 |
| Rb12–Cl17 | 3.236 | 1 | 0.086 | 1.59 | 1.65 |
| Rb5–Cl35 | 3.248 | 1 | 0.084 | 1.59 | 1.66 |
| Rb2–Cl3 | 3.252 | 1 | 0.084 | 1.59 | 1.66 |
| Rb10–Cl24 | 3.256 | 1 | 0.082 | 1.60 | 1.66 |
| Rb9–Cl4 | 3.260 | 1 | 0.082 | 1.60 | 1.66 |
| Rb6–Cl16 | 3.263 | 1 | 0.081 | 1.60 | 1.66 |
| Rb8–Cl19 | 3.265 | 1 | 0.081 | 1.60 | 1.67 |
| Rb10–Cl7 | 3.266 | 1 | 0.081 | 1.60 | 1.67 |
| Rb7–Cl34 | 3.270 | 1 | 0.081 | 1.60 | 1.67 |
| Rb1–Cl1 | 3.271 | 1 | 0.081 | 1.60 | 1.67 |
| Rb6–Cl15 | 3.276 | 1 | 0.080 | 1.61 | 1.67 |
| Rb9–Cl21 | 3.277 | 1 | 0.079 | 1.61 | 1.67 |
| Rb1–Cl14 | 3.278 | 1 | 0.079 | 1.61 | 1.67 |
| Rb7–Cl33 | 3.278 | 1 | 0.079 | 1.61 | 1.67 |
| Rb9–Cl2 | 3.279 | 1 | 0.079 | 1.61 | 1.67 |
| Rb2–Cl22 | 3.281 | 1 | 0.079 | 1.61 | 1.67 |
| Rb3–Cl11 | 3.281 | 1 | 0.078 | 1.61 | 1.67 |
| Rb12–Cl30 | 3.281 | 1 | 0.078 | 1.61 | 1.67 |
| Rb3–Cl6 | 3.282 | 1 | 0.079 | 1.61 | 1.67 |
| Rb4–Cl6 | 3.282 | 1 | 0.078 | 1.61 | 1.67 |
| Rb6–Cl20 | 3.283 | 1 | 0.080 | 1.61 | 1.67 |
| Rb5–Cl8 | 3.284 | 1 | 0.078 | 1.61 | 1.67 |
| Rb3–Cl20 | 3.287 | 1 | 0.077 | 1.61 | 1.68 |
| Rb3–Cl25 | 3.288 | 1 | 0.078 | 1.61 | 1.68 |
| Rb10–Cl29 | 3.290 | 1 | 0.077 | 1.61 | 1.68 |
| Rb2–Cl8 | 3.293 | 1 | 0.078 | 1.61 | 1.68 |
| Rb5–Cl13 | 3.294 | 1 | 0.077 | 1.61 | 1.68 |
| Rb11–Cl36 | 3.294 | 1 | 0.078 | 1.61 | 1.68 |
| Rb5–Cl12 | 3.298 | 1 | 0.077 | 1.62 | 1.68 |
| Rb8–Cl36 | 3.298 | 1 | 0.076 | 1.62 | 1.68 |
| Rb7–Cl24 | 3.305 | 1 | 0.076 | 1.62 | 1.69 |
| Rb10–Cl2 | 3.305 | 1 | 0.076 | 1.62 | 1.69 |
| Rb2–Cl18 | 3.314 | 1 | 0.073 | 1.62 | 1.69 |
| Rb8–Cl32 | 3.318 | 1 | 0.074 | 1.63 | 1.69 |
| Rb12–Cl31 | 3.318 | 1 | 0.073 | 1.63 | 1.69 |
| Rb1–Cl5 | 3.322 | 1 | 0.073 | 1.63 | 1.69 |
| Rb11–Cl10 | 3.331 | 1 | 0.071 | 1.63 | 1.70 |
| Rb8–Cl23 | 3.337 | 1 | 0.070 | 1.64 | 1.70 |
| Rb12–Cl26 | 3.337 | 1 | 0.071 | 1.64 | 1.70 |
| Rb4–Cl27 | 3.339 | 1 | 0.070 | 1.64 | 1.70 |
| Rb9–Cl30 | 3.350 | 1 | 0.070 | 1.64 | 1.71 |
| Rb11–Cl26 | 3.358 | 1 | 0.067 | 1.65 | 1.71 |
| Rb4–Cl14 | 3.381 | 1 | 0.066 | 1.66 | 1.72 |
| Rb1–Cl18 | 3.390 | 1 | 0.064 | 1.66 | 1.73 |
| Rb4–Cl10 | 3.447 | 1 | 0.057 | 1.69 | 1.76 |
| Rb6–Cl35 | 3.457 | 1 | 0.056 | 1.66 | 1.80 |
| Rb10–Cl10 | 3.461 | 1 | 0.055 | 1.70 | 1.77 |
| Rb1–Cl15 | 3.464 | 1 | 0.055 | 1.66 | 1.80 |
| Rb3–Cl3 | 3.466 | 1 | 0.055 | 1.70 | 1.77 |
| Rb12–Cl34 | 3.471 | 1 | 0.054 | 1.67 | 1.80 |
| Rb4–Cl33 | 3.478 | 1 | 0.053 | 1.70 | 1.77 |
| Rb7–Cl23 | 3.482 | 1 | 0.054 | 1.67 | 1.81 |
| Rb10–Cl5 | 3.489 | 1 | 0.052 | 1.71 | 1.78 |
| Rb11–Cl31 | 3.491 | 1 | 0.052 | 1.68 | 1.82 |
| Rb7–Cl19 | 3.493 | 1 | 0.052 | 1.68 | 1.82 |
| Rb2–Cl5 | 3.501 | 1 | 0.051 | 1.68 | 1.82 |
| Rb9–Cl3 | 3.509 | 1 | 0.050 | 1.68 | 1.82 |
| Rb5–Cl28 | 3.519 | 1 | 0.050 | 1.69 | 1.83 |
| Rb11–Cl27 | 3.524 | 1 | 0.049 | 1.73 | 1.80 |
| Rb9–Cl7 | 3.526 | 1 | 0.049 | 1.69 | 1.83 |
| Rb4–Cl11 | 3.528 | 1 | 0.049 | 1.69 | 1.83 |
| Rb3–Cl22 | 3.532 | 1 | 0.048 | 1.70 | 1.84 |
| Rb2–Cl1 | 3.537 | 1 | 0.048 | 1.70 | 1.84 |
| Rb10–Cl9 | 3.540 | 1 | 0.048 | 1.70 | 1.84 |
| Rb8–Cl21 | 3.545 | 1 | 0.047 | 1.70 | 1.84 |
| Rb3–Cl31 | 3.552 | 1 | 0.045 | 1.70 | 1.85 |
| Rb3–Cl23 | 3.555 | 1 | 0.045 | 1.74 | 1.81 |
| Rb6–Cl13 | 3.559 | 1 | 0.046 | 1.71 | 1.85 |
| Rb5–Cl27 | 3.578 | 1 | 0.044 | 1.72 | 1.86 |
| Rb8–Cl25 | 3.578 | 1 | 0.044 | 1.72 | 1.86 |
| Rb8–Cl4 | 3.586 | 1 | 0.043 | 1.72 | 1.86 |
| Rb9–Cl16 | 3.590 | 1 | 0.043 | 1.72 | 1.87 |
| Rb10–Cl13 | 3.600 | 1 | 0.042 | 1.73 | 1.87 |
| Rb12–Cl33 | 3.617 | 1 | 0.040 | 1.74 | 1.88 |
| Rb9–Cl29 | 3.630 | 1 | 0.040 | 1.74 | 1.89 |
| Rb11–Cl17 | 3.638 | 1 | 0.039 | 1.75 | 1.89 |
| Rb6–Cl34 | 3.639 | 1 | 0.038 | 1.75 | 1.89 |
| Rb1–Cl17 | 3.646 | 1 | 0.038 | 1.75 | 1.90 |
| Rb4–Cl25 | 3.654 | 1 | 0.038 | 1.75 | 1.90 |
| Rb8–Cl35 | 3.655 | 1 | 0.037 | 1.75 | 1.90 |
| Rb11–Cl22 | 3.656 | 1 | 0.037 | 1.75 | 1.90 |
| Rb1–Cl7 | 3.660 | 1 | 0.037 | 1.76 | 1.90 |
| Rb5–Cl29 | 3.663 | 1 | 0.037 | 1.76 | 1.90 |
| Rb5–Cl19 | 3.688 | 1 | 0.035 | 1.77 | 1.92 |
| Rb12–Cl1 | 3.691 | 1 | 0.034 | 1.77 | 1.92 |
| Rb1–Cl16 | 3.719 | 1 | 0.033 | 1.79 | 1.93 |
| Rb12–Cl11 | 3.751 | 1 | 0.031 | 1.80 | 1.95 |
| Rb7–Cl28 | 3.767 | 1 | 0.030 | 1.81 | 1.96 |
| Rb2–Cl9 | 3.784 | 1 | 0.029 | 1.82 | 1.97 |
| Rb2–Cl4 | 3.800 | 1 | 0.028 | 1.82 | 1.98 |
| Rb6–Cl21 | 3.818 | 1 | 0.028 | 1.83 | 1.99 |
| Rb2–Cl6 | 3.841 | 1 | 0.026 | 1.84 | 2.00 |
| Rb10–Cd2 | 4.148 | 1 | 0.025 | 1.95 | 2.20 |
| Rb11–Cd4 | 4.158 | 1 | 0.024 | 1.95 | 2.20 |
| Rb3–Cd2 | 4.180 | 1 | 0.025 | 1.96 | 2.22 |
| Rb3–Cd3 | 4.195 | 1 | 0.024 | 1.97 | 2.22 |
| Rb4–Ca1 | 4.223 | 1 | 0.021 | 2.03 | 2.20 |
| Rb10–Ca2 | 4.245 | 1 | 0.021 | 2.04 | 2.21 |
| Rb9–Ca1 | 4.253 | 1 | 0.022 | 2.04 | 2.21 |
| Rb4–Ca4 | 4.285 | 1 | 0.020 | 2.06 | 2.23 |
| Rb5–Sr4 | 4.254 | 1 | 0.018 | 2.08 | 2.17 |
| Rb7–Sr3 | 4.259 | 1 | 0.018 | 2.09 | 2.17 |
| Rb6–Sr3 | 4.284 | 1 | 0.018 | 2.10 | 2.18 |
| Rb9–Sr1 | 4.306 | 1 | 0.018 | 2.11 | 2.20 |
| Rb12–Sr4 | 4.325 | 1 | 0.019 | 2.08 | 2.25 |
| Rb8–Sr2 | 4.326 | 1 | 0.019 | 2.08 | 2.25 |
| Rb2–Sr1 | 4.336 | 1 | 0.019 | 2.08 | 2.25 |
| Rb1–Sr2 | 4.355 | 1 | 0.018 | 2.09 | 2.26 |

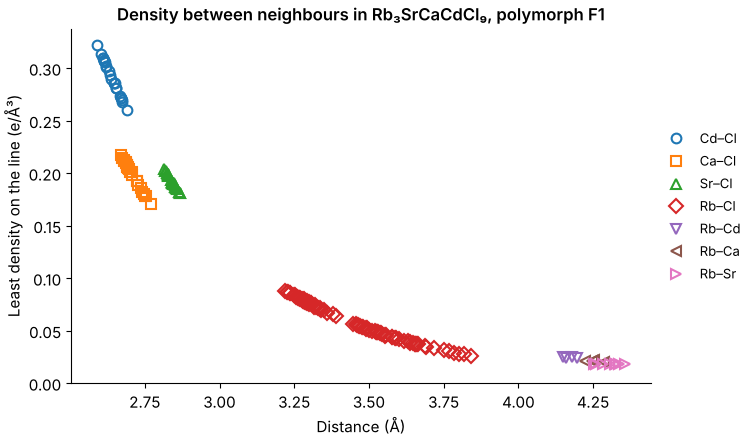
Ordering F1-149 (P1). The least electron density on the straight line between each pair of neighbours, against their distance.

This is the density in e/Å³ along the densest contact of each pair of elements, against the share of the way from the first atom to the second.

| Share | Cd–Cl, 2.59 Å | Ca–Cl, 2.67 Å | Sr–Cl, 2.81 Å | Rb–Cl, 3.22 Å | Rb–Cd, 4.15 Å | Rb–Ca, 4.25 Å | Rb–Sr, 4.34 Å |
| --- | --- | --- | --- | --- | --- | --- | --- |
| 0.15 | 19.5 | 6.09 | 9.53 | 5.54 | 2.65 | 2.51 | 2.4 |
| 0.20 | 10.7 | 4.16 | 3.69 | 2.44 | 1.26 | 1.16 | 1.08 |
| 0.25 | 4.7 | 2.28 | 2.18 | 1.37 | 0.52 | 0.461 | 0.422 |
| 0.30 | 1.98 | 1.11 | 1.2 | 0.707 | 0.199 | 0.172 | 0.154 |
| 0.35 | 0.9 | 0.532 | 0.626 | 0.344 | 0.078 | 0.0664 | 0.0587 |
| 0.40 | 0.484 | 0.29 | 0.337 | 0.172 | 0.0367 | 0.0319 | 0.028 |
| 0.45 | 0.342 | 0.219 | 0.221 | 0.102 | 0.0257 | 0.0227 | 0.0197 |
| 0.50 | 0.329 | 0.241 | 0.209 | 0.0893 | 0.0261 | 0.0222 | 0.0188 |
| 0.55 | 0.405 | 0.332 | 0.269 | 0.119 | 0.0328 | 0.0248 | 0.0211 |
| 0.60 | 0.566 | 0.498 | 0.404 | 0.197 | 0.0469 | 0.029 | 0.0273 |
| 0.65 | 0.829 | 0.764 | 0.637 | 0.351 | 0.0776 | 0.0387 | 0.0473 |
| 0.70 | 1.21 | 1.15 | 1 | 0.63 | 0.158 | 0.0746 | 0.118 |
| 0.75 | 1.67 | 1.64 | 1.49 | 1.09 | 0.416 | 0.223 | 0.359 |
| 0.80 | 2.14 | 2.11 | 1.99 | 1.69 | 1.4 | 0.798 | 1.07 |
| 0.85 | 4.51 | 4.03 | 3.33 | 2.39 | 5.53 | 2.6 | 2.66 |

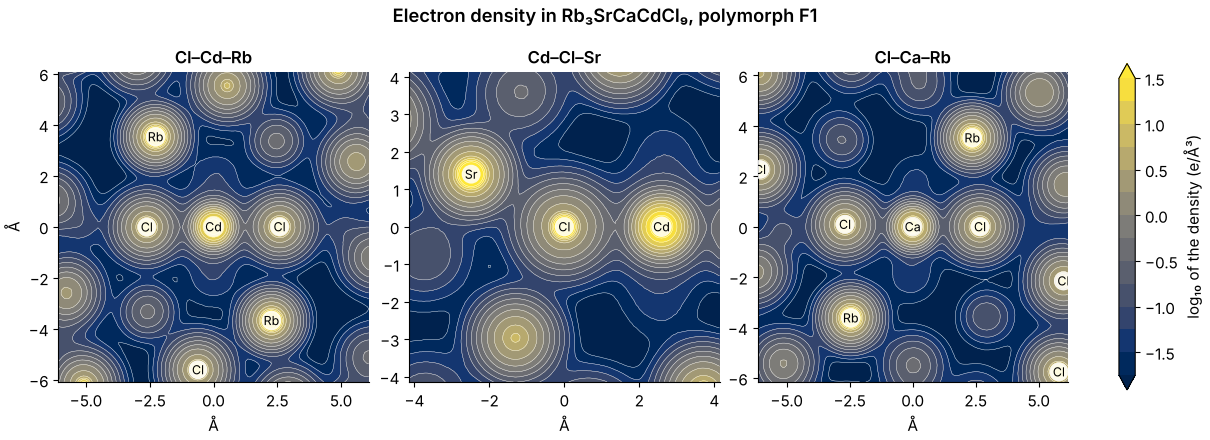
Ordering F1-149 (P1). The density of all electrons in planes through Cl–Cd–Rb, Cd–Cl–Sr and Cl–Ca–Rb, with contours a quarter of a decade apart. Atoms within 0.35 Å of a plane are labelled.

The electron localisation function, ELF, is near 1 where electrons pair, 0.5 in a uniform gas, and near 0 between closed shells. It was found from the smooth valence orbitals on a grid of 64×80×90 points, so it is only qualitative near a nucleus, and means nothing inside the cores. These are its values along the same lines.

| Share | Cd–Cl | Ca–Cl | Sr–Cl | Rb–Cl | Rb–Cd | Rb–Ca | Rb–Sr |
| --- | --- | --- | --- | --- | --- | --- | --- |
| 0.25 | 0.13 | 0.86 | 0.88 | 0.89 | 0.82 | 0.81 | 0.80 |
| 0.30 | 0.21 | 0.75 | 0.85 | 0.84 | 0.60 | 0.55 | 0.53 |
| 0.35 | 0.23 | 0.45 | 0.66 | 0.67 | 0.16 | 0.13 | 0.11 |
| 0.40 | 0.17 | 0.14 | 0.29 | 0.27 | 0.02 | 0.02 | 0.02 |
| 0.45 | 0.13 | 0.06 | 0.10 | 0.05 | 0.01 | 0.01 | 0.01 |
| 0.50 | 0.23 | 0.24 | 0.12 | 0.04 | 0.01 | 0.01 | 0.01 |
| 0.55 | 0.50 | 0.57 | 0.38 | 0.20 | 0.03 | 0.01 | 0.01 |
| 0.60 | 0.74 | 0.80 | 0.71 | 0.59 | 0.04 | 0.01 | 0.01 |
| 0.65 | 0.84 | 0.86 | 0.84 | 0.80 | 0.07 | 0.01 | 0.02 |
| 0.70 | 0.86 | 0.88 | 0.87 | 0.87 | 0.11 | 0.03 | 0.17 |
| 0.75 | 0.85 | 0.87 | 0.87 | 0.89 | 0.21 | 0.28 | 0.63 |

| Pair | Mean ELF where the density is least |
| --- | --- |
| Cd–Cl | 0.15 |
| Ca–Cl | 0.08 |
| Sr–Cl | 0.09 |
| Rb–Cl | 0.03 |
| Rb–Cd | 0.01 |
| Rb–Ca | 0.01 |
| Rb–Sr | 0.01 |

Its maxima above 0.6 that lie over 0.45 Å from every nucleus mark bonding pairs, lone pairs, or the closed outer shell of an anion or a cation. One this close to a heavy atom can lie inside its core. In a void with almost no density the function is unreliable. Those over 0.5 Å beyond the nearest atom's covalent radius aren't listed. This is the highest beside each site.

| Nearest site | ELF | Fractional position | Distance (Å) | Next nearest | Its distance (Å) |
| --- | --- | --- | --- | --- | --- |
| Rb7 | 0.90 | 0.484 0.488 0.433 | 0.75 | Cl32 | 2.92 |
| Rb5 | 0.90 | 0.141 0.188 0.300 | 0.76 | Cl35 | 2.88 |
| Rb9 | 0.90 | 0.750 0.825 0.156 | 0.77 | Cl21 | 3.00 |
| Rb12 | 0.90 | 0.672 0.225 0.744 | 0.77 | Cl34 | 3.02 |
| Rb2 | 0.90 | 0.031 0.500 0.033 | 0.77 | Cl8 | 2.95 |
| Rb1 | 0.90 | 0.484 0.450 0.022 | 0.77 | Cl1 | 2.88 |
| Rb6 | 0.90 | 0.688 0.175 0.367 | 0.76 | Cl34 | 2.90 |
| Rb8 | 0.90 | 0.000 0.550 0.422 | 0.77 | Cl19 | 2.96 |
| Rb10 | 0.90 | 0.344 0.825 0.156 | 0.78 | Cl29 | 2.87 |
| Rb11 | 0.90 | 0.094 0.238 0.789 | 0.76 | Cl22 | 2.90 |
| Rb3 | 0.90 | 0.844 0.762 0.711 | 0.75 | Cl25 | 3.07 |
| Rb4 | 0.90 | 0.406 0.850 0.633 | 0.79 | Cl28 | 2.98 |
| Cl31 | 0.90 | 0.875 0.050 0.756 | 0.79 | Rb12 | 2.53 |
| Cl5 | 0.90 | 0.297 0.625 0.033 | 0.82 | Rb1 | 2.55 |
| Cl6 | 0.90 | 0.234 0.712 0.767 | 0.79 | Rb4 | 2.49 |
| Cl1 | 0.89 | 0.391 0.412 0.911 | 0.77 | Rb1 | 2.55 |
| Cl33 | 0.89 | 0.484 0.525 0.633 | 0.78 | Rb7 | 2.52 |
| Cl27 | 0.89 | 0.219 0.038 0.611 | 0.77 | Rb4 | 2.60 |
| Cl4 | 0.89 | 0.953 0.638 0.200 | 0.81 | Rb9 | 2.51 |
| Cl23 | 0.89 | 0.094 0.600 0.544 | 0.81 | Rb8 | 2.54 |
| Cl3 | 0.89 | 0.906 0.712 0.933 | 0.80 | Rb2 | 2.46 |
| Cl10 | 0.89 | 0.266 0.950 0.856 | 0.80 | Rb11 | 2.53 |
| Cl22 | 0.89 | 0.000 0.488 0.822 | 0.80 | Rb2 | 2.52 |
| Cl34 | 0.89 | 0.625 0.288 0.511 | 0.77 | Rb7 | 2.59 |
| Cl24 | 0.89 | 0.266 0.712 0.256 | 0.80 | Rb10 | 2.52 |
| Cl35 | 0.89 | 0.969 0.262 0.367 | 0.81 | Rb5 | 2.46 |
| Cl20 | 0.89 | 0.938 0.938 0.544 | 0.77 | Rb3 | 2.52 |
| Cl15 | 0.89 | 0.547 0.362 0.256 | 0.85 | Rb6 | 2.48 |
| Cl19 | 0.89 | 0.188 0.400 0.411 | 0.82 | Rb8 | 2.46 |
| Cl8 | 0.89 | 0.234 0.300 0.200 | 0.78 | Rb5 | 2.56 |
| Cl2 | 0.89 | 0.906 0.975 0.000 | 0.80 | Rb9 | 2.64 |
| Cl36 | 0.89 | 0.875 0.388 0.578 | 0.81 | Rb8 | 2.51 |
| Cl26 | 0.89 | 0.281 0.275 0.711 | 0.77 | Rb11 | 2.60 |
| Sr1 | 0.89 | 0.359 0.162 0.089 | 0.70 | Cl9 | 2.42 |
| Sr4 | 0.89 | 0.453 0.188 0.522 | 0.70 | Cl34 | 2.37 |
| Cl25 | 0.89 | 0.750 0.725 0.589 | 0.81 | Rb3 | 2.50 |
| Sr2 | 0.89 | 0.719 0.475 0.267 | 0.69 | Cl15 | 2.45 |
| Sr3 | 0.89 | 0.141 0.825 0.367 | 0.70 | Cl24 | 2.40 |
| Cl17 | 0.89 | 0.750 0.275 0.867 | 0.81 | Rb12 | 2.45 |
| Cl28 | 0.89 | 0.328 0.838 0.500 | 0.80 | Rb4 | 2.47 |
| Cl21 | 0.89 | 0.828 0.838 0.289 | 0.81 | Rb9 | 2.48 |
| Cl29 | 0.89 | 0.422 0.925 0.200 | 0.83 | Rb10 | 2.48 |
| Cl9 | 0.89 | 0.172 0.162 0.956 | 0.80 | Rb11 | 2.46 |
| Cl7 | 0.89 | 0.531 0.725 0.089 | 0.78 | Rb10 | 2.51 |
| Cl16 | 0.89 | 0.688 0.138 0.167 | 0.81 | Rb6 | 2.49 |
| Cl13 | 0.89 | 0.078 0.062 0.244 | 0.77 | Rb5 | 2.55 |
| Cl11 | 0.89 | 0.641 0.938 0.700 | 0.81 | Rb3 | 2.50 |
| Cl32 | 0.89 | 0.609 0.588 0.389 | 0.78 | Rb7 | 2.45 |
| Cl12 | 0.89 | 0.562 0.062 0.400 | 0.78 | Rb6 | 2.47 |
| Cl30 | 0.89 | 0.562 0.062 0.911 | 0.79 | Rb12 | 2.50 |
| Cl18 | 0.89 | 0.906 0.388 0.078 | 0.79 | Rb2 | 2.54 |
| Cl14 | 0.89 | 0.656 0.588 0.878 | 0.79 | Rb1 | 2.60 |

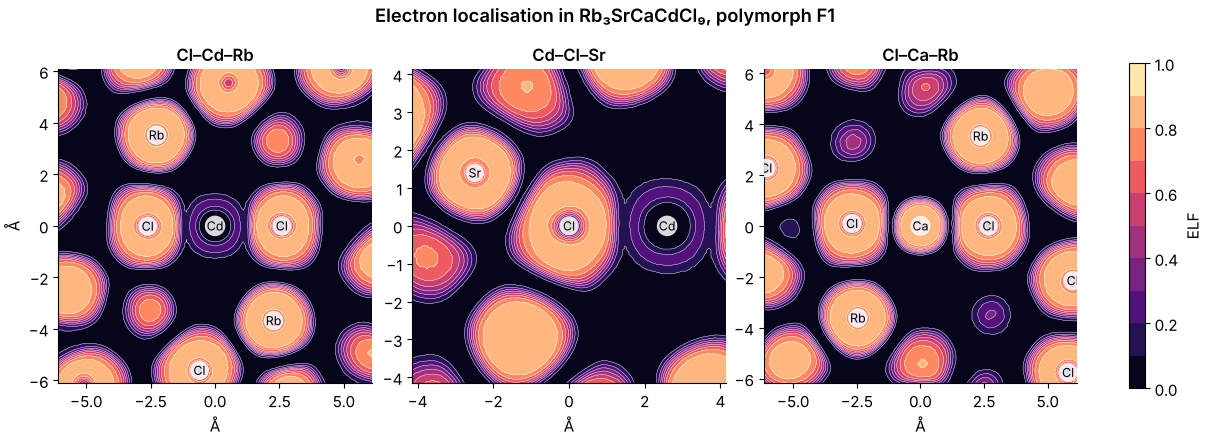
Ordering F1-149 (P1). The electron localisation function of the valence electrons in planes through Cl–Cd–Rb, Cd–Cl–Sr and Cl–Ca–Rb. Atoms within 0.35 Å of a plane are labelled, and values inside their cores mean nothing. Any specks or ragged edges where the density is low are numerical noise.

VASP averages an electron's electrostatic energy in the smooth density over a small sphere round each nucleus. Between atoms of one element, a lower energy tends to bind the core electrons more tightly. It isn't a core level, which also feels exchange and correlation, and the true shape of the atom's own shells inside its sphere. So calculated core levels can split by more or less. These are VASP's values in eV, with the atoms in order of atomic number.

```
 average (electrostatic) potential at core
       1-151.2839       2-151.3333       3-151.3162       4-151.2150       5-151.2827
       6-151.3802       7-151.2373       8-151.2904       9-151.1688      10-151.3649
      11-151.2276      12-151.1877      13-151.2263      14-151.2437      15-151.2299
      16-151.2349      17-151.1677      18-151.1571      19-151.2366      20-151.2809
      21-151.1763      22-151.2150      23-151.3608      24-151.2805      25-151.1583
      26-151.3106      27-151.3633      28-151.1625      29-151.1271      30-151.1850
      31-151.2993      32-151.1328      33-151.2460      34-151.3314      35-151.2778
      36-151.3264      37-101.5632      38-101.4609      39-101.3934      40-101.6377
      41 -58.5975      42 -58.5231      43 -58.4668      44 -58.5332      45 -58.6138
      46 -58.5842      47 -58.5673      48 -58.5989      49 -58.5582      50 -58.4868
      51 -58.5473      52 -58.5566      53 -63.1573      54 -63.1953      55 -63.2159
      56 -63.2267      57 -74.9549      58 -75.1320      59 -75.0501      60 -75.0332
```

| Site | Energy at the core (eV) | Below the element's mean (eV) | Madelung potential of the Bader charges (V) | Of the nominal charges (V) |
| --- | --- | --- | --- | --- |
| Rb1 | -58.597 | +0.04 | -6.58 | -7.78 |
| Rb2 | -58.523 | -0.03 | -6.69 | -7.81 |
| Rb3 | -58.467 | -0.09 | -6.73 | -7.85 |
| Rb4 | -58.533 | -0.02 | -6.64 | -7.81 |
| Rb5 | -58.614 | +0.06 | -6.46 | -7.68 |
| Rb6 | -58.584 | +0.03 | -6.50 | -7.74 |
| Rb7 | -58.567 | +0.01 | -6.57 | -7.76 |
| Rb8 | -58.599 | +0.05 | -6.53 | -7.73 |
| Rb9 | -58.558 | +0.01 | -6.58 | -7.82 |
| Rb10 | -58.487 | -0.07 | -6.64 | -7.84 |
| Rb11 | -58.547 | -0.01 | -6.64 | -7.76 |
| Rb12 | -58.557 | 0.00 | -6.65 | -7.81 |
| Sr1 | -63.157 | -0.04 | -12.16 | -15.34 |
| Sr2 | -63.195 | 0.00 | -12.13 | -15.31 |
| Sr3 | -63.216 | +0.02 | -12.03 | -15.20 |
| Sr4 | -63.227 | +0.03 | -11.98 | -15.17 |
| Ca1 | -101.563 | +0.05 | -12.80 | -16.24 |
| Ca2 | -101.461 | -0.05 | -12.96 | -16.40 |
| Ca3 | -101.393 | -0.12 | -13.11 | -16.52 |
| Ca4 | -101.638 | +0.12 | -12.82 | -16.24 |
| Cd1 | -74.955 | -0.09 | -11.61 | -17.10 |
| Cd2 | -75.132 | +0.09 | -11.24 | -16.69 |
| Cd3 | -75.050 | +0.01 | -11.45 | -16.90 |
| Cd4 | -75.033 | -0.01 | -11.45 | -16.91 |
| Cl1 | -151.284 | +0.03 | +6.28 | +8.66 |
| Cl2 | -151.333 | +0.08 | +6.50 | +8.90 |
| Cl3 | -151.316 | +0.07 | +6.47 | +8.84 |
| Cl4 | -151.215 | -0.04 | +6.29 | +8.57 |
| Cl5 | -151.283 | +0.03 | +5.65 | +8.76 |
| Cl6 | -151.380 | +0.13 | +5.78 | +8.98 |
| Cl7 | -151.237 | -0.01 | +7.30 | +8.72 |
| Cl8 | -151.290 | +0.04 | +6.44 | +8.74 |
| Cl9 | -151.169 | -0.08 | +7.24 | +8.69 |
| Cl10 | -151.365 | +0.11 | +6.56 | +8.91 |
| Cl11 | -151.228 | -0.02 | +7.29 | +8.74 |
| Cl12 | -151.188 | -0.06 | +7.28 | +8.72 |
| Cl13 | -151.226 | -0.02 | +7.33 | +8.73 |
| Cl14 | -151.244 | -0.01 | +7.33 | +8.81 |
| Cl15 | -151.230 | -0.02 | +6.34 | +8.58 |
| Cl16 | -151.235 | -0.02 | +7.33 | +8.74 |
| Cl17 | -151.168 | -0.08 | +7.17 | +8.65 |
| Cl18 | -151.157 | -0.09 | +7.23 | +8.61 |
| Cl19 | -151.237 | -0.01 | +6.48 | +8.70 |
| Cl20 | -151.281 | +0.03 | +6.43 | +8.79 |
| Cl21 | -151.176 | -0.07 | +7.25 | +8.65 |
| Cl22 | -151.215 | -0.04 | +6.36 | +8.63 |
| Cl23 | -151.361 | +0.11 | +6.50 | +8.85 |
| Cl24 | -151.280 | +0.03 | +6.40 | +8.74 |
| Cl25 | -151.158 | -0.09 | +7.19 | +8.63 |
| Cl26 | -151.311 | +0.06 | +6.52 | +8.81 |
| Cl27 | -151.363 | +0.11 | +6.52 | +8.88 |
| Cl28 | -151.162 | -0.09 | +7.23 | +8.66 |
| Cl29 | -151.127 | -0.12 | +7.15 | +8.52 |
| Cl30 | -151.185 | -0.07 | +7.24 | +8.67 |
| Cl31 | -151.299 | +0.05 | +5.62 | +8.77 |
| Cl32 | -151.133 | -0.12 | +7.18 | +8.61 |
| Cl33 | -151.246 | 0.00 | +6.42 | +8.67 |
| Cl34 | -151.331 | +0.08 | +6.48 | +8.81 |
| Cl35 | -151.278 | +0.03 | +6.49 | +8.74 |
| Cl36 | -151.326 | +0.08 | +6.55 | +8.87 |

The Madelung potentials are Ewald sums over point charges at the other nuclei. A higher one binds electrons more tightly, but it leaves out the atom's own charge and the shapes of its neighbours, so it need not follow small shifts. Their energy, E = ½ Σ qV, is -3.96 eV per atom with the Bader charges and -6.63 with the nominal ones.

### Ordering F1-1201 (P1)

The cell has 60 atoms, and these vectors in Å, which fix the axes x, y and z and all fractional coordinates: a₁ = (10.5858, 0.0254, -0.0319); a₂ = (5.1310, 11.8294, 0.0043); a₃ = (0.3434, 4.7562, 14.2754). The density is that of r²SCAN+rVV10 in VASP at 600 eV, on a 2×2×2 mesh of k-points, and is tabulated on a grid of 160×192×216 points.

```
       N       E                     dE             d eps       ncg     rms          rms(c)
DAV:   1    -0.742249481019E+03   -0.74225E+03   -0.16756E+01  5224   0.102E+01    0.169E+01
DAV:   2    -0.742156431277E+03    0.93050E-01   -0.23022E+00  7888   0.461E+00    0.205E+01
DAV:   3    -0.742137471367E+03    0.18960E-01   -0.25310E-01  9320   0.138E+00    0.133E+01
DAV:   4    -0.742070863088E+03    0.66608E-01   -0.45931E-01  6096   0.170E+00    0.518E+00
DAV:   5    -0.742087338686E+03   -0.16476E-01   -0.21466E-01  7488   0.103E+00    0.784E+00
DAV:   6    -0.742085944459E+03    0.13942E-02   -0.25012E-02  9144   0.430E-01    0.805E+00
DAV:   7    -0.742085882026E+03    0.62432E-04   -0.25311E-02  7088   0.336E-01    0.217E+00
DAV:   8    -0.742083950242E+03    0.19318E-02   -0.73636E-03  6848   0.266E-01    0.294E+00
DAV:   9    -0.742083795172E+03    0.15507E-03   -0.52430E-03  7344   0.136E-01    0.257E+00
DAV:  10    -0.742083850014E+03   -0.54842E-04   -0.87690E-04  6944   0.834E-02    0.232E+00
DAV:  11    -0.742083862208E+03   -0.12195E-04   -0.33796E-04  6704   0.323E-02    0.194E+00
DAV:  12    -0.742083786286E+03    0.75922E-04   -0.54752E-05  4296   0.309E-02    0.133E+00
DAV:  13    -0.742083718371E+03    0.67914E-04   -0.19264E-04  6488   0.396E-02    0.560E-01
DAV:  14    -0.742083659655E+03    0.58717E-04   -0.21724E-04  6072   0.381E-02    0.352E-01
DAV:  15    -0.742083657561E+03    0.20937E-05   -0.13682E-04  5808   0.277E-02
   1 F= -.74208366E+03 E0= -.74208366E+03  d E =-.271882E-32
```

This is critic2's table, with the atoms in order of atomic number. Volumes are in bohr³, each of 0.14818 Å³. The last column has the valence electrons in each basin, and the columns cp, ncp and mult, which label the sites, aren't used. Nor are Pop and Lap, the sums of the whole density and its Laplacian, which the cusps spoil.

```
* Integrated atomic properties
# Integrable properties 1 to 4
# Id   cp   ncp   Name  Z   mult     Volume            Pop             Lap          electrons
  1    1    1      Cl   17  --   2.25400390E+02  1.75736333E+01 -3.00621687E-01  7.74220326E+00
  2    2    2      Cl   17  --   2.26982169E+02  1.75469381E+01  4.01875000E+00  7.76904346E+00
  3    3    3      Cl   17  --   2.14711136E+02  1.75100091E+01  3.59717515E+00  7.72129025E+00
  4    4    4      Cl   17  --   2.47825472E+02  2.00618115E+01 -1.65532548E+00  7.82171812E+00
  5    5    5      Cl   17  --   2.23991780E+02  1.73262863E+01 -2.60067772E-01  7.75809393E+00
  6    6    6      Cl   17  --   2.24905223E+02  1.78299077E+01  1.25388336E+00  7.75880537E+00
  7    7    7      Cl   17  --   2.26461467E+02  1.75398221E+01  4.95420470E-01  7.75877061E+00
  8    8    8      Cl   17  --   2.28956025E+02  1.75150889E+01 -1.42725879E+00  7.77341986E+00
  9    9    9      Cl   17  --   2.16001749E+02  1.92689399E+01  8.78850049E+00  7.72291951E+00
  10   10   10     Cl   17  --   2.34066735E+02  1.75669871E+01 -1.06215510E+00  7.81914540E+00
  11   11   11     Cl   17  --   2.45764760E+02  1.75795353E+01  7.22519361E-01  7.81867604E+00
  12   12   12     Cl   17  --   2.34006695E+02  1.75019043E+01 -1.05040447E-01  7.81890196E+00
  13   13   13     Cl   17  --   2.49201699E+02  1.75033110E+01  7.10270168E-02  7.82530627E+00
  14   14   14     Cl   17  --   2.48788566E+02  1.75471330E+01 -3.02309419E-01  7.82501079E+00
  15   15   15     Cl   17  --   2.47061859E+02  1.87725262E+01  6.91386839E-01  7.82300007E+00
  16   16   16     Cl   17  --   2.42675049E+02  1.77048296E+01 -5.38618508E-01  7.81979571E+00
  17   17   17     Cl   17  --   2.29929117E+02  1.74499068E+01  2.06849206E-01  7.75455558E+00
  18   18   18     Cl   17  --   2.33522329E+02  1.78203149E+01 -1.04560664E+00  7.75671340E+00
  19   19   19     Cl   17  --   2.43939767E+02  1.73448863E+01  8.72098280E-01  7.82359828E+00
  20   20   20     Cl   17  --   2.25514227E+02  1.75204704E+01  6.45563548E-01  7.75870649E+00
  21   21   21     Cl   17  --   2.50090563E+02  1.77583565E+01  8.70220406E-01  7.82566854E+00
  22   22   22     Cl   17  --   2.51431978E+02  1.77223594E+01 -1.78434634E+00  7.82568331E+00
  23   23   23     Cl   17  --   2.32171882E+02  1.80351723E+01  6.74831865E-01  7.75340622E+00
  24   24   24     Cl   17  --   2.52734638E+02  1.75715724E+01  1.43280396E-01  7.82600596E+00
  25   25   25     Cl   17  --   2.39653993E+02  1.74026548E+01 -3.68909359E-01  7.82041046E+00
  26   26   26     Cl   17  --   2.40891757E+02  1.77626427E+01 -1.50406694E+00  7.82133302E+00
  27   27   27     Cl   17  --   2.28544404E+02  1.79492012E+01  9.78263659E+00  7.76803879E+00
  28   28   28     Cl   17  --   2.15492230E+02  1.73385549E+01 -1.62308758E+00  7.71748064E+00
  29   29   29     Cl   17  --   2.31090928E+02  1.75502050E+01 -7.14181395E+00  7.76902094E+00
  30   30   30     Cl   17  --   2.50123633E+02  1.80350100E+01  2.09325061E-01  7.82159499E+00
  31   31   31     Cl   17  --   2.13510950E+02  1.75945975E+01  1.74217922E-01  7.70580052E+00
  32   32   32     Cl   17  --   2.54016418E+02  1.77048119E+01  8.68330242E-02  7.82362673E+00
  33   33   33     Cl   17  --   2.24571553E+02  1.76643460E+01 -1.11861240E+00  7.76350311E+00
  34   34   34     Cl   17  --   2.29905359E+02  1.79061581E+01  6.27570438E-01  7.77116143E+00
  35   35   35     Cl   17  --   2.26844791E+02  1.80964981E+01  1.02890496E+00  7.76141711E+00
  36   36   36     Cl   17  --   2.28036964E+02  1.73326507E+01  3.09727840E-01  7.74395794E+00
  37   37   37     Ca   20  --   8.91558696E+01  1.78164348E+01  2.80084208E-01  8.40550666E+00
  38   38   38     Ca   20  --   8.82080324E+01  1.78741188E+01  5.45248896E-02  8.40989850E+00
  39   39   39     Ca   20  --   8.85893679E+01  1.76932389E+01 -2.98053864E+00  8.41237439E+00
  40   40   40     Ca   20  --   8.86561993E+01  1.78448440E+01  7.43079221E-01  8.41200573E+00
  41   41   41     Rb   37  --   1.92489974E+02  3.55940392E+01  1.66974309E+00  8.12579931E+00
  42   42   42     Rb   37  --   1.90871925E+02  3.74248965E+01  1.95090523E+00  8.12920834E+00
  43   43   43     Rb   37  --   1.94113027E+02  3.49841788E+01  2.23966239E+00  8.12325207E+00
  44   44   44     Rb   37  --   1.91787757E+02  3.46462986E+01 -1.28286251E+00  8.13077285E+00
  45   45   45     Rb   37  --   1.96694149E+02  3.51665361E+01 -1.60789393E-01  8.12246184E+00
  46   46   46     Rb   37  --   1.95860067E+02  3.49551418E+01 -1.32772580E+00  8.12831373E+00
  47   47   47     Rb   37  --   1.92853641E+02  3.50862894E+01  2.28124078E+00  8.13030330E+00
  48   48   48     Rb   37  --   1.97980037E+02  3.46885545E+01 -7.61740058E-01  8.12422278E+00
  49   49   49     Rb   37  --   1.92080032E+02  4.64632177E+01 -9.14679504E-01  8.13145044E+00
  50   50   50     Rb   37  --   1.92725231E+02  3.49251705E+01 -1.72027369E+00  8.12517579E+00
  51   51   51     Rb   37  --   1.93137493E+02  3.47167957E+01 -8.92891161E-01  8.12913573E+00
  52   52   52     Rb   37  --   1.95129264E+02  3.47875096E+01  1.67990310E+00  8.12372099E+00
  53   53   53     Sr   38  --   1.24703241E+02  3.53220813E+01 -2.74138736E-01  8.38680767E+00
  54   54   54     Sr   38  --   1.22871992E+02  3.49449899E+01  9.71878812E-01  8.39312226E+00
  55   55   55     Sr   38  --   1.23066333E+02  3.49985293E+01  4.01755276E-01  8.39137946E+00
  56   56   56     Sr   38  --   1.23122496E+02  3.48683787E+01 -8.42687991E-02  8.39218040E+00
  57   57   57     Cd   48  --   1.07397384E+02  4.52192152E+01 -2.50275386E+00  1.07724791E+01
  58   58   58     Cd   48  --   1.07591135E+02  4.59791455E+01 -1.70324553E+00  1.07690190E+01
  59   59   59     Cd   48  --   1.08577691E+02  4.90652708E+01 -7.95211252E+00  1.07671246E+01
  60   60   60     Cd   48  --   1.08561609E+02  4.66726696E+01 -4.74763858E+00  1.07765022E+01
------------------------------------------------------------------------------------------------
  Sum                            1.20450422E+04  1.47164658E+03 -5.88595839E-12  4.88000001E+02
```

critic2 took 25.7 s, reading the grids included, with 16 threads (AMD EPYC).

The basins hold 488.000 of the cell's 488 valence electrons, and fill 1784.89 of its 1784.89 Å³. An atom's charge is the valence count that the calculation gives it, less the electrons N in its basin. Its radius is that of a sphere of the basin's volume.

| Site | Atoms | Fractional position | Valence | N | Charge (e) | Volume (Å³) | Radius (Å) |
| --- | --- | --- | --- | --- | --- | --- | --- |
| Rb1 | 1 | 0.438 0.141 0.619 | 9 | 8.126 | +0.874 | 28.52 | 1.90 |
| Rb2 | 1 | 0.626 0.837 0.913 | 9 | 8.129 | +0.871 | 28.28 | 1.89 |
| Rb3 | 1 | 0.715 0.508 0.728 | 9 | 8.123 | +0.877 | 28.76 | 1.90 |
| Rb4 | 1 | 0.878 0.198 0.045 | 9 | 8.131 | +0.869 | 28.42 | 1.89 |
| Rb5 | 1 | 0.101 0.835 0.920 | 9 | 8.123 | +0.877 | 29.15 | 1.91 |
| Rb6 | 1 | 0.291 0.479 0.268 | 9 | 8.128 | +0.872 | 29.02 | 1.91 |
| Rb7 | 1 | 0.367 0.187 0.054 | 9 | 8.130 | +0.870 | 28.58 | 1.90 |
| Rb8 | 1 | 0.557 0.835 0.405 | 9 | 8.124 | +0.876 | 29.34 | 1.91 |
| Rb9 | 1 | 0.793 0.475 0.282 | 9 | 8.132 | +0.868 | 28.46 | 1.89 |
| Rb10 | 1 | 0.957 0.154 0.611 | 9 | 8.125 | +0.875 | 28.56 | 1.90 |
| Rb11 | 1 | 0.039 0.829 0.423 | 9 | 8.129 | +0.871 | 28.62 | 1.90 |
| Rb12 | 1 | 0.225 0.513 0.725 | 9 | 8.124 | +0.876 | 28.92 | 1.90 |
| Sr1 | 1 | 0.332 0.834 0.164 | 10 | 8.387 | +1.613 | 18.48 | 1.64 |
| Sr2 | 1 | 0.492 0.508 0.994 | 10 | 8.393 | +1.607 | 18.21 | 1.63 |
| Sr3 | 1 | 0.671 0.161 0.332 | 10 | 8.391 | +1.609 | 18.24 | 1.63 |
| Sr4 | 1 | 0.167 0.161 0.336 | 10 | 8.392 | +1.608 | 18.24 | 1.63 |
| Ca1 | 1 | 0.835 0.831 0.165 | 10 | 8.405 | +1.595 | 13.21 | 1.47 |
| Ca2 | 1 | 0.991 0.502 0.998 | 10 | 8.410 | +1.590 | 13.07 | 1.46 |
| Ca3 | 1 | 0.833 0.830 0.669 | 10 | 8.412 | +1.588 | 13.13 | 1.46 |
| Ca4 | 1 | 0.500 0.493 0.503 | 10 | 8.412 | +1.588 | 13.14 | 1.46 |
| Cd1 | 1 | 0.665 0.164 0.833 | 12 | 10.773 | +1.227 | 15.91 | 1.56 |
| Cd2 | 1 | 0.000 0.499 0.502 | 12 | 10.769 | +1.231 | 15.94 | 1.56 |
| Cd3 | 1 | 0.333 0.833 0.666 | 12 | 10.767 | +1.233 | 16.09 | 1.57 |
| Cd4 | 1 | 0.162 0.172 0.830 | 12 | 10.777 | +1.223 | 16.09 | 1.57 |
| Cl1 | 1 | 0.362 0.654 0.809 | 7 | 7.742 | -0.742 | 33.40 | 2.00 |
| Cl2 | 1 | 0.589 0.810 0.707 | 7 | 7.769 | -0.769 | 33.64 | 2.00 |
| Cl3 | 1 | 0.433 0.127 0.848 | 7 | 7.721 | -0.721 | 31.82 | 1.97 |
| Cl4 | 1 | 0.856 0.652 0.097 | 7 | 7.822 | -0.822 | 36.72 | 2.06 |
| Cl5 | 1 | 0.540 0.348 0.683 | 7 | 7.758 | -0.758 | 33.19 | 1.99 |
| Cl6 | 1 | 0.910 0.637 0.606 | 7 | 7.759 | -0.759 | 33.33 | 2.00 |
| Cl7 | 1 | 0.794 0.982 0.983 | 7 | 7.759 | -0.759 | 33.56 | 2.00 |
| Cl8 | 1 | 0.430 0.682 0.567 | 7 | 7.773 | -0.773 | 33.93 | 2.01 |
| Cl9 | 1 | 0.893 0.209 0.815 | 7 | 7.723 | -0.723 | 32.01 | 1.97 |
| Cl10 | 1 | 0.750 0.507 0.941 | 7 | 7.819 | -0.819 | 34.69 | 2.02 |
| Cl11 | 1 | 0.425 0.726 0.024 | 7 | 7.819 | -0.819 | 36.42 | 2.06 |
| Cl12 | 1 | 0.954 0.691 0.844 | 7 | 7.819 | -0.819 | 34.68 | 2.02 |
| Cl13 | 1 | 0.035 0.309 0.151 | 7 | 7.825 | -0.825 | 36.93 | 2.07 |
| Cl14 | 1 | 0.242 0.488 0.048 | 7 | 7.825 | -0.825 | 36.87 | 2.06 |
| Cl15 | 1 | 0.111 0.761 0.162 | 7 | 7.823 | -0.823 | 36.61 | 2.06 |
| Cl16 | 1 | 0.537 0.306 0.446 | 7 | 7.820 | -0.820 | 35.96 | 2.05 |
| Cl17 | 1 | 0.186 0.040 0.004 | 7 | 7.755 | -0.755 | 34.07 | 2.01 |
| Cl18 | 1 | 0.566 0.303 0.934 | 7 | 7.757 | -0.757 | 34.60 | 2.02 |
| Cl19 | 1 | 0.478 0.626 0.322 | 7 | 7.824 | -0.824 | 36.15 | 2.05 |
| Cl20 | 1 | 0.103 0.356 0.889 | 7 | 7.759 | -0.759 | 33.42 | 2.00 |
| Cl21 | 1 | 0.558 0.901 0.163 | 7 | 7.826 | -0.826 | 37.06 | 2.07 |
| Cl22 | 1 | 0.415 0.171 0.272 | 7 | 7.826 | -0.826 | 37.26 | 2.07 |
| Cl23 | 1 | 0.105 0.361 0.401 | 7 | 7.753 | -0.753 | 34.40 | 2.02 |
| Cl24 | 1 | 0.620 0.372 0.179 | 7 | 7.826 | -0.826 | 37.45 | 2.08 |
| Cl25 | 1 | 0.715 0.961 0.493 | 7 | 7.820 | -0.820 | 35.51 | 2.04 |
| Cl26 | 1 | 0.912 0.169 0.397 | 7 | 7.821 | -0.821 | 35.70 | 2.04 |
| Cl27 | 1 | 0.777 0.452 0.518 | 7 | 7.768 | -0.768 | 33.87 | 2.01 |
| Cl28 | 1 | 0.239 0.988 0.767 | 7 | 7.718 | -0.718 | 31.93 | 1.97 |
| Cl29 | 1 | 0.870 0.684 0.348 | 7 | 7.769 | -0.769 | 34.24 | 2.01 |
| Cl30 | 1 | 0.230 0.945 0.301 | 7 | 7.822 | -0.822 | 37.06 | 2.07 |
| Cl31 | 1 | 0.127 0.314 0.657 | 7 | 7.706 | -0.706 | 31.64 | 1.96 |
| Cl32 | 1 | 0.827 0.009 0.228 | 7 | 7.824 | -0.824 | 37.64 | 2.08 |
| Cl33 | 1 | 0.223 0.543 0.489 | 7 | 7.763 | -0.763 | 33.28 | 2.00 |
| Cl34 | 1 | 0.075 0.856 0.630 | 7 | 7.771 | -0.771 | 34.07 | 2.01 |
| Cl35 | 1 | 0.756 0.023 0.731 | 7 | 7.761 | -0.761 | 33.61 | 2.00 |
| Cl36 | 1 | 0.301 0.012 0.521 | 7 | 7.744 | -0.744 | 33.79 | 2.01 |

For an error bar the charges were found again in r²SCAN with lighter settings: 500 eV, a 1×1×1 mesh, a grid of 128×160×180 points and no rVV10.

```
* Integrated atomic properties
# Integrable properties 1 to 4
# Id   cp   ncp   Name  Z   mult     Volume            Pop             Lap          electrons
  1    1    1      Cl   17  --   2.25369055E+02  1.70711730E+01 -1.55949368E+00  7.74181709E+00
  2    2    2      Cl   17  --   2.26695004E+02  1.75041176E+01 -1.54885970E+00  7.77038688E+00
  3    3    3      Cl   17  --   2.14313095E+02  1.69919780E+01  2.19027622E+00  7.71931161E+00
  4    4    4      Cl   17  --   2.47822589E+02  1.71416459E+01  1.08624638E+00  7.82199981E+00
  5    5    5      Cl   17  --   2.23988408E+02  1.83368186E+01  9.08271484E-01  7.75900119E+00
  6    6    6      Cl   17  --   2.24810364E+02  1.74940320E+01 -1.48472608E+00  7.75855025E+00
  7    7    7      Cl   17  --   2.26464444E+02  1.86276904E+01 -2.80933358E+00  7.75971829E+00
  8    8    8      Cl   17  --   2.29014885E+02  1.98180028E+01 -1.91281547E+00  7.77374920E+00
  9    9    9      Cl   17  --   2.15631061E+02  1.70942304E+01  9.88728466E+00  7.72100719E+00
  10   10   10     Cl   17  --   2.33865205E+02  1.75539897E+01 -5.67063471E+00  7.82168517E+00
  11   11   11     Cl   17  --   2.45615141E+02  1.70610112E+01  9.25610314E-01  7.81899863E+00
  12   12   12     Cl   17  --   2.33917330E+02  1.75429069E+01 -2.46748198E-02  7.81898066E+00
  13   13   13     Cl   17  --   2.49126377E+02  1.73075395E+01  1.11806276E+00  7.82572783E+00
  14   14   14     Cl   17  --   2.48605366E+02  1.77249964E+01 -4.25994711E+00  7.82735013E+00
  15   15   15     Cl   17  --   2.46814691E+02  1.89680897E+01 -1.11239071E+00  7.82547923E+00
  16   16   16     Cl   17  --   2.42665486E+02  1.77123723E+01  2.31800168E+00  7.82043166E+00
  17   17   17     Cl   17  --   2.29977219E+02  1.74170540E+01  2.29522598E+00  7.75593918E+00
  18   18   18     Cl   17  --   2.33499969E+02  1.72870891E+01  9.01692478E-01  7.75788964E+00
  19   19   19     Cl   17  --   2.43948464E+02  1.89094675E+01 -1.41959993E+00  7.82436433E+00
  20   20   20     Cl   17  --   2.25573924E+02  2.05497782E+01 -4.14142134E-01  7.75966765E+00
  21   21   21     Cl   17  --   2.49867028E+02  1.70686783E+01  7.02297792E-01  7.82830432E+00
  22   22   22     Cl   17  --   2.51295710E+02  1.78493124E+01 -5.88510179E+00  7.82851868E+00
  23   23   23     Cl   17  --   2.32086703E+02  1.73653490E+01 -1.25249353E+00  7.75325650E+00
  24   24   24     Cl   17  --   2.52684347E+02  1.74137027E+01  2.00217431E-01  7.82657809E+00
  25   25   25     Cl   17  --   2.39588081E+02  1.71177688E+01  7.76824611E-02  7.82085632E+00
  26   26   26     Cl   17  --   2.40738537E+02  1.73663609E+01 -2.26255892E+00  7.82439597E+00
  27   27   27     Cl   17  --   2.28254791E+02  1.72782303E+01  8.53941124E+00  7.76942404E+00
  28   28   28     Cl   17  --   2.15589814E+02  1.77949322E+01  2.06641735E-01  7.71865000E+00
  29   29   29     Cl   17  --   2.31067861E+02  1.70943231E+01  1.42664776E+00  7.76906097E+00
  30   30   30     Cl   17  --   2.49951672E+02  1.73474756E+01  1.37426743E+00  7.82197784E+00
  31   31   31     Cl   17  --   2.13551160E+02  1.72014185E+01  2.30593501E+00  7.70696218E+00
  32   32   32     Cl   17  --   2.54038415E+02  1.77933585E+01  3.69606188E+00  7.82425060E+00
  33   33   33     Cl   17  --   2.24238495E+02  1.77198187E+01  3.10851631E+00  7.76449779E+00
  34   34   34     Cl   17  --   2.29665718E+02  1.72531170E+01  2.86339577E+00  7.77260058E+00
  35   35   35     Cl   17  --   2.26781463E+02  1.70653716E+01 -1.92804701E+00  7.76236411E+00
  36   36   36     Cl   17  --   2.28003861E+02  1.71990335E+01 -9.93624691E-01  7.74375027E+00
  37   37   37     Ca   20  --   8.93197958E+01  1.86447679E+01 -9.29361103E-01  8.40382937E+00
  38   38   38     Ca   20  --   8.83878897E+01  1.86757801E+01  5.72313936E-01  8.40830548E+00
  39   39   39     Ca   20  --   8.88722324E+01  1.75572660E+01  8.12965688E-01  8.41518208E+00
  40   40   40     Ca   20  --   8.89425143E+01  1.80077197E+01  8.87112593E-01  8.41482537E+00
  41   41   41     Rb   37  --   1.92609477E+02  3.46295982E+01 -1.10481088E-02  8.12388856E+00
  42   42   42     Rb   37  --   1.91034792E+02  3.55018460E+01 -9.85051325E-01  8.12744640E+00
  43   43   43     Rb   37  --   1.94360930E+02  3.46771132E+01 -8.89180462E-02  8.12170583E+00
  44   44   44     Rb   37  --   1.91931763E+02  3.52663417E+01 -9.53955308E-02  8.12900101E+00
  45   45   45     Rb   37  --   1.96777914E+02  3.45063244E+01 -2.13969600E+00  8.12047836E+00
  46   46   46     Rb   37  --   1.96195709E+02  3.51353690E+01  1.18566078E+00  8.12687972E+00
  47   47   47     Rb   37  --   1.93161918E+02  3.90843821E+01  1.46426673E+00  8.12895109E+00
  48   48   48     Rb   37  --   1.98133250E+02  3.47078981E+01  1.54152110E+00  8.12238053E+00
  49   49   49     Rb   37  --   1.92254132E+02  3.45277998E+01 -1.95539592E+00  8.12977204E+00
  50   50   50     Rb   37  --   1.93037095E+02  3.45844960E+01 -6.33284862E-01  8.12381961E+00
  51   51   51     Rb   37  --   1.93336749E+02  3.56894215E+01  2.56552375E-01  8.12739025E+00
  52   52   52     Rb   37  --   1.95213109E+02  3.45547696E+01 -6.41691225E-01  8.12162896E+00
  53   53   53     Sr   38  --   1.24835760E+02  3.46832330E+01 -3.59739847E-01  8.38399187E+00
  54   54   54     Sr   38  --   1.22943937E+02  3.71994417E+01  7.63662562E+00  8.39017092E+00
  55   55   55     Sr   38  --   1.23131944E+02  3.49156231E+01  2.01323034E+00  8.38826439E+00
  56   56   56     Sr   38  --   1.23205627E+02  3.47194627E+01  1.56031656E+00  8.38895371E+00
  57   57   57     Cd   48  --   1.07466490E+02  4.57305742E+01 -6.21539386E+00  1.07741186E+01
  58   58   58     Cd   48  --   1.07583433E+02  4.71472835E+01 -9.53917207E+00  1.07677813E+01
  59   59   59     Cd   48  --   1.08558001E+02  4.54080091E+01 -4.46727694E+00  1.07659048E+01
  60   60   60     Cd   48  --   1.08626007E+02  4.45951428E+01 -1.46244382E+00  1.07778297E+01
------------------------------------------------------------------------------------------------
  Sum                            1.20450422E+04  1.45619190E+03 -1.27733379E-11  4.88000004E+02
```

critic2 took 15.3 s, reading the grids included, with 16 threads (AMD EPYC).

Then they were found with those settings in the hybrid HSE06.

```
       N       E                     dE             d eps       ncg     rms          rms(c)
DAV:   1    -0.323015856293E+03   -0.32302E+03   -0.61141E+00   720   0.932E+00    0.219E+01
DAV:   2    -0.323073760370E+03   -0.57904E-01   -0.35671E-01   816   0.195E+00    0.178E+01
DAV:   3    -0.323071972401E+03    0.17880E-02   -0.38150E-02   800   0.521E-01    0.145E+01
DAV:   4    -0.323070163271E+03    0.18091E-02   -0.84161E-03   512   0.234E-01    0.109E+01
DAV:   5    -0.323069459496E+03    0.70377E-03   -0.23473E-03   320   0.182E-01    0.822E+00
DAV:   6    -0.323069247320E+03    0.21218E-03   -0.16001E-03   304   0.221E-01    0.617E+00
DAV:   7    -0.323069246252E+03    0.10679E-05   -0.16181E-03   304   0.197E-01    0.463E+00
DAV:   8    -0.323069347840E+03   -0.10159E-03   -0.13229E-03   304   0.212E-01    0.348E+00
DAV:   9    -0.323069462460E+03   -0.11462E-03   -0.10849E-03   304   0.172E-01    0.261E+00
DAV:  10    -0.323069564418E+03   -0.10196E-03   -0.79194E-04   304   0.169E-01    0.196E+00
DAV:  11    -0.323069640088E+03   -0.75671E-04   -0.56139E-04   304   0.130E-01    0.146E+00
DAV:  12    -0.323069691634E+03   -0.51545E-04   -0.38209E-04   304   0.119E-01    0.109E+00
DAV:  13    -0.323069724646E+03   -0.33013E-04   -0.25221E-04   304   0.906E-02    0.812E-01
DAV:  14    -0.323069745170E+03   -0.20523E-04   -0.17003E-04   304   0.812E-02
   1 F= -.32306975E+03 E0= -.32306975E+03  d E =-.137496E-36
```

```
* Integrated atomic properties
# Integrable properties 1 to 4
# Id   cp   ncp   Name  Z   mult     Volume            Pop             Lap          electrons
  1    1    1      Cl   17  --   2.25294732E+02  1.70720531E+01 -1.54712102E+00  7.74271853E+00
  2    2    2      Cl   17  --   2.26665649E+02  1.75067814E+01 -1.34429239E+00  7.77308753E+00
  3    3    3      Cl   17  --   2.14308957E+02  1.69939488E+01  2.24103647E+00  7.72126939E+00
  4    4    4      Cl   17  --   2.47803511E+02  1.71450540E+01  1.04246404E+00  7.82556666E+00
  5    5    5      Cl   17  --   2.23938074E+02  1.83393560E+01  1.08631039E+00  7.76156477E+00
  6    6    6      Cl   17  --   2.24763540E+02  1.74963212E+01 -1.41557074E+00  7.76086193E+00
  7    7    7      Cl   17  --   2.26406834E+02  1.86300990E+01 -2.91082043E+00  7.76215433E+00
  8    8    8      Cl   17  --   2.28981020E+02  1.98208117E+01 -2.20038228E+00  7.77661000E+00
  9    9    9      Cl   17  --   2.15635980E+02  1.70963613E+01  9.82383883E+00  7.72313957E+00
  10   10   10     Cl   17  --   2.33752494E+02  1.75556057E+01 -5.48576804E+00  7.82343215E+00
  11   11   11     Cl   17  --   2.45505091E+02  1.70612898E+01  9.44103856E-01  7.81946973E+00
  12   12   12     Cl   17  --   2.33844776E+02  1.75463028E+01 -1.25712039E-01  7.82250697E+00
  13   13   13     Cl   17  --   2.49087658E+02  1.73098646E+01  1.15305621E+00  7.82819847E+00
  14   14   14     Cl   17  --   2.48482087E+02  1.77270740E+01 -4.35211105E+00  7.82956130E+00
  15   15   15     Cl   17  --   2.46681761E+02  1.89699237E+01 -1.14325366E+00  7.82748246E+00
  16   16   16     Cl   17  --   2.42615859E+02  1.77146000E+01  2.28660395E+00  7.82279538E+00
  17   17   17     Cl   17  --   2.29922976E+02  1.74181057E+01  2.23550528E+00  7.75702954E+00
  18   18   18     Cl   17  --   2.33416252E+02  1.72878477E+01  5.38303799E-01  7.75870475E+00
  19   19   19     Cl   17  --   2.43851611E+02  1.89115401E+01 -1.32212013E+00  7.82658271E+00
  20   20   20     Cl   17  --   2.25534678E+02  2.05520685E+01 -5.15070832E-01  7.76200015E+00
  21   21   21     Cl   17  --   2.49750773E+02  1.70705894E+01  7.37721838E-01  7.83039038E+00
  22   22   22     Cl   17  --   2.51134949E+02  1.78497639E+01 -5.76658776E+00  7.82911614E+00
  23   23   23     Cl   17  --   2.31990350E+02  1.73661855E+01 -1.64190418E+00  7.75410038E+00
  24   24   24     Cl   17  --   2.52606963E+02  1.74146364E+01  1.96675613E-01  7.82768162E+00
  25   25   25     Cl   17  --   2.39488949E+02  1.71197933E+01  1.13130045E-01  7.82303238E+00
  26   26   26     Cl   17  --   2.40582038E+02  1.73664504E+01 -2.18616512E+00  7.82463005E+00
  27   27   27     Cl   17  --   2.28201178E+02  1.72805421E+01  8.66046249E+00  7.77176751E+00
  28   28   28     Cl   17  --   2.15609069E+02  1.77971306E+01  1.29116746E-01  7.72083120E+00
  29   29   29     Cl   17  --   2.31008959E+02  1.70969744E+01  1.41521723E+00  7.77174556E+00
  30   30   30     Cl   17  --   2.49818079E+02  1.73477937E+01  1.45087084E+00  7.82249013E+00
  31   31   31     Cl   17  --   2.13551157E+02  1.72033395E+01  2.18065163E+00  7.70886983E+00
  32   32   32     Cl   17  --   2.54011206E+02  1.77953316E+01  3.64212910E+00  7.82644601E+00
  33   33   33     Cl   17  --   2.24177345E+02  1.77221240E+01  3.56925037E+00  7.76679394E+00
  34   34   34     Cl   17  --   2.29631723E+02  1.72559143E+01  2.87894872E+00  7.77543778E+00
  35   35   35     Cl   17  --   2.26732948E+02  1.70677184E+01 -1.91993121E+00  7.76473669E+00
  36   36   36     Cl   17  --   2.27966668E+02  1.72000214E+01 -9.21321392E-01  7.74476174E+00
  37   37   37     Ca   20  --   8.91924940E+01  1.86350503E+01 -8.49261241E-01  8.39402378E+00
  38   38   38     Ca   20  --   8.82664552E+01  1.86660011E+01  6.69935219E-01  8.39846796E+00
  39   39   39     Ca   20  --   8.87385619E+01  1.75466778E+01  7.79203731E-01  8.40457285E+00
  40   40   40     Ca   20  --   8.88035867E+01  1.79972146E+01  9.21650510E-01  8.40424952E+00
  41   41   41     Rb   37  --   1.92962305E+02  3.46294309E+01 -2.61468606E-02  8.12361135E+00
  42   42   42     Rb   37  --   1.91364486E+02  3.55017672E+01 -1.09544567E+00  8.12729115E+00
  43   43   43     Rb   37  --   1.94754723E+02  3.46769180E+01 -7.72482354E-02  8.12145174E+00
  44   44   44     Rb   37  --   1.92245488E+02  3.52662323E+01  1.53542375E-01  8.12878928E+00
  45   45   45     Rb   37  --   1.97213225E+02  3.45061650E+01 -2.09093908E+00  8.12022862E+00
  46   46   46     Rb   37  --   1.96654374E+02  3.51353702E+01  1.08606939E+00  8.12676845E+00
  47   47   47     Rb   37  --   1.93576444E+02  3.90843909E+01  1.82894217E+00  8.12882380E+00
  48   48   48     Rb   37  --   1.98584856E+02  3.47077457E+01  1.16119870E+00  8.12216584E+00
  49   49   49     Rb   37  --   1.92588676E+02  3.45278141E+01 -1.95698791E+00  8.12960101E+00
  50   50   50     Rb   37  --   1.93442419E+02  3.45844372E+01 -2.67491983E-01  8.12366983E+00
  51   51   51     Rb   37  --   1.93716703E+02  3.56894125E+01  1.91117400E-01  8.12730766E+00
  52   52   52     Rb   37  --   1.95628347E+02  3.45545998E+01 -3.57357074E-01  8.12137711E+00
  53   53   53     Sr   38  --   1.24792498E+02  3.46816384E+01 -3.29075653E-01  8.38221571E+00
  54   54   54     Sr   38  --   1.22904995E+02  3.71977199E+01  7.63633352E+00  8.38822550E+00
  55   55   55     Sr   38  --   1.23094882E+02  3.49140029E+01  1.88813343E+00  8.38646746E+00
  56   56   56     Sr   38  --   1.23162749E+02  3.47178032E+01  1.51675490E+00  8.38703731E+00
  57   57   57     Cd   48  --   1.07070295E+02  4.57258905E+01 -6.32918375E+00  1.07693150E+01
  58   58   58     Cd   48  --   1.07198792E+02  4.71430055E+01 -1.00821514E+01  1.07634056E+01
  59   59   59     Cd   48  --   1.08140979E+02  4.54034549E+01 -4.41403857E+00  1.07612361E+01
  60   60   60     Cd   48  --   1.08187977E+02  4.45896223E+01 -1.48481907E+00  1.07721334E+01
------------------------------------------------------------------------------------------------
  Sum                            1.20450422E+04  1.45619168E+03 -8.55004956E-12  4.88000004E+02
```

The error bar is the root of the sum of the squares of the two changes in each element's mean. It covers the settings and the choice between these two functionals, and not the choice of how to divide space.

| Element | First run (e) | Lighter settings (e) | HSE06 (e) | ± |
| --- | --- | --- | --- | --- |
| Rb | +0.873 | +0.875 | +0.875 | 0.002 |
| Sr | +1.609 | +1.612 | +1.614 | 0.004 |
| Ca | +1.590 | +1.589 | +1.600 | 0.010 |
| Cd | +1.229 | +1.229 | +1.233 | 0.005 |
| Cl | -0.783 | -0.784 | -0.786 | 0.002 |

Hirshfeld's rule divides space otherwise. It shares the density at each point among the atoms in proportion to their free, neutral densities, and usually gives smaller charges. Here it was applied to the smooth valence density of the first run.

```
* Integrated atomic properties
# Integrable properties 1 to 4
# Id   cp   ncp   Name  Z   mult     Volume            Pop             Lap          electrons
  1    1    1      Cl   17  --   1.62738238E+02  1.70244887E+01 -1.20523791E+00  7.19440373E+00
  2    2    2      Cl   17  --   1.63018252E+02  1.69774154E+01 -1.25234435E+00  7.20221668E+00
  3    3    3      Cl   17  --   1.61438796E+02  1.70139889E+01 -1.04422099E+00  7.22480093E+00
  4    4    4      Cl   17  --   1.65072539E+02  1.94202354E+01 -1.50108292E+00  7.18635024E+00
  5    5    5      Cl   17  --   1.61992030E+02  1.67595262E+01 -1.23882815E+00  7.19392483E+00
  6    6    6      Cl   17  --   1.60973427E+02  1.72569374E+01 -1.25206303E+00  7.18832914E+00
  7    7    7      Cl   17  --   1.62712975E+02  1.69735615E+01 -1.24659964E+00  7.19495996E+00
  8    8    8      Cl   17  --   1.63443972E+02  1.69429044E+01 -1.25759525E+00  7.20404715E+00
  9    9    9      Cl   17  --   1.62404088E+02  1.87696766E+01 -1.07141238E+00  7.22326123E+00
  10   10   10     Cl   17  --   1.61724238E+02  1.69368432E+01 -1.45338436E+00  7.19490441E+00
  11   11   11     Cl   17  --   1.64808580E+02  1.69642526E+01 -1.43537094E+00  7.20852403E+00
  12   12   12     Cl   17  --   1.61817391E+02  1.68581191E+01 -1.46930390E+00  7.18156696E+00
  13   13   13     Cl   17  --   1.66042207E+02  1.68630553E+01 -1.48269708E+00  7.19076812E+00
  14   14   14     Cl   17  --   1.66059025E+02  1.69071877E+01 -1.47509651E+00  7.19077347E+00
  15   15   15     Cl   17  --   1.65692054E+02  1.81419450E+01 -1.47310742E+00  7.19815055E+00
  16   16   16     Cl   17  --   1.64176783E+02  1.70762551E+01 -1.45212393E+00  7.19709352E+00
  17   17   17     Cl   17  --   1.63031616E+02  1.68933223E+01 -1.23607533E+00  7.19987008E+00
  18   18   18     Cl   17  --   1.63090525E+02  1.72598854E+01 -1.23639041E+00  7.19802185E+00
  19   19   19     Cl   17  --   1.64233451E+02  1.67056618E+01 -1.47792656E+00  7.19021355E+00
  20   20   20     Cl   17  --   1.61973084E+02  1.69559969E+01 -1.23324336E+00  7.19661713E+00
  21   21   21     Cl   17  --   1.66825381E+02  1.71226569E+01 -1.46975880E+00  7.19570251E+00
  22   22   22     Cl   17  --   1.66511223E+02  1.70915103E+01 -1.47775214E+00  7.19996479E+00
  23   23   23     Cl   17  --   1.63331179E+02  1.74769339E+01 -1.23220618E+00  7.19678383E+00
  24   24   24     Cl   17  --   1.67285885E+02  1.69400961E+01 -1.48353820E+00  7.19958759E+00
  25   25   25     Cl   17  --   1.63729399E+02  1.67692406E+01 -1.46198862E+00  7.19287711E+00
  26   26   26     Cl   17  --   1.63662199E+02  1.71396994E+01 -1.45987216E+00  7.20361319E+00
  27   27   27     Cl   17  --   1.62897898E+02  1.73730471E+01 -1.27224684E+00  7.19456065E+00
  28   28   28     Cl   17  --   1.62706089E+02  1.68441917E+01 -1.03734611E+00  7.22252739E+00
  29   29   29     Cl   17  --   1.64183440E+02  1.69788137E+01 -1.26760382E+00  7.20025306E+00
  30   30   30     Cl   17  --   1.66019884E+02  1.74143430E+01 -1.45710728E+00  7.20607671E+00
  31   31   31     Cl   17  --   1.62111622E+02  1.71055282E+01 -1.02548529E+00  7.21586163E+00
  32   32   32     Cl   17  --   1.67179216E+02  1.70730226E+01 -1.45977734E+00  7.19751821E+00
  33   33   33     Cl   17  --   1.61068492E+02  1.70965163E+01 -1.24436969E+00  7.19830906E+00
  34   34   34     Cl   17  --   1.63901869E+02  1.73349744E+01 -1.26153187E+00  7.20268282E+00
  35   35   35     Cl   17  --   1.61431439E+02  1.75188199E+01 -1.26920169E+00  7.18632955E+00
  36   36   36     Cl   17  --   1.63642316E+02  1.67825043E+01 -1.20741344E+00  7.19525767E+00
  37   37   37     Ca   20  --   2.40787831E+02  1.91610876E+01  2.97079292E+00  9.73559384E+00
  38   38   38     Ca   20  --   2.33904665E+02  1.92216963E+01  2.96694965E+00  9.74266372E+00
  39   39   39     Ca   20  --   2.30712852E+02  1.90460771E+01  2.98205152E+00  9.75013596E+00
  40   40   40     Ca   20  --   2.32505828E+02  1.91974251E+01  2.97246828E+00  9.74945684E+00
  41   41   41     Rb   37  --   2.82974286E+02  3.62452686E+01  1.70578223E+00  8.76908233E+00
  42   42   42     Rb   37  --   2.78845351E+02  3.80546620E+01  1.61474591E+00  8.75249575E+00
  43   43   43     Rb   37  --   2.84286044E+02  3.56287895E+01  1.68261455E+00  8.76057031E+00
  44   44   44     Rb   37  --   2.82858355E+02  3.52695651E+01  1.58908751E+00  8.74706898E+00
  45   45   45     Rb   37  --   2.83951553E+02  3.57957000E+01  1.62197008E+00  8.74486544E+00
  46   46   46     Rb   37  --   2.85429243E+02  3.55533195E+01  1.49024616E+00  8.72085246E+00
  47   47   47     Rb   37  --   2.84665230E+02  3.57071204E+01  1.57537251E+00  8.74428708E+00
  48   48   48     Rb   37  --   2.85614285E+02  3.52982042E+01  1.53926154E+00  8.72787609E+00
  49   49   49     Rb   37  --   2.81755006E+02  4.70728921E+01  1.53611299E+00  8.73497108E+00
  50   50   50     Rb   37  --   2.84278195E+02  3.55811076E+01  1.72572584E+00  8.77277233E+00
  51   51   51     Rb   37  --   2.81751212E+02  3.53339249E+01  1.56269444E+00  8.74001340E+00
  52   52   52     Rb   37  --   2.84535898E+02  3.54308866E+01  1.68094998E+00  8.75978389E+00
  53   53   53     Sr   38  --   2.92090223E+02  3.66226558E+01  3.02862309E+00  9.67738330E+00
  54   54   54     Sr   38  --   2.86249302E+02  3.62568405E+01  3.05420148E+00  9.69479839E+00
  55   55   55     Sr   38  --   2.87359827E+02  3.63051220E+01  3.02718511E+00  9.68801315E+00
  56   56   56     Sr   38  --   2.86964718E+02  3.61782209E+01  3.04884767E+00  9.69177495E+00
  57   57   57     Cd   48  --   1.64049663E+02  4.59672113E+01  1.05006418E+00  1.15350261E+01
  58   58   58     Cd   48  --   1.64721216E+02  4.67274019E+01  1.05401647E+00  1.15316681E+01
  59   59   59     Cd   48  --   1.66684957E+02  4.98124976E+01  1.05527728E+00  1.15282809E+01
  60   60   60     Cd   48  --   1.65135665E+02  4.74157444E+01  1.04626246E+00  1.15338635E+01
------------------------------------------------------------------------------------------------
  Sum                            1.20450422E+04  1.47164658E+03  4.72548223E-10  4.88000001E+02
```

critic2 took 43.0 s, reading the grids included, with 16 threads (AMD EPYC).

| Element | Valence | Mean N | Hirshfeld charge (e) | Bader charge (e) |
| --- | --- | --- | --- | --- |
| Rb | 9 | 8.748 | +0.252 | +0.873 |
| Sr | 10 | 9.688 | +0.312 | +1.609 |
| Ca | 10 | 9.744 | +0.256 | +1.590 |
| Cd | 12 | 11.532 | +0.468 | +1.229 |
| Cl | 7 | 7.199 | -0.199 | -0.783 |

The nominal charges are oxidation states that were assumed with the composition, and not calculated, so they need not be this structure's. Against them the mean Bader charges are Rb +0.87 for +1 (87%), Sr +1.61 for +2 (80%), Ca +1.59 for +2 (80%), Cd +1.23 for +2 (61%) and Cl -0.78 for -1 (78%).

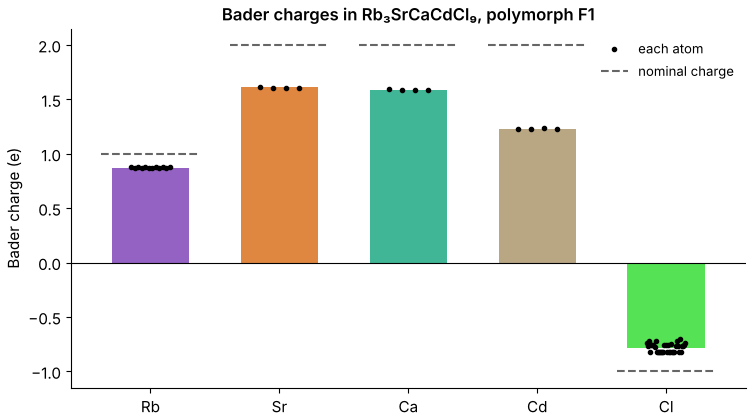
Ordering F1-1201 (P1). The Bader charge of each atom (dots) and each element's mean (bars), with the assumed nominal charges (dashed).

Neighbours are pairs with no third atom in the sphere that they span, and within 1.2 times either atom's nearest distance, with each distance scaled by the two covalent radii. A contact with under a fifth of the density of the densest one between the same elements is left out, as is one whose line dips twice. Along each pair's straight line the density of all electrons was interpolated, and its least value found. That lies close to the bond critical point of an unbent bond. It is low where closed shells touch, and higher where electrons are shared. Its place divides the distance into two radii.

| Pair | Distance (Å) | In the cell | Least density (e/Å³) | First radius (Å) | Second radius (Å) |
| --- | --- | --- | --- | --- | --- |
| Cd3–Cl1 | 2.562 | 1 | 0.344 | 1.23 | 1.33 |
| Cd3–Cl36 | 2.570 | 1 | 0.339 | 1.23 | 1.34 |
| Cd2–Cl23 | 2.582 | 1 | 0.328 | 1.24 | 1.34 |
| Cd1–Cl18 | 2.590 | 1 | 0.323 | 1.24 | 1.35 |
| Cd2–Cl6 | 2.609 | 1 | 0.309 | 1.25 | 1.36 |
| Cd4–Cl17 | 2.610 | 1 | 0.311 | 1.25 | 1.36 |
| Cd1–Cl35 | 2.617 | 1 | 0.304 | 1.26 | 1.36 |
| Cd4–Cl20 | 2.617 | 1 | 0.305 | 1.26 | 1.36 |
| Cd1–Cl5 | 2.621 | 1 | 0.301 | 1.26 | 1.36 |
| Cd1–Cl7 | 2.624 | 1 | 0.300 | 1.26 | 1.36 |
| Cd4–Cl31 | 2.626 | 1 | 0.298 | 1.26 | 1.37 |
| Cd2–Cl33 | 2.639 | 1 | 0.291 | 1.27 | 1.37 |
| Cd4–Cl28 | 2.647 | 1 | 0.285 | 1.27 | 1.38 |
| Cd2–Cl27 | 2.651 | 1 | 0.283 | 1.27 | 1.38 |
| Cd2–Cl29 | 2.664 | 1 | 0.276 | 1.28 | 1.39 |
| Cd3–Cl2 | 2.669 | 1 | 0.272 | 1.28 | 1.39 |
| Cd3–Cl8 | 2.674 | 1 | 0.268 | 1.28 | 1.39 |
| Cd3–Cl34 | 2.675 | 1 | 0.269 | 1.28 | 1.39 |
| Cd1–Cl3 | 2.683 | 1 | 0.264 | 1.29 | 1.40 |
| Cd4–Cl3 | 2.687 | 1 | 0.261 | 1.29 | 1.40 |
| Cd2–Cl31 | 2.688 | 1 | 0.260 | 1.29 | 1.40 |
| Cd1–Cl9 | 2.689 | 1 | 0.261 | 1.29 | 1.40 |
| Cd4–Cl9 | 2.695 | 1 | 0.257 | 1.29 | 1.40 |
| Cd3–Cl28 | 2.720 | 1 | 0.242 | 1.31 | 1.41 |
| Sr2–Cl11 | 2.793 | 1 | 0.214 | 1.34 | 1.45 |
| Sr4–Cl26 | 2.801 | 1 | 0.212 | 1.34 | 1.46 |
| Sr1–Cl11 | 2.803 | 1 | 0.210 | 1.35 | 1.46 |
| Sr4–Cl30 | 2.805 | 1 | 0.209 | 1.35 | 1.46 |
| Sr3–Cl26 | 2.806 | 1 | 0.208 | 1.35 | 1.46 |
| Sr1–Cl30 | 2.813 | 1 | 0.206 | 1.35 | 1.46 |
| Sr4–Cl22 | 2.816 | 1 | 0.205 | 1.35 | 1.46 |
| Sr3–Cl22 | 2.817 | 1 | 0.204 | 1.35 | 1.46 |
| Sr2–Cl10 | 2.821 | 1 | 0.202 | 1.35 | 1.47 |
| Sr2–Cl24 | 2.833 | 1 | 0.196 | 1.36 | 1.47 |
| Sr3–Cl25 | 2.842 | 1 | 0.192 | 1.36 | 1.48 |
| Sr3–Cl24 | 2.843 | 1 | 0.193 | 1.36 | 1.48 |
| Sr2–Cl14 | 2.844 | 1 | 0.192 | 1.37 | 1.48 |
| Sr1–Cl15 | 2.847 | 1 | 0.191 | 1.37 | 1.48 |
| Sr2–Cl1 | 2.850 | 1 | 0.187 | 1.37 | 1.48 |
| Sr2–Cl18 | 2.851 | 1 | 0.185 | 1.37 | 1.48 |
| Sr3–Cl32 | 2.851 | 1 | 0.189 | 1.37 | 1.48 |
| Sr3–Cl16 | 2.855 | 1 | 0.187 | 1.37 | 1.48 |
| Sr1–Cl21 | 2.856 | 1 | 0.187 | 1.37 | 1.49 |
| Sr4–Cl23 | 2.859 | 1 | 0.182 | 1.37 | 1.49 |
| Sr4–Cl13 | 2.864 | 1 | 0.183 | 1.37 | 1.49 |
| Sr4–Cl36 | 2.865 | 1 | 0.180 | 1.38 | 1.49 |
| Sr1–Cl19 | 2.872 | 1 | 0.179 | 1.38 | 1.49 |
| Sr1–Cl17 | 2.884 | 1 | 0.173 | 1.38 | 1.50 |
| Ca4–Cl16 | 2.677 | 1 | 0.215 | 1.23 | 1.45 |
| Ca2–Cl10 | 2.679 | 1 | 0.213 | 1.23 | 1.45 |
| Ca3–Cl25 | 2.686 | 1 | 0.210 | 1.24 | 1.45 |
| Ca1–Cl15 | 2.692 | 1 | 0.208 | 1.24 | 1.45 |
| Ca3–Cl12 | 2.693 | 1 | 0.206 | 1.24 | 1.45 |
| Ca2–Cl14 | 2.694 | 1 | 0.206 | 1.24 | 1.45 |
| Ca1–Cl21 | 2.701 | 1 | 0.203 | 1.24 | 1.46 |
| Ca4–Cl19 | 2.706 | 1 | 0.201 | 1.24 | 1.46 |
| Ca1–Cl32 | 2.708 | 1 | 0.200 | 1.25 | 1.46 |
| Ca2–Cl12 | 2.716 | 1 | 0.195 | 1.25 | 1.47 |
| Ca2–Cl13 | 2.719 | 1 | 0.195 | 1.25 | 1.47 |
| Ca2–Cl4 | 2.720 | 1 | 0.194 | 1.25 | 1.47 |
| Ca4–Cl8 | 2.720 | 1 | 0.192 | 1.25 | 1.47 |
| Ca4–Cl5 | 2.721 | 1 | 0.191 | 1.25 | 1.47 |
| Ca1–Cl4 | 2.722 | 1 | 0.194 | 1.25 | 1.47 |
| Ca3–Cl6 | 2.726 | 1 | 0.187 | 1.25 | 1.47 |
| Ca3–Cl35 | 2.731 | 1 | 0.185 | 1.26 | 1.47 |
| Ca4–Cl33 | 2.733 | 1 | 0.185 | 1.26 | 1.48 |
| Ca3–Cl2 | 2.736 | 1 | 0.186 | 1.26 | 1.48 |
| Ca3–Cl34 | 2.742 | 1 | 0.184 | 1.26 | 1.48 |
| Ca4–Cl27 | 2.761 | 1 | 0.174 | 1.27 | 1.49 |
| Ca2–Cl20 | 2.764 | 1 | 0.172 | 1.27 | 1.49 |
| Ca1–Cl7 | 2.768 | 1 | 0.171 | 1.27 | 1.49 |
| Ca1–Cl29 | 2.773 | 1 | 0.170 | 1.28 | 1.50 |
| Rb2–Cl11 | 3.191 | 1 | 0.093 | 1.56 | 1.63 |
| Rb10–Cl26 | 3.196 | 1 | 0.093 | 1.57 | 1.63 |
| Rb11–Cl30 | 3.211 | 1 | 0.090 | 1.57 | 1.64 |
| Rb3–Cl10 | 3.228 | 1 | 0.087 | 1.58 | 1.65 |
| Rb1–Cl36 | 3.239 | 1 | 0.086 | 1.59 | 1.65 |
| Rb11–Cl33 | 3.239 | 1 | 0.086 | 1.59 | 1.65 |
| Rb4–Cl17 | 3.240 | 1 | 0.086 | 1.59 | 1.65 |
| Rb6–Cl15 | 3.244 | 1 | 0.085 | 1.59 | 1.65 |
| Rb12–Cl1 | 3.248 | 1 | 0.084 | 1.59 | 1.66 |
| Rb7–Cl22 | 3.257 | 1 | 0.082 | 1.60 | 1.66 |
| Rb6–Cl23 | 3.260 | 1 | 0.082 | 1.60 | 1.66 |
| Rb2–Cl2 | 3.266 | 1 | 0.082 | 1.60 | 1.67 |
| Rb9–Cl19 | 3.267 | 1 | 0.081 | 1.60 | 1.67 |
| Rb7–Cl18 | 3.272 | 1 | 0.080 | 1.60 | 1.67 |
| Rb8–Cl8 | 3.273 | 1 | 0.080 | 1.60 | 1.67 |
| Rb9–Cl4 | 3.274 | 1 | 0.080 | 1.60 | 1.67 |
| Rb4–Cl13 | 3.276 | 1 | 0.079 | 1.61 | 1.67 |
| Rb1–Cl16 | 3.277 | 1 | 0.079 | 1.61 | 1.67 |
| Rb8–Cl25 | 3.277 | 1 | 0.079 | 1.61 | 1.67 |
| Rb11–Cl34 | 3.278 | 1 | 0.080 | 1.61 | 1.67 |
| Rb9–Cl24 | 3.281 | 1 | 0.078 | 1.61 | 1.67 |
| Rb5–Cl28 | 3.283 | 1 | 0.079 | 1.61 | 1.67 |
| Rb4–Cl18 | 3.285 | 1 | 0.079 | 1.61 | 1.68 |
| Rb4–Cl32 | 3.292 | 1 | 0.076 | 1.61 | 1.68 |
| Rb12–Cl20 | 3.292 | 1 | 0.077 | 1.61 | 1.68 |
| Rb5–Cl12 | 3.293 | 1 | 0.077 | 1.61 | 1.68 |
| Rb2–Cl3 | 3.296 | 1 | 0.077 | 1.62 | 1.68 |
| Rb7–Cl20 | 3.302 | 1 | 0.077 | 1.62 | 1.68 |
| Rb1–Cl31 | 3.307 | 1 | 0.075 | 1.62 | 1.69 |
| Rb7–Cl21 | 3.307 | 1 | 0.075 | 1.62 | 1.69 |
| Rb2–Cl4 | 3.315 | 1 | 0.074 | 1.62 | 1.69 |
| Rb6–Cl16 | 3.315 | 1 | 0.075 | 1.62 | 1.69 |
| Rb11–Cl32 | 3.321 | 1 | 0.073 | 1.63 | 1.69 |
| Rb6–Cl14 | 3.327 | 1 | 0.071 | 1.63 | 1.70 |
| Rb5–Cl7 | 3.329 | 1 | 0.072 | 1.63 | 1.70 |
| Rb1–Cl35 | 3.330 | 1 | 0.072 | 1.63 | 1.70 |
| Rb9–Cl23 | 3.332 | 1 | 0.072 | 1.63 | 1.70 |
| Rb12–Cl6 | 3.332 | 1 | 0.071 | 1.63 | 1.70 |
| Rb12–Cl5 | 3.333 | 1 | 0.071 | 1.63 | 1.70 |
| Rb3–Cl6 | 3.343 | 1 | 0.069 | 1.64 | 1.70 |
| Rb10–Cl28 | 3.344 | 1 | 0.071 | 1.64 | 1.71 |
| Rb8–Cl29 | 3.350 | 1 | 0.069 | 1.64 | 1.71 |
| Rb10–Cl9 | 3.359 | 1 | 0.068 | 1.65 | 1.71 |
| Rb5–Cl11 | 3.361 | 1 | 0.068 | 1.65 | 1.71 |
| Rb3–Cl9 | 3.379 | 1 | 0.065 | 1.66 | 1.72 |
| Rb8–Cl30 | 3.380 | 1 | 0.066 | 1.66 | 1.72 |
| Rb10–Cl27 | 3.383 | 1 | 0.064 | 1.66 | 1.73 |
| Rb1–Cl3 | 3.398 | 1 | 0.063 | 1.67 | 1.73 |
| Rb10–Cl35 | 3.398 | 1 | 0.061 | 1.67 | 1.73 |
| Rb3–Cl8 | 3.415 | 1 | 0.061 | 1.67 | 1.74 |
| Rb7–Cl17 | 3.418 | 1 | 0.060 | 1.67 | 1.74 |
| Rb4–Cl9 | 3.419 | 1 | 0.060 | 1.68 | 1.74 |
| Rb7–Cl3 | 3.420 | 1 | 0.059 | 1.68 | 1.74 |
| Rb2–Cl7 | 3.423 | 1 | 0.060 | 1.68 | 1.75 |
| Rb10–Cl34 | 3.447 | 1 | 0.056 | 1.69 | 1.76 |
| Rb10–Cl31 | 3.447 | 1 | 0.057 | 1.69 | 1.76 |
| Rb3–Cl27 | 3.449 | 1 | 0.057 | 1.69 | 1.76 |
| Rb12–Cl33 | 3.454 | 1 | 0.056 | 1.69 | 1.76 |
| Rb11–Cl29 | 3.462 | 1 | 0.055 | 1.70 | 1.77 |
| Rb11–Cl25 | 3.463 | 1 | 0.056 | 1.66 | 1.80 |
| Rb5–Cl15 | 3.477 | 1 | 0.053 | 1.67 | 1.81 |
| Rb9–Cl27 | 3.479 | 1 | 0.053 | 1.70 | 1.77 |
| Rb8–Cl21 | 3.480 | 1 | 0.053 | 1.67 | 1.81 |
| Rb3–Cl5 | 3.484 | 1 | 0.053 | 1.67 | 1.81 |
| Rb6–Cl19 | 3.486 | 1 | 0.053 | 1.67 | 1.81 |
| Rb9–Cl26 | 3.487 | 1 | 0.053 | 1.67 | 1.81 |
| Rb3–Cl2 | 3.488 | 1 | 0.052 | 1.71 | 1.78 |
| Rb4–Cl10 | 3.493 | 1 | 0.053 | 1.68 | 1.82 |
| Rb9–Cl29 | 3.513 | 1 | 0.050 | 1.72 | 1.79 |
| Rb12–Cl31 | 3.529 | 1 | 0.048 | 1.69 | 1.84 |
| Rb7–Cl14 | 3.534 | 1 | 0.048 | 1.70 | 1.84 |
| Rb2–Cl12 | 3.536 | 1 | 0.048 | 1.70 | 1.84 |
| Rb5–Cl1 | 3.581 | 1 | 0.043 | 1.72 | 1.86 |
| Rb8–Cl36 | 3.583 | 1 | 0.043 | 1.72 | 1.86 |
| Rb6–Cl24 | 3.585 | 1 | 0.044 | 1.72 | 1.86 |
| Rb9–Cl13 | 3.595 | 1 | 0.043 | 1.73 | 1.87 |
| Rb4–Cl7 | 3.601 | 1 | 0.041 | 1.73 | 1.87 |
| Rb6–Cl22 | 3.624 | 1 | 0.041 | 1.74 | 1.88 |
| Rb1–Cl5 | 3.627 | 1 | 0.039 | 1.74 | 1.89 |
| Rb5–Cl17 | 3.658 | 1 | 0.037 | 1.76 | 1.90 |
| Rb6–Cl33 | 3.658 | 1 | 0.037 | 1.76 | 1.90 |
| Rb8–Cl19 | 3.663 | 1 | 0.037 | 1.76 | 1.90 |
| Rb12–Cl12 | 3.691 | 1 | 0.035 | 1.77 | 1.92 |
| Rb7–Cl13 | 3.700 | 1 | 0.035 | 1.78 | 1.92 |
| Rb2–Cl35 | 3.703 | 1 | 0.035 | 1.78 | 1.93 |
| Rb1–Cl2 | 3.704 | 1 | 0.034 | 1.78 | 1.93 |
| Rb1–Cl28 | 3.714 | 1 | 0.033 | 1.78 | 1.93 |
| Rb11–Cl6 | 3.744 | 1 | 0.032 | 1.80 | 1.95 |
| Rb4–Cl24 | 3.768 | 1 | 0.031 | 1.81 | 1.96 |
| Rb10–Cl36 | 3.792 | 1 | 0.029 | 1.82 | 1.97 |
| Rb2–Cl10 | 3.803 | 1 | 0.028 | 1.83 | 1.98 |
| Rb1–Cl25 | 3.813 | 1 | 0.027 | 1.83 | 1.98 |
| Rb3–Cl1 | 3.813 | 1 | 0.027 | 1.83 | 1.98 |
| Rb8–Cl22 | 3.849 | 1 | 0.026 | 1.85 | 2.00 |
| Rb12–Cl34 | 3.853 | 1 | 0.026 | 1.85 | 2.00 |
| Rb5–Cl14 | 3.940 | 1 | 0.022 | 1.89 | 2.05 |
| Rb10–Cd4 | 4.107 | 1 | 0.026 | 1.93 | 2.18 |
| Rb7–Cd4 | 4.140 | 1 | 0.026 | 1.95 | 2.19 |
| Rb9–Cd2 | 4.164 | 1 | 0.024 | 1.96 | 2.21 |
| Rb4–Cd1 | 4.165 | 1 | 0.025 | 1.96 | 2.21 |
| Rb1–Cd1 | 4.217 | 1 | 0.024 | 1.98 | 2.24 |
| Rb2–Cd1 | 4.219 | 1 | 0.024 | 1.98 | 2.24 |
| Rb10–Cd3 | 4.301 | 1 | 0.022 | 1.98 | 2.32 |
| Rb3–Ca4 | 4.222 | 1 | 0.021 | 2.07 | 2.15 |
| Rb11–Ca3 | 4.251 | 1 | 0.022 | 2.04 | 2.21 |
| Rb2–Ca3 | 4.253 | 1 | 0.021 | 2.04 | 2.21 |
| Rb7–Ca2 | 4.268 | 1 | 0.021 | 2.05 | 2.22 |
| Rb9–Sr4 | 4.249 | 1 | 0.019 | 2.08 | 2.17 |
| Rb4–Sr2 | 4.298 | 1 | 0.019 | 2.11 | 2.19 |
| Rb6–Sr3 | 4.300 | 1 | 0.018 | 2.11 | 2.19 |
| Rb11–Sr3 | 4.330 | 1 | 0.018 | 2.12 | 2.21 |
| Rb8–Sr1 | 4.393 | 1 | 0.019 | 2.06 | 2.33 |

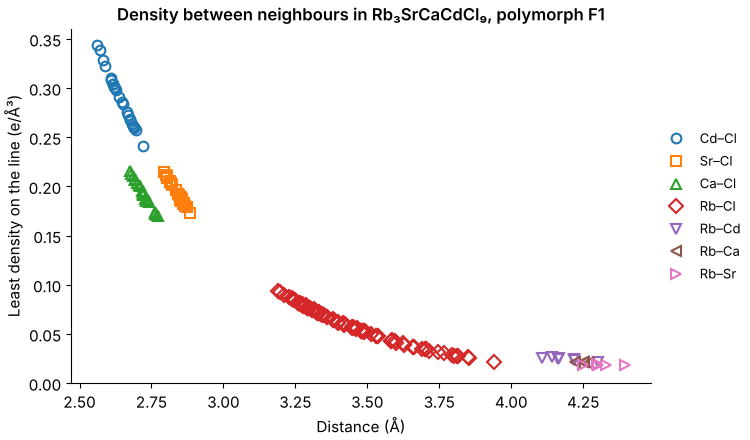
Ordering F1-1201 (P1). The least electron density on the straight line between each pair of neighbours, against their distance.

This is the density in e/Å³ along the densest contact of each pair of elements, against the share of the way from the first atom to the second.

| Share | Cd–Cl, 2.56 Å | Sr–Cl, 2.79 Å | Ca–Cl, 2.68 Å | Rb–Cl, 3.19 Å | Rb–Cd, 4.14 Å | Rb–Ca, 4.25 Å | Rb–Sr, 4.30 Å |
| --- | --- | --- | --- | --- | --- | --- | --- |
| 0.15 | 19.9 | 9.87 | 6.07 | 5.75 | 2.67 | 2.51 | 2.45 |
| 0.20 | 11.1 | 3.75 | 4.12 | 2.5 | 1.26 | 1.16 | 1.12 |
| 0.25 | 4.93 | 2.22 | 2.25 | 1.41 | 0.523 | 0.463 | 0.441 |
| 0.30 | 2.09 | 1.23 | 1.09 | 0.735 | 0.201 | 0.173 | 0.163 |
| 0.35 | 0.954 | 0.647 | 0.523 | 0.361 | 0.079 | 0.0669 | 0.0623 |
| 0.40 | 0.515 | 0.35 | 0.286 | 0.181 | 0.0377 | 0.0321 | 0.0294 |
| 0.45 | 0.365 | 0.232 | 0.217 | 0.108 | 0.0268 | 0.0227 | 0.0203 |
| 0.50 | 0.351 | 0.219 | 0.239 | 0.0943 | 0.0275 | 0.0219 | 0.0191 |
| 0.55 | 0.429 | 0.282 | 0.329 | 0.125 | 0.0344 | 0.0241 | 0.0214 |
| 0.60 | 0.594 | 0.42 | 0.494 | 0.206 | 0.0488 | 0.0281 | 0.028 |
| 0.65 | 0.862 | 0.659 | 0.758 | 0.364 | 0.0798 | 0.0376 | 0.0495 |
| 0.70 | 1.24 | 1.03 | 1.14 | 0.649 | 0.161 | 0.074 | 0.125 |
| 0.75 | 1.7 | 1.52 | 1.63 | 1.11 | 0.421 | 0.224 | 0.378 |
| 0.80 | 2.17 | 2.02 | 2.1 | 1.71 | 1.41 | 0.801 | 1.11 |
| 0.85 | 4.74 | 3.42 | 3.98 | 2.43 | 5.57 | 2.61 | 2.72 |

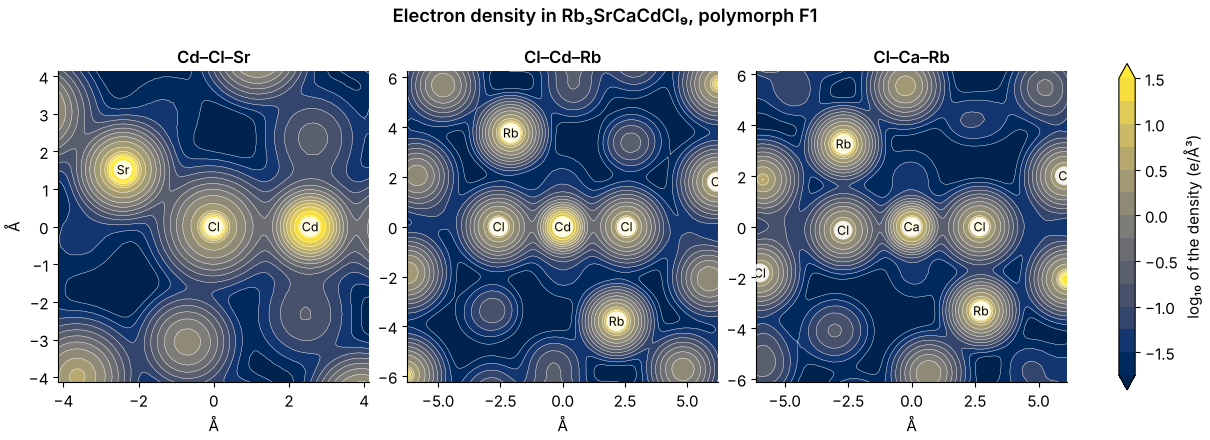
Ordering F1-1201 (P1). The density of all electrons in planes through Cd–Cl–Sr, Cl–Cd–Rb and Cl–Ca–Rb, with contours a quarter of a decade apart. Atoms within 0.35 Å of a plane are labelled.

The electron localisation function, ELF, is near 1 where electrons pair, 0.5 in a uniform gas, and near 0 between closed shells. It was found from the smooth valence orbitals on a grid of 64×80×90 points, so it is only qualitative near a nucleus, and means nothing inside the cores. These are its values along the same lines.

| Share | Cd–Cl | Sr–Cl | Ca–Cl | Rb–Cl | Rb–Cd | Rb–Ca | Rb–Sr |
| --- | --- | --- | --- | --- | --- | --- | --- |
| 0.25 | 0.12 | 0.88 | 0.86 | 0.89 | 0.82 | 0.81 | 0.81 |
| 0.30 | 0.21 | 0.85 | 0.76 | 0.84 | 0.58 | 0.54 | 0.54 |
| 0.35 | 0.23 | 0.66 | 0.42 | 0.67 | 0.16 | 0.13 | 0.13 |
| 0.40 | 0.18 | 0.29 | 0.14 | 0.28 | 0.02 | 0.02 | 0.02 |
| 0.45 | 0.14 | 0.09 | 0.08 | 0.06 | 0.01 | 0.01 | 0.01 |
| 0.50 | 0.24 | 0.14 | 0.22 | 0.04 | 0.01 | 0.01 | 0.01 |
| 0.55 | 0.52 | 0.39 | 0.58 | 0.20 | 0.03 | 0.01 | 0.01 |
| 0.60 | 0.75 | 0.72 | 0.80 | 0.59 | 0.04 | 0.01 | 0.01 |
| 0.65 | 0.84 | 0.84 | 0.86 | 0.80 | 0.07 | 0.01 | 0.03 |
| 0.70 | 0.86 | 0.88 | 0.88 | 0.87 | 0.11 | 0.03 | 0.18 |
| 0.75 | 0.84 | 0.87 | 0.86 | 0.89 | 0.21 | 0.29 | 0.65 |

| Pair | Mean ELF where the density is least |
| --- | --- |
| Cd–Cl | 0.15 |
| Sr–Cl | 0.09 |
| Ca–Cl | 0.08 |
| Rb–Cl | 0.03 |
| Rb–Cd | 0.01 |
| Rb–Ca | 0.01 |
| Rb–Sr | 0.01 |

Its maxima above 0.6 that lie over 0.45 Å from every nucleus mark bonding pairs, lone pairs, or the closed outer shell of an anion or a cation. One this close to a heavy atom can lie inside its core. In a void with almost no density the function is unreliable. Those over 0.5 Å beyond the nearest atom's covalent radius aren't listed. This is the highest beside each site.

| Nearest site | ELF | Fractional position | Distance (Å) | Next nearest | Its distance (Å) |
| --- | --- | --- | --- | --- | --- |
| Rb11 | 0.90 | 0.062 0.812 0.378 | 0.78 | Cl30 | 2.92 |
| Rb6 | 0.90 | 0.328 0.512 0.233 | 0.78 | Cl15 | 2.97 |
| Rb2 | 0.90 | 0.641 0.775 0.911 | 0.76 | Cl11 | 2.97 |
| Rb1 | 0.90 | 0.453 0.188 0.633 | 0.77 | Cl5 | 2.86 |
| Rb4 | 0.90 | 0.906 0.238 0.011 | 0.75 | Cl10 | 3.04 |
| Rb9 | 0.90 | 0.766 0.438 0.322 | 0.78 | Cl27 | 3.01 |
| Rb5 | 0.90 | 0.109 0.875 0.944 | 0.76 | Cl17 | 2.92 |
| Rb7 | 0.90 | 0.438 0.175 0.078 | 0.77 | Cl22 | 2.92 |
| Rb8 | 0.90 | 0.594 0.862 0.367 | 0.77 | Cl21 | 2.96 |
| Rb12 | 0.90 | 0.219 0.462 0.711 | 0.77 | Cl31 | 2.78 |
| Rb3 | 0.90 | 0.781 0.500 0.756 | 0.77 | Cl10 | 2.83 |
| Cl31 | 0.90 | 0.188 0.275 0.633 | 0.79 | Rb1 | 2.57 |
| Rb10 | 0.90 | 0.016 0.150 0.578 | 0.78 | Cl26 | 2.86 |
| Cl9 | 0.90 | 0.859 0.275 0.778 | 0.80 | Rb3 | 2.64 |
| Cl1 | 0.89 | 0.344 0.612 0.789 | 0.77 | Rb12 | 2.50 |
| Cl36 | 0.89 | 0.344 0.038 0.544 | 0.80 | Rb1 | 2.45 |
| Cl28 | 0.89 | 0.234 0.938 0.811 | 0.80 | Rb5 | 2.56 |
| Cl3 | 0.89 | 0.469 0.062 0.844 | 0.78 | Rb2 | 2.59 |
| Cl33 | 0.89 | 0.188 0.612 0.478 | 0.78 | Rb11 | 2.47 |
| Cl29 | 0.89 | 0.797 0.712 0.367 | 0.80 | Rb8 | 2.56 |
| Cl17 | 0.89 | 0.109 0.075 0.011 | 0.78 | Rb4 | 2.47 |
| Cl5 | 0.89 | 0.469 0.375 0.700 | 0.77 | Rb12 | 2.58 |
| Cl7 | 0.89 | 0.859 0.938 0.967 | 0.79 | Rb5 | 2.56 |
| Cl23 | 0.89 | 0.156 0.388 0.378 | 0.78 | Rb6 | 2.50 |
| Cl20 | 0.89 | 0.109 0.400 0.844 | 0.77 | Rb12 | 2.57 |
| Cl27 | 0.89 | 0.812 0.388 0.556 | 0.80 | Rb10 | 2.64 |
| Cl2 | 0.89 | 0.578 0.825 0.756 | 0.80 | Rb2 | 2.50 |
| Cl34 | 0.89 | 0.078 0.862 0.578 | 0.76 | Rb11 | 2.56 |
| Cl6 | 0.89 | 0.859 0.612 0.633 | 0.78 | Rb3 | 2.56 |
| Cl35 | 0.89 | 0.781 0.062 0.689 | 0.80 | Rb10 | 2.66 |
| Cl18 | 0.89 | 0.516 0.275 0.956 | 0.77 | Rb7 | 2.51 |
| Sr2 | 0.89 | 0.469 0.525 0.033 | 0.70 | Cl11 | 2.41 |
| Sr4 | 0.89 | 0.141 0.150 0.300 | 0.69 | Cl30 | 2.42 |
| Sr3 | 0.89 | 0.656 0.112 0.333 | 0.70 | Cl22 | 2.47 |
| Sr1 | 0.89 | 0.344 0.775 0.167 | 0.70 | Cl11 | 2.45 |
| Cl10 | 0.89 | 0.750 0.512 0.889 | 0.77 | Rb3 | 2.47 |
| Cl8 | 0.89 | 0.438 0.725 0.522 | 0.76 | Rb8 | 2.56 |
| Cl12 | 0.89 | 0.984 0.725 0.867 | 0.80 | Rb5 | 2.50 |
| Cl14 | 0.89 | 0.234 0.488 0.100 | 0.79 | Rb6 | 2.57 |
| Cl25 | 0.89 | 0.672 0.925 0.489 | 0.78 | Rb8 | 2.55 |
| Cl32 | 0.89 | 0.875 0.038 0.200 | 0.79 | Rb4 | 2.63 |
| Cl22 | 0.89 | 0.422 0.162 0.222 | 0.79 | Rb7 | 2.50 |
| Cl24 | 0.89 | 0.672 0.400 0.189 | 0.81 | Rb9 | 2.53 |
| Cl19 | 0.89 | 0.547 0.600 0.300 | 0.78 | Rb9 | 2.52 |
| Cl13 | 0.89 | 0.000 0.275 0.133 | 0.78 | Rb4 | 2.51 |
| Cl4 | 0.89 | 0.812 0.625 0.133 | 0.79 | Rb9 | 2.55 |
| Cl16 | 0.89 | 0.516 0.262 0.489 | 0.81 | Rb1 | 2.47 |
| Cl15 | 0.89 | 0.141 0.688 0.178 | 0.83 | Rb6 | 2.47 |
| Cl30 | 0.89 | 0.188 0.912 0.333 | 0.79 | Rb11 | 2.42 |
| Cl26 | 0.89 | 0.906 0.188 0.444 | 0.81 | Rb10 | 2.44 |
| Cl21 | 0.89 | 0.516 0.975 0.144 | 0.83 | Rb7 | 2.49 |
| Cl11 | 0.89 | 0.469 0.750 0.989 | 0.77 | Rb2 | 2.44 |

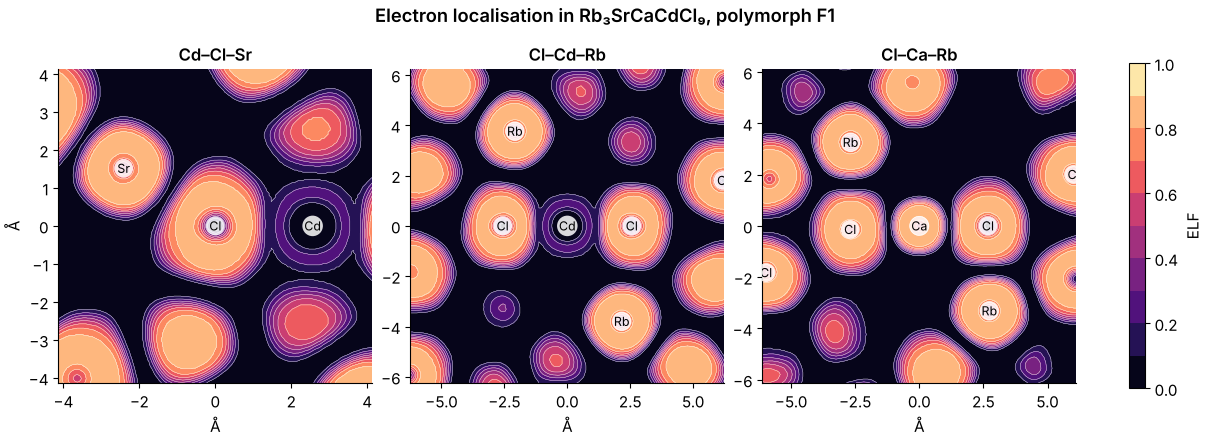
Ordering F1-1201 (P1). The electron localisation function of the valence electrons in planes through Cd–Cl–Sr, Cl–Cd–Rb and Cl–Ca–Rb. Atoms within 0.35 Å of a plane are labelled, and values inside their cores mean nothing. Any specks or ragged edges where the density is low are numerical noise.

VASP averages an electron's electrostatic energy in the smooth density over a small sphere round each nucleus. Between atoms of one element, a lower energy tends to bind the core electrons more tightly. It isn't a core level, which also feels exchange and correlation, and the true shape of the atom's own shells inside its sphere. So calculated core levels can split by more or less. These are VASP's values in eV, with the atoms in order of atomic number.

```
 average (electrostatic) potential at core
       1-151.3045       2-151.2267       3-151.3302       4-151.1437       5-151.3556
       6-151.4338       7-151.3304       8-151.2494       9-151.3761      10-151.0922
      11-151.0784      12-151.2094      13-151.1765      14-151.1637      15-151.0986
      16-151.1063      17-151.3512      18-151.3931      19-151.2394      20-151.2733
      21-151.1357      22-151.1716      23-151.3787      24-151.1483      25-151.1906
      26-151.1023      27-151.3914      28-151.3186      29-151.3184      30-151.1267
      31-151.3933      32-151.1278      33-151.3017      34-151.2367      35-151.4588
      36-151.3082      37-101.5851      38-101.5099      39-101.6845      40-101.6594
      41 -58.5128      42 -58.4842      43 -58.5660      44 -58.5200      45 -58.5935
      46 -58.5984      47 -58.5216      48 -58.6476      49 -58.5312      50 -58.5084
      51 -58.5357      52 -58.5732      53 -63.1437      54 -63.0895      55 -63.0463
      56 -63.1164      57 -75.1448      58 -75.1434      59 -75.0514      60 -75.1466
```

| Site | Energy at the core (eV) | Below the element's mean (eV) | Madelung potential of the Bader charges (V) | Of the nominal charges (V) |
| --- | --- | --- | --- | --- |
| Rb1 | -58.513 | -0.04 | -6.75 | -7.87 |
| Rb2 | -58.484 | -0.07 | -6.68 | -7.86 |
| Rb3 | -58.566 | +0.02 | -6.71 | -7.79 |
| Rb4 | -58.520 | -0.03 | -6.58 | -7.75 |
| Rb5 | -58.593 | +0.04 | -6.65 | -7.80 |
| Rb6 | -58.598 | +0.05 | -6.49 | -7.78 |
| Rb7 | -58.522 | -0.03 | -6.58 | -7.78 |
| Rb8 | -58.648 | +0.10 | -6.49 | -7.68 |
| Rb9 | -58.531 | -0.02 | -6.54 | -7.77 |
| Rb10 | -58.508 | -0.04 | -6.77 | -7.80 |
| Rb11 | -58.536 | -0.01 | -6.58 | -7.79 |
| Rb12 | -58.573 | +0.02 | -6.68 | -7.83 |
| Sr1 | -63.144 | +0.04 | -12.25 | -15.38 |
| Sr2 | -63.090 | -0.01 | -12.25 | -15.48 |
| Sr3 | -63.046 | -0.05 | -12.29 | -15.41 |
| Sr4 | -63.116 | +0.02 | -12.20 | -15.41 |
| Ca1 | -101.585 | -0.02 | -12.91 | -16.28 |
| Ca2 | -101.510 | -0.10 | -13.00 | -16.41 |
| Ca3 | -101.684 | +0.07 | -12.69 | -16.15 |
| Ca4 | -101.659 | +0.05 | -12.70 | -16.17 |
| Cd1 | -75.145 | +0.02 | -11.22 | -16.64 |
| Cd2 | -75.143 | +0.02 | -11.31 | -16.74 |
| Cd3 | -75.051 | -0.07 | -11.55 | -17.03 |
| Cd4 | -75.147 | +0.03 | -11.14 | -16.61 |
| Cl1 | -151.304 | +0.05 | +6.17 | +8.58 |
| Cl2 | -151.227 | -0.02 | +6.36 | +8.60 |
| Cl3 | -151.330 | +0.08 | +5.83 | +8.93 |
| Cl4 | -151.144 | -0.11 | +7.20 | +8.65 |
| Cl5 | -151.356 | +0.10 | +6.49 | +8.91 |
| Cl6 | -151.434 | +0.18 | +6.60 | +9.03 |
| Cl7 | -151.330 | +0.08 | +6.49 | +8.89 |
| Cl8 | -151.249 | 0.00 | +6.50 | +8.70 |
| Cl9 | -151.376 | +0.12 | +5.88 | +9.01 |
| Cl10 | -151.092 | -0.16 | +7.09 | +8.52 |
| Cl11 | -151.078 | -0.17 | +7.07 | +8.45 |
| Cl12 | -151.209 | -0.04 | +7.24 | +8.69 |
| Cl13 | -151.177 | -0.07 | +7.25 | +8.62 |
| Cl14 | -151.164 | -0.09 | +7.21 | +8.55 |
| Cl15 | -151.099 | -0.15 | +7.15 | +8.50 |
| Cl16 | -151.106 | -0.14 | +7.13 | +8.53 |
| Cl17 | -151.351 | +0.10 | +6.44 | +8.81 |
| Cl18 | -151.393 | +0.14 | +6.56 | +8.96 |
| Cl19 | -151.239 | -0.01 | +7.32 | +8.70 |
| Cl20 | -151.273 | +0.02 | +6.38 | +8.77 |
| Cl21 | -151.136 | -0.12 | +7.21 | +8.59 |
| Cl22 | -151.172 | -0.08 | +7.28 | +8.59 |
| Cl23 | -151.379 | +0.13 | +6.48 | +8.84 |
| Cl24 | -151.148 | -0.10 | +7.22 | +8.54 |
| Cl25 | -151.191 | -0.06 | +7.25 | +8.67 |
| Cl26 | -151.102 | -0.15 | +7.17 | +8.55 |
| Cl27 | -151.391 | +0.14 | +6.61 | +8.95 |
| Cl28 | -151.319 | +0.07 | +5.70 | +8.79 |
| Cl29 | -151.318 | +0.07 | +6.58 | +8.86 |
| Cl30 | -151.127 | -0.12 | +7.19 | +8.54 |
| Cl31 | -151.393 | +0.14 | +5.70 | +8.93 |
| Cl32 | -151.128 | -0.12 | +7.22 | +8.62 |
| Cl33 | -151.302 | +0.05 | +6.49 | +8.79 |
| Cl34 | -151.237 | -0.01 | +6.41 | +8.63 |
| Cl35 | -151.459 | +0.21 | +6.67 | +9.11 |
| Cl36 | -151.308 | +0.06 | +6.19 | +8.60 |

The Madelung potentials are Ewald sums over point charges at the other nuclei. A higher one binds electrons more tightly, but it leaves out the atom's own charge and the shapes of its neighbours, so it need not follow small shifts. Their energy, E = ½ Σ qV, is -3.96 eV per atom with the Bader charges and -6.62 with the nominal ones.

### Means over the orderings

The weights are scaled to add to one: 0.384, 0.376 and 0.240. The spread is the weighted standard deviation.

| Element | Bader charge (e) | Spread between orderings (e) | Volume (Å³) |
| --- | --- | --- | --- |
| Rb | +0.873 | 0.000 | 28.72 |
| Sr | +1.608 | 0.001 | 18.31 |
| Ca | +1.588 | 0.001 | 13.05 |
| Cd | +1.231 | 0.002 | 15.92 |
| Cl | -0.783 | 0.000 | 34.73 |

| Pair | Distance (Å) | Least density (e/Å³) | Orderings that have it |
| --- | --- | --- | --- |
| Cd–Cl | 2.636 | 0.293 | F1-1 (P1), F1-149 (P1) and F1-1201 (P1) |
| Ca–Cl | 2.713 | 0.196 | F1-1 (P1), F1-149 (P1) and F1-1201 (P1) |
| Sr–Cl | 2.841 | 0.192 | F1-1 (P1), F1-149 (P1) and F1-1201 (P1) |
| Rb–Cl | 3.440 | 0.061 | F1-1 (P1), F1-149 (P1) and F1-1201 (P1) |
| Rb–Cd | 4.188 | 0.024 | F1-1 (P1), F1-149 (P1) and F1-1201 (P1) |
| Rb–Ca | 4.245 | 0.021 | F1-1 (P1), F1-149 (P1) and F1-1201 (P1) |
| Rb–Sr | 4.296 | 0.019 | F1-1 (P1), F1-149 (P1) and F1-1201 (P1) |

## Thermal expansion and heat capacity of polymorph F1

The phonons here are calculated in the learned interatomic potential that was used for the structure search.

A harmonic crystal doesn't expand. A real one does because its frequencies change with strain, so that straining it can lower the phonons' free energy at the cost of some elastic energy. Two routes are taken. The first expands to first order about the static structure, which gives every direction. The second finds the least of the free energy over several volumes, which also gives the bulk modulus against temperature, but it keeps the static shape of the cell at each volume. Neither includes the change of frequency that the phonons' own amplitudes bring.

Polymorph F1 is an ensemble of orderings. The values are for ordering F1-1 (P1, 60 atoms), ordering F1-149 (P1, 60 atoms), ordering F1-1201 (P1, 60 atoms) and ordering F1-2302 (P1, 60 atoms), which stand for 37%, 36%, 23% and 4% of its weight at 300 K, each for itself and for any uncalculated orderings that are assigned to it. Its values are their averages with those weights, scaled to add up to one, at every temperature, and a spread is their weighted standard deviation. Each is a periodic ordering, so disorder within a crystal isn't included.

### Ordering F1-1

The ordering (P1, 60 atoms) was taken from DFT and relaxed again in the learned potential, since phonons need a structure at rest in the forces that are used. Its volume went from 29.734 to 29.444 Å³ per atom, a change of −1.0%, and the furthest that an atom moved within the cell was 0.067 Å. The conventional cell is then a = 10.560, b = 12.881 and c = 14.917 Å, with α = 72.6°, β = 88.4° and γ = 66.6°.

The force constants come from moving each of the 60 atoms of the primitive cell by ±0.02 Å along three axes, in a supercell of 240 atoms whose shortest repeat is 18.5 Å. On a mesh of 8×6×6 wave vectors, which avoids Γ, the frequencies reach 8.88 THz and average 3.74 THz. The lowest is 0.06 THz, so none is imaginary.

The mesh's modes are spread as follows, per atom of the crystal. Each mode is divided among the elements by their shares of its kinetic energy.

| Frequency (THz) | All | Cl | Ca | Rb | Sr | Cd |
| --- | --- | --- | --- | --- | --- | --- |
| 0.00 to 0.30 | 0.0012 | 0.0005 | 0.0001 | 0.0004 | 0.0001 | 0.0002 |
| 0.30 to 0.59 | 0.0106 | 0.0042 | 0.0004 | 0.0038 | 0.0011 | 0.0012 |
| 0.59 to 0.89 | 0.0701 | 0.0282 | 0.0015 | 0.0295 | 0.0058 | 0.0051 |
| 0.89 to 1.18 | 0.1221 | 0.0462 | 0.0024 | 0.0580 | 0.0069 | 0.0085 |
| 1.18 to 1.48 | 0.1993 | 0.0614 | 0.0025 | 0.1177 | 0.0063 | 0.0114 |
| 1.48 to 1.78 | 0.1873 | 0.0557 | 0.0021 | 0.1091 | 0.0076 | 0.0128 |
| 1.78 to 2.07 | 0.1749 | 0.0797 | 0.0032 | 0.0631 | 0.0099 | 0.0190 |
| 2.07 to 2.37 | 0.2028 | 0.1180 | 0.0034 | 0.0524 | 0.0085 | 0.0206 |
| 2.37 to 2.66 | 0.1808 | 0.1187 | 0.0043 | 0.0329 | 0.0102 | 0.0147 |
| 2.66 to 2.96 | 0.1567 | 0.0982 | 0.0052 | 0.0263 | 0.0121 | 0.0150 |
| 2.96 to 3.25 | 0.1578 | 0.0945 | 0.0052 | 0.0299 | 0.0133 | 0.0149 |
| 3.25 to 3.55 | 0.1749 | 0.1100 | 0.0063 | 0.0286 | 0.0176 | 0.0124 |
| 3.55 to 3.85 | 0.1920 | 0.1428 | 0.0065 | 0.0233 | 0.0105 | 0.0089 |
| 3.85 to 4.14 | 0.1619 | 0.1283 | 0.0056 | 0.0126 | 0.0083 | 0.0070 |
| 4.14 to 4.44 | 0.1421 | 0.1125 | 0.0046 | 0.0068 | 0.0106 | 0.0076 |
| 4.44 to 4.73 | 0.0720 | 0.0429 | 0.0049 | 0.0019 | 0.0125 | 0.0097 |
| 4.73 to 5.03 | 0.0644 | 0.0341 | 0.0065 | 0.0013 | 0.0120 | 0.0105 |
| 5.03 to 5.33 | 0.0375 | 0.0223 | 0.0081 | 0.0004 | 0.0026 | 0.0041 |
| 5.33 to 5.62 | 0.0402 | 0.0291 | 0.0062 | 0.0002 | 0.0036 | 0.0010 |
| 5.62 to 5.92 | 0.0580 | 0.0413 | 0.0082 | 0.0002 | 0.0067 | 0.0016 |
| 5.92 to 6.21 | 0.0593 | 0.0424 | 0.0081 | 0.0002 | 0.0075 | 0.0010 |
| 6.21 to 6.51 | 0.0564 | 0.0386 | 0.0103 | 0.0002 | 0.0061 | 0.0012 |
| 6.51 to 6.81 | 0.0616 | 0.0499 | 0.0049 | 0.0001 | 0.0044 | 0.0023 |
| 6.81 to 7.10 | 0.1056 | 0.0769 | 0.0184 | 0.0001 | 0.0065 | 0.0036 |
| 7.10 to 7.40 | 0.0478 | 0.0362 | 0.0071 | 0.0001 | 0.0026 | 0.0018 |
| 7.40 to 7.69 | 0.0580 | 0.0424 | 0.0118 | 0.0001 | 0.0014 | 0.0022 |
| 7.69 to 7.99 | 0.0403 | 0.0278 | 0.0113 | 0.0001 | 0.0004 | 0.0007 |
| 7.99 to 8.28 | 0.0509 | 0.0396 | 0.0095 | 0.0001 | 0.0015 | 0.0002 |
| 8.28 to 8.58 | 0.0747 | 0.0532 | 0.0184 | 0.0003 | 0.0024 | 0.0004 |
| 8.58 to 8.88 | 0.0391 | 0.0243 | 0.0132 | 0.0002 | 0.0010 | 0.0003 |

#### Heat capacity and entropy

With x = hν/kT, a mode adds k·x²eˣ/(eˣ − 1)² to the heat capacity, k[x/(eˣ − 1) − ln(1 − e⁻ˣ)] to the entropy, and hν/2 + kT ln(1 − e⁻ˣ) to the free energy. These are averaged over the mesh, and given per atom. The mean square frequency is 18.62 THz², which corresponds to a Debye temperature of (h/k)·√(5⟨ν²⟩/3) = 267 K.

| T (K) | Free energy (meV) | Energy (meV) | Entropy (k) | Cv (k) | Cv (J/(g K)) |
| --- | --- | --- | --- | --- | --- |
| 0 | 23.22 | 23.22 | 0.0000 | 0.0000 | 0.0000 |
| 30 | 22.91 | 23.92 | 0.3929 | 0.7644 | 0.1169 |
| 40 | 22.45 | 24.73 | 0.6608 | 1.1067 | 0.1692 |
| 50 | 21.76 | 25.81 | 0.9400 | 1.3984 | 0.2138 |
| 75 | 19.00 | 29.44 | 1.6158 | 1.9291 | 0.2950 |
| 100 | 14.85 | 33.98 | 2.2197 | 2.2591 | 0.3455 |
| 125 | 9.49 | 39.09 | 2.7479 | 2.4676 | 0.3773 |
| 150 | 3.06 | 44.56 | 3.2107 | 2.6034 | 0.3981 |
| 200 | −12.50 | 56.16 | 3.9836 | 2.7593 | 0.4220 |
| 250 | −31.06 | 68.24 | 4.6089 | 2.8401 | 0.4343 |
| 300 | −52.07 | 80.58 | 5.1312 | 2.8865 | 0.4414 |
| 350 | −75.17 | 93.09 | 5.5785 | 2.9155 | 0.4458 |
| 400 | −100.06 | 105.69 | 5.9692 | 2.9348 | 0.4488 |
| 450 | −126.54 | 118.37 | 6.3156 | 2.9481 | 0.4508 |
| 500 | −154.43 | 131.09 | 6.6268 | 2.9578 | 0.4523 |
| 600 | −213.94 | 156.64 | 7.1673 | 2.9705 | 0.4542 |
| 700 | −277.73 | 182.27 | 7.6258 | 2.9782 | 0.4554 |
| 800 | −345.19 | 207.96 | 8.0238 | 2.9833 | 0.4562 |
| 900 | −415.88 | 233.68 | 8.3754 | 2.9867 | 0.4567 |
| 1000 | −489.43 | 259.43 | 8.6902 | 2.9892 | 0.4571 |

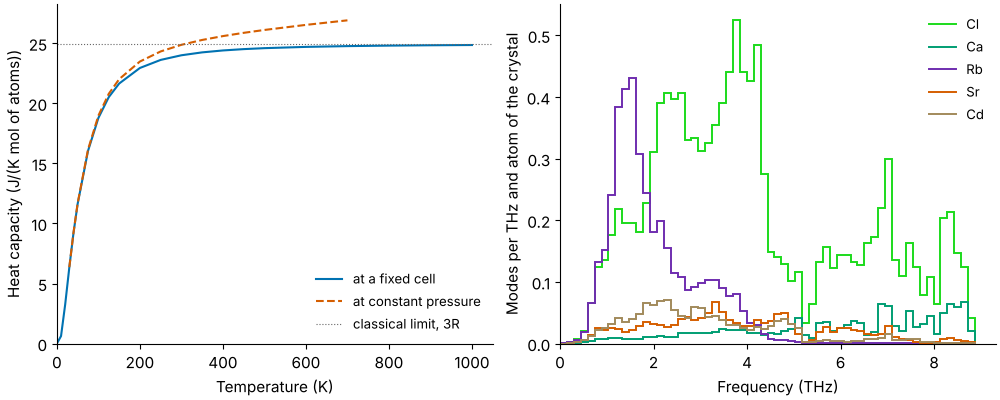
The lattice's heat capacity in ordering F1-1 (left), and the density of the phonons from which it comes, divided among the elements by their shares of each mode's kinetic energy (right). The curve at constant pressure ends before the strain from warming passes 1.7% in the mean or 3% in one direction.

#### Stiffness

The cell was strained by ±0.6% in each of the six Voigt directions, with shears as engineering strains, and its atoms were relaxed each time. x, y and z are the Cartesian axes in which the conventional cell's unit vectors are a = (1.000, 0.000, 0.000), b = (0.398, 0.917, 0.000), c = (0.028, 0.314, 0.949). Stresses are in GPa, and positive in tension.

| Strain | xx | yy | zz | yz | xz | xy | Energy (meV/atom) | Largest shift (Å) |
| --- | --- | --- | --- | --- | --- | --- | --- | --- |
| +xx | 0.280 | 0.113 | 0.112 | 0.004 | 0.016 | −0.001 | 0.155 | 0.021 |
| −xx | −0.291 | −0.117 | −0.114 | −0.004 | −0.017 | 0.001 | 0.162 | 0.021 |
| +yy | 0.112 | 0.271 | 0.133 | 0.009 | −0.003 | −0.010 | 0.153 | 0.019 |
| −yy | −0.118 | −0.279 | −0.139 | −0.010 | 0.003 | 0.011 | 0.153 | 0.020 |
| +zz | 0.110 | 0.134 | 0.259 | −0.003 | 0.013 | −0.003 | 0.146 | 0.019 |
| −zz | −0.115 | −0.138 | −0.268 | 0.005 | −0.014 | 0.003 | 0.149 | 0.019 |
| +yz | 0.005 | 0.008 | −0.004 | 0.082 | −0.007 | 0.007 | 0.048 | 0.014 |
| −yz | −0.004 | −0.010 | 0.004 | −0.082 | 0.007 | −0.007 | 0.047 | 0.014 |
| +xz | 0.017 | −0.003 | 0.014 | −0.007 | 0.049 | 0.009 | 0.029 | 0.011 |
| −xz | −0.017 | 0.003 | −0.013 | 0.007 | −0.049 | −0.009 | 0.029 | 0.010 |
| +xy | −0.002 | −0.010 | −0.003 | 0.008 | 0.009 | 0.061 | 0.036 | 0.010 |
| −xy | 0.001 | 0.010 | 0.003 | −0.007 | −0.009 | −0.061 | 0.036 | 0.009 |

Each column of the stiffness is the difference between two such stresses over 0.012. So C₁₁ = (0.280 − (−0.291))/0.012 = 47.7 GPa. Making the matrix symmetric and giving it the relaxed structure's symmetry changes no entry by more than 0.1 GPa.

| C (GPa) | xx | yy | zz | yz | xz | xy |
| --- | --- | --- | --- | --- | --- | --- |
| xx | 47.7 | 19.2 | 18.8 | 0.7 | 2.8 | −0.2 |
| yy | 19.2 | 45.9 | 22.6 | 1.6 | −0.5 | −1.7 |
| zz | 18.8 | 22.6 | 43.9 | −0.7 | 2.2 | −0.5 |
| yz | 0.7 | 1.6 | −0.7 | 13.7 | −1.1 | 1.2 |
| xz | 2.8 | −0.5 | 2.2 | −1.1 | 8.1 | 1.6 |
| xy | −0.2 | −1.7 | −0.5 | 1.2 | 1.6 | 10.2 |

Its least eigenvalue is 6.7 GPa, so it resists every strain. Its inverse is the compliance S, and one over the sum of S's upper left nine entries is the static bulk modulus under even pressure, 28.2 GPa.

#### Grüneisen parameters

The force constants were calculated again in each of the twelve strained cells. A mode with eigenvector e and angular frequency ω then has γᵢ = −⟨e|∂D/∂εᵢ|e⟩/(2ω²) = −∂ln ω/∂εᵢ, where D is the dynamical matrix, and its volume parameter is the mean of γ along x, y and z. The optical modes at Γ are these. Modes within 0.005 THz share their mean. No separate long-range electric term is added to the phonons, so the splitting of longitudinal from transverse optical modes is missing at Γ and rough near it.

| Mode | THz | Mostly | γ xx | γ yy | γ zz | γ volume |
| --- | --- | --- | --- | --- | --- | --- |
| 4 | 0.85 | Cl 44% | −1.09 | −1.55 | −1.86 | −1.50 |
| 5 | 0.86 | Rb 45% | −3.64 | 0.93 | −3.15 | −1.95 |
| 6 | 0.90 | Rb 47% | −2.13 | 0.32 | −1.55 | −1.12 |
| 7 | 0.94 | Rb 46% | −1.23 | −0.39 | −1.79 | −1.14 |
| 8 | 0.98 | Rb 43% | −2.86 | 0.74 | −0.28 | −0.80 |
| 9 | 0.99 | Rb 43% | −2.86 | 0.74 | −0.28 | −0.80 |
| 10 | 1.10 | Rb 42% | 1.62 | −0.33 | 0.45 | 0.58 |
| 11 | 1.12 | Rb 54% | −1.54 | 1.23 | −0.38 | −0.23 |
| 12 | 1.14 | Rb 45% | 0.03 | −0.38 | 0.50 | 0.05 |
| 13 | 1.21 | Rb 56% | 0.48 | 0.52 | 0.92 | 0.64 |
| 14 | 1.22 | Rb 55% | 0.27 | 1.01 | 1.28 | 0.85 |
| 15 | 1.25 | Rb 62% | −0.02 | 1.57 | 1.27 | 0.94 |
| 16 | 1.27 | Rb 56% | 0.62 | 0.34 | 1.42 | 0.80 |
| 17 | 1.29 | Rb 56% | 1.51 | 0.65 | 0.92 | 1.03 |
| 18 | 1.32 | Rb 62% | 1.68 | 0.59 | 0.96 | 1.07 |
| 19 | 1.33 | Rb 66% | 0.38 | 1.51 | 0.47 | 0.79 |
| 20 | 1.34 | Rb 63% | 1.26 | 0.62 | 1.82 | 1.23 |
| 21 | 1.38 | Rb 65% | 1.82 | 1.50 | 1.07 | 1.46 |
| 22 | 1.44 | Rb 57% | 1.43 | 1.03 | 1.58 | 1.35 |
| 23 | 1.47 | Rb 60% | 1.75 | 0.73 | 1.23 | 1.24 |
| 24 | 1.49 | Rb 51% | 1.09 | 0.76 | 1.05 | 0.97 |
| 25 | 1.52 | Rb 62% | 2.59 | 1.13 | 1.36 | 1.69 |
| 26 | 1.55 | Rb 44% | 1.32 | 1.68 | 1.33 | 1.44 |
| 27 | 1.56 | Rb 57% | 1.62 | 3.19 | 1.84 | 2.22 |
| 28 | 1.58 | Cl 48% | 0.91 | 3.68 | 1.67 | 2.09 |
| 29 | 1.58 | Rb 65% | 0.91 | 3.68 | 1.67 | 2.09 |
| 30 | 1.59 | Rb 72% | 0.62 | 2.93 | 1.13 | 1.56 |
| 31 | 1.61 | Rb 64% | 0.88 | 2.56 | 1.33 | 1.59 |
| 32 | 1.64 | Rb 72% | 1.27 | 2.63 | 1.91 | 1.94 |
| 33 | 1.66 | Rb 66% | 0.83 | 2.40 | 1.21 | 1.48 |
| 34 | 1.69 | Rb 76% | 1.34 | 1.60 | 3.19 | 2.04 |
| 35 | 1.75 | Cl 30% | 0.57 | 1.41 | 0.32 | 0.77 |
| 36 | 1.79 | Rb 48% | 1.05 | 2.03 | 0.92 | 1.34 |
| 37 | 1.83 | Rb 67% | 1.78 | 2.18 | 2.55 | 2.17 |
| 38 | 1.85 | Rb 47% | 1.86 | 2.01 | 1.32 | 1.73 |
| 39 | 1.87 | Cl 35% | 0.65 | 1.76 | 1.68 | 1.36 |
| 40 | 1.90 | Cl 54% | 2.05 | 1.59 | 2.08 | 1.91 |
| 41 | 1.93 | Cl 51% | 1.02 | 2.78 | 1.22 | 1.67 |
| 42 | 1.94 | Rb 44% | 0.97 | 2.20 | 1.55 | 1.57 |
| 43 | 1.95 | Cl 51% | 0.79 | 2.30 | 1.10 | 1.40 |
| 44 | 1.98 | Rb 40% | 0.83 | 1.97 | 1.39 | 1.40 |
| 45 | 2.04 | Cl 61% | 0.41 | 2.93 | 1.50 | 1.61 |
| 46 | 2.05 | Cl 70% | 0.70 | 2.84 | 1.26 | 1.60 |
| 47 | 2.08 | Cl 64% | 0.16 | 3.52 | 0.97 | 1.55 |
| 48 | 2.12 | Cl 49% | 0.44 | 2.94 | 0.77 | 1.38 |
| 49 | 2.13 | Cl 58% | 0.51 | 2.49 | 1.81 | 1.60 |
| 50 | 2.18 | Cl 69% | 0.24 | 3.63 | 1.68 | 1.85 |
| 51 | 2.20 | Cl 54% | 0.53 | 2.91 | 2.03 | 1.82 |
| 52 | 2.20 | Cl 45% | 1.03 | 2.64 | 1.56 | 1.74 |
| 53 | 2.22 | Cl 48% | 0.69 | 3.07 | 1.38 | 1.72 |
| 54 | 2.23 | Cl 50% | 0.40 | 2.79 | 1.70 | 1.63 |
| 55 | 2.25 | Rb 64% | 1.98 | 1.83 | 1.61 | 1.81 |
| 56 | 2.26 | Cl 52% | 0.38 | 3.12 | 1.87 | 1.79 |
| 57 | 2.30 | Cl 54% | 0.83 | 2.29 | 1.12 | 1.42 |
| 58 | 2.33 | Cl 65% | 0.92 | 2.73 | 1.22 | 1.63 |
| 59 | 2.36 | Cl 69% | 0.76 | 2.29 | 1.20 | 1.42 |
| 60 | 2.40 | Cl 49% | 1.03 | 2.17 | 1.61 | 1.60 |
| 61 | 2.44 | Cl 75% | 0.77 | 2.53 | 1.09 | 1.46 |
| 62 | 2.45 | Cl 76% | 0.15 | 2.69 | 1.35 | 1.40 |
| 63 | 2.46 | Cl 69% | 0.04 | 1.99 | 2.07 | 1.37 |
| 64 | 2.48 | Cl 68% | 1.16 | 1.68 | 1.21 | 1.35 |
| 65 | 2.50 | Cl 68% | 0.73 | 2.21 | 1.67 | 1.54 |
| 66 | 2.53 | Cl 67% | 0.09 | 2.34 | 1.16 | 1.20 |
| 67 | 2.55 | Cl 62% | 1.38 | 1.72 | 1.82 | 1.64 |
| 68 | 2.59 | Cl 74% | 0.90 | 1.46 | 1.52 | 1.29 |
| 69 | 2.60 | Cl 64% | 0.50 | 1.41 | 1.56 | 1.16 |
| 70 | 2.62 | Cl 74% | 1.37 | 1.59 | 1.35 | 1.44 |
| 71 | 2.66 | Cl 56% | 0.77 | 1.78 | 1.66 | 1.40 |
| 72 | 2.71 | Cl 53% | 0.91 | 1.40 | 1.62 | 1.31 |
| 73 | 2.76 | Cl 69% | 1.36 | 1.46 | 1.66 | 1.49 |
| 74 | 2.80 | Cl 70% | 1.20 | 1.14 | 1.81 | 1.38 |
| 75 | 2.83 | Cl 74% | 1.02 | 1.48 | 0.90 | 1.13 |
| 76 | 2.84 | Cl 79% | 0.98 | 1.53 | 1.26 | 1.26 |
| 77 | 2.84 | Cl 79% | 1.45 | 1.74 | 1.21 | 1.47 |
| 78 | 2.86 | Cl 59% | 1.00 | 1.74 | 1.56 | 1.44 |
| 79 | 2.91 | Cl 50% | 1.23 | 2.03 | 1.49 | 1.59 |
| 80 | 2.97 | Cl 60% | 1.64 | 1.04 | 1.45 | 1.38 |
| 81 | 3.01 | Cl 59% | 1.05 | 1.55 | 1.38 | 1.33 |
| 82 | 3.05 | Cl 61% | 1.24 | 1.02 | 1.32 | 1.19 |
| 83 | 3.08 | Cl 68% | 1.27 | 1.35 | 1.24 | 1.29 |
| 84 | 3.09 | Cl 57% | 1.48 | 1.61 | 1.58 | 1.56 |
| 85 | 3.12 | Cl 64% | 2.23 | 1.67 | 1.83 | 1.91 |
| 86 | 3.13 | Cl 64% | 1.56 | 1.31 | 1.82 | 1.56 |
| 87 | 3.15 | Cl 56% | 1.45 | 1.66 | 1.74 | 1.62 |
| 88 | 3.20 | Cl 66% | 1.37 | 1.72 | 1.56 | 1.55 |
| 89 | 3.24 | Cl 72% | 1.46 | 1.85 | 1.69 | 1.67 |
| 90 | 3.25 | Cl 76% | 1.55 | 1.80 | 1.54 | 1.63 |
| 91 | 3.29 | Cl 62% | 1.62 | 1.93 | 1.69 | 1.75 |
| 92 | 3.34 | Cl 65% | 2.02 | 1.59 | 1.74 | 1.78 |
| 93 | 3.39 | Cl 60% | 2.02 | 2.07 | 2.17 | 2.09 |
| 94 | 3.40 | Cl 61% | 1.50 | 2.31 | 1.53 | 1.78 |
| 95 | 3.43 | Cl 66% | 1.69 | 1.75 | 1.60 | 1.68 |
| 96 | 3.45 | Cl 63% | 1.68 | 1.82 | 2.19 | 1.90 |
| 97 | 3.47 | Cl 71% | 2.15 | 1.82 | 2.04 | 2.00 |
| 98 | 3.49 | Cl 65% | 2.20 | 2.02 | 1.85 | 2.02 |
| 99 | 3.53 | Cl 72% | 1.80 | 1.68 | 1.98 | 1.82 |
| 100 | 3.58 | Cl 74% | 2.06 | 1.80 | 2.37 | 2.08 |
| 101 | 3.60 | Cl 70% | 1.28 | 2.28 | 1.72 | 1.76 |
| 102 | 3.63 | Cl 72% | 1.88 | 2.26 | 1.81 | 1.98 |
| 103 | 3.64 | Cl 77% | 1.97 | 2.35 | 2.05 | 2.12 |
| 104 | 3.67 | Cl 71% | 1.39 | 1.77 | 1.84 | 1.66 |
| 105 | 3.67 | Cl 69% | 1.45 | 1.80 | 1.73 | 1.66 |
| 106 | 3.72 | Cl 74% | 1.99 | 1.94 | 2.10 | 2.01 |
| 107 | 3.74 | Cl 71% | 1.78 | 2.03 | 2.03 | 1.95 |
| 108 | 3.78 | Cl 78% | 1.90 | 2.16 | 1.93 | 2.00 |
| 109 | 3.80 | Cl 76% | 2.08 | 1.95 | 1.98 | 2.00 |
| 110 | 3.84 | Cl 78% | 1.98 | 1.96 | 2.41 | 2.12 |
| 111 | 3.85 | Cl 82% | 2.22 | 2.11 | 1.90 | 2.08 |
| 112 | 3.86 | Cl 79% | 2.16 | 1.84 | 2.43 | 2.14 |
| 113 | 3.88 | Cl 79% | 1.88 | 1.71 | 2.05 | 1.88 |
| 114 | 3.88 | Cl 77% | 2.12 | 2.44 | 1.73 | 2.10 |
| 115 | 3.92 | Cl 82% | 1.66 | 1.89 | 2.08 | 1.88 |
| 116 | 3.95 | Cl 80% | 1.81 | 1.81 | 1.99 | 1.87 |
| 117 | 4.00 | Cl 76% | 1.36 | 1.84 | 2.11 | 1.77 |
| 118 | 4.02 | Cl 81% | 1.57 | 1.88 | 1.78 | 1.74 |
| 119 | 4.05 | Cl 88% | 1.39 | 2.02 | 1.67 | 1.69 |
| 120 | 4.11 | Cl 93% | 1.62 | 1.90 | 2.10 | 1.87 |
| 121 | 4.13 | Cl 93% | 1.75 | 2.02 | 1.69 | 1.82 |
| 122 | 4.19 | Cl 85% | 1.45 | 1.93 | 2.34 | 1.91 |
| 123 | 4.20 | Cl 85% | 1.40 | 2.08 | 2.30 | 1.92 |
| 124 | 4.24 | Cl 85% | 2.02 | 2.08 | 1.51 | 1.87 |
| 125 | 4.26 | Cl 86% | 2.04 | 2.12 | 1.39 | 1.85 |
| 126 | 4.39 | Cl 91% | 2.02 | 1.52 | 2.07 | 1.87 |
| 127 | 4.43 | Cl 67% | 0.48 | 1.36 | 2.41 | 1.42 |
| 128 | 4.50 | Cl 61% | 0.65 | 1.83 | 2.03 | 1.50 |
| 129 | 4.55 | Cl 51% | 0.89 | 2.74 | 1.13 | 1.59 |
| 130 | 4.65 | Cl 49% | 1.63 | 1.88 | 0.84 | 1.45 |
| 131 | 4.70 | Cl 47% | 2.11 | 1.32 | 0.61 | 1.35 |
| 132 | 4.72 | Cl 43% | 2.16 | 1.16 | 0.65 | 1.33 |
| 133 | 4.80 | Cl 49% | 1.17 | 1.70 | 0.78 | 1.21 |
| 134 | 4.85 | Cl 43% | 2.90 | 0.80 | 0.26 | 1.32 |
| 135 | 4.91 | Cl 47% | 2.90 | 0.65 | 0.42 | 1.32 |
| 136 | 4.99 | Cl 45% | 3.31 | 0.32 | 0.31 | 1.32 |
| 137 | 5.06 | Cl 53% | 0.04 | 0.72 | 2.83 | 1.20 |
| 138 | 5.10 | Cl 59% | 0.27 | 0.69 | 3.07 | 1.34 |
| 139 | 5.52 | Cl 90% | 1.09 | 2.39 | 2.93 | 2.14 |
| 140 | 5.53 | Cl 70% | 1.17 | 1.90 | 1.96 | 1.68 |
| 141 | 5.60 | Cl 70% | 1.08 | 0.89 | 2.43 | 1.47 |
| 142 | 5.65 | Cl 79% | 1.91 | 1.67 | 1.50 | 1.69 |
| 143 | 5.66 | Cl 87% | 2.42 | 1.57 | 1.58 | 1.86 |
| 144 | 5.68 | Cl 55% | 0.25 | 1.17 | 2.28 | 1.23 |
| 145 | 5.93 | Cl 80% | 1.52 | 2.24 | 1.48 | 1.75 |
| 146 | 6.20 | Cl 72% | 1.78 | 2.01 | 1.35 | 1.71 |
| 147 | 6.26 | Cl 80% | 1.88 | 1.70 | 1.33 | 1.64 |
| 148 | 6.31 | Cl 79% | 1.22 | 1.71 | 2.26 | 1.73 |
| 149 | 6.39 | Cl 73% | 1.65 | 1.52 | 2.22 | 1.80 |
| 150 | 6.47 | Cl 68% | 1.04 | 1.75 | 2.08 | 1.63 |
| 151 | 6.49 | Cl 80% | 1.73 | 1.39 | 2.00 | 1.71 |
| 152 | 6.68 | Cl 85% | 1.01 | 1.90 | 2.43 | 1.78 |
| 153 | 6.73 | Cl 79% | 1.04 | 1.84 | 2.33 | 1.73 |
| 154 | 6.79 | Cl 82% | 4.15 | 0.37 | 0.34 | 1.62 |
| 155 | 6.85 | Cl 74% | 1.39 | 1.68 | 1.89 | 1.65 |
| 156 | 6.93 | Cl 73% | 0.65 | 1.89 | 2.93 | 1.82 |
| 157 | 6.94 | Cl 64% | 1.13 | 1.27 | 3.08 | 1.83 |
| 158 | 6.95 | Cl 81% | 4.38 | 0.07 | 0.46 | 1.64 |
| 159 | 6.98 | Cl 65% | 4.40 | 0.24 | 0.12 | 1.59 |
| 160 | 6.99 | Cl 49% | 4.13 | 0.01 | 0.17 | 1.44 |
| 161 | 7.01 | Cl 67% | 4.05 | 0.15 | 0.51 | 1.57 |
| 162 | 7.09 | Ca 84% | 3.54 | 0.00 | −0.03 | 1.17 |
| 163 | 7.12 | Cl 74% | 0.45 | 1.89 | 2.18 | 1.50 |
| 164 | 7.30 | Cl 92% | 1.10 | 1.94 | 1.26 | 1.43 |
| 165 | 7.37 | Cl 77% | 0.75 | 2.95 | 1.45 | 1.72 |
| 166 | 7.39 | Cl 79% | 0.53 | 2.75 | 1.60 | 1.63 |
| 167 | 7.45 | Cl 85% | 0.53 | 2.26 | 1.90 | 1.56 |
| 168 | 7.47 | Cl 86% | 0.82 | 2.24 | 1.51 | 1.52 |
| 169 | 7.80 | Cl 60% | 4.98 | −0.07 | 0.44 | 1.79 |
| 170 | 7.84 | Cl 82% | 2.13 | 1.08 | 0.81 | 1.34 |
| 171 | 7.85 | Cl 67% | 4.07 | 0.60 | 0.27 | 1.65 |
| 172 | 8.06 | Cl 90% | 0.98 | 1.50 | 1.15 | 1.21 |
| 173 | 8.18 | Cl 62% | 0.61 | 1.94 | 1.89 | 1.48 |
| 174 | 8.24 | Cl 69% | 0.64 | 1.66 | 1.73 | 1.34 |
| 175 | 8.27 | Cl 82% | 0.73 | 1.76 | 1.22 | 1.24 |
| 176 | 8.30 | Cl 78% | 0.87 | 1.69 | 1.37 | 1.31 |
| 177 | 8.40 | Cl 72% | 0.74 | 1.76 | 1.48 | 1.32 |
| 178 | 8.42 | Cl 70% | 0.74 | 1.87 | 1.58 | 1.40 |
| 179 | 8.47 | Cl 70% | 0.58 | 1.42 | 1.80 | 1.27 |
| 180 | 8.62 | Cl 58% | 0.34 | 1.88 | 1.81 | 1.35 |

Over the whole mesh, with the branches numbered by frequency at each wave vector:

| Branch | Range (THz) | Mean γ | Its standard deviation | Heat capacity at 300 K (k) | Mostly |
| --- | --- | --- | --- | --- | --- |
| 1 | 0.06 to 0.77 | −1.19 | 1.88 | 0.992 | Cl 41% |
| 2 | 0.20 to 0.85 | −0.94 | 1.14 | 0.999 | Rb 40% |
| 3 | 0.34 to 0.87 | −1.05 | 1.08 | 0.999 | Rb 42% |
| 4 | 0.71 to 0.93 | −0.99 | 0.79 | 0.999 | Rb 42% |
| 5 | 0.76 to 0.96 | −0.79 | 0.73 | 0.998 | Rb 43% |
| 6 | 0.83 to 0.99 | −0.57 | 0.65 | 0.998 | Rb 44% |
| 7 | 0.86 to 1.04 | −0.25 | 0.53 | 0.998 | Rb 45% |
| 8 | 0.94 to 1.09 | 0.00 | 0.50 | 0.998 | Rb 46% |
| 9 | 0.99 to 1.11 | 0.14 | 0.48 | 0.998 | Rb 47% |
| 10 | 1.02 to 1.15 | 0.40 | 0.41 | 0.997 | Rb 49% |
| 11 | 1.06 to 1.18 | 0.52 | 0.30 | 0.997 | Rb 50% |
| 12 | 1.08 to 1.21 | 0.71 | 0.27 | 0.997 | Rb 52% |
| 13 | 1.11 to 1.23 | 0.85 | 0.26 | 0.997 | Rb 54% |
| 14 | 1.17 to 1.26 | 0.94 | 0.30 | 0.997 | Rb 55% |
| 15 | 1.20 to 1.28 | 1.00 | 0.23 | 0.997 | Rb 56% |
| 16 | 1.23 to 1.30 | 1.02 | 0.20 | 0.997 | Rb 57% |
| 17 | 1.27 to 1.33 | 1.06 | 0.20 | 0.996 | Rb 57% |
| 18 | 1.28 to 1.37 | 1.10 | 0.17 | 0.996 | Rb 58% |
| 19 | 1.30 to 1.38 | 1.11 | 0.20 | 0.996 | Rb 60% |
| 20 | 1.33 to 1.40 | 1.13 | 0.20 | 0.996 | Rb 60% |
| 21 | 1.35 to 1.42 | 1.20 | 0.19 | 0.996 | Rb 61% |
| 22 | 1.38 to 1.45 | 1.23 | 0.22 | 0.996 | Rb 62% |
| 23 | 1.40 to 1.48 | 1.32 | 0.21 | 0.996 | Rb 63% |
| 24 | 1.42 to 1.50 | 1.38 | 0.21 | 0.995 | Rb 63% |
| 25 | 1.45 to 1.53 | 1.44 | 0.23 | 0.995 | Rb 63% |
| 26 | 1.47 to 1.56 | 1.52 | 0.23 | 0.995 | Rb 63% |
| 27 | 1.49 to 1.57 | 1.61 | 0.19 | 0.995 | Rb 63% |
| 28 | 1.52 to 1.60 | 1.62 | 0.20 | 0.995 | Rb 63% |
| 29 | 1.54 to 1.63 | 1.66 | 0.23 | 0.995 | Rb 62% |
| 30 | 1.56 to 1.65 | 1.69 | 0.24 | 0.995 | Rb 60% |
| 31 | 1.60 to 1.68 | 1.64 | 0.22 | 0.994 | Rb 56% |
| 32 | 1.62 to 1.70 | 1.64 | 0.26 | 0.994 | Rb 56% |
| 33 | 1.64 to 1.73 | 1.59 | 0.25 | 0.994 | Rb 54% |
| 34 | 1.66 to 1.75 | 1.62 | 0.26 | 0.994 | Rb 55% |
| 35 | 1.70 to 1.79 | 1.58 | 0.26 | 0.994 | Rb 51% |
| 36 | 1.73 to 1.82 | 1.60 | 0.25 | 0.993 | Rb 50% |
| 37 | 1.76 to 1.86 | 1.57 | 0.27 | 0.993 | Rb 47% |
| 38 | 1.79 to 1.89 | 1.54 | 0.26 | 0.993 | Rb 43% |
| 39 | 1.81 to 1.92 | 1.57 | 0.19 | 0.993 | Cl 42% |
| 40 | 1.83 to 1.96 | 1.56 | 0.18 | 0.992 | Cl 46% |
| 41 | 1.84 to 1.98 | 1.60 | 0.19 | 0.992 | Cl 49% |
| 42 | 1.87 to 2.00 | 1.62 | 0.18 | 0.992 | Cl 52% |
| 43 | 1.88 to 2.03 | 1.64 | 0.17 | 0.992 | Cl 51% |
| 44 | 1.91 to 2.06 | 1.62 | 0.17 | 0.991 | Cl 51% |
| 45 | 1.93 to 2.09 | 1.62 | 0.18 | 0.991 | Cl 52% |
| 46 | 1.97 to 2.12 | 1.59 | 0.17 | 0.991 | Cl 53% |
| 47 | 1.99 to 2.16 | 1.63 | 0.19 | 0.991 | Cl 53% |
| 48 | 2.03 to 2.18 | 1.66 | 0.19 | 0.991 | Cl 54% |
| 49 | 2.04 to 2.19 | 1.70 | 0.21 | 0.990 | Cl 55% |
| 50 | 2.07 to 2.21 | 1.68 | 0.18 | 0.990 | Cl 55% |
| 51 | 2.09 to 2.24 | 1.72 | 0.14 | 0.990 | Cl 55% |
| 52 | 2.11 to 2.25 | 1.70 | 0.14 | 0.990 | Cl 57% |
| 53 | 2.16 to 2.27 | 1.68 | 0.15 | 0.989 | Cl 58% |
| 54 | 2.20 to 2.31 | 1.66 | 0.12 | 0.989 | Cl 59% |
| 55 | 2.22 to 2.34 | 1.65 | 0.13 | 0.989 | Cl 60% |
| 56 | 2.24 to 2.36 | 1.64 | 0.13 | 0.989 | Cl 60% |
| 57 | 2.27 to 2.38 | 1.61 | 0.13 | 0.989 | Cl 61% |
| 58 | 2.29 to 2.41 | 1.58 | 0.13 | 0.988 | Cl 63% |
| 59 | 2.33 to 2.44 | 1.60 | 0.14 | 0.988 | Cl 64% |
| 60 | 2.35 to 2.48 | 1.58 | 0.15 | 0.988 | Cl 64% |
| 61 | 2.38 to 2.49 | 1.58 | 0.14 | 0.987 | Cl 66% |
| 62 | 2.40 to 2.52 | 1.59 | 0.15 | 0.987 | Cl 66% |
| 63 | 2.43 to 2.55 | 1.59 | 0.16 | 0.987 | Cl 66% |
| 64 | 2.47 to 2.57 | 1.59 | 0.16 | 0.987 | Cl 66% |
| 65 | 2.50 to 2.60 | 1.57 | 0.13 | 0.986 | Cl 66% |
| 66 | 2.52 to 2.62 | 1.53 | 0.14 | 0.986 | Cl 66% |
| 67 | 2.54 to 2.65 | 1.55 | 0.12 | 0.986 | Cl 67% |
| 68 | 2.57 to 2.68 | 1.51 | 0.14 | 0.985 | Cl 66% |
| 69 | 2.60 to 2.74 | 1.50 | 0.14 | 0.985 | Cl 65% |
| 70 | 2.63 to 2.77 | 1.52 | 0.14 | 0.985 | Cl 64% |
| 71 | 2.65 to 2.79 | 1.47 | 0.14 | 0.984 | Cl 63% |
| 72 | 2.68 to 2.83 | 1.48 | 0.12 | 0.984 | Cl 62% |
| 73 | 2.70 to 2.86 | 1.48 | 0.13 | 0.984 | Cl 62% |
| 74 | 2.75 to 2.88 | 1.47 | 0.13 | 0.983 | Cl 63% |
| 75 | 2.78 to 2.90 | 1.43 | 0.15 | 0.983 | Cl 64% |
| 76 | 2.81 to 2.93 | 1.41 | 0.17 | 0.983 | Cl 64% |
| 77 | 2.84 to 2.96 | 1.43 | 0.13 | 0.982 | Cl 64% |
| 78 | 2.87 to 2.98 | 1.44 | 0.12 | 0.982 | Cl 60% |
| 79 | 2.88 to 3.01 | 1.46 | 0.14 | 0.982 | Cl 60% |
| 80 | 2.93 to 3.03 | 1.43 | 0.14 | 0.981 | Cl 59% |
| 81 | 2.95 to 3.07 | 1.46 | 0.14 | 0.981 | Cl 60% |
| 82 | 3.00 to 3.10 | 1.48 | 0.14 | 0.980 | Cl 60% |
| 83 | 3.05 to 3.13 | 1.47 | 0.12 | 0.980 | Cl 60% |
| 84 | 3.07 to 3.16 | 1.52 | 0.15 | 0.979 | Cl 60% |
| 85 | 3.11 to 3.20 | 1.57 | 0.16 | 0.979 | Cl 60% |
| 86 | 3.15 to 3.22 | 1.63 | 0.15 | 0.979 | Cl 60% |
| 87 | 3.17 to 3.26 | 1.66 | 0.14 | 0.978 | Cl 60% |
| 88 | 3.20 to 3.29 | 1.64 | 0.15 | 0.978 | Cl 61% |
| 89 | 3.23 to 3.31 | 1.67 | 0.15 | 0.977 | Cl 61% |
| 90 | 3.26 to 3.34 | 1.64 | 0.11 | 0.977 | Cl 60% |
| 91 | 3.29 to 3.36 | 1.64 | 0.11 | 0.977 | Cl 59% |
| 92 | 3.33 to 3.39 | 1.67 | 0.11 | 0.976 | Cl 60% |
| 93 | 3.36 to 3.42 | 1.68 | 0.13 | 0.976 | Cl 62% |
| 94 | 3.39 to 3.46 | 1.71 | 0.11 | 0.975 | Cl 63% |
| 95 | 3.40 to 3.48 | 1.73 | 0.11 | 0.975 | Cl 65% |
| 96 | 3.44 to 3.50 | 1.73 | 0.12 | 0.975 | Cl 65% |
| 97 | 3.46 to 3.53 | 1.70 | 0.12 | 0.974 | Cl 66% |
| 98 | 3.49 to 3.57 | 1.73 | 0.11 | 0.974 | Cl 68% |
| 99 | 3.52 to 3.60 | 1.78 | 0.14 | 0.973 | Cl 69% |
| 100 | 3.56 to 3.63 | 1.79 | 0.14 | 0.973 | Cl 71% |
| 101 | 3.59 to 3.65 | 1.84 | 0.13 | 0.972 | Cl 72% |
| 102 | 3.61 to 3.70 | 1.87 | 0.11 | 0.972 | Cl 73% |
| 103 | 3.64 to 3.72 | 1.91 | 0.11 | 0.972 | Cl 74% |
| 104 | 3.66 to 3.74 | 1.92 | 0.11 | 0.971 | Cl 75% |
| 105 | 3.68 to 3.75 | 1.91 | 0.10 | 0.971 | Cl 74% |
| 106 | 3.71 to 3.80 | 1.93 | 0.10 | 0.971 | Cl 75% |
| 107 | 3.73 to 3.81 | 1.97 | 0.10 | 0.970 | Cl 76% |
| 108 | 3.74 to 3.84 | 2.00 | 0.09 | 0.970 | Cl 77% |
| 109 | 3.77 to 3.86 | 1.99 | 0.09 | 0.970 | Cl 77% |
| 110 | 3.78 to 3.88 | 2.01 | 0.09 | 0.969 | Cl 77% |
| 111 | 3.81 to 3.92 | 1.98 | 0.08 | 0.969 | Cl 78% |
| 112 | 3.84 to 3.95 | 1.97 | 0.08 | 0.968 | Cl 78% |
| 113 | 3.87 to 3.98 | 1.91 | 0.11 | 0.968 | Cl 78% |
| 114 | 3.89 to 4.01 | 1.88 | 0.10 | 0.967 | Cl 78% |
| 115 | 3.93 to 4.06 | 1.83 | 0.12 | 0.967 | Cl 78% |
| 116 | 3.95 to 4.08 | 1.79 | 0.10 | 0.966 | Cl 79% |
| 117 | 3.97 to 4.10 | 1.85 | 0.11 | 0.966 | Cl 81% |
| 118 | 4.00 to 4.13 | 1.85 | 0.10 | 0.965 | Cl 81% |
| 119 | 4.06 to 4.15 | 1.86 | 0.08 | 0.965 | Cl 82% |
| 120 | 4.11 to 4.18 | 1.83 | 0.09 | 0.964 | Cl 82% |
| 121 | 4.12 to 4.20 | 1.81 | 0.08 | 0.964 | Cl 82% |
| 122 | 4.16 to 4.22 | 1.80 | 0.09 | 0.963 | Cl 81% |
| 123 | 4.19 to 4.25 | 1.78 | 0.08 | 0.963 | Cl 81% |
| 124 | 4.21 to 4.28 | 1.76 | 0.08 | 0.962 | Cl 81% |
| 125 | 4.25 to 4.31 | 1.72 | 0.07 | 0.962 | Cl 81% |
| 126 | 4.29 to 4.38 | 1.72 | 0.09 | 0.961 | Cl 80% |
| 127 | 4.32 to 4.42 | 1.67 | 0.10 | 0.961 | Cl 77% |
| 128 | 4.34 to 4.49 | 1.55 | 0.08 | 0.960 | Cl 69% |
| 129 | 4.38 to 4.58 | 1.44 | 0.09 | 0.958 | Cl 64% |
| 130 | 4.42 to 4.64 | 1.38 | 0.10 | 0.957 | Cl 59% |
| 131 | 4.51 to 4.71 | 1.36 | 0.10 | 0.956 | Cl 57% |
| 132 | 4.58 to 4.79 | 1.33 | 0.08 | 0.955 | Cl 56% |
| 133 | 4.65 to 4.84 | 1.31 | 0.09 | 0.953 | Cl 55% |
| 134 | 4.71 to 4.87 | 1.27 | 0.11 | 0.952 | Cl 55% |
| 135 | 4.78 to 4.97 | 1.31 | 0.07 | 0.951 | Cl 53% |
| 136 | 4.85 to 5.05 | 1.26 | 0.06 | 0.949 | Cl 53% |
| 137 | 4.95 to 5.10 | 1.27 | 0.04 | 0.947 | Cl 55% |
| 138 | 5.03 to 5.20 | 1.27 | 0.07 | 0.946 | Cl 60% |
| 139 | 5.16 to 5.56 | 1.64 | 0.30 | 0.941 | Cl 75% |
| 140 | 5.22 to 5.63 | 1.39 | 0.24 | 0.938 | Cl 68% |
| 141 | 5.39 to 5.73 | 1.62 | 0.20 | 0.936 | Cl 74% |
| 142 | 5.58 to 5.79 | 1.49 | 0.19 | 0.934 | Cl 68% |
| 143 | 5.63 to 5.88 | 1.55 | 0.18 | 0.933 | Cl 69% |
| 144 | 5.71 to 5.92 | 1.64 | 0.15 | 0.931 | Cl 71% |
| 145 | 5.86 to 6.01 | 1.73 | 0.10 | 0.928 | Cl 75% |
| 146 | 5.92 to 6.19 | 1.72 | 0.10 | 0.926 | Cl 71% |
| 147 | 5.98 to 6.28 | 1.75 | 0.12 | 0.924 | Cl 71% |
| 148 | 6.05 to 6.35 | 1.75 | 0.15 | 0.922 | Cl 71% |
| 149 | 6.16 to 6.42 | 1.72 | 0.15 | 0.920 | Cl 67% |
| 150 | 6.20 to 6.53 | 1.76 | 0.10 | 0.918 | Cl 70% |
| 151 | 6.32 to 6.64 | 1.69 | 0.07 | 0.916 | Cl 69% |
| 152 | 6.38 to 6.75 | 1.71 | 0.05 | 0.914 | Cl 72% |
| 153 | 6.53 to 6.79 | 1.70 | 0.04 | 0.911 | Cl 83% |
| 154 | 6.56 to 6.82 | 1.69 | 0.05 | 0.910 | Cl 82% |
| 155 | 6.70 to 6.90 | 1.67 | 0.06 | 0.907 | Cl 77% |
| 156 | 6.74 to 6.94 | 1.68 | 0.09 | 0.906 | Cl 72% |
| 157 | 6.81 to 6.96 | 1.74 | 0.08 | 0.905 | Cl 73% |
| 158 | 6.87 to 6.98 | 1.75 | 0.07 | 0.903 | Cl 73% |
| 159 | 6.92 to 7.02 | 1.70 | 0.06 | 0.902 | Cl 75% |
| 160 | 6.97 to 7.05 | 1.66 | 0.05 | 0.901 | Cl 76% |
| 161 | 7.01 to 7.13 | 1.67 | 0.08 | 0.900 | Cl 74% |
| 162 | 7.04 to 7.21 | 1.63 | 0.09 | 0.899 | Cl 72% |
| 163 | 7.12 to 7.36 | 1.60 | 0.05 | 0.896 | Cl 75% |
| 164 | 7.20 to 7.39 | 1.59 | 0.08 | 0.894 | Cl 76% |
| 165 | 7.35 to 7.51 | 1.63 | 0.06 | 0.890 | Cl 70% |
| 166 | 7.38 to 7.56 | 1.60 | 0.08 | 0.888 | Cl 69% |
| 167 | 7.47 to 7.71 | 1.50 | 0.05 | 0.886 | Cl 79% |
| 168 | 7.50 to 7.75 | 1.48 | 0.07 | 0.884 | Cl 77% |
| 169 | 7.77 to 7.99 | 1.58 | 0.10 | 0.878 | Cl 67% |
| 170 | 7.81 to 8.02 | 1.55 | 0.10 | 0.877 | Cl 66% |
| 171 | 7.90 to 8.30 | 1.30 | 0.05 | 0.870 | Cl 79% |
| 172 | 7.95 to 8.32 | 1.26 | 0.06 | 0.869 | Cl 81% |
| 173 | 8.16 to 8.37 | 1.31 | 0.08 | 0.866 | Cl 74% |
| 174 | 8.19 to 8.44 | 1.28 | 0.05 | 0.865 | Cl 75% |
| 175 | 8.21 to 8.54 | 1.27 | 0.06 | 0.863 | Cl 74% |
| 176 | 8.26 to 8.59 | 1.29 | 0.07 | 0.862 | Cl 71% |
| 177 | 8.34 to 8.71 | 1.31 | 0.04 | 0.859 | Cl 68% |
| 178 | 8.38 to 8.77 | 1.32 | 0.05 | 0.858 | Cl 68% |
| 179 | 8.46 to 8.82 | 1.31 | 0.04 | 0.855 | Cl 63% |
| 180 | 8.55 to 8.88 | 1.32 | 0.04 | 0.853 | Cl 60% |

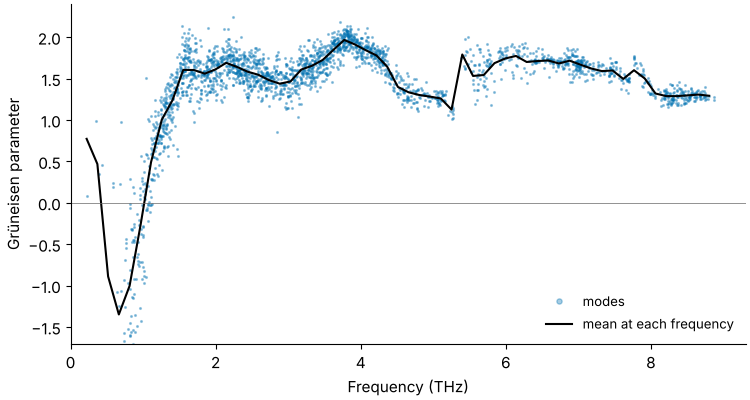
The volume Grüneisen parameters of 2,500 modes of ordering F1-1 picked at random from the mesh, of which 13 lie outside the plot. A positive one softens as the crystal swells. Modes with a negative one hold 3.8% of the heat capacity at 300 K.

#### Expansion to first order

Warming at a fixed cell builds up a thermal pressure, positive in compression, whose slope with temperature is Σ c·γᵢ/V over the modes, where c is a mode's heat capacity. Letting the cell yield turns that into α = S·Σ c·γ/V. At 300 K, Cv = 2.8865 k per atom and V = 29.444 Å³ per atom, so Cv/V = 1.3535 MPa/K.

| Direction | γ, weighted by heat capacity | Thermal pressure's slope (MPa/K) | α (10⁻⁶/K) |
| --- | --- | --- | --- |
| xx | 1.217 | 1.648 | 14.98 |
| yy | 1.691 | 2.288 | 31.02 |
| zz | 1.432 | 1.938 | 24.55 |
| yz | 0.265 | 0.359 | 18.04 |
| xz | −0.214 | −0.289 | −46.18 |
| xy | 0.031 | 0.042 | 15.85 |

The first three add up to a volume coefficient of 70.5×10⁻⁶/K, and the shears are engineering strains. The tensor's principal values are −7.5, 34.3, 43.7×10⁻⁶/K. Zero-point motion alone swells the static cell by 0.69% in volume. The heat capacity at constant pressure adds T·V·α·C·α, which is 0.1048 k per atom at 300 K.

| T (K) | γ = αBV/Cv | α along a (10⁻⁶/K) | along b | along c | α volume | Volume over the static one (%) | Cp (J/(K mol of atoms)) |
| --- | --- | --- | --- | --- | --- | --- | --- |
| 30 | 1.169 | −0.02 | 11.18 | 8.33 | 14.85 | 0.703 | 6.363 |
| 40 | 1.294 | 1.50 | 16.06 | 12.32 | 23.79 | 0.723 | 9.223 |
| 50 | 1.359 | 3.21 | 19.78 | 15.52 | 31.56 | 0.750 | 11.668 |
| 75 | 1.426 | 7.00 | 25.63 | 20.89 | 45.69 | 0.848 | 16.148 |
| 100 | 1.449 | 9.65 | 28.82 | 23.98 | 54.36 | 0.974 | 18.974 |
| 125 | 1.459 | 11.38 | 30.70 | 25.85 | 59.79 | 1.118 | 20.793 |
| 150 | 1.464 | 12.54 | 31.88 | 27.04 | 63.29 | 1.272 | 22.010 |
| 200 | 1.468 | 13.87 | 33.21 | 28.38 | 67.29 | 1.599 | 23.479 |
| 250 | 1.470 | 14.57 | 33.88 | 29.06 | 69.35 | 1.941 | 24.319 |
| 300 | 1.471 | 14.97 | 34.26 | 29.46 | 70.54 | 2.291 | 24.871 |
| 350 | 1.472 | 15.23 | 34.50 | 29.70 | 71.27 | 2.646 | 25.275 |
| 400 | 1.472 | 15.39 | 34.66 | 29.86 | 71.76 | 3.004 | 25.596 |
| 450 | 1.472 | 15.51 | 34.77 | 29.97 | 72.10 | 3.363 | 25.868 |
| 500 | 1.473 | 15.59 | 34.85 | 30.05 | 72.35 | 3.725 | 26.107 |
| 600 | 1.473 | 15.70 | 34.95 | 30.16 | 72.67 | 4.450 | 26.529 |
| 700 | 1.473 | 15.77 | 35.01 | 30.22 | 72.86 | 5.178 | 26.909 |

Under 30 K the mesh is too coarse for the few modes that count. By 800 K the strain from warming has passed 1.7% in the mean or 3% in one direction, and a theory of first order gives no value.

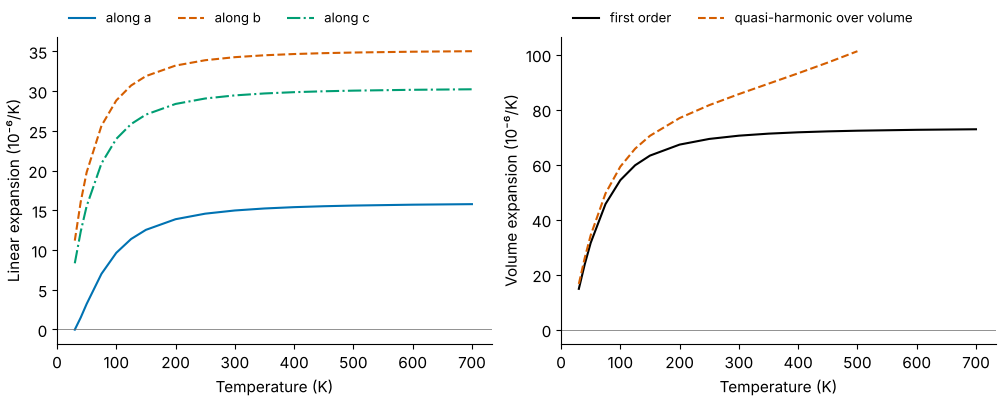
The coefficients of thermal expansion of ordering F1-1, along the conventional cell's axes to first order (left) and of its volume (right). The first-order curves end before the strain from warming passes 1.7% in the mean or 3% in one direction. The quasi-harmonic curve ends where its least free energy leaves the volumes in the fit, or at 1,000 K.

#### The quasi-harmonic approximation over volume

At each of these volumes the cell's shape and the atoms were relaxed in the static potential, and the phonons were calculated again. Energies are in meV per atom, the static one being measured from the static minimum.

| Change (%) | Volume (Å³/atom) | Static energy | Static pressure (GPa) | Lowest mode (THz) | Mean (THz) | Phonons' free energy at 0 K | 300 K | 600 K | 900 K | In the fit |
| --- | --- | --- | --- | --- | --- | --- | --- | --- | --- | --- |
| −3.5 | 28.413 | 3.35 | 1.069 | 0.08 | 3.948 | 24.49 | −48.00 | −206.04 | −404.11 | yes |
| −2.0 | 28.855 | 1.07 | 0.591 | 0.07 | 3.859 | 23.94 | −49.72 | −209.38 | −409.09 | yes |
| −1.0 | 29.149 | 0.26 | 0.289 | 0.06 | 3.801 | 23.58 | −50.89 | −211.64 | −412.46 | yes |
| 0.0 | 29.444 | 0.00 | 0.000 | 0.06 | 3.743 | 23.22 | −52.07 | −213.94 | −415.88 | yes |
| 1.0 | 29.738 | 0.26 | −0.275 | 0.05 | 3.685 | 22.86 | −53.28 | −216.28 | −419.38 | yes |
| 2.0 | 30.033 | 1.00 | −0.537 | 0.05 | 3.628 | 22.51 | −54.49 | −218.64 | −422.89 | yes |
| 3.5 | 30.474 | 3.00 | −0.905 | 0.04 | 3.544 | 21.98 | −56.36 | −222.28 | −428.33 | yes |
| 5.0 | 30.916 | 5.97 | −1.244 | 0.03 | 3.461 | 21.47 | −58.27 | −226.01 | −433.90 | yes |
| 7.0 | 31.505 | 11.31 | −1.653 | 0.02i | 3.354 | 20.80 | −60.85 | −231.05 | −441.43 | no |
| 9.5 | 32.241 | 19.95 | −2.099 | 0.05i | 3.224 | 20.00 | −64.23 | −237.68 | −451.34 | no |

Modes that are imaginary or under 0.1 THz are left out of the sums, and take their entropy with them. So the fit uses the longest run of volumes round the static one in which a real lowest mode keeps a third of its frequency, the share that is left out changes by under 0.05%, the cell relaxed, and the results lie on smooth curves.

The static energy is fitted by a third-order Birch–Murnaghan curve, which gives the calculated pressures within 0.01 GPa, and the phonons' free energy by a parabola, which misses it at 300 K by at most 0.007 meV per atom. Their sum F is least at the equilibrium volume. There B = V·∂²F/∂V², α = (∂s/∂V)/B with s the entropy, and Cp = Cv + T·V·B·α².

| T (K) | Volume (Å³/atom) | B (GPa) | α volume (10⁻⁶/K) | The same to first order | Cp (J/(K mol of atoms)) |
| --- | --- | --- | --- | --- | --- |
| 0 | 29.6497 | 27.5 | 0.0 | 0.0 | 0.000 |
| 50 | 29.6691 | 27.3 | 34.3 | 31.6 | 11.793 |
| 75 | 29.7010 | 27.1 | 49.5 | 45.7 | 16.272 |
| 100 | 29.7416 | 26.8 | 59.3 | 54.4 | 19.089 |
| 125 | 29.7879 | 26.6 | 65.8 | 59.8 | 20.899 |
| 150 | 29.8393 | 26.3 | 70.5 | 63.3 | 22.111 |
| 200 | 29.9494 | 25.7 | 76.9 | 67.3 | 23.584 |
| 250 | 30.0689 | 25.1 | 81.6 | 69.4 | 24.449 |
| 300 | 30.1946 | 24.5 | 85.7 | 70.5 | 25.046 |
| 350 | 30.3273 | 23.8 | 89.4 | 71.3 | 25.519 |
| 400 | 30.4662 | 23.2 | 93.2 | 71.8 | 25.932 |
| 450 | 30.6113 | 22.5 | 97.1 | 72.1 | 26.322 |
| 500 | 30.7634 | 21.8 | 101.3 | 72.3 | 26.710 |

By 600 K the least free energy has left the volumes in the fit, and no value is given.

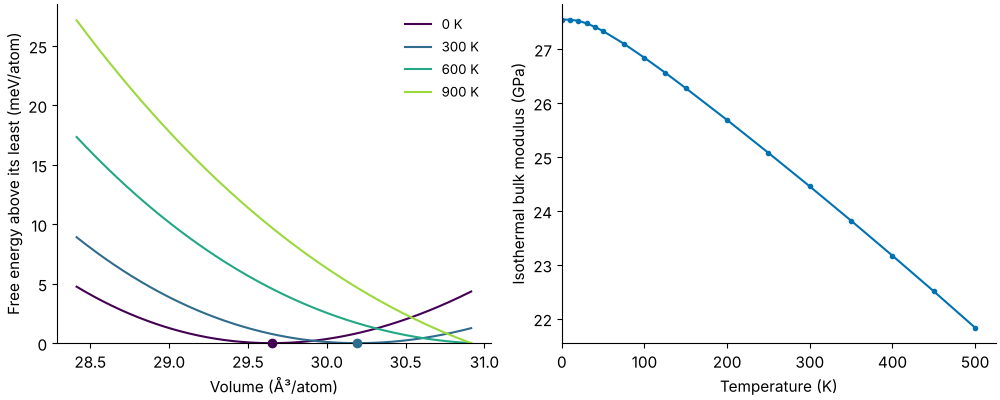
The fitted quasi-harmonic free energy of ordering F1-1 against volume, each curve measured from its own lowest value, with a dot on each minimum that lies inside the range (left). The bulk modulus is the curvature at the minimum (right).

#### Error bars

The first-order calculation was repeated with a supercell of 180 atoms, a mesh of 6×4×4 and strains of ±1.0%. Its lowest mode is 0.11 THz. At 300 K the two runs give the following.

| Run | α along a (10⁻⁶/K) | along b | along c | α volume | γ = αBV/Cv | Static B (GPa) | Cp (J/(K mol of atoms)) | Entropy (J/(K mol of atoms)) |
| --- | --- | --- | --- | --- | --- | --- | --- | --- |
| Main | 14.97 | 34.26 | 29.46 | 70.54 | 1.47 | 28.23 | 24.87 | 42.66 |
| Repeated | 15.24 | 34.99 | 29.45 | 70.75 | 1.48 | 28.23 | 24.88 | 42.69 |

The fit over volume was repeated without an outer volume.

| Fit | B (GPa) | α volume (10⁻⁶/K) |
| --- | --- | --- |
| All volumes | 24.45 | 85.65 |
| Without the smallest | 24.36 | 86.01 |
| Without the largest | 24.62 | 84.86 |

The potential was tested against r²SCAN+rVV10 in a cell of 60 atoms of ordering F1-1, at rest and with every atom moved at random by about 0.06 Å along each axis, one way and then the opposite way. The part of the forces that changes sign is harmonic, and the part that keeps its sign is anharmonic.

| Part | DFT's rms force (eV/Å) | The potential's over DFT's, by least squares | Rms miss |
| --- | --- | --- | --- |
| Harmonic | 0.2882 | 0.99 | 4% |
| Anharmonic | 0.0586 | 1.02 | 4% |

Scaling each set of constants to match DFT gives a further row. The expansion goes as the cubic constants over the square of the harmonic ones, γ as their plain ratio, B as the harmonic ones, and the entropy as −1.5R times their logarithm.

| Value | Source | Arithmetic | Change |
| --- | --- | --- | --- |
| Volume expansion, first order (10⁻⁶/K) | supercell, mesh and strain | 70.75 − 70.54 | 0.21 |
| Volume expansion, first order (10⁻⁶/K) | the two theories | 85.65 − 70.54 | 15.11 |
| Volume expansion, first order (10⁻⁶/K) | the potential against DFT | 70.54 × (0.99²/1.02 − 1) | −2.76 |
| Volume expansion, quasi-harmonic over volume (10⁻⁶/K) | the two theories | 70.54 − 85.65 | −15.11 |
| Volume expansion, quasi-harmonic over volume (10⁻⁶/K) | the fit's range | 84.86 − 85.65 | −0.79 |
| Volume expansion, quasi-harmonic over volume (10⁻⁶/K) | the potential against DFT | 85.65 × (0.99²/1.02 − 1) | −3.35 |
| Grüneisen parameter, αBV/Cv | supercell, mesh and strain | 1.48 − 1.47 | 0.01 |
| Grüneisen parameter, αBV/Cv | the two theories | 15.11 × 0.0209, which is BV/Cv in 10⁶ K | 0.32 |
| Grüneisen parameter, αBV/Cv | the potential against DFT | 1.47 × (0.99/1.02 − 1) | −0.04 |
| Cp (J/(K mol of atoms)) | supercell, mesh and strain | 24.88 − 24.87 | 0.01 |
| Cp (J/(K mol of atoms)) | the expansion's bar | 2 × 15.36/85.47 × 0.87, which is Cp − Cv; 85.47 is the sum of the principal expansions without their signs | 0.31 |
| Vibrational entropy (J/(K mol of atoms)) | supercell, mesh and strain | 42.69 − 42.66 | 0.03 |
| Vibrational entropy (J/(K mol of atoms)) | the potential against DFT | 1.5R × ln 0.99 | −0.13 |
| Static bulk modulus (GPa) | supercell, mesh and strain | 28.23 − 28.23 | 0.00 |
| Static bulk modulus (GPa) | the potential against DFT | 28.23 × (1/0.99 − 1) | 0.29 |
| Bulk modulus, quasi-harmonic over volume (GPa) | the fit's range | 24.62 − 24.45 | 0.17 |
| Bulk modulus, quasi-harmonic over volume (GPa) | the potential against DFT | 24.45 × (1/0.99 − 1) | 0.25 |

A value's bar is the root of the sum of the squares of its changes, and at least one in the last place that is printed.

### Ordering F1-149

The ordering (P1, 60 atoms) was taken from DFT and relaxed again in the learned potential, since phonons need a structure at rest in the forces that are used. Its volume went from 29.725 to 29.438 Å³ per atom, a change of −1.0%, and the furthest that an atom moved within the cell was 0.050 Å. The conventional cell is then a = 10.553, b = 12.870 and c = 14.933 Å, with α = 72.7°, β = 88.5° and γ = 66.6°.

The force constants come from moving each of the 60 atoms of the primitive cell by ±0.02 Å along three axes, in a supercell of 240 atoms whose shortest repeat is 18.5 Å. On a mesh of 8×6×6 wave vectors, which avoids Γ, the frequencies reach 9.08 THz and average 3.73 THz. The lowest is 0.09 THz, so none is imaginary.

The mesh's modes are spread as follows, per atom of the crystal. Each mode is divided among the elements by their shares of its kinetic energy.

| Frequency (THz) | All | Cl | Ca | Rb | Sr | Cd |
| --- | --- | --- | --- | --- | --- | --- |
| 0.00 to 0.30 | 0.0013 | 0.0005 | 0.0001 | 0.0004 | 0.0001 | 0.0002 |
| 0.30 to 0.61 | 0.0132 | 0.0053 | 0.0005 | 0.0048 | 0.0013 | 0.0014 |
| 0.61 to 0.91 | 0.0795 | 0.0321 | 0.0017 | 0.0339 | 0.0061 | 0.0057 |
| 0.91 to 1.21 | 0.1458 | 0.0540 | 0.0026 | 0.0724 | 0.0072 | 0.0097 |
| 1.21 to 1.51 | 0.1966 | 0.0626 | 0.0025 | 0.1147 | 0.0064 | 0.0104 |
| 1.51 to 1.82 | 0.1890 | 0.0627 | 0.0029 | 0.1008 | 0.0081 | 0.0146 |
| 1.82 to 2.12 | 0.1828 | 0.0865 | 0.0035 | 0.0629 | 0.0097 | 0.0201 |
| 2.12 to 2.42 | 0.1894 | 0.1089 | 0.0039 | 0.0467 | 0.0104 | 0.0195 |
| 2.42 to 2.73 | 0.1814 | 0.1135 | 0.0044 | 0.0338 | 0.0140 | 0.0156 |
| 2.73 to 3.03 | 0.1660 | 0.1018 | 0.0044 | 0.0293 | 0.0137 | 0.0167 |
| 3.03 to 3.33 | 0.1775 | 0.1108 | 0.0048 | 0.0311 | 0.0145 | 0.0164 |
| 3.33 to 3.63 | 0.1742 | 0.1172 | 0.0067 | 0.0261 | 0.0138 | 0.0104 |
| 3.63 to 3.94 | 0.1850 | 0.1400 | 0.0052 | 0.0207 | 0.0094 | 0.0096 |
| 3.94 to 4.24 | 0.1630 | 0.1291 | 0.0044 | 0.0118 | 0.0084 | 0.0093 |
| 4.24 to 4.54 | 0.1215 | 0.0927 | 0.0049 | 0.0057 | 0.0093 | 0.0089 |
| 4.54 to 4.85 | 0.0709 | 0.0454 | 0.0052 | 0.0019 | 0.0103 | 0.0082 |
| 4.85 to 5.15 | 0.0428 | 0.0272 | 0.0045 | 0.0007 | 0.0058 | 0.0047 |
| 5.15 to 5.45 | 0.0525 | 0.0301 | 0.0141 | 0.0005 | 0.0047 | 0.0033 |
| 5.45 to 5.75 | 0.0594 | 0.0401 | 0.0110 | 0.0003 | 0.0058 | 0.0022 |
| 5.75 to 6.06 | 0.0595 | 0.0384 | 0.0099 | 0.0002 | 0.0095 | 0.0014 |
| 6.06 to 6.36 | 0.0623 | 0.0414 | 0.0109 | 0.0002 | 0.0085 | 0.0013 |
| 6.36 to 6.66 | 0.0580 | 0.0449 | 0.0066 | 0.0001 | 0.0048 | 0.0016 |
| 6.66 to 6.97 | 0.0684 | 0.0547 | 0.0069 | 0.0001 | 0.0045 | 0.0023 |
| 6.97 to 7.27 | 0.0718 | 0.0558 | 0.0080 | 0.0001 | 0.0049 | 0.0030 |
| 7.27 to 7.57 | 0.0398 | 0.0306 | 0.0060 | 0.0001 | 0.0016 | 0.0015 |
| 7.57 to 7.87 | 0.0382 | 0.0285 | 0.0078 | 0.0001 | 0.0013 | 0.0005 |
| 7.87 to 8.18 | 0.0638 | 0.0492 | 0.0112 | 0.0002 | 0.0028 | 0.0004 |
| 8.18 to 8.48 | 0.0840 | 0.0595 | 0.0214 | 0.0002 | 0.0025 | 0.0005 |
| 8.48 to 8.78 | 0.0447 | 0.0267 | 0.0166 | 0.0002 | 0.0008 | 0.0004 |
| 8.78 to 9.09 | 0.0178 | 0.0100 | 0.0075 | 0.0001 | 0.0002 | 0.0002 |

#### Heat capacity and entropy

With x = hν/kT, a mode adds k·x²eˣ/(eˣ − 1)² to the heat capacity, k[x/(eˣ − 1) − ln(1 − e⁻ˣ)] to the entropy, and hν/2 + kT ln(1 − e⁻ˣ) to the free energy. These are averaged over the mesh, and given per atom. The mean square frequency is 18.61 THz², which corresponds to a Debye temperature of (h/k)·√(5⟨ν²⟩/3) = 267 K.

| T (K) | Free energy (meV) | Energy (meV) | Entropy (k) | Cv (k) | Cv (J/(g K)) |
| --- | --- | --- | --- | --- | --- |
| 0 | 23.17 | 23.17 | 0.0000 | 0.0000 | 0.0000 |
| 30 | 22.85 | 23.89 | 0.4017 | 0.7707 | 0.1179 |
| 40 | 22.39 | 24.70 | 0.6713 | 1.1122 | 0.1701 |
| 50 | 21.69 | 25.79 | 0.9518 | 1.4033 | 0.2146 |
| 75 | 18.90 | 29.43 | 1.6292 | 1.9324 | 0.2955 |
| 100 | 14.72 | 33.97 | 2.2339 | 2.2611 | 0.3458 |
| 125 | 9.33 | 39.08 | 2.7625 | 2.4688 | 0.3775 |
| 150 | 2.87 | 44.56 | 3.2254 | 2.6042 | 0.3982 |
| 200 | −12.76 | 56.15 | 3.9985 | 2.7597 | 0.4220 |
| 250 | −31.38 | 68.23 | 4.6238 | 2.8402 | 0.4343 |
| 300 | −52.46 | 80.58 | 5.1461 | 2.8866 | 0.4414 |
| 350 | −75.62 | 93.08 | 5.5934 | 2.9156 | 0.4459 |
| 400 | −100.58 | 105.69 | 5.9841 | 2.9348 | 0.4488 |
| 450 | −127.12 | 118.37 | 6.3306 | 2.9482 | 0.4508 |
| 500 | −155.08 | 131.09 | 6.6417 | 2.9578 | 0.4523 |
| 600 | −214.71 | 156.64 | 7.1822 | 2.9705 | 0.4543 |
| 700 | −278.63 | 182.27 | 7.6408 | 2.9782 | 0.4554 |
| 800 | −346.22 | 207.96 | 8.0388 | 2.9833 | 0.4562 |
| 900 | −417.04 | 233.68 | 8.3904 | 2.9867 | 0.4567 |
| 1000 | −490.72 | 259.43 | 8.7052 | 2.9892 | 0.4571 |

#### Stiffness

The cell was strained by ±0.6% in each of the six Voigt directions, with shears as engineering strains, and its atoms were relaxed each time. x, y and z are the Cartesian axes in which the conventional cell's unit vectors are a = (1.000, 0.000, 0.000), b = (0.398, 0.918, 0.000), c = (0.026, 0.313, 0.949). Stresses are in GPa, and positive in tension.

| Strain | xx | yy | zz | yz | xz | xy | Energy (meV/atom) | Largest shift (Å) |
| --- | --- | --- | --- | --- | --- | --- | --- | --- |
| +xx | 0.273 | 0.112 | 0.114 | 0.005 | 0.016 | 0.000 | 0.154 | 0.024 |
| −xx | −0.283 | −0.115 | −0.116 | −0.005 | −0.017 | 0.000 | 0.155 | 0.023 |
| +yy | 0.111 | 0.266 | 0.131 | 0.010 | −0.002 | −0.009 | 0.150 | 0.021 |
| −yy | −0.116 | −0.274 | −0.136 | −0.011 | 0.003 | 0.009 | 0.150 | 0.021 |
| +zz | 0.113 | 0.131 | 0.264 | −0.005 | 0.013 | −0.002 | 0.148 | 0.023 |
| −zz | −0.117 | −0.136 | −0.272 | 0.006 | −0.014 | 0.002 | 0.151 | 0.023 |
| +yz | 0.005 | 0.010 | −0.006 | 0.081 | −0.006 | 0.007 | 0.044 | 0.019 |
| −yz | −0.005 | −0.011 | 0.005 | −0.080 | 0.007 | −0.007 | 0.047 | 0.019 |
| +xz | 0.017 | −0.003 | 0.014 | −0.007 | 0.050 | 0.009 | 0.030 | 0.011 |
| −xz | −0.016 | 0.002 | −0.014 | 0.006 | −0.049 | −0.009 | 0.029 | 0.011 |
| +xy | −0.001 | −0.009 | −0.003 | 0.008 | 0.009 | 0.060 | 0.033 | 0.011 |
| −xy | 0.000 | 0.009 | 0.002 | −0.007 | −0.009 | −0.060 | 0.036 | 0.010 |

Each column of the stiffness is the difference between two such stresses over 0.012. So C₁₁ = (0.273 − (−0.283))/0.012 = 46.3 GPa. Making the matrix symmetric and giving it the relaxed structure's symmetry changes no entry by more than 0.1 GPa.

| C (GPa) | xx | yy | zz | yz | xz | xy |
| --- | --- | --- | --- | --- | --- | --- |
| xx | 46.3 | 19.0 | 19.1 | 0.8 | 2.7 | −0.1 |
| yy | 19.0 | 45.0 | 22.3 | 1.8 | −0.4 | −1.5 |
| zz | 19.1 | 22.3 | 44.7 | −0.9 | 2.3 | −0.4 |
| yz | 0.8 | 1.8 | −0.9 | 13.4 | −1.1 | 1.2 |
| xz | 2.7 | −0.4 | 2.3 | −1.1 | 8.2 | 1.6 |
| xy | −0.1 | −1.5 | −0.4 | 1.2 | 1.6 | 10.0 |

Its least eigenvalue is 6.8 GPa, so it resists every strain. Its inverse is the compliance S, and one over the sum of S's upper left nine entries is the static bulk modulus under even pressure, 28.1 GPa.

#### Grüneisen parameters

The force constants were calculated again in each of the twelve strained cells. A mode with eigenvector e and angular frequency ω then has γᵢ = −⟨e|∂D/∂εᵢ|e⟩/(2ω²) = −∂ln ω/∂εᵢ, where D is the dynamical matrix, and its volume parameter is the mean of γ along x, y and z. The optical modes at Γ are these. Modes within 0.005 THz share their mean. No separate long-range electric term is added to the phonons, so the splitting of longitudinal from transverse optical modes is missing at Γ and rough near it.

| Mode | THz | Mostly | γ xx | γ yy | γ zz | γ volume |
| --- | --- | --- | --- | --- | --- | --- |
| 4 | 0.82 | Rb 44% | −4.12 | 1.85 | −3.18 | −1.82 |
| 5 | 0.85 | Rb 48% | −1.04 | −0.21 | −1.96 | −1.07 |
| 6 | 0.88 | Rb 52% | −0.63 | 1.04 | −0.73 | −0.11 |
| 7 | 0.92 | Rb 43% | −1.06 | −0.91 | −0.88 | −0.95 |
| 8 | 0.94 | Rb 44% | −0.41 | 0.33 | −0.96 | −0.35 |
| 9 | 0.96 | Rb 44% | −1.47 | −1.06 | −0.01 | −0.85 |
| 10 | 1.06 | Rb 41% | −0.06 | 0.16 | −0.19 | −0.03 |
| 11 | 1.08 | Rb 51% | −0.28 | 0.20 | −0.10 | −0.06 |
| 12 | 1.11 | Rb 48% | −0.30 | −0.37 | 0.43 | −0.08 |
| 13 | 1.18 | Rb 54% | 0.78 | 0.20 | 1.63 | 0.87 |
| 14 | 1.20 | Rb 60% | −0.48 | 3.03 | 0.57 | 1.04 |
| 15 | 1.24 | Rb 63% | 0.24 | 3.27 | 1.17 | 1.56 |
| 16 | 1.25 | Rb 62% | 0.80 | 1.23 | 0.63 | 0.89 |
| 17 | 1.28 | Rb 60% | 0.98 | 0.20 | 0.65 | 0.61 |
| 18 | 1.29 | Rb 57% | 0.90 | 1.03 | 0.51 | 0.81 |
| 19 | 1.31 | Rb 59% | 0.49 | 1.17 | 0.49 | 0.72 |
| 20 | 1.35 | Rb 61% | 1.87 | 1.22 | 0.76 | 1.28 |
| 21 | 1.37 | Rb 59% | 2.03 | 0.86 | 0.75 | 1.21 |
| 22 | 1.44 | Rb 46% | 1.64 | 0.68 | 0.74 | 1.02 |
| 23 | 1.45 | Rb 61% | 1.62 | 0.93 | 1.45 | 1.33 |
| 24 | 1.47 | Rb 60% | 1.02 | 2.43 | 1.21 | 1.55 |
| 25 | 1.50 | Rb 51% | 0.01 | 4.47 | 1.40 | 1.96 |
| 26 | 1.51 | Rb 57% | 1.04 | 1.70 | 0.73 | 1.16 |
| 27 | 1.52 | Cl 42% | 1.36 | 3.11 | 1.17 | 1.88 |
| 28 | 1.54 | Rb 57% | 1.37 | 1.91 | 1.38 | 1.55 |
| 29 | 1.57 | Rb 67% | 1.34 | 2.72 | 1.25 | 1.77 |
| 30 | 1.58 | Rb 63% | 1.57 | 3.16 | 0.74 | 1.82 |
| 31 | 1.61 | Rb 66% | 2.28 | 1.71 | 1.60 | 1.86 |
| 32 | 1.62 | Rb 63% | 1.55 | 2.25 | 1.83 | 1.88 |
| 33 | 1.69 | Rb 57% | 1.31 | 2.19 | 1.19 | 1.56 |
| 34 | 1.73 | Rb 52% | 0.80 | 2.58 | 1.42 | 1.60 |
| 35 | 1.77 | Rb 52% | 0.96 | 2.20 | 1.76 | 1.64 |
| 36 | 1.80 | Rb 55% | 1.80 | 2.83 | 1.69 | 2.11 |
| 37 | 1.82 | Cl 38% | 0.86 | 2.08 | 1.47 | 1.47 |
| 38 | 1.84 | Cl 39% | 0.81 | 1.75 | 0.89 | 1.15 |
| 39 | 1.87 | Cl 47% | 0.71 | 2.19 | 1.05 | 1.32 |
| 40 | 1.88 | Rb 38% | 0.71 | 2.19 | 1.05 | 1.32 |
| 41 | 1.90 | Rb 47% | 2.04 | 2.20 | 1.28 | 1.84 |
| 42 | 1.95 | Cl 48% | 0.30 | 2.20 | 1.12 | 1.21 |
| 43 | 1.96 | Cl 43% | 1.46 | 1.19 | 1.66 | 1.44 |
| 44 | 1.97 | Cl 45% | 1.02 | 1.87 | 1.28 | 1.39 |
| 45 | 1.99 | Cl 60% | 1.12 | 1.88 | 1.79 | 1.60 |
| 46 | 1.99 | Rb 57% | 1.12 | 1.88 | 1.79 | 1.60 |
| 47 | 2.02 | Cl 41% | 0.79 | 2.83 | 0.88 | 1.50 |
| 48 | 2.08 | Cl 59% | 0.64 | 3.69 | 0.93 | 1.76 |
| 49 | 2.12 | Cl 39% | 0.98 | 1.99 | 1.44 | 1.47 |
| 50 | 2.13 | Cl 53% | 1.15 | 2.93 | 0.78 | 1.62 |
| 51 | 2.15 | Cl 43% | 0.78 | 2.38 | 1.48 | 1.55 |
| 52 | 2.17 | Cl 51% | 0.58 | 1.89 | 1.43 | 1.30 |
| 53 | 2.21 | Cl 50% | 0.26 | 1.54 | 1.54 | 1.12 |
| 54 | 2.23 | Cl 48% | 1.22 | 2.71 | 1.21 | 1.71 |
| 55 | 2.24 | Cl 59% | 0.92 | 2.03 | 0.72 | 1.22 |
| 56 | 2.25 | Rb 62% | 1.87 | 2.06 | 1.20 | 1.71 |
| 57 | 2.28 | Cl 49% | 0.84 | 2.10 | 1.87 | 1.60 |
| 58 | 2.33 | Cl 51% | 1.35 | 2.28 | 0.93 | 1.52 |
| 59 | 2.35 | Cl 64% | 0.39 | 2.13 | 0.83 | 1.12 |
| 60 | 2.38 | Cl 59% | 1.50 | 2.10 | 1.32 | 1.64 |
| 61 | 2.39 | Cl 54% | 1.13 | 2.11 | 1.51 | 1.58 |
| 62 | 2.41 | Cl 62% | 1.07 | 1.87 | 1.12 | 1.35 |
| 63 | 2.44 | Cl 76% | 1.05 | 2.53 | 1.51 | 1.70 |
| 64 | 2.48 | Cl 76% | 0.48 | 1.91 | 0.85 | 1.08 |
| 65 | 2.52 | Cl 68% | 1.23 | 1.84 | 2.08 | 1.72 |
| 66 | 2.53 | Cl 73% | 1.66 | 2.38 | 1.52 | 1.86 |
| 67 | 2.56 | Cl 72% | 1.16 | 2.02 | 1.87 | 1.69 |
| 68 | 2.58 | Cl 65% | 0.74 | 2.31 | 1.16 | 1.40 |
| 69 | 2.61 | Cl 79% | 2.00 | 1.56 | 1.60 | 1.72 |
| 70 | 2.63 | Cl 61% | 1.09 | 1.79 | 1.55 | 1.48 |
| 71 | 2.69 | Cl 53% | 0.92 | 1.49 | 1.77 | 1.39 |
| 72 | 2.72 | Cl 58% | 1.15 | 1.71 | 1.61 | 1.49 |
| 73 | 2.77 | Cl 80% | 1.38 | 1.76 | 1.26 | 1.47 |
| 74 | 2.80 | Cl 65% | 0.78 | 1.24 | 1.02 | 1.01 |
| 75 | 2.82 | Cl 65% | 2.49 | 1.44 | 1.44 | 1.79 |
| 76 | 2.86 | Cl 61% | 1.72 | 1.45 | 1.37 | 1.52 |
| 77 | 2.88 | Cl 67% | 1.23 | 2.43 | 1.91 | 1.85 |
| 78 | 2.90 | Cl 82% | 1.38 | 1.48 | 1.24 | 1.37 |
| 79 | 2.93 | Cl 73% | 1.20 | 1.47 | 1.49 | 1.39 |
| 80 | 2.96 | Cl 62% | 1.15 | 1.57 | 2.01 | 1.58 |
| 81 | 2.97 | Cl 48% | 1.53 | 1.73 | 1.86 | 1.71 |
| 82 | 3.03 | Cl 62% | 1.21 | 1.46 | 1.58 | 1.42 |
| 83 | 3.06 | Cl 60% | 1.24 | 1.54 | 1.63 | 1.47 |
| 84 | 3.08 | Cl 54% | 1.74 | 1.46 | 1.45 | 1.55 |
| 85 | 3.11 | Cl 65% | 1.28 | 1.87 | 1.55 | 1.57 |
| 86 | 3.14 | Cl 68% | 1.14 | 1.49 | 2.10 | 1.58 |
| 87 | 3.17 | Cl 70% | 1.38 | 1.50 | 1.99 | 1.62 |
| 88 | 3.19 | Cl 66% | 1.19 | 1.87 | 2.05 | 1.70 |
| 89 | 3.22 | Cl 71% | 1.66 | 1.90 | 1.56 | 1.71 |
| 90 | 3.26 | Cl 64% | 1.74 | 2.23 | 1.78 | 1.92 |
| 91 | 3.27 | Cl 70% | 1.75 | 1.72 | 1.76 | 1.74 |
| 92 | 3.31 | Cl 67% | 1.53 | 2.15 | 2.04 | 1.91 |
| 93 | 3.32 | Cl 73% | 1.76 | 2.11 | 2.48 | 2.12 |
| 94 | 3.35 | Cl 71% | 1.60 | 1.60 | 1.72 | 1.64 |
| 95 | 3.41 | Cl 71% | 1.91 | 2.11 | 1.97 | 2.00 |
| 96 | 3.43 | Cl 67% | 2.18 | 1.68 | 2.22 | 2.03 |
| 97 | 3.46 | Cl 66% | 1.61 | 2.27 | 2.00 | 1.96 |
| 98 | 3.49 | Cl 77% | 1.98 | 2.50 | 2.05 | 2.17 |
| 99 | 3.52 | Cl 69% | 1.49 | 2.01 | 1.91 | 1.80 |
| 100 | 3.54 | Cl 59% | 1.49 | 1.93 | 2.08 | 1.83 |
| 101 | 3.59 | Cl 69% | 2.15 | 1.80 | 2.16 | 2.03 |
| 102 | 3.63 | Cl 65% | 1.88 | 1.97 | 2.41 | 2.09 |
| 103 | 3.64 | Cl 76% | 1.89 | 2.02 | 2.39 | 2.10 |
| 104 | 3.66 | Cl 78% | 2.03 | 2.57 | 2.76 | 2.45 |
| 105 | 3.68 | Cl 76% | 1.47 | 1.84 | 2.29 | 1.86 |
| 106 | 3.70 | Cl 70% | 1.62 | 2.00 | 1.73 | 1.79 |
| 107 | 3.73 | Cl 74% | 1.77 | 1.79 | 2.44 | 2.00 |
| 108 | 3.77 | Cl 75% | 1.52 | 1.99 | 1.98 | 1.83 |
| 109 | 3.78 | Cl 78% | 1.65 | 1.84 | 2.04 | 1.84 |
| 110 | 3.81 | Cl 81% | 1.56 | 2.03 | 2.10 | 1.90 |
| 111 | 3.84 | Cl 77% | 1.93 | 2.23 | 1.67 | 1.94 |
| 112 | 3.85 | Cl 75% | 1.89 | 1.87 | 1.96 | 1.91 |
| 113 | 3.88 | Cl 77% | 2.10 | 1.77 | 2.12 | 2.00 |
| 114 | 3.93 | Cl 77% | 2.05 | 2.15 | 2.15 | 2.11 |
| 115 | 3.94 | Cl 80% | 1.43 | 1.95 | 1.90 | 1.76 |
| 116 | 3.98 | Cl 77% | 2.24 | 1.67 | 2.51 | 2.14 |
| 117 | 4.04 | Cl 80% | 1.80 | 1.47 | 2.20 | 1.82 |
| 118 | 4.06 | Cl 84% | 1.77 | 1.59 | 1.93 | 1.76 |
| 119 | 4.07 | Cl 86% | 1.65 | 2.01 | 2.06 | 1.91 |
| 120 | 4.15 | Cl 92% | 1.94 | 1.60 | 1.84 | 1.79 |
| 121 | 4.16 | Cl 90% | 1.63 | 1.99 | 1.85 | 1.82 |
| 122 | 4.18 | Cl 79% | 1.25 | 1.90 | 2.41 | 1.85 |
| 123 | 4.22 | Cl 85% | 2.17 | 1.87 | 1.46 | 1.83 |
| 124 | 4.25 | Cl 74% | 1.11 | 1.68 | 2.09 | 1.63 |
| 125 | 4.27 | Cl 77% | 1.33 | 1.77 | 2.25 | 1.78 |
| 126 | 4.32 | Cl 87% | 1.40 | 1.60 | 1.82 | 1.61 |
| 127 | 4.38 | Cl 70% | 1.02 | 1.75 | 2.03 | 1.60 |
| 128 | 4.40 | Cl 91% | 2.11 | 1.47 | 2.01 | 1.86 |
| 129 | 4.44 | Cl 67% | 1.17 | 2.49 | 1.32 | 1.66 |
| 130 | 4.65 | Cl 47% | 0.45 | 2.63 | 1.33 | 1.47 |
| 131 | 4.72 | Cl 45% | 1.69 | 0.76 | 1.50 | 1.32 |
| 132 | 4.76 | Cl 58% | 1.15 | 2.32 | 1.11 | 1.53 |
| 133 | 4.78 | Cl 57% | 2.14 | 1.25 | 1.68 | 1.69 |
| 134 | 4.83 | Cl 73% | 1.03 | 1.75 | 2.47 | 1.75 |
| 135 | 4.93 | Cl 42% | 3.26 | 0.39 | 0.30 | 1.32 |
| 136 | 5.06 | Cl 90% | 3.28 | 1.94 | 1.71 | 2.31 |
| 137 | 5.24 | Cl 52% | 3.05 | 0.25 | 0.53 | 1.27 |
| 138 | 5.29 | Cl 53% | 1.62 | 0.58 | 1.33 | 1.18 |
| 139 | 5.40 | Cl 41% | 3.04 | 0.47 | 0.06 | 1.19 |
| 140 | 5.42 | Cl 55% | 1.60 | 1.56 | 0.76 | 1.31 |
| 141 | 5.48 | Cl 78% | 2.07 | 1.89 | 1.95 | 1.97 |
| 142 | 5.60 | Cl 77% | 1.16 | 1.57 | 2.34 | 1.69 |
| 143 | 5.67 | Cl 63% | 0.73 | 1.42 | 2.54 | 1.56 |
| 144 | 5.79 | Cl 83% | 1.87 | 2.02 | 1.64 | 1.84 |
| 145 | 5.88 | Cl 81% | 2.11 | 1.51 | 1.49 | 1.70 |
| 146 | 5.94 | Cl 62% | 0.84 | 2.10 | 1.74 | 1.56 |
| 147 | 6.15 | Cl 53% | 0.18 | 0.99 | 2.54 | 1.24 |
| 148 | 6.23 | Cl 40% | 2.88 | 0.33 | 0.54 | 1.25 |
| 149 | 6.26 | Cl 84% | 0.98 | 1.88 | 2.44 | 1.77 |
| 150 | 6.32 | Cl 42% | 2.70 | 0.46 | 0.59 | 1.25 |
| 151 | 6.37 | Cl 71% | 1.46 | 2.16 | 1.77 | 1.80 |
| 152 | 6.44 | Cl 61% | 0.95 | 2.13 | 1.32 | 1.46 |
| 153 | 6.56 | Cl 88% | 1.37 | 1.20 | 2.09 | 1.55 |
| 154 | 6.62 | Cl 83% | 0.83 | 1.69 | 2.58 | 1.70 |
| 155 | 6.77 | Cl 84% | 4.23 | 0.14 | 0.44 | 1.60 |
| 156 | 6.81 | Cl 82% | 2.56 | 1.22 | 1.40 | 1.73 |
| 157 | 6.84 | Cl 72% | 4.85 | 0.89 | 0.59 | 2.11 |
| 158 | 6.88 | Cl 61% | 5.43 | 0.58 | 0.54 | 2.18 |
| 159 | 6.94 | Cl 80% | 1.13 | 1.59 | 2.15 | 1.62 |
| 160 | 7.01 | Cl 84% | 0.44 | 2.46 | 2.15 | 1.68 |
| 161 | 7.05 | Cl 83% | 4.35 | 0.62 | 0.11 | 1.69 |
| 162 | 7.12 | Cl 73% | 0.88 | 1.86 | 2.19 | 1.64 |
| 163 | 7.16 | Cl 77% | 0.55 | 3.05 | 1.67 | 1.76 |
| 164 | 7.32 | Cl 79% | 0.55 | 1.98 | 1.94 | 1.49 |
| 165 | 7.47 | Cl 88% | 1.16 | 1.53 | 1.39 | 1.36 |
| 166 | 7.61 | Cl 76% | 0.77 | 1.50 | 2.18 | 1.48 |
| 167 | 7.68 | Cl 74% | 0.54 | 1.46 | 2.27 | 1.43 |
| 168 | 7.73 | Cl 91% | 1.10 | 1.00 | 1.29 | 1.13 |
| 169 | 7.99 | Cl 89% | 1.01 | 1.35 | 1.12 | 1.16 |
| 170 | 8.06 | Cl 69% | 0.57 | 1.47 | 2.15 | 1.40 |
| 171 | 8.10 | Cl 59% | 2.81 | 0.37 | 0.88 | 1.35 |
| 172 | 8.13 | Cl 69% | 0.91 | 1.85 | 1.72 | 1.49 |
| 173 | 8.15 | Cl 83% | 0.90 | 1.47 | 1.29 | 1.22 |
| 174 | 8.19 | Cl 76% | 0.85 | 1.46 | 1.59 | 1.30 |
| 175 | 8.22 | Cl 71% | 1.14 | 1.58 | 1.25 | 1.32 |
| 176 | 8.32 | Cl 76% | 0.77 | 1.88 | 1.24 | 1.30 |
| 177 | 8.37 | Cl 64% | 1.10 | 1.13 | 1.67 | 1.30 |
| 178 | 8.41 | Cl 56% | 2.82 | 0.30 | 0.83 | 1.32 |
| 179 | 8.62 | Cl 58% | 0.51 | 2.23 | 1.43 | 1.39 |
| 180 | 8.73 | Cl 55% | 0.39 | 1.81 | 1.51 | 1.24 |

Over the whole mesh, with the branches numbered by frequency at each wave vector:

| Branch | Range (THz) | Mean γ | Its standard deviation | Heat capacity at 300 K (k) | Mostly |
| --- | --- | --- | --- | --- | --- |
| 1 | 0.09 to 0.77 | −1.08 | 1.50 | 0.992 | Cl 41% |
| 2 | 0.20 to 0.84 | −0.91 | 0.97 | 0.999 | Cl 40% |
| 3 | 0.33 to 0.86 | −0.89 | 0.93 | 0.999 | Rb 42% |
| 4 | 0.69 to 0.89 | −0.88 | 0.64 | 0.999 | Rb 43% |
| 5 | 0.75 to 0.94 | −0.63 | 0.66 | 0.998 | Rb 44% |
| 6 | 0.81 to 0.97 | −0.40 | 0.59 | 0.998 | Rb 44% |
| 7 | 0.87 to 1.01 | −0.09 | 0.45 | 0.998 | Rb 45% |
| 8 | 0.93 to 1.04 | 0.13 | 0.44 | 0.998 | Rb 47% |
| 9 | 0.97 to 1.08 | 0.25 | 0.41 | 0.998 | Rb 48% |
| 10 | 1.01 to 1.12 | 0.49 | 0.38 | 0.998 | Rb 50% |
| 11 | 1.03 to 1.16 | 0.59 | 0.36 | 0.997 | Rb 50% |
| 12 | 1.07 to 1.18 | 0.74 | 0.28 | 0.997 | Rb 51% |
| 13 | 1.11 to 1.19 | 0.93 | 0.28 | 0.997 | Rb 53% |
| 14 | 1.14 to 1.22 | 1.03 | 0.25 | 0.997 | Rb 54% |
| 15 | 1.18 to 1.24 | 1.04 | 0.24 | 0.997 | Rb 55% |
| 16 | 1.21 to 1.27 | 1.13 | 0.26 | 0.997 | Rb 56% |
| 17 | 1.24 to 1.29 | 1.13 | 0.22 | 0.997 | Rb 56% |
| 18 | 1.27 to 1.32 | 1.16 | 0.28 | 0.996 | Rb 57% |
| 19 | 1.29 to 1.35 | 1.17 | 0.23 | 0.996 | Rb 57% |
| 20 | 1.30 to 1.38 | 1.20 | 0.24 | 0.996 | Rb 58% |
| 21 | 1.34 to 1.40 | 1.25 | 0.22 | 0.996 | Rb 59% |
| 22 | 1.35 to 1.43 | 1.23 | 0.20 | 0.996 | Rb 60% |
| 23 | 1.38 to 1.45 | 1.28 | 0.20 | 0.996 | Rb 60% |
| 24 | 1.40 to 1.48 | 1.30 | 0.21 | 0.996 | Rb 60% |
| 25 | 1.43 to 1.50 | 1.41 | 0.24 | 0.995 | Rb 59% |
| 26 | 1.45 to 1.53 | 1.47 | 0.22 | 0.995 | Rb 59% |
| 27 | 1.48 to 1.55 | 1.53 | 0.18 | 0.995 | Rb 59% |
| 28 | 1.51 to 1.59 | 1.53 | 0.20 | 0.995 | Rb 59% |
| 29 | 1.53 to 1.61 | 1.58 | 0.22 | 0.995 | Rb 60% |
| 30 | 1.57 to 1.63 | 1.54 | 0.18 | 0.995 | Rb 58% |
| 31 | 1.59 to 1.66 | 1.55 | 0.19 | 0.994 | Rb 56% |
| 32 | 1.62 to 1.69 | 1.59 | 0.19 | 0.994 | Rb 55% |
| 33 | 1.64 to 1.72 | 1.57 | 0.19 | 0.994 | Rb 54% |
| 34 | 1.67 to 1.74 | 1.55 | 0.19 | 0.994 | Rb 51% |
| 35 | 1.70 to 1.77 | 1.58 | 0.20 | 0.994 | Rb 50% |
| 36 | 1.73 to 1.80 | 1.55 | 0.19 | 0.993 | Rb 47% |
| 37 | 1.76 to 1.83 | 1.56 | 0.18 | 0.993 | Rb 45% |
| 38 | 1.79 to 1.85 | 1.54 | 0.17 | 0.993 | Rb 44% |
| 39 | 1.81 to 1.89 | 1.54 | 0.16 | 0.993 | Rb 41% |
| 40 | 1.82 to 1.93 | 1.57 | 0.16 | 0.993 | Cl 42% |
| 41 | 1.83 to 1.95 | 1.58 | 0.16 | 0.992 | Cl 43% |
| 42 | 1.86 to 1.98 | 1.61 | 0.15 | 0.992 | Cl 46% |
| 43 | 1.88 to 2.01 | 1.61 | 0.15 | 0.992 | Cl 49% |
| 44 | 1.91 to 2.04 | 1.60 | 0.17 | 0.992 | Cl 51% |
| 45 | 1.94 to 2.08 | 1.57 | 0.17 | 0.991 | Cl 51% |
| 46 | 1.97 to 2.11 | 1.53 | 0.20 | 0.991 | Cl 51% |
| 47 | 1.99 to 2.12 | 1.55 | 0.17 | 0.991 | Cl 52% |
| 48 | 2.00 to 2.15 | 1.54 | 0.19 | 0.991 | Cl 53% |
| 49 | 2.03 to 2.17 | 1.56 | 0.19 | 0.991 | Cl 53% |
| 50 | 2.05 to 2.20 | 1.58 | 0.17 | 0.990 | Cl 53% |
| 51 | 2.08 to 2.22 | 1.61 | 0.18 | 0.990 | Cl 54% |
| 52 | 2.12 to 2.26 | 1.58 | 0.18 | 0.990 | Cl 56% |
| 53 | 2.15 to 2.28 | 1.60 | 0.18 | 0.990 | Cl 56% |
| 54 | 2.19 to 2.31 | 1.59 | 0.14 | 0.989 | Cl 56% |
| 55 | 2.21 to 2.34 | 1.61 | 0.14 | 0.989 | Cl 57% |
| 56 | 2.23 to 2.37 | 1.60 | 0.14 | 0.989 | Cl 58% |
| 57 | 2.27 to 2.39 | 1.59 | 0.16 | 0.988 | Cl 59% |
| 58 | 2.30 to 2.41 | 1.59 | 0.15 | 0.988 | Cl 60% |
| 59 | 2.33 to 2.44 | 1.59 | 0.18 | 0.988 | Cl 60% |
| 60 | 2.35 to 2.47 | 1.61 | 0.15 | 0.988 | Cl 61% |
| 61 | 2.38 to 2.50 | 1.66 | 0.16 | 0.987 | Cl 62% |
| 62 | 2.41 to 2.53 | 1.62 | 0.15 | 0.987 | Cl 62% |
| 63 | 2.43 to 2.56 | 1.63 | 0.13 | 0.987 | Cl 62% |
| 64 | 2.45 to 2.58 | 1.60 | 0.15 | 0.987 | Cl 63% |
| 65 | 2.47 to 2.61 | 1.58 | 0.12 | 0.986 | Cl 64% |
| 66 | 2.51 to 2.63 | 1.57 | 0.11 | 0.986 | Cl 64% |
| 67 | 2.53 to 2.66 | 1.57 | 0.12 | 0.986 | Cl 63% |
| 68 | 2.56 to 2.70 | 1.57 | 0.13 | 0.985 | Cl 62% |
| 69 | 2.58 to 2.73 | 1.57 | 0.12 | 0.985 | Cl 62% |
| 70 | 2.61 to 2.75 | 1.57 | 0.10 | 0.985 | Cl 62% |
| 71 | 2.64 to 2.79 | 1.56 | 0.11 | 0.984 | Cl 61% |
| 72 | 2.68 to 2.81 | 1.55 | 0.13 | 0.984 | Cl 61% |
| 73 | 2.71 to 2.86 | 1.57 | 0.13 | 0.984 | Cl 62% |
| 74 | 2.74 to 2.88 | 1.57 | 0.14 | 0.983 | Cl 61% |
| 75 | 2.77 to 2.91 | 1.59 | 0.13 | 0.983 | Cl 61% |
| 76 | 2.81 to 2.93 | 1.57 | 0.12 | 0.983 | Cl 61% |
| 77 | 2.85 to 2.96 | 1.57 | 0.13 | 0.982 | Cl 63% |
| 78 | 2.88 to 2.99 | 1.56 | 0.13 | 0.982 | Cl 62% |
| 79 | 2.92 to 3.02 | 1.54 | 0.13 | 0.981 | Cl 61% |
| 80 | 2.94 to 3.04 | 1.54 | 0.15 | 0.981 | Cl 61% |
| 81 | 2.97 to 3.06 | 1.55 | 0.14 | 0.981 | Cl 61% |
| 82 | 3.01 to 3.09 | 1.53 | 0.13 | 0.980 | Cl 63% |
| 83 | 3.03 to 3.12 | 1.57 | 0.12 | 0.980 | Cl 62% |
| 84 | 3.08 to 3.15 | 1.57 | 0.14 | 0.980 | Cl 62% |
| 85 | 3.09 to 3.17 | 1.59 | 0.14 | 0.979 | Cl 62% |
| 86 | 3.13 to 3.20 | 1.63 | 0.15 | 0.979 | Cl 63% |
| 87 | 3.15 to 3.22 | 1.64 | 0.15 | 0.979 | Cl 63% |
| 88 | 3.17 to 3.25 | 1.65 | 0.15 | 0.978 | Cl 63% |
| 89 | 3.22 to 3.28 | 1.73 | 0.16 | 0.978 | Cl 63% |
| 90 | 3.25 to 3.31 | 1.73 | 0.14 | 0.977 | Cl 61% |
| 91 | 3.27 to 3.34 | 1.74 | 0.13 | 0.977 | Cl 63% |
| 92 | 3.29 to 3.37 | 1.81 | 0.15 | 0.977 | Cl 64% |
| 93 | 3.32 to 3.39 | 1.81 | 0.14 | 0.976 | Cl 65% |
| 94 | 3.35 to 3.42 | 1.81 | 0.15 | 0.976 | Cl 65% |
| 95 | 3.40 to 3.45 | 1.82 | 0.17 | 0.975 | Cl 66% |
| 96 | 3.43 to 3.50 | 1.84 | 0.12 | 0.975 | Cl 66% |
| 97 | 3.45 to 3.52 | 1.83 | 0.13 | 0.975 | Cl 67% |
| 98 | 3.47 to 3.55 | 1.84 | 0.11 | 0.974 | Cl 67% |
| 99 | 3.51 to 3.59 | 1.85 | 0.10 | 0.974 | Cl 69% |
| 100 | 3.53 to 3.61 | 1.85 | 0.11 | 0.973 | Cl 69% |
| 101 | 3.56 to 3.64 | 1.90 | 0.12 | 0.973 | Cl 71% |
| 102 | 3.58 to 3.67 | 1.84 | 0.14 | 0.972 | Cl 71% |
| 103 | 3.62 to 3.71 | 1.85 | 0.11 | 0.972 | Cl 74% |
| 104 | 3.65 to 3.73 | 1.90 | 0.12 | 0.971 | Cl 75% |
| 105 | 3.67 to 3.76 | 1.91 | 0.11 | 0.971 | Cl 76% |
| 106 | 3.70 to 3.78 | 1.92 | 0.10 | 0.971 | Cl 76% |
| 107 | 3.72 to 3.82 | 1.89 | 0.11 | 0.970 | Cl 76% |
| 108 | 3.75 to 3.84 | 1.94 | 0.09 | 0.970 | Cl 76% |
| 109 | 3.78 to 3.87 | 1.94 | 0.08 | 0.969 | Cl 76% |
| 110 | 3.81 to 3.89 | 1.92 | 0.09 | 0.969 | Cl 77% |
| 111 | 3.82 to 3.93 | 1.88 | 0.10 | 0.969 | Cl 76% |
| 112 | 3.85 to 3.93 | 1.87 | 0.10 | 0.968 | Cl 76% |
| 113 | 3.88 to 3.97 | 1.90 | 0.10 | 0.968 | Cl 77% |
| 114 | 3.91 to 4.00 | 1.91 | 0.08 | 0.967 | Cl 77% |
| 115 | 3.93 to 4.03 | 1.85 | 0.11 | 0.967 | Cl 76% |
| 116 | 3.98 to 4.06 | 1.87 | 0.11 | 0.966 | Cl 78% |
| 117 | 4.01 to 4.10 | 1.84 | 0.11 | 0.966 | Cl 79% |
| 118 | 4.04 to 4.12 | 1.86 | 0.07 | 0.965 | Cl 80% |
| 119 | 4.08 to 4.15 | 1.85 | 0.07 | 0.965 | Cl 80% |
| 120 | 4.11 to 4.18 | 1.81 | 0.07 | 0.964 | Cl 80% |
| 121 | 4.15 to 4.21 | 1.82 | 0.08 | 0.964 | Cl 81% |
| 122 | 4.16 to 4.24 | 1.78 | 0.08 | 0.963 | Cl 80% |
| 123 | 4.20 to 4.26 | 1.77 | 0.08 | 0.963 | Cl 81% |
| 124 | 4.23 to 4.28 | 1.74 | 0.07 | 0.962 | Cl 81% |
| 125 | 4.26 to 4.32 | 1.70 | 0.08 | 0.962 | Cl 80% |
| 126 | 4.30 to 4.35 | 1.67 | 0.09 | 0.961 | Cl 79% |
| 127 | 4.32 to 4.40 | 1.67 | 0.10 | 0.960 | Cl 77% |
| 128 | 4.36 to 4.45 | 1.65 | 0.10 | 0.960 | Cl 74% |
| 129 | 4.40 to 4.53 | 1.55 | 0.10 | 0.959 | Cl 70% |
| 130 | 4.45 to 4.64 | 1.45 | 0.08 | 0.957 | Cl 66% |
| 131 | 4.48 to 4.72 | 1.42 | 0.08 | 0.956 | Cl 63% |
| 132 | 4.56 to 4.80 | 1.45 | 0.16 | 0.955 | Cl 63% |
| 133 | 4.62 to 4.87 | 1.49 | 0.24 | 0.954 | Cl 64% |
| 134 | 4.66 to 4.89 | 1.53 | 0.23 | 0.952 | Cl 65% |
| 135 | 4.77 to 4.98 | 1.57 | 0.22 | 0.951 | Cl 64% |
| 136 | 4.82 to 5.11 | 1.68 | 0.31 | 0.950 | Cl 68% |
| 137 | 4.91 to 5.24 | 1.43 | 0.17 | 0.947 | Cl 61% |
| 138 | 5.17 to 5.32 | 1.14 | 0.08 | 0.943 | Cl 53% |
| 139 | 5.27 to 5.41 | 1.29 | 0.20 | 0.941 | Cl 57% |
| 140 | 5.33 to 5.54 | 1.56 | 0.29 | 0.940 | Cl 67% |
| 141 | 5.39 to 5.58 | 1.55 | 0.31 | 0.938 | Cl 65% |
| 142 | 5.47 to 5.66 | 1.76 | 0.18 | 0.936 | Cl 71% |
| 143 | 5.60 to 5.79 | 1.68 | 0.25 | 0.934 | Cl 65% |
| 144 | 5.67 to 5.88 | 1.69 | 0.21 | 0.932 | Cl 66% |
| 145 | 5.73 to 5.96 | 1.73 | 0.23 | 0.930 | Cl 69% |
| 146 | 5.84 to 6.03 | 1.65 | 0.21 | 0.928 | Cl 64% |
| 147 | 5.94 to 6.17 | 1.49 | 0.17 | 0.926 | Cl 57% |
| 148 | 6.00 to 6.22 | 1.52 | 0.20 | 0.924 | Cl 61% |
| 149 | 6.12 to 6.30 | 1.50 | 0.12 | 0.922 | Cl 64% |
| 150 | 6.21 to 6.34 | 1.67 | 0.22 | 0.920 | Cl 69% |
| 151 | 6.27 to 6.41 | 1.70 | 0.14 | 0.918 | Cl 72% |
| 152 | 6.34 to 6.52 | 1.76 | 0.09 | 0.916 | Cl 77% |
| 153 | 6.39 to 6.62 | 1.78 | 0.07 | 0.914 | Cl 81% |
| 154 | 6.47 to 6.76 | 1.81 | 0.13 | 0.912 | Cl 78% |
| 155 | 6.55 to 6.80 | 1.85 | 0.10 | 0.910 | Cl 78% |
| 156 | 6.67 to 6.84 | 1.81 | 0.15 | 0.908 | Cl 79% |
| 157 | 6.72 to 6.87 | 1.73 | 0.10 | 0.907 | Cl 81% |
| 158 | 6.84 to 6.91 | 1.78 | 0.14 | 0.905 | Cl 79% |
| 159 | 6.92 to 7.03 | 1.62 | 0.06 | 0.902 | Cl 81% |
| 160 | 6.99 to 7.08 | 1.63 | 0.04 | 0.901 | Cl 82% |
| 161 | 7.04 to 7.16 | 1.60 | 0.05 | 0.899 | Cl 79% |
| 162 | 7.08 to 7.21 | 1.64 | 0.07 | 0.897 | Cl 73% |
| 163 | 7.17 to 7.35 | 1.61 | 0.09 | 0.895 | Cl 75% |
| 164 | 7.23 to 7.44 | 1.48 | 0.06 | 0.892 | Cl 77% |
| 165 | 7.40 to 7.56 | 1.43 | 0.04 | 0.889 | Cl 77% |
| 166 | 7.53 to 7.68 | 1.48 | 0.06 | 0.885 | Cl 74% |
| 167 | 7.65 to 7.79 | 1.49 | 0.07 | 0.882 | Cl 70% |
| 168 | 7.74 to 7.98 | 1.30 | 0.15 | 0.877 | Cl 78% |
| 169 | 7.85 to 8.08 | 1.29 | 0.10 | 0.875 | Cl 79% |
| 170 | 7.96 to 8.12 | 1.26 | 0.08 | 0.873 | Cl 79% |
| 171 | 8.06 to 8.25 | 1.33 | 0.11 | 0.869 | Cl 76% |
| 172 | 8.09 to 8.32 | 1.32 | 0.10 | 0.868 | Cl 78% |
| 173 | 8.15 to 8.41 | 1.31 | 0.07 | 0.866 | Cl 74% |
| 174 | 8.17 to 8.45 | 1.28 | 0.04 | 0.865 | Cl 75% |
| 175 | 8.22 to 8.50 | 1.30 | 0.04 | 0.863 | Cl 68% |
| 176 | 8.28 to 8.60 | 1.30 | 0.06 | 0.861 | Cl 65% |
| 177 | 8.37 to 8.67 | 1.29 | 0.04 | 0.859 | Cl 63% |
| 178 | 8.41 to 8.80 | 1.25 | 0.07 | 0.856 | Cl 58% |
| 179 | 8.52 to 8.93 | 1.23 | 0.07 | 0.852 | Cl 56% |
| 180 | 8.64 to 9.08 | 1.23 | 0.06 | 0.847 | Cl 55% |

#### Expansion to first order

Warming at a fixed cell builds up a thermal pressure, positive in compression, whose slope with temperature is Σ c·γᵢ/V over the modes, where c is a mode's heat capacity. Letting the cell yield turns that into α = S·Σ c·γ/V. At 300 K, Cv = 2.8866 k per atom and V = 29.438 Å³ per atom, so Cv/V = 1.3538 MPa/K.

| Direction | γ, weighted by heat capacity | Thermal pressure's slope (MPa/K) | α (10⁻⁶/K) |
| --- | --- | --- | --- |
| xx | 1.281 | 1.734 | 18.10 |
| yy | 1.692 | 2.290 | 31.41 |
| zz | 1.413 | 1.913 | 22.59 |
| yz | 0.255 | 0.346 | 16.50 |
| xz | −0.249 | −0.338 | −52.40 |
| xy | 0.026 | 0.035 | 15.21 |

The first three add up to a volume coefficient of 72.1×10⁻⁶/K, and the shears are engineering strains. The tensor's principal values are −9.0, 34.4, 46.7×10⁻⁶/K. Zero-point motion alone swells the static cell by 0.70% in volume. The heat capacity at constant pressure adds T·V·α·C·α, which is 0.1090 k per atom at 300 K.

| T (K) | γ = αBV/Cv | α along a (10⁻⁶/K) | along b | along c | α volume | Volume over the static one (%) | Cp (J/(K mol of atoms)) |
| --- | --- | --- | --- | --- | --- | --- | --- |
| 30 | 1.216 | 1.66 | 11.61 | 6.41 | 15.67 | 0.710 | 6.417 |
| 40 | 1.334 | 3.68 | 16.53 | 10.11 | 24.81 | 0.730 | 9.271 |
| 50 | 1.396 | 5.73 | 20.28 | 13.21 | 32.74 | 0.759 | 11.712 |
| 75 | 1.458 | 9.95 | 26.19 | 18.52 | 47.10 | 0.860 | 16.182 |
| 100 | 1.478 | 12.74 | 29.40 | 21.62 | 55.87 | 0.990 | 19.000 |
| 125 | 1.486 | 14.53 | 31.29 | 23.51 | 61.32 | 1.137 | 20.817 |
| 150 | 1.490 | 15.69 | 32.47 | 24.71 | 64.84 | 1.295 | 22.033 |
| 200 | 1.493 | 17.03 | 33.80 | 26.08 | 68.85 | 1.631 | 23.505 |
| 250 | 1.494 | 17.71 | 34.47 | 26.79 | 70.91 | 1.980 | 24.350 |
| 300 | 1.494 | 18.11 | 34.85 | 27.19 | 72.10 | 2.338 | 24.907 |
| 350 | 1.495 | 18.36 | 35.09 | 27.44 | 72.83 | 2.701 | 25.317 |
| 400 | 1.495 | 18.52 | 35.25 | 27.60 | 73.32 | 3.066 | 25.644 |
| 450 | 1.495 | 18.63 | 35.36 | 27.72 | 73.66 | 3.434 | 25.922 |
| 500 | 1.495 | 18.71 | 35.44 | 27.80 | 73.91 | 3.803 | 26.167 |
| 600 | 1.495 | 18.82 | 35.54 | 27.91 | 74.23 | 4.543 | 26.602 |

Under 30 K the mesh is too coarse for the few modes that count. By 700 K the strain from warming has passed 1.7% in the mean or 3% in one direction, and a theory of first order gives no value.

#### The quasi-harmonic approximation over volume

At each of these volumes the cell's shape and the atoms were relaxed in the static potential, and the phonons were calculated again. Energies are in meV per atom, the static one being measured from the static minimum.

| Change (%) | Volume (Å³/atom) | Static energy | Static pressure (GPa) | Lowest mode (THz) | Mean (THz) | Phonons' free energy at 0 K | 300 K | 600 K | 900 K | In the fit |
| --- | --- | --- | --- | --- | --- | --- | --- | --- | --- | --- |
| −3.5 | 28.408 | 3.34 | 1.065 | 0.10 | 3.942 | 24.45 | −48.25 | −206.56 | −404.89 | yes |
| −2.0 | 28.850 | 1.06 | 0.588 | 0.10 | 3.853 | 23.90 | −50.01 | −209.97 | −409.97 | yes |
| −1.0 | 29.144 | 0.26 | 0.287 | 0.10 | 3.794 | 23.54 | −51.22 | −212.30 | −413.45 | yes |
| 0.0 | 29.438 | 0.00 | 0.000 | 0.09 | 3.735 | 23.17 | −52.45 | −214.70 | −417.03 | yes |
| 1.0 | 29.733 | 0.25 | −0.274 | 0.10 | 3.677 | 22.81 | −53.67 | −217.08 | −420.57 | yes |
| 2.0 | 30.027 | 1.00 | −0.534 | 0.10 | 3.620 | 22.46 | −54.91 | −219.49 | −424.17 | yes |
| 3.5 | 30.469 | 2.98 | −0.899 | 0.09 | 3.535 | 21.93 | −56.84 | −223.25 | −429.78 | yes |
| 5.0 | 30.910 | 5.92 | −1.234 | 0.09 | 3.452 | 21.42 | −58.78 | −227.03 | −435.42 | yes |
| 7.0 | 31.499 | 11.22 | −1.638 | 0.08 | 3.344 | 20.75 | −61.45 | −232.26 | −443.25 | yes |
| 9.5 | 32.235 | 19.77 | −2.076 | 0.07 | 3.213 | 19.93 | −65.03 | −239.30 | −453.76 | yes |

The static energy is fitted by a third-order Birch–Murnaghan curve, which gives the calculated pressures within 0.02 GPa, and the phonons' free energy by a parabola, which misses it at 300 K by at most 0.051 meV per atom. Their sum F is least at the equilibrium volume. There B = V·∂²F/∂V², α = (∂s/∂V)/B with s the entropy, and Cp = Cv + T·V·B·α².

| T (K) | Volume (Å³/atom) | B (GPa) | α volume (10⁻⁶/K) | The same to first order | Cp (J/(K mol of atoms)) |
| --- | --- | --- | --- | --- | --- |
| 0 | 29.6432 | 27.4 | 0.0 | 0.0 | 0.000 |
| 50 | 29.6652 | 27.1 | 36.5 | 32.7 | 11.841 |
| 75 | 29.6987 | 26.9 | 52.1 | 47.1 | 16.313 |
| 100 | 29.7408 | 26.6 | 62.2 | 55.9 | 19.125 |
| 125 | 29.7896 | 26.2 | 69.1 | 61.3 | 20.935 |
| 150 | 29.8432 | 25.9 | 74.0 | 64.8 | 22.151 |
| 200 | 29.9599 | 25.2 | 81.1 | 68.8 | 23.639 |
| 250 | 30.0852 | 24.5 | 86.5 | 70.9 | 24.526 |
| 300 | 30.2201 | 23.7 | 91.3 | 72.1 | 25.152 |
| 350 | 30.3617 | 23.0 | 96.1 | 72.8 | 25.661 |
| 400 | 30.5119 | 22.2 | 101.0 | 73.3 | 26.120 |
| 450 | 30.6698 | 21.4 | 106.1 | 73.7 | 26.568 |
| 500 | 30.8372 | 20.6 | 111.8 | 73.9 | 27.029 |
| 600 | 31.2037 | 18.9 | 124.9 | 74.2 | 28.066 |
| 700 | 31.6218 | 17.1 | 141.8 | none | 29.385 |
| 800 | 32.1078 | 15.2 | 164.6 | none | 31.200 |

By 900 K the least free energy has left the volumes in the fit, and no value is given.

#### Error bars

The first-order calculation was repeated with a supercell of 180 atoms, a mesh of 6×4×4 and strains of ±1.0%. Its lowest mode is 0.11 THz. At 300 K the two runs give the following.

| Run | α along a (10⁻⁶/K) | along b | along c | α volume | γ = αBV/Cv | Static B (GPa) | Cp (J/(K mol of atoms)) | Entropy (J/(K mol of atoms)) |
| --- | --- | --- | --- | --- | --- | --- | --- | --- |
| Main | 18.11 | 34.85 | 27.19 | 72.10 | 1.49 | 28.06 | 24.91 | 42.79 |
| Repeated | 19.65 | 36.61 | 25.46 | 73.75 | 1.53 | 28.06 | 24.94 | 42.81 |

The fit over volume was repeated without an outer volume.

| Fit | B (GPa) | α volume (10⁻⁶/K) |
| --- | --- | --- |
| All volumes | 23.74 | 91.35 |
| Without the smallest | 23.74 | 91.13 |
| Without the largest | 24.06 | 89.59 |

The potential was tested against r²SCAN+rVV10 in a cell of 60 atoms of ordering F1-149, at rest and with every atom moved at random by about 0.06 Å along each axis, one way and then the opposite way. The part of the forces that changes sign is harmonic, and the part that keeps its sign is anharmonic.

| Part | DFT's rms force (eV/Å) | The potential's over DFT's, by least squares | Rms miss |
| --- | --- | --- | --- |
| Harmonic | 0.2629 | 0.99 | 4% |
| Anharmonic | 0.0540 | 1.01 | 3% |

Scaling each set of constants to match DFT gives a further row. The expansion goes as the cubic constants over the square of the harmonic ones, γ as their plain ratio, B as the harmonic ones, and the entropy as −1.5R times their logarithm.

| Value | Source | Arithmetic | Change |
| --- | --- | --- | --- |
| Volume expansion, first order (10⁻⁶/K) | supercell, mesh and strain | 73.75 − 72.10 | 1.65 |
| Volume expansion, first order (10⁻⁶/K) | the two theories | 91.35 − 72.10 | 19.25 |
| Volume expansion, first order (10⁻⁶/K) | the potential against DFT | 72.10 × (0.99²/1.01 − 1) | −2.13 |
| Volume expansion, quasi-harmonic over volume (10⁻⁶/K) | the two theories | 72.10 − 91.35 | −19.25 |
| Volume expansion, quasi-harmonic over volume (10⁻⁶/K) | the fit's range | 89.59 − 91.35 | −1.76 |
| Volume expansion, quasi-harmonic over volume (10⁻⁶/K) | the potential against DFT | 91.35 × (0.99²/1.01 − 1) | −2.70 |
| Grüneisen parameter, αBV/Cv | supercell, mesh and strain | 1.53 − 1.49 | 0.04 |
| Grüneisen parameter, αBV/Cv | the two theories | 19.25 × 0.0207, which is BV/Cv in 10⁶ K | 0.40 |
| Grüneisen parameter, αBV/Cv | the potential against DFT | 1.49 × (0.99/1.01 − 1) | −0.03 |
| Cp (J/(K mol of atoms)) | supercell, mesh and strain | 24.94 − 24.91 | 0.03 |
| Cp (J/(K mol of atoms)) | the expansion's bar | 2 × 19.44/90.18 × 0.91, which is Cp − Cv; 90.18 is the sum of the principal expansions without their signs | 0.39 |
| Vibrational entropy (J/(K mol of atoms)) | supercell, mesh and strain | 42.81 − 42.79 | 0.02 |
| Vibrational entropy (J/(K mol of atoms)) | the potential against DFT | 1.5R × ln 0.99 | −0.13 |
| Static bulk modulus (GPa) | supercell, mesh and strain | 28.06 − 28.06 | 0.00 |
| Static bulk modulus (GPa) | the potential against DFT | 28.06 × (1/0.99 − 1) | 0.28 |
| Bulk modulus, quasi-harmonic over volume (GPa) | the fit's range | 24.06 − 23.74 | 0.32 |
| Bulk modulus, quasi-harmonic over volume (GPa) | the potential against DFT | 23.74 × (1/0.99 − 1) | 0.24 |

A value's bar is the root of the sum of the squares of its changes, and at least one in the last place that is printed.

### Ordering F1-1201

The ordering (P1, 60 atoms) was taken from DFT and relaxed again in the learned potential, since phonons need a structure at rest in the forces that are used. Its volume went from 29.748 to 29.423 Å³ per atom, a change of −1.1%, and the furthest that an atom moved within the cell was 0.053 Å. The conventional cell is then a = 10.544, b = 12.836 and c = 14.990 Å, with α = 72.7°, β = 88.8° and γ = 66.5°.

The force constants come from moving each of the 60 atoms of the primitive cell by ±0.02 Å along three axes, in a supercell of 240 atoms whose shortest repeat is 18.5 Å. On a mesh of 8×6×6 wave vectors, which avoids Γ, the frequencies reach 8.95 THz and average 3.73 THz. As interpolated, the lowest is imaginary, at 0.22i THz, and the 0.01% of the modes that are imaginary or under 0.1 THz are left out of every sum.

The softest interpolated modes were calculated again in supercells that hold their wave vectors, which are given in the conventional cell's reciprocal axes.

| q | Atoms in the supercell | Lowest mode as interpolated (THz) | Calculated directly (THz) |
| --- | --- | --- | --- |
| (−1/19, 2/19, −5/19) | 1140 | 0.23i | 0.38 |
| (0, 0, 1/2) | 120 | 0.17i | 0.53 |
| (0, 1/8, −1/4) | 480 | 0.22i | 0.34 |

The mesh's modes are spread as follows, per atom of the crystal. Each mode is divided among the elements by their shares of its kinetic energy.

| Frequency (THz) | All | Cl | Ca | Sr | Rb | Cd |
| --- | --- | --- | --- | --- | --- | --- |
| 0.00 to 0.30 | 0.0020 | 0.0008 | 0.0001 | 0.0002 | 0.0007 | 0.0003 |
| 0.30 to 0.60 | 0.0145 | 0.0057 | 0.0005 | 0.0012 | 0.0057 | 0.0014 |
| 0.60 to 0.90 | 0.0802 | 0.0319 | 0.0017 | 0.0052 | 0.0365 | 0.0050 |
| 0.90 to 1.19 | 0.1503 | 0.0554 | 0.0025 | 0.0078 | 0.0757 | 0.0090 |
| 1.19 to 1.49 | 0.1763 | 0.0598 | 0.0024 | 0.0082 | 0.0963 | 0.0096 |
| 1.49 to 1.79 | 0.1892 | 0.0642 | 0.0026 | 0.0095 | 0.0985 | 0.0145 |
| 1.79 to 2.09 | 0.1736 | 0.0726 | 0.0038 | 0.0111 | 0.0661 | 0.0200 |
| 2.09 to 2.39 | 0.1888 | 0.1035 | 0.0042 | 0.0109 | 0.0497 | 0.0204 |
| 2.39 to 2.69 | 0.1771 | 0.1051 | 0.0040 | 0.0122 | 0.0375 | 0.0183 |
| 2.69 to 2.98 | 0.1650 | 0.1026 | 0.0037 | 0.0123 | 0.0293 | 0.0171 |
| 2.98 to 3.28 | 0.1792 | 0.1150 | 0.0040 | 0.0133 | 0.0300 | 0.0168 |
| 3.28 to 3.58 | 0.1883 | 0.1273 | 0.0060 | 0.0132 | 0.0286 | 0.0132 |
| 3.58 to 3.88 | 0.1742 | 0.1317 | 0.0044 | 0.0080 | 0.0212 | 0.0088 |
| 3.88 to 4.18 | 0.1380 | 0.1113 | 0.0040 | 0.0051 | 0.0107 | 0.0069 |
| 4.18 to 4.48 | 0.1317 | 0.1066 | 0.0048 | 0.0062 | 0.0075 | 0.0066 |
| 4.48 to 4.78 | 0.0705 | 0.0513 | 0.0068 | 0.0062 | 0.0020 | 0.0042 |
| 4.78 to 5.07 | 0.0602 | 0.0403 | 0.0076 | 0.0070 | 0.0009 | 0.0044 |
| 5.07 to 5.37 | 0.0727 | 0.0434 | 0.0138 | 0.0098 | 0.0008 | 0.0049 |
| 5.37 to 5.67 | 0.0581 | 0.0312 | 0.0107 | 0.0118 | 0.0005 | 0.0039 |
| 5.67 to 5.97 | 0.0566 | 0.0381 | 0.0084 | 0.0080 | 0.0003 | 0.0018 |
| 5.97 to 6.27 | 0.0604 | 0.0393 | 0.0120 | 0.0066 | 0.0002 | 0.0022 |
| 6.27 to 6.57 | 0.0462 | 0.0351 | 0.0067 | 0.0025 | 0.0001 | 0.0017 |
| 6.57 to 6.86 | 0.0604 | 0.0457 | 0.0102 | 0.0029 | 0.0001 | 0.0016 |
| 6.86 to 7.16 | 0.0382 | 0.0277 | 0.0073 | 0.0026 | 0.0001 | 0.0006 |
| 7.16 to 7.46 | 0.0722 | 0.0544 | 0.0106 | 0.0049 | 0.0001 | 0.0022 |
| 7.46 to 7.76 | 0.0810 | 0.0612 | 0.0109 | 0.0070 | 0.0002 | 0.0017 |
| 7.76 to 8.06 | 0.0623 | 0.0466 | 0.0114 | 0.0027 | 0.0002 | 0.0014 |
| 8.06 to 8.36 | 0.0567 | 0.0414 | 0.0126 | 0.0017 | 0.0002 | 0.0008 |
| 8.36 to 8.66 | 0.0494 | 0.0340 | 0.0138 | 0.0011 | 0.0002 | 0.0004 |
| 8.66 to 8.95 | 0.0264 | 0.0168 | 0.0085 | 0.0007 | 0.0001 | 0.0003 |

#### Heat capacity and entropy

With x = hν/kT, a mode adds k·x²eˣ/(eˣ − 1)² to the heat capacity, k[x/(eˣ − 1) − ln(1 − e⁻ˣ)] to the entropy, and hν/2 + kT ln(1 − e⁻ˣ) to the free energy. These are averaged over the mesh, and given per atom. The mean square frequency is 18.49 THz², which corresponds to a Debye temperature of (h/k)·√(5⟨ν²⟩/3) = 266 K.

| T (K) | Free energy (meV) | Energy (meV) | Entropy (k) | Cv (k) | Cv (J/(g K)) |
| --- | --- | --- | --- | --- | --- |
| 0 | 23.11 | 23.11 | 0.0000 | 0.0000 | 0.0000 |
| 30 | 22.78 | 23.84 | 0.4090 | 0.7730 | 0.1182 |
| 40 | 22.31 | 24.66 | 0.6791 | 1.1134 | 0.1703 |
| 50 | 21.61 | 25.74 | 0.9597 | 1.4041 | 0.2147 |
| 75 | 18.80 | 29.38 | 1.6376 | 1.9335 | 0.2957 |
| 100 | 14.61 | 33.93 | 2.2426 | 2.2626 | 0.3460 |
| 125 | 9.19 | 39.05 | 2.7715 | 2.4702 | 0.3778 |
| 150 | 2.71 | 44.52 | 3.2347 | 2.6054 | 0.3984 |
| 200 | −12.95 | 56.12 | 4.0081 | 2.7605 | 0.4221 |
| 250 | −31.62 | 68.21 | 4.6336 | 2.8408 | 0.4344 |
| 300 | −52.74 | 80.56 | 5.1560 | 2.8870 | 0.4415 |
| 350 | −75.94 | 93.06 | 5.6034 | 2.9158 | 0.4459 |
| 400 | −100.94 | 105.67 | 5.9940 | 2.9349 | 0.4488 |
| 450 | −127.53 | 118.34 | 6.3405 | 2.9482 | 0.4508 |
| 500 | −155.53 | 131.07 | 6.6517 | 2.9578 | 0.4523 |
| 600 | −215.25 | 156.62 | 7.1922 | 2.9704 | 0.4542 |
| 700 | −279.25 | 182.25 | 7.6507 | 2.9781 | 0.4554 |
| 800 | −346.93 | 207.94 | 8.0487 | 2.9831 | 0.4562 |
| 900 | −417.83 | 233.66 | 8.4003 | 2.9866 | 0.4567 |
| 1000 | −491.60 | 259.41 | 8.7151 | 2.9891 | 0.4571 |

#### Stiffness

The cell was strained by ±0.6% in each of the six Voigt directions, with shears as engineering strains, and its atoms were relaxed each time. x, y and z are the Cartesian axes in which the conventional cell's unit vectors are a = (1.000, 0.001, −0.003), b = (0.397, 0.918, 0.000), c = (0.023, 0.315, 0.949). Stresses are in GPa, and positive in tension.

| Strain | xx | yy | zz | yz | xz | xy | Energy (meV/atom) | Largest shift (Å) |
| --- | --- | --- | --- | --- | --- | --- | --- | --- |
| +xx | 0.261 | 0.111 | 0.110 | 0.004 | 0.008 | 0.002 | 0.145 | 0.035 |
| −xx | −0.270 | −0.114 | −0.113 | −0.005 | −0.007 | −0.002 | 0.150 | 0.037 |
| +yy | 0.110 | 0.257 | 0.128 | 0.011 | 0.003 | 0.000 | 0.145 | 0.027 |
| −yy | −0.114 | −0.265 | −0.132 | −0.012 | −0.002 | 0.001 | 0.145 | 0.028 |
| +zz | 0.110 | 0.127 | 0.282 | −0.007 | 0.015 | 0.000 | 0.159 | 0.019 |
| −zz | −0.114 | −0.133 | −0.291 | 0.008 | −0.016 | 0.000 | 0.162 | 0.018 |
| +yz | 0.004 | 0.011 | −0.008 | 0.076 | −0.005 | 0.008 | 0.044 | 0.018 |
| −yz | −0.005 | −0.012 | 0.007 | −0.076 | 0.004 | −0.008 | 0.044 | 0.019 |
| +xz | 0.008 | 0.002 | 0.015 | −0.005 | 0.049 | 0.010 | 0.029 | 0.017 |
| −xz | −0.007 | −0.003 | −0.015 | 0.004 | −0.048 | −0.010 | 0.029 | 0.019 |
| +xy | 0.002 | −0.001 | 0.000 | 0.008 | 0.011 | 0.058 | 0.034 | 0.014 |
| −xy | −0.002 | 0.001 | −0.001 | −0.008 | −0.010 | −0.059 | 0.035 | 0.012 |

Each column of the stiffness is the difference between two such stresses over 0.012. So C₁₁ = (0.261 − (−0.270))/0.012 = 44.3 GPa. Making the matrix symmetric and giving it the relaxed structure's symmetry changes no entry by more than 0.1 GPa.

| C (GPa) | xx | yy | zz | yz | xz | xy |
| --- | --- | --- | --- | --- | --- | --- |
| xx | 44.3 | 18.7 | 18.6 | 0.8 | 1.3 | 0.3 |
| yy | 18.7 | 43.6 | 21.6 | 1.9 | 0.4 | −0.1 |
| zz | 18.6 | 21.6 | 47.8 | −1.2 | 2.6 | 0.1 |
| yz | 0.8 | 1.9 | −1.2 | 12.7 | −0.7 | 1.3 |
| xz | 1.3 | 0.4 | 2.6 | −0.7 | 8.1 | 1.7 |
| xy | 0.3 | −0.1 | 0.1 | 1.3 | 1.7 | 9.7 |

Its least eigenvalue is 6.6 GPa, so it resists every strain. Its inverse is the compliance S, and one over the sum of S's upper left nine entries is the static bulk modulus under even pressure, 27.8 GPa.

#### Grüneisen parameters

The force constants were calculated again in each of the twelve strained cells. A mode with eigenvector e and angular frequency ω then has γᵢ = −⟨e|∂D/∂εᵢ|e⟩/(2ω²) = −∂ln ω/∂εᵢ, where D is the dynamical matrix, and its volume parameter is the mean of γ along x, y and z. The optical modes at Γ are these. Modes within 0.005 THz share their mean. No separate long-range electric term is added to the phonons, so the splitting of longitudinal from transverse optical modes is missing at Γ and rough near it.

| Mode | THz | Mostly | γ xx | γ yy | γ zz | γ volume |
| --- | --- | --- | --- | --- | --- | --- |
| 4 | 0.75 | Rb 48% | −3.52 | −0.21 | −3.58 | −2.44 |
| 5 | 0.79 | Rb 49% | −2.79 | 3.56 | −2.52 | −0.58 |
| 6 | 0.85 | Rb 49% | −3.07 | 2.06 | −3.10 | −1.37 |
| 7 | 0.87 | Rb 57% | −1.61 | 2.56 | −1.84 | −0.30 |
| 8 | 0.90 | Rb 50% | −0.11 | 0.26 | −0.69 | −0.18 |
| 9 | 0.96 | Rb 45% | 1.12 | 0.38 | −1.32 | 0.06 |
| 10 | 1.02 | Rb 58% | 2.03 | 2.51 | −0.11 | 1.47 |
| 11 | 1.05 | Rb 49% | 0.55 | 0.53 | −0.31 | 0.26 |
| 12 | 1.06 | Rb 42% | 1.16 | −0.55 | −1.14 | −0.18 |
| 13 | 1.10 | Rb 55% | 2.57 | 1.06 | 0.76 | 1.47 |
| 14 | 1.16 | Rb 52% | −0.42 | 2.31 | 0.65 | 0.85 |
| 15 | 1.20 | Rb 55% | 0.58 | 2.68 | 0.43 | 1.23 |
| 16 | 1.24 | Rb 59% | 0.58 | 2.65 | 0.04 | 1.09 |
| 17 | 1.27 | Rb 62% | 1.15 | 0.64 | 1.13 | 0.97 |
| 18 | 1.28 | Rb 45% | 0.14 | 0.77 | −0.14 | 0.26 |
| 19 | 1.30 | Rb 51% | 1.88 | 1.52 | 0.20 | 1.20 |
| 20 | 1.36 | Rb 56% | 0.46 | 2.02 | −0.09 | 0.79 |
| 21 | 1.37 | Rb 50% | 1.96 | 1.49 | 0.49 | 1.31 |
| 22 | 1.42 | Rb 55% | 2.44 | 1.29 | 0.74 | 1.49 |
| 23 | 1.42 | Rb 54% | 1.96 | 2.00 | 0.65 | 1.54 |
| 24 | 1.45 | Rb 52% | 1.38 | 1.33 | 0.41 | 1.04 |
| 25 | 1.49 | Rb 60% | 1.57 | 1.01 | 1.19 | 1.26 |
| 26 | 1.51 | Rb 52% | 1.95 | 1.61 | 1.01 | 1.52 |
| 27 | 1.54 | Rb 50% | 2.49 | 1.08 | 1.02 | 1.53 |
| 28 | 1.54 | Rb 55% | 1.40 | 1.93 | 0.92 | 1.42 |
| 29 | 1.55 | Rb 58% | 1.54 | 2.46 | 1.30 | 1.77 |
| 30 | 1.59 | Rb 43% | 1.91 | 1.53 | 1.07 | 1.50 |
| 31 | 1.62 | Rb 39% | 2.91 | 0.91 | 0.50 | 1.44 |
| 32 | 1.66 | Rb 42% | 2.32 | 1.17 | 0.80 | 1.43 |
| 33 | 1.68 | Cl 42% | 3.51 | 1.05 | 1.18 | 1.91 |
| 34 | 1.70 | Rb 55% | 1.36 | 1.36 | 0.78 | 1.17 |
| 35 | 1.71 | Rb 55% | 1.96 | 1.91 | 1.34 | 1.74 |
| 36 | 1.75 | Rb 60% | 1.44 | 2.02 | 1.33 | 1.60 |
| 37 | 1.78 | Rb 51% | 1.82 | 1.64 | 1.09 | 1.52 |
| 38 | 1.79 | Cl 43% | 1.89 | 1.99 | 1.46 | 1.78 |
| 39 | 1.86 | Rb 40% | 1.12 | 2.02 | 1.15 | 1.43 |
| 40 | 1.89 | Rb 46% | 0.72 | 2.03 | 1.12 | 1.29 |
| 41 | 1.92 | Cl 35% | 0.49 | 1.88 | 0.19 | 0.86 |
| 42 | 1.95 | Cl 54% | 0.63 | 2.33 | 0.67 | 1.21 |
| 43 | 1.97 | Rb 47% | 1.70 | 2.41 | 1.57 | 1.90 |
| 44 | 1.99 | Cl 40% | 1.17 | 1.62 | 1.35 | 1.38 |
| 45 | 2.03 | Cl 41% | 1.37 | 1.40 | 1.03 | 1.27 |
| 46 | 2.04 | Cl 44% | 1.44 | 1.81 | 1.51 | 1.58 |
| 47 | 2.08 | Cl 45% | 2.25 | 1.35 | 0.98 | 1.53 |
| 48 | 2.08 | Rb 42% | 0.90 | 2.00 | 1.00 | 1.30 |
| 49 | 2.12 | Cl 44% | 1.42 | 1.59 | 0.68 | 1.23 |
| 50 | 2.13 | Cl 54% | 1.17 | 2.29 | 1.95 | 1.80 |
| 51 | 2.14 | Rb 44% | 1.73 | 2.16 | 1.29 | 1.73 |
| 52 | 2.17 | Rb 50% | 1.20 | 1.94 | 0.79 | 1.31 |
| 53 | 2.19 | Cl 49% | 1.38 | 2.15 | 1.49 | 1.67 |
| 54 | 2.23 | Rb 42% | 1.56 | 1.55 | 1.45 | 1.52 |
| 55 | 2.25 | Cl 59% | 1.44 | 2.82 | 1.48 | 1.91 |
| 56 | 2.27 | Cl 59% | 1.12 | 2.34 | 1.27 | 1.58 |
| 57 | 2.28 | Cl 52% | 1.83 | 1.90 | 0.91 | 1.54 |
| 58 | 2.34 | Cl 58% | 0.96 | 2.39 | 1.86 | 1.73 |
| 59 | 2.35 | Cl 64% | 2.12 | 1.82 | 0.37 | 1.44 |
| 60 | 2.37 | Cl 61% | 1.18 | 2.67 | 1.32 | 1.72 |
| 61 | 2.43 | Cl 51% | 1.23 | 1.93 | 1.35 | 1.50 |
| 62 | 2.45 | Cl 64% | 1.34 | 2.93 | 1.52 | 1.93 |
| 63 | 2.47 | Cl 56% | 1.26 | 1.89 | 1.03 | 1.39 |
| 64 | 2.50 | Cl 59% | 1.58 | 1.72 | 1.88 | 1.73 |
| 65 | 2.52 | Cl 78% | 1.29 | 2.28 | 0.97 | 1.51 |
| 66 | 2.57 | Cl 71% | 1.50 | 2.03 | 1.60 | 1.71 |
| 67 | 2.59 | Cl 51% | 1.11 | 1.78 | 1.53 | 1.47 |
| 68 | 2.60 | Cl 59% | 1.44 | 2.21 | 1.40 | 1.68 |
| 69 | 2.65 | Cl 76% | 1.56 | 2.31 | 1.23 | 1.70 |
| 70 | 2.67 | Cl 70% | 1.71 | 2.13 | 1.37 | 1.73 |
| 71 | 2.73 | Cl 68% | 0.99 | 2.08 | 1.54 | 1.54 |
| 72 | 2.75 | Cl 65% | 1.52 | 2.16 | 1.68 | 1.79 |
| 73 | 2.76 | Cl 67% | 1.90 | 1.66 | 1.84 | 1.80 |
| 74 | 2.78 | Cl 57% | 1.42 | 1.56 | 1.72 | 1.57 |
| 75 | 2.80 | Cl 69% | 2.52 | 1.60 | 1.76 | 1.96 |
| 76 | 2.84 | Cl 63% | 0.83 | 1.83 | 2.10 | 1.59 |
| 77 | 2.86 | Cl 60% | 1.46 | 2.29 | 2.00 | 1.92 |
| 78 | 2.89 | Cl 55% | 1.63 | 1.89 | 1.13 | 1.55 |
| 79 | 2.92 | Cl 69% | 2.04 | 1.27 | 1.80 | 1.70 |
| 80 | 2.96 | Cl 68% | 1.72 | 0.96 | 1.37 | 1.35 |
| 81 | 2.97 | Cl 74% | 1.76 | 1.43 | 2.03 | 1.74 |
| 82 | 3.01 | Cl 64% | 1.61 | 1.43 | 1.73 | 1.59 |
| 83 | 3.03 | Cl 68% | 2.43 | 1.65 | 1.64 | 1.90 |
| 84 | 3.07 | Cl 64% | 1.69 | 1.48 | 1.24 | 1.47 |
| 85 | 3.09 | Cl 61% | 2.15 | 1.46 | 2.19 | 1.93 |
| 86 | 3.13 | Cl 64% | 1.64 | 1.71 | 1.67 | 1.68 |
| 87 | 3.17 | Cl 68% | 1.63 | 1.69 | 1.95 | 1.76 |
| 88 | 3.21 | Cl 74% | 1.64 | 1.64 | 1.82 | 1.70 |
| 89 | 3.22 | Cl 68% | 1.69 | 1.78 | 2.07 | 1.85 |
| 90 | 3.26 | Cl 64% | 1.99 | 1.73 | 1.99 | 1.90 |
| 91 | 3.27 | Cl 71% | 1.50 | 1.84 | 2.20 | 1.84 |
| 92 | 3.30 | Cl 68% | 1.34 | 1.46 | 2.14 | 1.64 |
| 93 | 3.35 | Cl 68% | 2.20 | 1.98 | 2.44 | 2.21 |
| 94 | 3.37 | Cl 74% | 1.20 | 1.88 | 2.02 | 1.70 |
| 95 | 3.38 | Cl 71% | 1.61 | 1.95 | 2.15 | 1.90 |
| 96 | 3.45 | Cl 80% | 1.62 | 1.66 | 1.96 | 1.75 |
| 97 | 3.46 | Cl 72% | 1.54 | 1.50 | 2.60 | 1.88 |
| 98 | 3.47 | Cl 60% | 1.72 | 2.00 | 2.65 | 2.13 |
| 99 | 3.51 | Cl 69% | 1.72 | 1.87 | 2.19 | 1.93 |
| 100 | 3.53 | Cl 72% | 1.44 | 1.93 | 2.06 | 1.81 |
| 101 | 3.55 | Cl 74% | 1.43 | 2.23 | 2.41 | 2.02 |
| 102 | 3.59 | Cl 69% | 1.64 | 1.83 | 2.67 | 2.05 |
| 103 | 3.60 | Cl 72% | 1.62 | 2.28 | 2.22 | 2.04 |
| 104 | 3.61 | Cl 75% | 1.43 | 2.09 | 2.15 | 1.89 |
| 105 | 3.64 | Cl 74% | 1.76 | 2.14 | 2.06 | 1.99 |
| 106 | 3.69 | Cl 73% | 1.31 | 1.76 | 1.94 | 1.67 |
| 107 | 3.72 | Cl 80% | 1.28 | 1.88 | 2.07 | 1.75 |
| 108 | 3.72 | Cl 78% | 1.28 | 1.88 | 2.07 | 1.75 |
| 109 | 3.73 | Cl 78% | 1.75 | 2.17 | 2.30 | 2.07 |
| 110 | 3.75 | Cl 80% | 2.03 | 2.16 | 2.34 | 2.18 |
| 111 | 3.79 | Cl 74% | 1.99 | 2.08 | 2.17 | 2.08 |
| 112 | 3.82 | Cl 73% | 1.63 | 1.91 | 2.37 | 1.97 |
| 113 | 3.87 | Cl 81% | 1.91 | 2.07 | 2.05 | 2.01 |
| 114 | 3.94 | Cl 80% | 2.16 | 1.99 | 1.95 | 2.03 |
| 115 | 3.95 | Cl 70% | 2.15 | 1.43 | 1.66 | 1.74 |
| 116 | 3.97 | Cl 81% | 1.74 | 1.97 | 2.03 | 1.91 |
| 117 | 4.02 | Cl 85% | 1.90 | 1.70 | 2.13 | 1.91 |
| 118 | 4.07 | Cl 86% | 2.09 | 1.70 | 2.39 | 2.06 |
| 119 | 4.10 | Cl 90% | 1.16 | 1.95 | 2.15 | 1.75 |
| 120 | 4.14 | Cl 81% | 1.26 | 1.79 | 2.13 | 1.73 |
| 121 | 4.18 | Cl 84% | 2.08 | 1.83 | 2.11 | 2.01 |
| 122 | 4.22 | Cl 86% | 2.14 | 1.89 | 1.67 | 1.90 |
| 123 | 4.23 | Cl 85% | 1.37 | 1.73 | 2.04 | 1.72 |
| 124 | 4.26 | Cl 84% | 1.55 | 1.35 | 1.89 | 1.60 |
| 125 | 4.30 | Cl 82% | 1.97 | 1.66 | 1.61 | 1.75 |
| 126 | 4.33 | Cl 79% | 1.37 | 1.41 | 1.66 | 1.48 |
| 127 | 4.37 | Cl 82% | 1.73 | 1.41 | 1.74 | 1.63 |
| 128 | 4.43 | Cl 82% | 1.83 | 1.48 | 2.19 | 1.84 |
| 129 | 4.52 | Cl 88% | 2.93 | 2.45 | 1.75 | 2.38 |
| 130 | 4.58 | Cl 67% | 0.78 | 2.11 | 1.53 | 1.48 |
| 131 | 4.72 | Cl 67% | 1.34 | 2.44 | 1.29 | 1.69 |
| 132 | 4.80 | Cl 72% | 1.15 | 1.62 | 2.60 | 1.79 |
| 133 | 4.91 | Cl 70% | 1.12 | 1.86 | 2.82 | 1.93 |
| 134 | 4.99 | Cl 63% | 0.83 | 1.78 | 1.59 | 1.40 |
| 135 | 5.05 | Cl 53% | 0.23 | 0.79 | 2.33 | 1.12 |
| 136 | 5.16 | Cl 58% | 0.90 | 1.87 | 1.45 | 1.41 |
| 137 | 5.23 | Cl 49% | 3.71 | 0.33 | 0.08 | 1.37 |
| 138 | 5.26 | Cl 58% | 0.54 | 2.25 | 1.24 | 1.34 |
| 139 | 5.36 | Cl 41% | 1.68 | 0.58 | 1.51 | 1.26 |
| 140 | 5.47 | Cl 52% | 1.45 | 1.85 | 1.40 | 1.57 |
| 141 | 5.50 | Cl 45% | 2.63 | 1.11 | 0.44 | 1.39 |
| 142 | 5.59 | Cl 79% | 2.18 | 1.97 | 1.54 | 1.90 |
| 143 | 5.71 | Sr 54% | 3.25 | 0.17 | 0.59 | 1.34 |
| 144 | 5.78 | Cl 77% | 2.01 | 1.90 | 1.51 | 1.81 |
| 145 | 5.86 | Cl 68% | 0.99 | 1.49 | 2.56 | 1.68 |
| 146 | 5.96 | Cl 81% | 3.24 | 1.06 | 1.33 | 1.88 |
| 147 | 5.99 | Cl 40% | 2.14 | 0.27 | 0.51 | 0.97 |
| 148 | 6.00 | Cl 77% | 3.07 | 1.21 | 1.50 | 1.93 |
| 149 | 6.10 | Cl 59% | 0.93 | 1.74 | 1.45 | 1.37 |
| 150 | 6.22 | Cl 39% | 2.94 | 0.02 | 0.28 | 1.08 |
| 151 | 6.26 | Cl 67% | 0.95 | 2.46 | 2.25 | 1.89 |
| 152 | 6.39 | Cl 80% | 1.25 | 2.16 | 2.14 | 1.85 |
| 153 | 6.50 | Cl 80% | 0.84 | 1.48 | 2.98 | 1.77 |
| 154 | 6.59 | Cl 86% | 1.05 | 1.44 | 2.43 | 1.64 |
| 155 | 6.70 | Cl 78% | 1.15 | 1.72 | 1.74 | 1.54 |
| 156 | 6.72 | Cl 76% | 0.80 | 1.79 | 3.03 | 1.87 |
| 157 | 7.03 | Cl 81% | 0.66 | 1.81 | 2.21 | 1.56 |
| 158 | 7.07 | Cl 58% | 4.17 | 1.46 | 0.23 | 1.95 |
| 159 | 7.09 | Cl 80% | 2.14 | 1.19 | 1.16 | 1.50 |
| 160 | 7.13 | Cl 65% | 5.44 | 0.67 | 0.69 | 2.26 |
| 161 | 7.21 | Cl 79% | 0.67 | 1.94 | 1.89 | 1.50 |
| 162 | 7.33 | Cl 80% | 0.56 | 1.60 | 1.98 | 1.38 |
| 163 | 7.37 | Cl 69% | 0.38 | 2.03 | 2.26 | 1.55 |
| 164 | 7.43 | Cl 76% | 0.52 | 2.18 | 2.08 | 1.59 |
| 165 | 7.50 | Cl 81% | 0.81 | 2.12 | 1.36 | 1.43 |
| 166 | 7.53 | Cl 77% | 1.32 | 1.26 | 1.51 | 1.37 |
| 167 | 7.56 | Cl 77% | 1.64 | 1.20 | 1.18 | 1.34 |
| 168 | 7.64 | Cl 90% | 1.38 | 0.69 | 1.33 | 1.14 |
| 169 | 7.74 | Cl 82% | 0.82 | 1.39 | 1.31 | 1.18 |
| 170 | 7.80 | Cl 59% | 0.10 | 2.24 | 2.18 | 1.51 |
| 171 | 7.90 | Cl 81% | 0.75 | 1.61 | 1.49 | 1.28 |
| 172 | 7.97 | Cl 53% | 2.76 | 0.21 | 0.26 | 1.08 |
| 173 | 8.01 | Cl 81% | 0.69 | 1.36 | 1.45 | 1.17 |
| 174 | 8.06 | Cl 77% | 0.63 | 1.43 | 1.61 | 1.22 |
| 175 | 8.15 | Cl 64% | 1.38 | 0.86 | 1.61 | 1.28 |
| 176 | 8.25 | Cl 76% | 1.42 | 1.15 | 1.21 | 1.26 |
| 177 | 8.29 | Cl 77% | 1.89 | 1.00 | 1.02 | 1.30 |
| 178 | 8.43 | Cl 70% | 0.59 | 1.34 | 1.86 | 1.26 |
| 179 | 8.47 | Cl 74% | 0.71 | 1.60 | 1.65 | 1.32 |
| 180 | 8.63 | Cl 63% | 0.37 | 1.51 | 1.86 | 1.25 |

Over the whole mesh, with the branches numbered by frequency at each wave vector:

| Branch | Range (THz) | Mean γ | Its standard deviation | Heat capacity at 300 K (k) | Mostly |
| --- | --- | --- | --- | --- | --- |
| 1 | 0.22i to 0.71 | −1.58 | 1.14 | 0.979 | Rb 42% |
| 2 | 0.20 to 0.81 | −0.64 | 0.69 | 0.999 | Rb 42% |
| 3 | 0.31 to 0.86 | −0.53 | 0.65 | 0.999 | Rb 43% |
| 4 | 0.67 to 0.90 | −0.48 | 0.55 | 0.999 | Rb 45% |
| 5 | 0.75 to 0.93 | −0.13 | 0.39 | 0.999 | Rb 46% |
| 6 | 0.80 to 0.96 | 0.06 | 0.38 | 0.998 | Rb 47% |
| 7 | 0.85 to 0.98 | 0.13 | 0.34 | 0.998 | Rb 48% |
| 8 | 0.91 to 1.01 | 0.31 | 0.35 | 0.998 | Rb 48% |
| 9 | 0.95 to 1.03 | 0.50 | 0.30 | 0.998 | Rb 49% |
| 10 | 0.98 to 1.07 | 0.61 | 0.33 | 0.998 | Rb 50% |
| 11 | 1.03 to 1.10 | 0.75 | 0.33 | 0.998 | Rb 50% |
| 12 | 1.06 to 1.13 | 0.86 | 0.33 | 0.997 | Rb 51% |
| 13 | 1.08 to 1.16 | 0.99 | 0.26 | 0.997 | Rb 52% |
| 14 | 1.11 to 1.19 | 1.01 | 0.27 | 0.997 | Rb 53% |
| 15 | 1.16 to 1.22 | 1.05 | 0.26 | 0.997 | Rb 54% |
| 16 | 1.17 to 1.26 | 1.08 | 0.28 | 0.997 | Rb 53% |
| 17 | 1.21 to 1.29 | 1.16 | 0.26 | 0.997 | Rb 54% |
| 18 | 1.23 to 1.31 | 1.11 | 0.23 | 0.997 | Rb 54% |
| 19 | 1.26 to 1.33 | 1.16 | 0.26 | 0.996 | Rb 53% |
| 20 | 1.29 to 1.37 | 1.16 | 0.23 | 0.996 | Rb 55% |
| 21 | 1.32 to 1.39 | 1.21 | 0.23 | 0.996 | Rb 55% |
| 22 | 1.35 to 1.42 | 1.27 | 0.20 | 0.996 | Rb 55% |
| 23 | 1.38 to 1.45 | 1.30 | 0.20 | 0.996 | Rb 56% |
| 24 | 1.40 to 1.47 | 1.33 | 0.20 | 0.996 | Rb 55% |
| 25 | 1.44 to 1.50 | 1.37 | 0.19 | 0.995 | Rb 55% |
| 26 | 1.47 to 1.52 | 1.36 | 0.17 | 0.995 | Rb 56% |
| 27 | 1.49 to 1.54 | 1.37 | 0.15 | 0.995 | Rb 55% |
| 28 | 1.52 to 1.58 | 1.42 | 0.16 | 0.995 | Rb 53% |
| 29 | 1.54 to 1.60 | 1.46 | 0.17 | 0.995 | Rb 53% |
| 30 | 1.56 to 1.62 | 1.47 | 0.18 | 0.995 | Rb 53% |
| 31 | 1.59 to 1.65 | 1.52 | 0.16 | 0.994 | Rb 52% |
| 32 | 1.62 to 1.68 | 1.51 | 0.16 | 0.994 | Rb 53% |
| 33 | 1.64 to 1.71 | 1.50 | 0.17 | 0.994 | Rb 52% |
| 34 | 1.67 to 1.74 | 1.51 | 0.17 | 0.994 | Rb 52% |
| 35 | 1.69 to 1.77 | 1.50 | 0.15 | 0.994 | Rb 50% |
| 36 | 1.72 to 1.79 | 1.49 | 0.17 | 0.993 | Rb 49% |
| 37 | 1.73 to 1.82 | 1.52 | 0.19 | 0.993 | Rb 48% |
| 38 | 1.77 to 1.85 | 1.50 | 0.19 | 0.993 | Rb 45% |
| 39 | 1.80 to 1.88 | 1.46 | 0.19 | 0.993 | Rb 41% |
| 40 | 1.82 to 1.91 | 1.41 | 0.18 | 0.993 | Cl 40% |
| 41 | 1.85 to 1.94 | 1.39 | 0.19 | 0.992 | Cl 41% |
| 42 | 1.86 to 1.97 | 1.44 | 0.17 | 0.992 | Cl 41% |
| 43 | 1.90 to 2.02 | 1.46 | 0.16 | 0.992 | Cl 42% |
| 44 | 1.92 to 2.05 | 1.49 | 0.17 | 0.992 | Cl 43% |
| 45 | 1.94 to 2.07 | 1.51 | 0.17 | 0.991 | Cl 45% |
| 46 | 1.98 to 2.10 | 1.52 | 0.17 | 0.991 | Cl 47% |
| 47 | 2.00 to 2.14 | 1.57 | 0.18 | 0.991 | Cl 49% |
| 48 | 2.02 to 2.16 | 1.60 | 0.19 | 0.991 | Cl 50% |
| 49 | 2.04 to 2.19 | 1.61 | 0.18 | 0.990 | Cl 51% |
| 50 | 2.07 to 2.22 | 1.61 | 0.19 | 0.990 | Cl 51% |
| 51 | 2.09 to 2.24 | 1.61 | 0.19 | 0.990 | Cl 53% |
| 52 | 2.11 to 2.26 | 1.63 | 0.18 | 0.990 | Cl 54% |
| 53 | 2.15 to 2.31 | 1.61 | 0.17 | 0.989 | Cl 55% |
| 54 | 2.16 to 2.32 | 1.64 | 0.18 | 0.989 | Cl 55% |
| 55 | 2.20 to 2.35 | 1.67 | 0.15 | 0.989 | Cl 56% |
| 56 | 2.22 to 2.37 | 1.71 | 0.19 | 0.989 | Cl 57% |
| 57 | 2.26 to 2.39 | 1.71 | 0.20 | 0.988 | Cl 56% |
| 58 | 2.29 to 2.42 | 1.72 | 0.15 | 0.988 | Cl 57% |
| 59 | 2.32 to 2.46 | 1.72 | 0.16 | 0.988 | Cl 58% |
| 60 | 2.35 to 2.47 | 1.71 | 0.15 | 0.988 | Cl 58% |
| 61 | 2.37 to 2.51 | 1.72 | 0.14 | 0.987 | Cl 58% |
| 62 | 2.40 to 2.53 | 1.71 | 0.14 | 0.987 | Cl 58% |
| 63 | 2.43 to 2.57 | 1.72 | 0.15 | 0.987 | Cl 60% |
| 64 | 2.45 to 2.59 | 1.72 | 0.15 | 0.987 | Cl 59% |
| 65 | 2.49 to 2.62 | 1.74 | 0.14 | 0.986 | Cl 60% |
| 66 | 2.53 to 2.64 | 1.72 | 0.14 | 0.986 | Cl 59% |
| 67 | 2.54 to 2.67 | 1.71 | 0.14 | 0.986 | Cl 60% |
| 68 | 2.57 to 2.70 | 1.70 | 0.14 | 0.985 | Cl 59% |
| 69 | 2.60 to 2.73 | 1.69 | 0.12 | 0.985 | Cl 61% |
| 70 | 2.64 to 2.76 | 1.71 | 0.14 | 0.985 | Cl 61% |
| 71 | 2.68 to 2.79 | 1.69 | 0.13 | 0.984 | Cl 63% |
| 72 | 2.71 to 2.82 | 1.66 | 0.12 | 0.984 | Cl 63% |
| 73 | 2.74 to 2.86 | 1.70 | 0.12 | 0.984 | Cl 63% |
| 74 | 2.77 to 2.88 | 1.70 | 0.11 | 0.983 | Cl 62% |
| 75 | 2.79 to 2.91 | 1.72 | 0.13 | 0.983 | Cl 61% |
| 76 | 2.82 to 2.93 | 1.70 | 0.10 | 0.983 | Cl 62% |
| 77 | 2.85 to 2.97 | 1.71 | 0.12 | 0.982 | Cl 62% |
| 78 | 2.89 to 2.99 | 1.73 | 0.12 | 0.982 | Cl 63% |
| 79 | 2.91 to 3.02 | 1.73 | 0.12 | 0.981 | Cl 65% |
| 80 | 2.95 to 3.04 | 1.70 | 0.11 | 0.981 | Cl 64% |
| 81 | 2.96 to 3.06 | 1.70 | 0.12 | 0.981 | Cl 65% |
| 82 | 3.00 to 3.08 | 1.69 | 0.12 | 0.980 | Cl 64% |
| 83 | 3.03 to 3.11 | 1.69 | 0.13 | 0.980 | Cl 63% |
| 84 | 3.06 to 3.14 | 1.67 | 0.11 | 0.980 | Cl 63% |
| 85 | 3.09 to 3.16 | 1.74 | 0.10 | 0.979 | Cl 64% |
| 86 | 3.12 to 3.19 | 1.73 | 0.11 | 0.979 | Cl 64% |
| 87 | 3.15 to 3.22 | 1.76 | 0.11 | 0.979 | Cl 64% |
| 88 | 3.18 to 3.25 | 1.74 | 0.12 | 0.978 | Cl 65% |
| 89 | 3.21 to 3.29 | 1.74 | 0.13 | 0.978 | Cl 65% |
| 90 | 3.24 to 3.33 | 1.76 | 0.12 | 0.977 | Cl 65% |
| 91 | 3.26 to 3.34 | 1.79 | 0.12 | 0.977 | Cl 64% |
| 92 | 3.30 to 3.36 | 1.86 | 0.11 | 0.977 | Cl 65% |
| 93 | 3.33 to 3.39 | 1.88 | 0.11 | 0.976 | Cl 66% |
| 94 | 3.35 to 3.41 | 1.85 | 0.10 | 0.976 | Cl 65% |
| 95 | 3.39 to 3.44 | 1.84 | 0.12 | 0.976 | Cl 67% |
| 96 | 3.41 to 3.46 | 1.83 | 0.10 | 0.975 | Cl 68% |
| 97 | 3.44 to 3.48 | 1.83 | 0.10 | 0.975 | Cl 69% |
| 98 | 3.46 to 3.51 | 1.83 | 0.11 | 0.975 | Cl 69% |
| 99 | 3.48 to 3.54 | 1.84 | 0.10 | 0.974 | Cl 69% |
| 100 | 3.51 to 3.57 | 1.83 | 0.11 | 0.974 | Cl 70% |
| 101 | 3.53 to 3.59 | 1.83 | 0.10 | 0.973 | Cl 71% |
| 102 | 3.57 to 3.62 | 1.80 | 0.10 | 0.973 | Cl 73% |
| 103 | 3.59 to 3.65 | 1.83 | 0.10 | 0.972 | Cl 74% |
| 104 | 3.61 to 3.68 | 1.84 | 0.10 | 0.972 | Cl 73% |
| 105 | 3.64 to 3.71 | 1.85 | 0.12 | 0.972 | Cl 74% |
| 106 | 3.67 to 3.74 | 1.87 | 0.12 | 0.971 | Cl 76% |
| 107 | 3.70 to 3.78 | 1.89 | 0.14 | 0.971 | Cl 76% |
| 108 | 3.72 to 3.82 | 1.91 | 0.14 | 0.970 | Cl 77% |
| 109 | 3.74 to 3.84 | 1.95 | 0.11 | 0.970 | Cl 77% |
| 110 | 3.76 to 3.87 | 1.95 | 0.12 | 0.969 | Cl 78% |
| 111 | 3.78 to 3.90 | 1.90 | 0.11 | 0.969 | Cl 77% |
| 112 | 3.82 to 3.93 | 1.91 | 0.14 | 0.969 | Cl 78% |
| 113 | 3.86 to 3.99 | 1.85 | 0.12 | 0.968 | Cl 78% |
| 114 | 3.91 to 4.01 | 1.81 | 0.10 | 0.967 | Cl 79% |
| 115 | 3.94 to 4.04 | 1.78 | 0.07 | 0.967 | Cl 80% |
| 116 | 3.98 to 4.10 | 1.75 | 0.08 | 0.966 | Cl 81% |
| 117 | 4.00 to 4.13 | 1.75 | 0.09 | 0.965 | Cl 83% |
| 118 | 4.07 to 4.16 | 1.81 | 0.09 | 0.965 | Cl 82% |
| 119 | 4.09 to 4.19 | 1.77 | 0.10 | 0.964 | Cl 82% |
| 120 | 4.12 to 4.24 | 1.76 | 0.11 | 0.964 | Cl 81% |
| 121 | 4.17 to 4.25 | 1.75 | 0.13 | 0.963 | Cl 81% |
| 122 | 4.18 to 4.28 | 1.72 | 0.09 | 0.963 | Cl 83% |
| 123 | 4.21 to 4.30 | 1.68 | 0.08 | 0.962 | Cl 82% |
| 124 | 4.25 to 4.33 | 1.64 | 0.07 | 0.962 | Cl 81% |
| 125 | 4.30 to 4.38 | 1.68 | 0.07 | 0.961 | Cl 81% |
| 126 | 4.32 to 4.41 | 1.62 | 0.10 | 0.960 | Cl 80% |
| 127 | 4.36 to 4.47 | 1.65 | 0.12 | 0.960 | Cl 78% |
| 128 | 4.41 to 4.55 | 1.73 | 0.20 | 0.959 | Cl 79% |
| 129 | 4.45 to 4.59 | 1.78 | 0.28 | 0.957 | Cl 77% |
| 130 | 4.53 to 4.66 | 1.72 | 0.23 | 0.956 | Cl 73% |
| 131 | 4.60 to 4.73 | 1.55 | 0.17 | 0.955 | Cl 71% |
| 132 | 4.66 to 4.84 | 1.58 | 0.14 | 0.953 | Cl 71% |
| 133 | 4.73 to 4.91 | 1.66 | 0.25 | 0.952 | Cl 71% |
| 134 | 4.83 to 5.03 | 1.53 | 0.17 | 0.950 | Cl 63% |
| 135 | 4.88 to 5.13 | 1.51 | 0.16 | 0.948 | Cl 64% |
| 136 | 4.98 to 5.19 | 1.48 | 0.15 | 0.947 | Cl 61% |
| 137 | 5.00 to 5.25 | 1.45 | 0.17 | 0.946 | Cl 60% |
| 138 | 5.07 to 5.32 | 1.38 | 0.13 | 0.944 | Cl 61% |
| 139 | 5.11 to 5.41 | 1.45 | 0.14 | 0.943 | Cl 57% |
| 140 | 5.20 to 5.49 | 1.32 | 0.16 | 0.941 | Cl 55% |
| 141 | 5.24 to 5.53 | 1.42 | 0.17 | 0.940 | Cl 55% |
| 142 | 5.30 to 5.64 | 1.50 | 0.20 | 0.938 | Cl 58% |
| 143 | 5.37 to 5.72 | 1.42 | 0.21 | 0.936 | Cl 54% |
| 144 | 5.46 to 5.84 | 1.49 | 0.32 | 0.935 | Cl 61% |
| 145 | 5.58 to 5.94 | 1.76 | 0.25 | 0.932 | Cl 70% |
| 146 | 5.76 to 5.97 | 1.73 | 0.24 | 0.930 | Cl 71% |
| 147 | 5.87 to 6.00 | 1.58 | 0.21 | 0.928 | Cl 66% |
| 148 | 5.93 to 6.07 | 1.52 | 0.15 | 0.926 | Cl 62% |
| 149 | 5.99 to 6.15 | 1.77 | 0.24 | 0.925 | Cl 67% |
| 150 | 6.09 to 6.27 | 1.66 | 0.29 | 0.923 | Cl 63% |
| 151 | 6.20 to 6.35 | 1.87 | 0.16 | 0.920 | Cl 71% |
| 152 | 6.27 to 6.46 | 1.89 | 0.10 | 0.917 | Cl 76% |
| 153 | 6.45 to 6.58 | 1.86 | 0.12 | 0.914 | Cl 78% |
| 154 | 6.50 to 6.68 | 1.92 | 0.09 | 0.912 | Cl 77% |
| 155 | 6.57 to 6.80 | 1.74 | 0.20 | 0.910 | Cl 77% |
| 156 | 6.67 to 6.85 | 1.77 | 0.24 | 0.908 | Cl 75% |
| 157 | 6.79 to 7.06 | 1.70 | 0.19 | 0.905 | Cl 71% |
| 158 | 6.82 to 7.11 | 1.80 | 0.21 | 0.904 | Cl 70% |
| 159 | 6.98 to 7.15 | 1.65 | 0.23 | 0.901 | Cl 76% |
| 160 | 7.12 to 7.26 | 1.50 | 0.07 | 0.896 | Cl 76% |
| 161 | 7.22 to 7.33 | 1.50 | 0.04 | 0.894 | Cl 75% |
| 162 | 7.28 to 7.42 | 1.48 | 0.05 | 0.893 | Cl 76% |
| 163 | 7.34 to 7.45 | 1.48 | 0.06 | 0.891 | Cl 75% |
| 164 | 7.41 to 7.51 | 1.53 | 0.08 | 0.889 | Cl 75% |
| 165 | 7.47 to 7.54 | 1.49 | 0.07 | 0.888 | Cl 75% |
| 166 | 7.50 to 7.61 | 1.40 | 0.10 | 0.887 | Cl 72% |
| 167 | 7.55 to 7.68 | 1.28 | 0.04 | 0.885 | Cl 78% |
| 168 | 7.63 to 7.80 | 1.28 | 0.06 | 0.883 | Cl 77% |
| 169 | 7.71 to 7.84 | 1.23 | 0.06 | 0.881 | Cl 77% |
| 170 | 7.79 to 7.90 | 1.35 | 0.07 | 0.878 | Cl 71% |
| 171 | 7.85 to 8.03 | 1.26 | 0.05 | 0.876 | Cl 79% |
| 172 | 7.93 to 8.14 | 1.30 | 0.05 | 0.873 | Cl 76% |
| 173 | 7.97 to 8.26 | 1.23 | 0.06 | 0.871 | Cl 73% |
| 174 | 8.05 to 8.34 | 1.16 | 0.04 | 0.868 | Cl 72% |
| 175 | 8.08 to 8.48 | 1.20 | 0.05 | 0.866 | Cl 72% |
| 176 | 8.23 to 8.58 | 1.23 | 0.06 | 0.862 | Cl 71% |
| 177 | 8.29 to 8.69 | 1.21 | 0.06 | 0.860 | Cl 69% |
| 178 | 8.35 to 8.81 | 1.25 | 0.05 | 0.857 | Cl 68% |
| 179 | 8.41 to 8.86 | 1.26 | 0.06 | 0.855 | Cl 69% |
| 180 | 8.52 to 8.95 | 1.19 | 0.05 | 0.851 | Cl 61% |

#### Expansion to first order

Warming at a fixed cell builds up a thermal pressure, positive in compression, whose slope with temperature is Σ c·γᵢ/V over the modes, where c is a mode's heat capacity. Letting the cell yield turns that into α = S·Σ c·γ/V. At 300 K, Cv = 2.8870 k per atom and V = 29.423 Å³ per atom, so Cv/V = 1.3547 MPa/K.

| Direction | γ, weighted by heat capacity | Thermal pressure's slope (MPa/K) | α (10⁻⁶/K) |
| --- | --- | --- | --- |
| xx | 1.399 | 1.896 | 22.29 |
| yy | 1.694 | 2.294 | 34.86 |
| zz | 1.356 | 1.838 | 17.79 |
| yz | 0.163 | 0.221 | 4.81 |
| xz | −0.308 | −0.417 | −69.78 |
| xy | 0.178 | 0.241 | 36.24 |

The first three add up to a volume coefficient of 74.9×10⁻⁶/K, and the shears are engineering strains. The tensor's principal values are −18.8, 33.0, 60.8×10⁻⁶/K. Zero-point motion alone swells the static cell by 0.71% in volume. The heat capacity at constant pressure adds T·V·α·C·α, which is 0.1239 k per atom at 300 K.

| T (K) | γ = αBV/Cv | α along a (10⁻⁶/K) | along b | along c | α volume | Volume over the static one (%) | Cp (J/(K mol of atoms)) |
| --- | --- | --- | --- | --- | --- | --- | --- |
| 30 | 1.321 | 3.83 | 19.28 | 1.16 | 17.23 | 0.724 | 6.441 |
| 40 | 1.420 | 6.79 | 25.26 | 3.85 | 26.69 | 0.746 | 9.290 |
| 50 | 1.471 | 9.41 | 29.73 | 6.39 | 34.86 | 0.777 | 11.732 |
| 75 | 1.520 | 14.22 | 36.59 | 11.18 | 49.59 | 0.884 | 16.216 |
| 100 | 1.533 | 17.16 | 40.20 | 14.14 | 58.53 | 1.020 | 19.049 |
| 125 | 1.537 | 18.98 | 42.28 | 16.00 | 64.06 | 1.174 | 20.876 |
| 150 | 1.538 | 20.14 | 43.56 | 17.20 | 67.63 | 1.339 | 22.102 |
| 200 | 1.538 | 21.46 | 44.98 | 18.57 | 71.67 | 1.688 | 23.593 |
| 250 | 1.538 | 22.13 | 45.69 | 19.28 | 73.75 | 2.052 | 24.457 |
| 300 | 1.538 | 22.52 | 46.09 | 19.68 | 74.94 | 2.424 | 25.034 |
| 350 | 1.538 | 22.76 | 46.34 | 19.94 | 75.68 | 2.801 | 25.464 |
| 400 | 1.538 | 22.92 | 46.50 | 20.10 | 76.17 | 3.181 | 25.812 |
| 450 | 1.538 | 23.03 | 46.62 | 20.22 | 76.52 | 3.563 | 26.109 |
| 500 | 1.538 | 23.11 | 46.70 | 20.31 | 76.76 | 3.946 | 26.375 |

Under 30 K the mesh is too coarse for the few modes that count. By 600 K the strain from warming has passed 1.7% in the mean or 3% in one direction, and a theory of first order gives no value.

#### The quasi-harmonic approximation over volume

At each of these volumes the cell's shape and the atoms were relaxed in the static potential, and the phonons were calculated again. Energies are in meV per atom, the static one being measured from the static minimum.

| Change (%) | Volume (Å³/atom) | Static energy | Static pressure (GPa) | Lowest mode (THz) | Mean (THz) | Phonons' free energy at 0 K | 300 K | 600 K | 900 K | In the fit |
| --- | --- | --- | --- | --- | --- | --- | --- | --- | --- | --- |
| −3.5 | 28.393 | 3.31 | 1.058 | 0.24i | 3.933 | 24.40 | −48.49 | −207.00 | −405.53 | yes |
| −2.0 | 28.834 | 1.06 | 0.584 | 0.23i | 3.843 | 23.84 | −50.30 | −210.51 | −410.76 | yes |
| −1.0 | 29.129 | 0.26 | 0.285 | 0.22i | 3.784 | 23.47 | −51.52 | −212.88 | −414.30 | yes |
| 0.0 | 29.423 | 0.00 | 0.000 | 0.22i | 3.726 | 23.11 | −52.74 | −215.25 | −417.83 | yes |
| 1.0 | 29.717 | 0.25 | −0.271 | 0.22i | 3.668 | 22.75 | −53.98 | −217.67 | −421.45 | yes |
| 2.0 | 30.011 | 0.99 | −0.529 | 0.21i | 3.610 | 22.39 | −55.32 | −220.28 | −425.35 | yes |
| 3.5 | 30.453 | 2.95 | −0.890 | 0.21i | 3.525 | 21.87 | −57.23 | −224.01 | −430.91 | yes |
| 5.0 | 30.894 | 5.86 | −1.222 | 0.22i | 3.442 | 21.35 | −59.22 | −227.90 | −436.71 | yes |
| 7.0 | 31.483 | 11.10 | −1.620 | 0.22i | 3.335 | 20.69 | −61.87 | −233.08 | −444.46 | yes |
| 9.5 | 32.218 | 19.54 | −2.042 | 0.23i | 3.206 | 19.89 | −65.58 | −240.37 | −455.35 | yes |

Modes that are imaginary or under 0.1 THz are left out of the sums, and take their entropy with them. So the fit uses the longest run of volumes round the static one in which a real lowest mode keeps a third of its frequency, the share that is left out changes by under 0.05%, the cell relaxed, and the results lie on smooth curves.

The static energy is fitted by a third-order Birch–Murnaghan curve, which gives the calculated pressures within 0.02 GPa, and the phonons' free energy by a parabola, which misses it at 300 K by at most 0.102 meV per atom. Their sum F is least at the equilibrium volume. There B = V·∂²F/∂V², α = (∂s/∂V)/B with s the entropy, and Cp = Cv + T·V·B·α².

| T (K) | Volume (Å³/atom) | B (GPa) | α volume (10⁻⁶/K) | The same to first order | Cp (J/(K mol of atoms)) |
| --- | --- | --- | --- | --- | --- |
| 0 | 29.6295 | 27.2 | 0.0 | 0.0 | 0.000 |
| 50 | 29.6525 | 26.9 | 38.1 | 34.9 | 11.857 |
| 75 | 29.6869 | 26.6 | 54.1 | 49.6 | 16.334 |
| 100 | 29.7319 | 26.3 | 64.5 | 58.5 | 19.153 |
| 125 | 29.7825 | 25.9 | 71.5 | 64.1 | 20.968 |
| 150 | 29.8380 | 25.6 | 76.6 | 67.6 | 22.187 |
| 200 | 29.9575 | 24.9 | 84.0 | 71.7 | 23.683 |
| 250 | 30.0885 | 24.1 | 89.7 | 73.8 | 24.582 |
| 300 | 30.2272 | 23.3 | 94.9 | 74.9 | 25.223 |
| 350 | 30.3754 | 22.6 | 100.0 | 75.7 | 25.750 |
| 400 | 30.5313 | 21.8 | 105.2 | 76.2 | 26.231 |
| 450 | 30.6967 | 20.9 | 110.9 | 76.5 | 26.706 |
| 500 | 30.8717 | 20.1 | 117.1 | 76.8 | 27.200 |
| 600 | 31.2580 | 18.3 | 131.7 | none | 28.329 |
| 700 | 31.7008 | 16.5 | 150.8 | none | 29.793 |

By 800 K the least free energy has left the volumes in the fit, and no value is given.

#### Error bars

The first-order calculation was repeated with a supercell of 180 atoms, a mesh of 6×4×4 and strains of ±1.0%. Its lowest mode is 0.13 THz. At 300 K the two runs give the following.

| Run | α along a (10⁻⁶/K) | along b | along c | α volume | γ = αBV/Cv | Static B (GPa) | Cp (J/(K mol of atoms)) | Entropy (J/(K mol of atoms)) |
| --- | --- | --- | --- | --- | --- | --- | --- | --- |
| Main | 22.52 | 46.09 | 19.68 | 74.94 | 1.54 | 27.80 | 25.03 | 42.87 |
| Repeated | 23.42 | 44.33 | 20.14 | 74.52 | 1.53 | 27.81 | 25.01 | 42.90 |

The fit over volume was repeated without an outer volume.

| Fit | B (GPa) | α volume (10⁻⁶/K) |
| --- | --- | --- |
| All volumes | 23.34 | 94.85 |
| Without the smallest | 23.33 | 94.68 |
| Without the largest | 23.82 | 92.12 |

The potential was tested against r²SCAN+rVV10 in a cell of 60 atoms of ordering F1-1201, at rest and with every atom moved at random by about 0.06 Å along each axis, one way and then the opposite way. The part of the forces that changes sign is harmonic, and the part that keeps its sign is anharmonic.

| Part | DFT's rms force (eV/Å) | The potential's over DFT's, by least squares | Rms miss |
| --- | --- | --- | --- |
| Harmonic | 0.2931 | 1.00 | 3% |
| Anharmonic | 0.0532 | 1.02 | 3% |

Scaling each set of constants to match DFT gives a further row. The expansion goes as the cubic constants over the square of the harmonic ones, γ as their plain ratio, B as the harmonic ones, and the entropy as −1.5R times their logarithm.

| Value | Source | Arithmetic | Change |
| --- | --- | --- | --- |
| Volume expansion, first order (10⁻⁶/K) | supercell, mesh and strain | 74.52 − 74.94 | −0.42 |
| Volume expansion, first order (10⁻⁶/K) | the two theories | 94.85 − 74.94 | 19.91 |
| Volume expansion, first order (10⁻⁶/K) | the potential against DFT | 74.94 × (1.00²/1.02 − 1) | −1.47 |
| Volume expansion, quasi-harmonic over volume (10⁻⁶/K) | the two theories | 74.94 − 94.85 | −19.91 |
| Volume expansion, quasi-harmonic over volume (10⁻⁶/K) | the fit's range | 92.12 − 94.85 | −2.73 |
| Volume expansion, quasi-harmonic over volume (10⁻⁶/K) | the potential against DFT | 94.85 × (1.00²/1.02 − 1) | −1.86 |
| Grüneisen parameter, αBV/Cv | supercell, mesh and strain | 1.53 − 1.54 | −0.01 |
| Grüneisen parameter, αBV/Cv | the two theories | 19.91 × 0.0205, which is BV/Cv in 10⁶ K | 0.41 |
| Grüneisen parameter, αBV/Cv | the potential against DFT | 1.54 × (1.00/1.02 − 1) | −0.03 |
| Cp (J/(K mol of atoms)) | supercell, mesh and strain | 25.01 − 25.03 | −0.02 |
| Cp (J/(K mol of atoms)) | the expansion's bar | 2 × 19.97/112.51 × 1.03, which is Cp − Cv; 112.51 is the sum of the principal expansions without their signs | 0.37 |
| Vibrational entropy (J/(K mol of atoms)) | supercell, mesh and strain | 42.90 − 42.87 | 0.03 |
| Vibrational entropy (J/(K mol of atoms)) | the potential against DFT | 1.5R × ln 1.00 | 0.00 |
| Static bulk modulus (GPa) | supercell, mesh and strain | 27.81 − 27.80 | 0.01 |
| Static bulk modulus (GPa) | the potential against DFT | 27.80 × (1/1.00 − 1) | 0.00 |
| Bulk modulus, quasi-harmonic over volume (GPa) | the fit's range | 23.82 − 23.34 | 0.48 |
| Bulk modulus, quasi-harmonic over volume (GPa) | the potential against DFT | 23.34 × (1/1.00 − 1) | 0.00 |

A value's bar is the root of the sum of the squares of its changes, and at least one in the last place that is printed.

### Ordering F1-2302

The ordering (P1, 60 atoms) was taken from DFT and relaxed again in the learned potential, since phonons need a structure at rest in the forces that are used. Its volume went from 29.742 to 29.455 Å³ per atom, a change of −1.0%, and the furthest that an atom moved within the cell was 0.062 Å. The conventional cell is then a = 10.555, b = 12.828 and c = 14.987 Å, with α = 72.6°, β = 88.7° and γ = 66.7°.

The force constants come from moving each of the 60 atoms of the primitive cell by ±0.02 Å along three axes, in a supercell of 240 atoms whose shortest repeat is 18.5 Å. On a mesh of 8×6×6 wave vectors, which avoids Γ, the frequencies reach 9.24 THz and average 3.72 THz. The lowest is 0.02 THz, so none is imaginary.

The mesh's modes are spread as follows, per atom of the crystal. Each mode is divided among the elements by their shares of its kinetic energy.

| Frequency (THz) | All | Cl | Cd | Sr | Ca | Rb |
| --- | --- | --- | --- | --- | --- | --- |
| 0.00 to 0.31 | 0.0020 | 0.0008 | 0.0003 | 0.0002 | 0.0001 | 0.0006 |
| 0.31 to 0.62 | 0.0223 | 0.0090 | 0.0017 | 0.0018 | 0.0007 | 0.0092 |
| 0.62 to 0.92 | 0.0993 | 0.0408 | 0.0065 | 0.0056 | 0.0019 | 0.0446 |
| 0.92 to 1.23 | 0.1514 | 0.0573 | 0.0096 | 0.0072 | 0.0025 | 0.0748 |
| 1.23 to 1.54 | 0.1954 | 0.0661 | 0.0107 | 0.0082 | 0.0023 | 0.1081 |
| 1.54 to 1.85 | 0.1944 | 0.0688 | 0.0157 | 0.0092 | 0.0027 | 0.0981 |
| 1.85 to 2.16 | 0.1716 | 0.0749 | 0.0222 | 0.0108 | 0.0038 | 0.0599 |
| 2.16 to 2.46 | 0.1913 | 0.1070 | 0.0219 | 0.0115 | 0.0041 | 0.0468 |
| 2.46 to 2.77 | 0.1791 | 0.1116 | 0.0178 | 0.0121 | 0.0036 | 0.0339 |
| 2.77 to 3.08 | 0.1705 | 0.1076 | 0.0157 | 0.0131 | 0.0036 | 0.0304 |
| 3.08 to 3.39 | 0.1728 | 0.1117 | 0.0134 | 0.0140 | 0.0052 | 0.0284 |
| 3.39 to 3.69 | 0.1906 | 0.1348 | 0.0104 | 0.0122 | 0.0063 | 0.0270 |
| 3.69 to 4.00 | 0.1778 | 0.1358 | 0.0088 | 0.0085 | 0.0055 | 0.0192 |
| 4.00 to 4.31 | 0.1525 | 0.1247 | 0.0074 | 0.0059 | 0.0044 | 0.0102 |
| 4.31 to 4.62 | 0.0934 | 0.0691 | 0.0060 | 0.0079 | 0.0063 | 0.0041 |
| 4.62 to 4.93 | 0.0705 | 0.0464 | 0.0062 | 0.0087 | 0.0076 | 0.0016 |
| 4.93 to 5.23 | 0.0637 | 0.0394 | 0.0054 | 0.0096 | 0.0084 | 0.0008 |
| 5.23 to 5.54 | 0.0662 | 0.0404 | 0.0047 | 0.0091 | 0.0114 | 0.0005 |
| 5.54 to 5.85 | 0.0609 | 0.0385 | 0.0024 | 0.0089 | 0.0107 | 0.0003 |
| 5.85 to 6.16 | 0.0528 | 0.0340 | 0.0021 | 0.0059 | 0.0105 | 0.0002 |
| 6.16 to 6.47 | 0.0461 | 0.0306 | 0.0010 | 0.0046 | 0.0097 | 0.0001 |
| 6.47 to 6.77 | 0.0586 | 0.0433 | 0.0017 | 0.0024 | 0.0111 | 0.0001 |
| 6.77 to 7.08 | 0.0719 | 0.0526 | 0.0022 | 0.0037 | 0.0133 | 0.0001 |
| 7.08 to 7.39 | 0.0669 | 0.0489 | 0.0014 | 0.0052 | 0.0113 | 0.0001 |
| 7.39 to 7.70 | 0.0628 | 0.0491 | 0.0019 | 0.0057 | 0.0060 | 0.0001 |
| 7.70 to 8.00 | 0.0591 | 0.0479 | 0.0016 | 0.0034 | 0.0061 | 0.0002 |
| 8.00 to 8.31 | 0.0584 | 0.0453 | 0.0007 | 0.0020 | 0.0102 | 0.0002 |
| 8.31 to 8.62 | 0.0653 | 0.0439 | 0.0005 | 0.0019 | 0.0188 | 0.0002 |
| 8.62 to 8.93 | 0.0209 | 0.0131 | 0.0001 | 0.0005 | 0.0071 | 0.0001 |
| 8.93 to 9.24 | 0.0115 | 0.0066 | 0.0001 | 0.0001 | 0.0046 | 0.0001 |

#### Heat capacity and entropy

With x = hν/kT, a mode adds k·x²eˣ/(eˣ − 1)² to the heat capacity, k[x/(eˣ − 1) − ln(1 − e⁻ˣ)] to the entropy, and hν/2 + kT ln(1 − e⁻ˣ) to the free energy. These are averaged over the mesh, and given per atom. The mean square frequency is 18.54 THz², which corresponds to a Debye temperature of (h/k)·√(5⟨ν²⟩/3) = 267 K.

| T (K) | Free energy (meV) | Energy (meV) | Entropy (k) | Cv (k) | Cv (J/(g K)) |
| --- | --- | --- | --- | --- | --- |
| 0 | 23.09 | 23.09 | 0.0000 | 0.0000 | 0.0000 |
| 30 | 22.75 | 23.84 | 0.4206 | 0.7812 | 0.1195 |
| 40 | 22.27 | 24.66 | 0.6927 | 1.1194 | 0.1712 |
| 50 | 21.55 | 25.75 | 0.9745 | 1.4082 | 0.2153 |
| 75 | 18.71 | 29.40 | 1.6534 | 1.9349 | 0.2959 |
| 100 | 14.48 | 33.94 | 2.2586 | 2.2629 | 0.3460 |
| 125 | 9.03 | 39.06 | 2.7875 | 2.4701 | 0.3777 |
| 150 | 2.52 | 44.54 | 3.2507 | 2.6052 | 0.3984 |
| 200 | −13.22 | 56.13 | 4.0240 | 2.7603 | 0.4221 |
| 250 | −31.95 | 68.22 | 4.6495 | 2.8406 | 0.4344 |
| 300 | −53.14 | 80.57 | 5.1718 | 2.8869 | 0.4415 |
| 350 | −76.41 | 93.07 | 5.6192 | 2.9158 | 0.4459 |
| 400 | −101.48 | 105.68 | 6.0099 | 2.9349 | 0.4488 |
| 450 | −128.13 | 118.35 | 6.3564 | 2.9482 | 0.4508 |
| 500 | −156.20 | 131.08 | 6.6675 | 2.9578 | 0.4523 |
| 600 | −216.06 | 156.63 | 7.2080 | 2.9705 | 0.4542 |
| 700 | −280.19 | 182.26 | 7.6665 | 2.9782 | 0.4554 |
| 800 | −348.01 | 207.95 | 8.0646 | 2.9832 | 0.4562 |
| 900 | −419.05 | 233.67 | 8.4161 | 2.9867 | 0.4567 |
| 1000 | −492.96 | 259.42 | 8.7310 | 2.9891 | 0.4571 |

#### Stiffness

The cell was strained by ±0.6% in each of the six Voigt directions, with shears as engineering strains, and its atoms were relaxed each time. x, y and z are the Cartesian axes in which the conventional cell's unit vectors are a = (1.000, 0.000, −0.001), b = (0.396, 0.918, 0.000), c = (0.024, 0.315, 0.949). Stresses are in GPa, and positive in tension.

| Strain | xx | yy | zz | yz | xz | xy | Energy (meV/atom) | Largest shift (Å) |
| --- | --- | --- | --- | --- | --- | --- | --- | --- |
| +xx | 0.269 | 0.115 | 0.110 | 0.004 | 0.014 | −0.005 | 0.152 | 0.026 |
| −xx | −0.278 | −0.120 | −0.112 | −0.004 | −0.014 | 0.005 | 0.155 | 0.030 |
| +yy | 0.115 | 0.261 | 0.128 | 0.012 | 0.002 | −0.001 | 0.145 | 0.025 |
| −yy | −0.119 | −0.270 | −0.132 | −0.014 | 0.000 | 0.001 | 0.150 | 0.025 |
| +zz | 0.109 | 0.127 | 0.278 | −0.003 | 0.016 | 0.001 | 0.157 | 0.020 |
| −zz | −0.114 | −0.132 | −0.287 | 0.004 | −0.017 | −0.002 | 0.160 | 0.021 |
| +yz | 0.004 | 0.012 | −0.004 | 0.073 | −0.002 | 0.006 | 0.042 | 0.021 |
| −yz | −0.004 | −0.014 | 0.003 | −0.072 | 0.002 | −0.007 | 0.042 | 0.022 |
| +xz | 0.015 | 0.001 | 0.017 | −0.003 | 0.045 | 0.010 | 0.027 | 0.022 |
| −xz | −0.014 | −0.002 | −0.016 | 0.002 | −0.044 | −0.010 | 0.027 | 0.024 |
| +xy | −0.006 | −0.001 | 0.001 | 0.007 | 0.010 | 0.060 | 0.035 | 0.009 |
| −xy | 0.005 | 0.001 | −0.002 | −0.007 | −0.009 | −0.060 | 0.036 | 0.008 |

Each column of the stiffness is the difference between two such stresses over 0.012. So C₁₁ = (0.269 − (−0.278))/0.012 = 45.6 GPa. Making the matrix symmetric and giving it the relaxed structure's symmetry changes no entry by more than 0.1 GPa.

| C (GPa) | xx | yy | zz | yz | xz | xy |
| --- | --- | --- | --- | --- | --- | --- |
| xx | 45.6 | 19.6 | 18.6 | 0.7 | 2.4 | −0.9 |
| yy | 19.6 | 44.3 | 21.6 | 2.1 | 0.2 | −0.1 |
| zz | 18.6 | 21.6 | 47.1 | −0.6 | 2.7 | 0.3 |
| yz | 0.7 | 2.1 | −0.6 | 12.0 | −0.4 | 1.1 |
| xz | 2.4 | 0.2 | 2.7 | −0.4 | 7.4 | 1.6 |
| xy | −0.9 | −0.1 | 0.3 | 1.1 | 1.6 | 10.0 |

Its least eigenvalue is 6.3 GPa, so it resists every strain. Its inverse is the compliance S, and one over the sum of S's upper left nine entries is the static bulk modulus under even pressure, 27.9 GPa.

#### Grüneisen parameters

The force constants were calculated again in each of the twelve strained cells. A mode with eigenvector e and angular frequency ω then has γᵢ = −⟨e|∂D/∂εᵢ|e⟩/(2ω²) = −∂ln ω/∂εᵢ, where D is the dynamical matrix, and its volume parameter is the mean of γ along x, y and z. The optical modes at Γ are these. Modes within 0.005 THz share their mean. No separate long-range electric term is added to the phonons, so the splitting of longitudinal from transverse optical modes is missing at Γ and rough near it.

| Mode | THz | Mostly | γ xx | γ yy | γ zz | γ volume |
| --- | --- | --- | --- | --- | --- | --- |
| 4 | 0.63 | Rb 55% | −3.45 | −1.10 | 0.20 | −1.45 |
| 5 | 0.76 | Cl 45% | −2.87 | 1.77 | −1.38 | −0.83 |
| 6 | 0.79 | Rb 48% | −3.46 | 6.11 | −2.96 | −0.10 |
| 7 | 0.88 | Rb 43% | −1.98 | 0.18 | −2.01 | −1.27 |
| 8 | 0.89 | Rb 44% | −0.18 | −1.31 | −1.68 | −1.06 |
| 9 | 0.95 | Rb 52% | −0.70 | 1.44 | −0.04 | 0.24 |
| 10 | 0.99 | Rb 52% | −0.87 | 0.39 | 0.58 | 0.03 |
| 11 | 1.01 | Rb 44% | −1.84 | 0.49 | 0.45 | −0.30 |
| 12 | 1.09 | Cl 43% | 2.58 | 1.41 | −0.91 | 1.03 |
| 13 | 1.12 | Rb 56% | −1.72 | 3.33 | −0.20 | 0.47 |
| 14 | 1.13 | Rb 54% | −1.01 | 1.77 | 1.55 | 0.77 |
| 15 | 1.17 | Rb 60% | 0.06 | 3.35 | 0.19 | 1.20 |
| 16 | 1.20 | Rb 61% | 0.03 | 3.05 | 1.27 | 1.45 |
| 17 | 1.25 | Rb 52% | −0.28 | 1.67 | 0.18 | 0.52 |
| 18 | 1.28 | Rb 49% | 0.82 | 2.92 | 1.23 | 1.66 |
| 19 | 1.30 | Rb 47% | 0.48 | 2.22 | 1.31 | 1.33 |
| 20 | 1.32 | Cl 47% | 1.05 | 3.02 | 1.41 | 1.83 |
| 21 | 1.35 | Rb 52% | 1.13 | 2.51 | 0.37 | 1.34 |
| 22 | 1.37 | Rb 59% | 1.18 | 2.49 | 0.76 | 1.48 |
| 23 | 1.38 | Rb 50% | 1.79 | 1.76 | 1.27 | 1.61 |
| 24 | 1.39 | Rb 57% | 1.65 | 1.67 | 0.88 | 1.40 |
| 25 | 1.45 | Rb 60% | 1.77 | 0.90 | 1.21 | 1.30 |
| 26 | 1.48 | Rb 44% | 0.37 | 2.05 | 1.40 | 1.27 |
| 27 | 1.50 | Rb 60% | 1.30 | 1.62 | 1.42 | 1.45 |
| 28 | 1.54 | Rb 62% | 1.87 | 1.26 | 1.38 | 1.50 |
| 29 | 1.55 | Cl 44% | 2.77 | 1.25 | 1.01 | 1.68 |
| 30 | 1.59 | Rb 71% | 1.54 | 2.10 | 1.67 | 1.77 |
| 31 | 1.59 | Rb 59% | 1.22 | 3.45 | 1.27 | 1.98 |
| 32 | 1.63 | Rb 58% | 1.76 | 1.44 | 1.21 | 1.47 |
| 33 | 1.65 | Rb 50% | 1.09 | 1.92 | 0.94 | 1.32 |
| 34 | 1.67 | Rb 42% | 1.41 | 2.10 | 0.94 | 1.48 |
| 35 | 1.69 | Rb 56% | 1.57 | 2.04 | 1.38 | 1.66 |
| 36 | 1.72 | Rb 44% | 1.76 | 1.94 | 0.87 | 1.52 |
| 37 | 1.77 | Cl 44% | 0.83 | 1.93 | 0.57 | 1.11 |
| 38 | 1.80 | Cl 44% | 0.53 | 3.03 | 1.50 | 1.69 |
| 39 | 1.82 | Rb 46% | 1.55 | 1.58 | 0.78 | 1.30 |
| 40 | 1.84 | Rb 49% | 0.96 | 1.98 | 0.98 | 1.31 |
| 41 | 1.86 | Rb 44% | 1.37 | 1.14 | 0.99 | 1.16 |
| 42 | 1.91 | Cl 40% | 0.59 | 2.63 | 2.30 | 1.84 |
| 43 | 1.96 | Cl 37% | 1.49 | 1.40 | 0.46 | 1.12 |
| 44 | 1.97 | Cl 32% | 0.56 | 1.10 | 0.37 | 0.68 |
| 45 | 2.00 | Rb 37% | 1.60 | 1.07 | 1.34 | 1.34 |
| 46 | 2.02 | Rb 54% | 1.73 | 1.86 | 1.63 | 1.74 |
| 47 | 2.03 | Cl 48% | 1.68 | 2.18 | 0.49 | 1.45 |
| 48 | 2.03 | Cl 43% | 1.40 | 1.72 | 0.80 | 1.30 |
| 49 | 2.07 | Cl 53% | 1.29 | 1.34 | 2.76 | 1.80 |
| 50 | 2.10 | Cl 48% | 1.07 | 2.04 | 1.14 | 1.42 |
| 51 | 2.14 | Cl 36% | 0.89 | 1.30 | 0.57 | 0.92 |
| 52 | 2.18 | Cl 46% | 0.94 | 2.04 | 1.22 | 1.40 |
| 53 | 2.19 | Cl 44% | 1.16 | 2.69 | 1.53 | 1.79 |
| 54 | 2.21 | Rb 66% | 1.20 | 2.04 | 2.06 | 1.77 |
| 55 | 2.23 | Cl 40% | 0.93 | 1.70 | 1.01 | 1.21 |
| 56 | 2.27 | Cl 42% | 1.34 | 2.56 | 1.82 | 1.91 |
| 57 | 2.29 | Cl 47% | 1.21 | 1.51 | 1.39 | 1.37 |
| 58 | 2.32 | Cl 70% | 2.06 | 2.50 | 1.00 | 1.85 |
| 59 | 2.35 | Cl 58% | 1.01 | 1.89 | 0.97 | 1.29 |
| 60 | 2.36 | Cl 59% | 1.45 | 1.50 | 1.69 | 1.55 |
| 61 | 2.39 | Cl 64% | 0.81 | 3.05 | 1.26 | 1.71 |
| 62 | 2.43 | Cl 63% | 1.00 | 2.46 | 1.51 | 1.65 |
| 63 | 2.47 | Cl 59% | 0.95 | 2.44 | 1.14 | 1.51 |
| 64 | 2.49 | Cl 67% | 1.36 | 2.19 | 1.21 | 1.59 |
| 65 | 2.52 | Cl 59% | 1.24 | 2.00 | 1.84 | 1.69 |
| 66 | 2.55 | Cl 78% | 1.39 | 1.82 | 1.39 | 1.53 |
| 67 | 2.57 | Cl 70% | 1.53 | 2.54 | 1.30 | 1.79 |
| 68 | 2.61 | Cl 74% | 1.54 | 1.82 | 1.66 | 1.67 |
| 69 | 2.62 | Cl 43% | 1.17 | 1.49 | 1.48 | 1.38 |
| 70 | 2.64 | Cl 71% | 2.21 | 2.11 | 1.91 | 2.08 |
| 71 | 2.68 | Cl 69% | 0.28 | 1.99 | 1.42 | 1.23 |
| 72 | 2.73 | Cl 73% | 1.37 | 1.85 | 1.38 | 1.53 |
| 73 | 2.76 | Cl 60% | 1.57 | 1.65 | 1.66 | 1.63 |
| 74 | 2.76 | Cl 79% | 1.46 | 1.77 | 2.04 | 1.76 |
| 75 | 2.79 | Cl 56% | 1.06 | 1.83 | 1.74 | 1.55 |
| 76 | 2.81 | Cl 64% | 1.89 | 2.10 | 1.73 | 1.91 |
| 77 | 2.86 | Cl 66% | 0.52 | 1.40 | 1.72 | 1.21 |
| 78 | 2.90 | Cl 66% | 0.95 | 1.38 | 2.11 | 1.48 |
| 79 | 2.91 | Cl 75% | 0.82 | 2.26 | 1.32 | 1.47 |
| 80 | 2.97 | Cl 63% | 1.22 | 1.52 | 1.75 | 1.50 |
| 81 | 2.98 | Cl 68% | 2.14 | 1.32 | 1.52 | 1.66 |
| 82 | 2.99 | Cl 68% | 2.06 | 2.04 | 2.07 | 2.06 |
| 83 | 3.03 | Cl 66% | 1.53 | 1.60 | 1.61 | 1.58 |
| 84 | 3.08 | Cl 70% | 2.15 | 1.25 | 1.34 | 1.58 |
| 85 | 3.09 | Cl 51% | 1.62 | 1.65 | 1.49 | 1.59 |
| 86 | 3.13 | Cl 55% | 0.98 | 1.98 | 2.12 | 1.70 |
| 87 | 3.18 | Cl 72% | 1.36 | 1.78 | 2.03 | 1.72 |
| 88 | 3.21 | Cl 73% | 1.47 | 1.83 | 1.55 | 1.62 |
| 89 | 3.22 | Cl 76% | 1.30 | 1.88 | 2.27 | 1.82 |
| 90 | 3.27 | Cl 73% | 1.53 | 1.92 | 2.24 | 1.90 |
| 91 | 3.30 | Cl 70% | 1.63 | 1.84 | 2.06 | 1.84 |
| 92 | 3.31 | Cl 79% | 1.41 | 2.47 | 2.07 | 1.98 |
| 93 | 3.37 | Cl 67% | 1.72 | 2.07 | 2.55 | 2.12 |
| 94 | 3.40 | Cl 71% | 1.27 | 1.88 | 1.79 | 1.65 |
| 95 | 3.41 | Cl 70% | 1.61 | 2.12 | 2.64 | 2.12 |
| 96 | 3.42 | Cl 74% | 1.60 | 2.46 | 2.11 | 2.06 |
| 97 | 3.45 | Cl 77% | 1.27 | 1.93 | 2.04 | 1.75 |
| 98 | 3.49 | Cl 69% | 1.62 | 1.88 | 2.37 | 1.96 |
| 99 | 3.52 | Cl 63% | 2.27 | 1.48 | 2.53 | 2.09 |
| 100 | 3.54 | Cl 76% | 1.80 | 2.08 | 2.33 | 2.07 |
| 101 | 3.55 | Cl 71% | 2.05 | 2.30 | 2.33 | 2.23 |
| 102 | 3.59 | Cl 73% | 1.79 | 2.42 | 2.37 | 2.19 |
| 103 | 3.62 | Cl 69% | 1.41 | 1.98 | 2.27 | 1.89 |
| 104 | 3.64 | Cl 78% | 1.98 | 1.86 | 2.39 | 2.08 |
| 105 | 3.65 | Cl 75% | 1.23 | 2.04 | 2.45 | 1.90 |
| 106 | 3.68 | Cl 70% | 1.74 | 2.30 | 2.37 | 2.14 |
| 107 | 3.70 | Cl 78% | 1.60 | 2.47 | 2.29 | 2.12 |
| 108 | 3.75 | Cl 79% | 1.79 | 2.30 | 2.44 | 2.17 |
| 109 | 3.77 | Cl 73% | 1.93 | 2.03 | 2.07 | 2.01 |
| 110 | 3.80 | Cl 66% | 1.34 | 2.23 | 1.83 | 1.80 |
| 111 | 3.82 | Cl 80% | 1.49 | 1.97 | 1.82 | 1.76 |
| 112 | 3.87 | Cl 81% | 1.47 | 2.18 | 2.13 | 1.93 |
| 113 | 3.88 | Cl 76% | 1.97 | 2.05 | 1.99 | 2.00 |
| 114 | 3.92 | Cl 69% | 1.94 | 1.87 | 1.87 | 1.90 |
| 115 | 3.93 | Cl 83% | 1.25 | 1.92 | 2.72 | 1.96 |
| 116 | 4.04 | Cl 80% | 1.59 | 1.79 | 1.57 | 1.65 |
| 117 | 4.06 | Cl 90% | 1.63 | 1.75 | 1.78 | 1.72 |
| 118 | 4.08 | Cl 80% | 1.51 | 1.86 | 1.95 | 1.77 |
| 119 | 4.09 | Cl 81% | 1.34 | 2.00 | 2.65 | 2.00 |
| 120 | 4.12 | Cl 90% | 2.21 | 1.59 | 1.66 | 1.82 |
| 121 | 4.15 | Cl 77% | 1.45 | 1.52 | 2.06 | 1.68 |
| 122 | 4.20 | Cl 87% | 1.34 | 2.05 | 1.86 | 1.75 |
| 123 | 4.22 | Cl 87% | 1.38 | 1.91 | 1.90 | 1.73 |
| 124 | 4.23 | Cl 85% | 2.21 | 1.60 | 2.30 | 2.04 |
| 125 | 4.27 | Cl 89% | 1.37 | 2.08 | 2.01 | 1.82 |
| 126 | 4.34 | Cl 89% | 1.97 | 1.78 | 1.71 | 1.82 |
| 127 | 4.46 | Cl 65% | 0.84 | 2.14 | 1.60 | 1.52 |
| 128 | 4.47 | Cl 84% | 2.48 | 1.18 | 2.01 | 1.89 |
| 129 | 4.60 | Cl 67% | 0.89 | 1.82 | 1.77 | 1.49 |
| 130 | 4.70 | Cl 57% | 0.84 | 1.80 | 1.51 | 1.38 |
| 131 | 4.80 | Cl 57% | 0.65 | 1.09 | 2.41 | 1.38 |
| 132 | 4.89 | Cl 42% | 3.44 | 0.40 | 0.40 | 1.41 |
| 133 | 4.94 | Cl 75% | 2.18 | 1.42 | 2.43 | 2.01 |
| 134 | 4.97 | Cl 61% | 0.69 | 2.46 | 1.16 | 1.44 |
| 135 | 5.06 | Cl 63% | 0.64 | 2.36 | 1.38 | 1.46 |
| 136 | 5.12 | Cl 55% | 4.16 | −0.06 | −0.02 | 1.36 |
| 137 | 5.22 | Cl 82% | 2.94 | 2.25 | 1.12 | 2.10 |
| 138 | 5.28 | Cl 43% | 3.77 | −0.15 | −0.03 | 1.20 |
| 139 | 5.33 | Cl 60% | 0.61 | 0.99 | 2.03 | 1.21 |
| 140 | 5.39 | Cl 44% | 3.70 | −0.10 | 0.01 | 1.20 |
| 141 | 5.49 | Cl 84% | 1.76 | 1.71 | 2.73 | 2.06 |
| 142 | 5.56 | Cl 82% | 1.83 | 2.10 | 2.18 | 2.04 |
| 143 | 5.57 | Cl 61% | 0.93 | 1.68 | 1.79 | 1.47 |
| 144 | 5.64 | Cl 66% | 1.22 | 1.10 | 2.13 | 1.48 |
| 145 | 5.70 | Sr 48% | 2.91 | 0.46 | 0.88 | 1.42 |
| 146 | 5.79 | Cl 46% | 0.74 | 1.16 | 2.02 | 1.31 |
| 147 | 5.93 | Cl 66% | 1.48 | 1.45 | 1.91 | 1.61 |
| 148 | 6.02 | Cl 65% | 1.47 | 2.21 | 1.13 | 1.60 |
| 149 | 6.14 | Cl 70% | 1.46 | 2.12 | 1.60 | 1.73 |
| 150 | 6.28 | Cl 56% | 1.73 | 1.63 | 1.25 | 1.53 |
| 151 | 6.30 | Cl 45% | 2.59 | 0.87 | 0.73 | 1.40 |
| 152 | 6.59 | Cl 89% | 1.17 | 2.35 | 1.80 | 1.77 |
| 153 | 6.67 | Cl 77% | 1.06 | 1.53 | 2.24 | 1.61 |
| 154 | 6.76 | Cl 83% | 1.12 | 1.54 | 2.25 | 1.64 |
| 155 | 6.86 | Cl 61% | 4.74 | 0.62 | 0.95 | 2.10 |
| 156 | 6.91 | Cl 55% | 4.56 | 0.79 | 0.42 | 1.92 |
| 157 | 6.93 | Cl 85% | 1.05 | 1.33 | 2.34 | 1.57 |
| 158 | 6.98 | Cl 73% | 1.38 | 2.81 | 1.46 | 1.88 |
| 159 | 7.05 | Cl 78% | 1.86 | 1.34 | 1.45 | 1.55 |
| 160 | 7.07 | Cl 60% | 5.09 | 0.60 | 0.28 | 1.99 |
| 161 | 7.09 | Cl 82% | 4.12 | 0.51 | −0.01 | 1.54 |
| 162 | 7.17 | Cl 62% | 0.59 | 1.97 | 2.31 | 1.62 |
| 163 | 7.35 | Cl 76% | 0.66 | 1.74 | 2.54 | 1.65 |
| 164 | 7.37 | Cl 73% | 0.50 | 1.91 | 2.66 | 1.69 |
| 165 | 7.46 | Cl 83% | 0.79 | 1.85 | 1.67 | 1.44 |
| 166 | 7.49 | Cl 83% | 0.82 | 1.74 | 1.51 | 1.36 |
| 167 | 7.56 | Cl 74% | 2.55 | 0.36 | 1.00 | 1.30 |
| 168 | 7.66 | Cl 83% | 0.47 | 1.99 | 1.56 | 1.34 |
| 169 | 7.72 | Cl 89% | 0.90 | 1.21 | 1.54 | 1.22 |
| 170 | 7.76 | Cl 87% | 0.73 | 1.33 | 1.64 | 1.23 |
| 171 | 7.92 | Cl 77% | 0.54 | 1.45 | 1.95 | 1.31 |
| 172 | 8.07 | Cl 75% | 0.50 | 1.21 | 1.91 | 1.20 |
| 173 | 8.13 | Cl 81% | 0.62 | 1.23 | 1.87 | 1.24 |
| 174 | 8.16 | Cl 86% | 0.77 | 1.60 | 1.46 | 1.28 |
| 175 | 8.23 | Cl 81% | 1.13 | 1.57 | 1.26 | 1.32 |
| 176 | 8.29 | Cl 81% | 1.08 | 1.41 | 1.23 | 1.24 |
| 177 | 8.37 | Cl 52% | 3.31 | 0.55 | 0.31 | 1.39 |
| 178 | 8.40 | Cl 62% | 0.58 | 1.87 | 1.60 | 1.35 |
| 179 | 8.62 | Cl 60% | 0.36 | 1.35 | 2.17 | 1.29 |
| 180 | 8.79 | Cl 61% | 0.48 | 1.97 | 1.66 | 1.37 |

Over the whole mesh, with the branches numbered by frequency at each wave vector:

| Branch | Range (THz) | Mean γ | Its standard deviation | Heat capacity at 300 K (k) | Mostly |
| --- | --- | --- | --- | --- | --- |
| 1 | 0.02 to 0.67 | −0.70 | 1.59 | 0.986 | Rb 43% |
| 2 | 0.21 to 0.75 | −0.41 | 0.81 | 0.999 | Cl 41% |
| 3 | 0.35 to 0.83 | −0.44 | 0.82 | 0.999 | Rb 43% |
| 4 | 0.62 to 0.87 | −0.37 | 0.55 | 0.999 | Rb 44% |
| 5 | 0.67 to 0.91 | −0.05 | 0.54 | 0.999 | Rb 45% |
| 6 | 0.76 to 0.95 | 0.17 | 0.50 | 0.998 | Rb 46% |
| 7 | 0.81 to 0.97 | 0.03 | 0.52 | 0.998 | Rb 45% |
| 8 | 0.87 to 0.99 | 0.09 | 0.53 | 0.998 | Rb 46% |
| 9 | 0.90 to 1.02 | 0.34 | 0.46 | 0.998 | Rb 46% |
| 10 | 0.96 to 1.07 | 0.59 | 0.43 | 0.998 | Rb 48% |
| 11 | 1.00 to 1.10 | 0.78 | 0.42 | 0.998 | Rb 48% |
| 12 | 1.04 to 1.12 | 0.92 | 0.29 | 0.997 | Rb 49% |
| 13 | 1.06 to 1.16 | 1.02 | 0.35 | 0.997 | Rb 50% |
| 14 | 1.11 to 1.19 | 1.09 | 0.30 | 0.997 | Rb 51% |
| 15 | 1.15 to 1.21 | 1.12 | 0.30 | 0.997 | Rb 52% |
| 16 | 1.17 to 1.24 | 1.13 | 0.24 | 0.997 | Rb 52% |
| 17 | 1.20 to 1.26 | 1.18 | 0.22 | 0.997 | Rb 54% |
| 18 | 1.22 to 1.29 | 1.28 | 0.22 | 0.997 | Rb 54% |
| 19 | 1.25 to 1.32 | 1.32 | 0.20 | 0.996 | Rb 54% |
| 20 | 1.28 to 1.35 | 1.32 | 0.25 | 0.996 | Rb 55% |
| 21 | 1.30 to 1.38 | 1.33 | 0.26 | 0.996 | Rb 55% |
| 22 | 1.33 to 1.41 | 1.33 | 0.24 | 0.996 | Rb 56% |
| 23 | 1.36 to 1.43 | 1.35 | 0.22 | 0.996 | Rb 56% |
| 24 | 1.38 to 1.45 | 1.32 | 0.21 | 0.996 | Rb 55% |
| 25 | 1.40 to 1.48 | 1.37 | 0.21 | 0.996 | Rb 55% |
| 26 | 1.42 to 1.50 | 1.35 | 0.18 | 0.995 | Rb 56% |
| 27 | 1.45 to 1.52 | 1.43 | 0.18 | 0.995 | Rb 56% |
| 28 | 1.48 to 1.56 | 1.51 | 0.19 | 0.995 | Rb 56% |
| 29 | 1.51 to 1.58 | 1.52 | 0.18 | 0.995 | Rb 54% |
| 30 | 1.54 to 1.61 | 1.57 | 0.19 | 0.995 | Rb 54% |
| 31 | 1.56 to 1.64 | 1.60 | 0.19 | 0.995 | Rb 53% |
| 32 | 1.58 to 1.65 | 1.58 | 0.19 | 0.994 | Rb 54% |
| 33 | 1.61 to 1.67 | 1.56 | 0.18 | 0.994 | Rb 53% |
| 34 | 1.63 to 1.71 | 1.53 | 0.18 | 0.994 | Rb 51% |
| 35 | 1.66 to 1.73 | 1.53 | 0.19 | 0.994 | Rb 50% |
| 36 | 1.69 to 1.76 | 1.55 | 0.18 | 0.994 | Rb 50% |
| 37 | 1.72 to 1.78 | 1.43 | 0.18 | 0.993 | Rb 48% |
| 38 | 1.74 to 1.81 | 1.43 | 0.17 | 0.993 | Rb 47% |
| 39 | 1.78 to 1.85 | 1.40 | 0.16 | 0.993 | Rb 45% |
| 40 | 1.80 to 1.88 | 1.39 | 0.15 | 0.993 | Rb 43% |
| 41 | 1.82 to 1.91 | 1.42 | 0.16 | 0.993 | Rb 41% |
| 42 | 1.84 to 1.95 | 1.44 | 0.16 | 0.992 | Cl 41% |
| 43 | 1.85 to 1.97 | 1.41 | 0.19 | 0.992 | Cl 41% |
| 44 | 1.89 to 2.00 | 1.43 | 0.16 | 0.992 | Cl 42% |
| 45 | 1.91 to 2.04 | 1.45 | 0.15 | 0.992 | Cl 43% |
| 46 | 1.95 to 2.08 | 1.40 | 0.15 | 0.991 | Cl 45% |
| 47 | 1.97 to 2.11 | 1.39 | 0.17 | 0.991 | Cl 46% |
| 48 | 1.99 to 2.15 | 1.44 | 0.17 | 0.991 | Cl 47% |
| 49 | 2.01 to 2.18 | 1.49 | 0.17 | 0.991 | Cl 49% |
| 50 | 2.04 to 2.22 | 1.50 | 0.18 | 0.990 | Cl 50% |
| 51 | 2.06 to 2.23 | 1.54 | 0.19 | 0.990 | Cl 50% |
| 52 | 2.10 to 2.26 | 1.59 | 0.18 | 0.990 | Cl 52% |
| 53 | 2.13 to 2.29 | 1.56 | 0.18 | 0.990 | Cl 53% |
| 54 | 2.16 to 2.33 | 1.60 | 0.15 | 0.989 | Cl 53% |
| 55 | 2.18 to 2.34 | 1.62 | 0.15 | 0.989 | Cl 54% |
| 56 | 2.21 to 2.37 | 1.60 | 0.19 | 0.989 | Cl 55% |
| 57 | 2.23 to 2.39 | 1.62 | 0.17 | 0.989 | Cl 56% |
| 58 | 2.26 to 2.42 | 1.62 | 0.17 | 0.988 | Cl 57% |
| 59 | 2.29 to 2.44 | 1.63 | 0.17 | 0.988 | Cl 57% |
| 60 | 2.31 to 2.47 | 1.65 | 0.16 | 0.988 | Cl 57% |
| 61 | 2.35 to 2.50 | 1.64 | 0.16 | 0.988 | Cl 58% |
| 62 | 2.39 to 2.52 | 1.66 | 0.17 | 0.987 | Cl 59% |
| 63 | 2.42 to 2.55 | 1.63 | 0.16 | 0.987 | Cl 60% |
| 64 | 2.45 to 2.59 | 1.62 | 0.14 | 0.987 | Cl 61% |
| 65 | 2.47 to 2.61 | 1.66 | 0.14 | 0.986 | Cl 60% |
| 66 | 2.51 to 2.64 | 1.68 | 0.13 | 0.986 | Cl 62% |
| 67 | 2.55 to 2.67 | 1.69 | 0.12 | 0.986 | Cl 63% |
| 68 | 2.57 to 2.69 | 1.68 | 0.14 | 0.985 | Cl 63% |
| 69 | 2.60 to 2.71 | 1.69 | 0.12 | 0.985 | Cl 62% |
| 70 | 2.62 to 2.75 | 1.71 | 0.12 | 0.985 | Cl 64% |
| 71 | 2.65 to 2.79 | 1.69 | 0.14 | 0.984 | Cl 64% |
| 72 | 2.68 to 2.80 | 1.69 | 0.12 | 0.984 | Cl 63% |
| 73 | 2.73 to 2.83 | 1.66 | 0.12 | 0.984 | Cl 63% |
| 74 | 2.75 to 2.87 | 1.70 | 0.13 | 0.983 | Cl 63% |
| 75 | 2.79 to 2.89 | 1.68 | 0.13 | 0.983 | Cl 62% |
| 76 | 2.80 to 2.92 | 1.66 | 0.13 | 0.983 | Cl 62% |
| 77 | 2.83 to 2.95 | 1.64 | 0.14 | 0.982 | Cl 63% |
| 78 | 2.87 to 2.97 | 1.68 | 0.16 | 0.982 | Cl 62% |
| 79 | 2.91 to 3.00 | 1.68 | 0.14 | 0.982 | Cl 63% |
| 80 | 2.94 to 3.02 | 1.67 | 0.14 | 0.981 | Cl 64% |
| 81 | 2.96 to 3.05 | 1.64 | 0.12 | 0.981 | Cl 66% |
| 82 | 2.99 to 3.09 | 1.67 | 0.14 | 0.980 | Cl 65% |
| 83 | 3.02 to 3.12 | 1.68 | 0.13 | 0.980 | Cl 64% |
| 84 | 3.07 to 3.14 | 1.69 | 0.12 | 0.980 | Cl 64% |
| 85 | 3.09 to 3.17 | 1.69 | 0.13 | 0.979 | Cl 64% |
| 86 | 3.12 to 3.19 | 1.72 | 0.14 | 0.979 | Cl 64% |
| 87 | 3.15 to 3.22 | 1.69 | 0.12 | 0.979 | Cl 65% |
| 88 | 3.19 to 3.26 | 1.71 | 0.12 | 0.978 | Cl 64% |
| 89 | 3.22 to 3.30 | 1.73 | 0.14 | 0.978 | Cl 65% |
| 90 | 3.25 to 3.32 | 1.78 | 0.12 | 0.977 | Cl 65% |
| 91 | 3.28 to 3.34 | 1.84 | 0.11 | 0.977 | Cl 66% |
| 92 | 3.31 to 3.37 | 1.83 | 0.12 | 0.977 | Cl 66% |
| 93 | 3.34 to 3.40 | 1.86 | 0.14 | 0.976 | Cl 65% |
| 94 | 3.37 to 3.43 | 1.85 | 0.13 | 0.976 | Cl 66% |
| 95 | 3.40 to 3.45 | 1.88 | 0.12 | 0.975 | Cl 67% |
| 96 | 3.42 to 3.48 | 1.84 | 0.14 | 0.975 | Cl 68% |
| 97 | 3.45 to 3.51 | 1.88 | 0.10 | 0.975 | Cl 69% |
| 98 | 3.48 to 3.55 | 1.89 | 0.12 | 0.974 | Cl 69% |
| 99 | 3.50 to 3.57 | 1.89 | 0.14 | 0.974 | Cl 70% |
| 100 | 3.53 to 3.60 | 1.91 | 0.13 | 0.973 | Cl 71% |
| 101 | 3.56 to 3.63 | 1.92 | 0.13 | 0.973 | Cl 73% |
| 102 | 3.59 to 3.66 | 1.94 | 0.11 | 0.972 | Cl 74% |
| 103 | 3.61 to 3.68 | 1.94 | 0.11 | 0.972 | Cl 75% |
| 104 | 3.63 to 3.71 | 1.91 | 0.12 | 0.972 | Cl 75% |
| 105 | 3.66 to 3.72 | 1.91 | 0.13 | 0.971 | Cl 74% |
| 106 | 3.68 to 3.75 | 1.92 | 0.14 | 0.971 | Cl 75% |
| 107 | 3.71 to 3.78 | 1.93 | 0.11 | 0.971 | Cl 75% |
| 108 | 3.73 to 3.82 | 1.98 | 0.11 | 0.970 | Cl 75% |
| 109 | 3.75 to 3.83 | 1.92 | 0.11 | 0.970 | Cl 76% |
| 110 | 3.79 to 3.87 | 1.86 | 0.10 | 0.969 | Cl 75% |
| 111 | 3.82 to 3.89 | 1.88 | 0.09 | 0.969 | Cl 77% |
| 112 | 3.85 to 3.92 | 1.87 | 0.10 | 0.968 | Cl 77% |
| 113 | 3.87 to 3.95 | 1.90 | 0.10 | 0.968 | Cl 78% |
| 114 | 3.90 to 3.98 | 1.85 | 0.09 | 0.968 | Cl 78% |
| 115 | 3.92 to 4.02 | 1.84 | 0.09 | 0.967 | Cl 78% |
| 116 | 3.97 to 4.06 | 1.83 | 0.08 | 0.966 | Cl 79% |
| 117 | 3.99 to 4.09 | 1.79 | 0.08 | 0.966 | Cl 81% |
| 118 | 4.04 to 4.12 | 1.78 | 0.07 | 0.965 | Cl 82% |
| 119 | 4.08 to 4.15 | 1.77 | 0.07 | 0.965 | Cl 81% |
| 120 | 4.12 to 4.18 | 1.78 | 0.08 | 0.964 | Cl 82% |
| 121 | 4.14 to 4.22 | 1.76 | 0.07 | 0.964 | Cl 83% |
| 122 | 4.19 to 4.25 | 1.74 | 0.08 | 0.963 | Cl 83% |
| 123 | 4.21 to 4.28 | 1.70 | 0.09 | 0.962 | Cl 84% |
| 124 | 4.23 to 4.31 | 1.72 | 0.08 | 0.962 | Cl 82% |
| 125 | 4.27 to 4.34 | 1.72 | 0.10 | 0.961 | Cl 80% |
| 126 | 4.31 to 4.41 | 1.69 | 0.11 | 0.960 | Cl 78% |
| 127 | 4.36 to 4.46 | 1.64 | 0.12 | 0.959 | Cl 74% |
| 128 | 4.44 to 4.51 | 1.67 | 0.16 | 0.958 | Cl 76% |
| 129 | 4.49 to 4.60 | 1.46 | 0.12 | 0.957 | Cl 69% |
| 130 | 4.53 to 4.71 | 1.41 | 0.10 | 0.956 | Cl 66% |
| 131 | 4.57 to 4.79 | 1.39 | 0.09 | 0.955 | Cl 66% |
| 132 | 4.61 to 4.87 | 1.44 | 0.15 | 0.953 | Cl 64% |
| 133 | 4.68 to 4.96 | 1.50 | 0.24 | 0.952 | Cl 68% |
| 134 | 4.75 to 5.05 | 1.45 | 0.15 | 0.951 | Cl 66% |
| 135 | 4.80 to 5.12 | 1.43 | 0.11 | 0.949 | Cl 63% |
| 136 | 4.89 to 5.17 | 1.52 | 0.12 | 0.947 | Cl 63% |
| 137 | 4.99 to 5.24 | 1.58 | 0.13 | 0.946 | Cl 62% |
| 138 | 5.09 to 5.29 | 1.56 | 0.14 | 0.944 | Cl 61% |
| 139 | 5.14 to 5.38 | 1.48 | 0.16 | 0.943 | Cl 60% |
| 140 | 5.24 to 5.43 | 1.49 | 0.21 | 0.941 | Cl 61% |
| 141 | 5.34 to 5.50 | 1.56 | 0.23 | 0.939 | Cl 63% |
| 142 | 5.40 to 5.59 | 1.58 | 0.13 | 0.938 | Cl 62% |
| 143 | 5.51 to 5.69 | 1.57 | 0.19 | 0.936 | Cl 64% |
| 144 | 5.63 to 5.79 | 1.58 | 0.14 | 0.934 | Cl 65% |
| 145 | 5.69 to 5.85 | 1.57 | 0.15 | 0.932 | Cl 61% |
| 146 | 5.77 to 5.92 | 1.54 | 0.18 | 0.930 | Cl 59% |
| 147 | 5.87 to 6.02 | 1.53 | 0.11 | 0.928 | Cl 61% |
| 148 | 5.97 to 6.13 | 1.66 | 0.21 | 0.926 | Cl 68% |
| 149 | 6.05 to 6.21 | 1.76 | 0.10 | 0.923 | Cl 69% |
| 150 | 6.15 to 6.27 | 1.69 | 0.22 | 0.921 | Cl 64% |
| 151 | 6.25 to 6.37 | 1.76 | 0.12 | 0.919 | Cl 70% |
| 152 | 6.34 to 6.68 | 1.86 | 0.16 | 0.914 | Cl 71% |
| 153 | 6.41 to 6.75 | 1.88 | 0.11 | 0.912 | Cl 72% |
| 154 | 6.49 to 6.82 | 1.80 | 0.10 | 0.910 | Cl 73% |
| 155 | 6.65 to 6.87 | 1.85 | 0.10 | 0.908 | Cl 73% |
| 156 | 6.70 to 6.91 | 1.80 | 0.07 | 0.907 | Cl 72% |
| 157 | 6.77 to 6.96 | 1.74 | 0.08 | 0.905 | Cl 73% |
| 158 | 6.89 to 7.04 | 1.72 | 0.10 | 0.903 | Cl 76% |
| 159 | 6.97 to 7.08 | 1.80 | 0.08 | 0.901 | Cl 73% |
| 160 | 7.04 to 7.14 | 1.60 | 0.11 | 0.899 | Cl 75% |
| 161 | 7.10 to 7.18 | 1.60 | 0.06 | 0.898 | Cl 73% |
| 162 | 7.16 to 7.26 | 1.58 | 0.07 | 0.896 | Cl 71% |
| 163 | 7.31 to 7.40 | 1.60 | 0.06 | 0.892 | Cl 75% |
| 164 | 7.34 to 7.45 | 1.58 | 0.10 | 0.891 | Cl 74% |
| 165 | 7.40 to 7.57 | 1.47 | 0.04 | 0.888 | Cl 78% |
| 166 | 7.49 to 7.65 | 1.36 | 0.05 | 0.886 | Cl 77% |
| 167 | 7.56 to 7.75 | 1.34 | 0.04 | 0.884 | Cl 81% |
| 168 | 7.63 to 7.85 | 1.35 | 0.04 | 0.882 | Cl 80% |
| 169 | 7.70 to 7.97 | 1.22 | 0.05 | 0.878 | Cl 82% |
| 170 | 7.77 to 8.06 | 1.25 | 0.04 | 0.877 | Cl 80% |
| 171 | 7.85 to 8.10 | 1.21 | 0.05 | 0.875 | Cl 81% |
| 172 | 7.97 to 8.17 | 1.35 | 0.06 | 0.872 | Cl 70% |
| 173 | 8.10 to 8.29 | 1.26 | 0.04 | 0.868 | Cl 79% |
| 174 | 8.12 to 8.41 | 1.25 | 0.03 | 0.866 | Cl 82% |
| 175 | 8.19 to 8.51 | 1.25 | 0.02 | 0.864 | Cl 78% |
| 176 | 8.26 to 8.52 | 1.29 | 0.04 | 0.862 | Cl 67% |
| 177 | 8.37 to 8.62 | 1.30 | 0.05 | 0.860 | Cl 63% |
| 178 | 8.39 to 8.75 | 1.32 | 0.02 | 0.858 | Cl 65% |
| 179 | 8.50 to 8.84 | 1.31 | 0.04 | 0.854 | Cl 62% |
| 180 | 8.77 to 9.24 | 1.26 | 0.06 | 0.843 | Cl 58% |

#### Expansion to first order

Warming at a fixed cell builds up a thermal pressure, positive in compression, whose slope with temperature is Σ c·γᵢ/V over the modes, where c is a mode's heat capacity. Letting the cell yield turns that into α = S·Σ c·γ/V. At 300 K, Cv = 2.8869 k per atom and V = 29.455 Å³ per atom, so Cv/V = 1.3532 MPa/K.

| Direction | γ, weighted by heat capacity | Thermal pressure's slope (MPa/K) | α (10⁻⁶/K) |
| --- | --- | --- | --- |
| xx | 1.246 | 1.686 | 17.19 |
| yy | 1.784 | 2.414 | 35.85 |
| zz | 1.444 | 1.954 | 23.15 |
| yz | 0.157 | 0.212 | 5.65 |
| xz | −0.357 | −0.483 | −86.56 |
| xy | 0.134 | 0.182 | 32.74 |

The first three add up to a volume coefficient of 76.2×10⁻⁶/K, and the shears are engineering strains. The tensor's principal values are −26.4, 36.1, 66.5×10⁻⁶/K. Zero-point motion alone swells the static cell by 0.71% in volume. The heat capacity at constant pressure adds T·V·α·C·α, which is 0.1342 k per atom at 300 K.

| T (K) | γ = αBV/Cv | α along a (10⁻⁶/K) | along b | along c | α volume | Volume over the static one (%) | Cp (J/(K mol of atoms)) |
| --- | --- | --- | --- | --- | --- | --- | --- |
| 30 | 1.433 | 0.23 | 18.42 | 5.07 | 18.79 | 0.726 | 6.515 |
| 40 | 1.503 | 2.45 | 24.34 | 8.27 | 28.23 | 0.750 | 9.348 |
| 50 | 1.538 | 4.63 | 28.74 | 11.06 | 36.34 | 0.782 | 11.779 |
| 75 | 1.570 | 9.03 | 35.48 | 16.00 | 50.96 | 0.893 | 16.248 |
| 100 | 1.576 | 11.89 | 39.02 | 18.95 | 59.83 | 1.032 | 19.080 |
| 125 | 1.577 | 13.70 | 41.07 | 20.78 | 65.34 | 1.189 | 20.911 |
| 150 | 1.576 | 14.87 | 42.33 | 21.96 | 68.89 | 1.357 | 22.144 |
| 200 | 1.575 | 16.21 | 43.73 | 23.30 | 72.92 | 1.713 | 23.649 |
| 250 | 1.573 | 16.89 | 44.44 | 23.99 | 75.00 | 2.083 | 24.527 |
| 300 | 1.573 | 17.28 | 44.84 | 24.39 | 76.19 | 2.462 | 25.119 |
| 350 | 1.572 | 17.53 | 45.08 | 24.64 | 76.93 | 2.845 | 25.564 |
| 400 | 1.572 | 17.69 | 45.25 | 24.80 | 77.42 | 3.231 | 25.926 |
| 450 | 1.572 | 17.80 | 45.36 | 24.92 | 77.76 | 3.619 | 26.238 |

Under 30 K the mesh is too coarse for the few modes that count. By 500 K the strain from warming has passed 1.7% in the mean or 3% in one direction, and a theory of first order gives no value.

#### The quasi-harmonic approximation over volume

At each of these volumes the cell's shape and the atoms were relaxed in the static potential, and the phonons were calculated again. Energies are in meV per atom, the static one being measured from the static minimum.

| Change (%) | Volume (Å³/atom) | Static energy | Static pressure (GPa) | Lowest mode (THz) | Mean (THz) | Phonons' free energy at 0 K | 300 K | 600 K | 900 K | In the fit |
| --- | --- | --- | --- | --- | --- | --- | --- | --- | --- | --- |
| −3.5 | 28.424 | 3.33 | 1.061 | 0.02 | 3.931 | 24.38 | −48.79 | −207.61 | −406.46 | yes |
| −2.0 | 28.866 | 1.06 | 0.586 | 0.04 | 3.841 | 23.83 | −50.63 | −211.18 | −411.78 | yes |
| −1.0 | 29.161 | 0.26 | 0.286 | 0.04 | 3.782 | 23.46 | −51.84 | −213.53 | −415.28 | yes |
| 0.0 | 29.455 | 0.00 | 0.000 | 0.02 | 3.723 | 23.09 | −53.13 | −216.05 | −419.05 | yes |
| 1.0 | 29.750 | 0.25 | −0.273 | 0.03 | 3.665 | 22.73 | −54.37 | −218.46 | −422.65 | yes |
| 2.0 | 30.044 | 0.99 | −0.531 | 0.04 | 3.608 | 22.38 | −55.61 | −220.87 | −426.23 | yes |
| 3.5 | 30.486 | 2.97 | −0.894 | 0.03 | 3.524 | 21.86 | −57.54 | −224.63 | −431.85 | yes |
| 5.0 | 30.928 | 5.90 | −1.227 | 0.01 | 3.442 | 21.35 | −59.45 | −228.38 | −437.44 | yes |
| 7.0 | 31.517 | 11.16 | −1.627 | 0.07i | 3.335 | 20.69 | −62.19 | −233.73 | −445.45 | no |
| 9.5 | 32.254 | 19.65 | −2.052 | 0.13i | 3.207 | 19.90 | −65.81 | −240.86 | −456.10 | no |

Modes that are imaginary or under 0.1 THz are left out of the sums, and take their entropy with them. So the fit uses the longest run of volumes round the static one in which a real lowest mode keeps a third of its frequency, the share that is left out changes by under 0.05%, the cell relaxed, and the results lie on smooth curves.

The static energy is fitted by a third-order Birch–Murnaghan curve, which gives the calculated pressures within 0.01 GPa, and the phonons' free energy by a parabola, which misses it at 300 K by at most 0.028 meV per atom. Their sum F is least at the equilibrium volume. There B = V·∂²F/∂V², α = (∂s/∂V)/B with s the entropy, and Cp = Cv + T·V·B·α².

| T (K) | Volume (Å³/atom) | B (GPa) | α volume (10⁻⁶/K) | The same to first order | Cp (J/(K mol of atoms)) |
| --- | --- | --- | --- | --- | --- |
| 0 | 29.6643 | 27.3 | 0.0 | 0.0 | 0.000 |
| 50 | 29.6869 | 27.1 | 37.7 | 36.3 | 11.885 |
| 75 | 29.7213 | 26.9 | 53.1 | 51.0 | 16.339 |
| 100 | 29.7645 | 26.7 | 62.9 | 59.8 | 19.145 |
| 125 | 29.8139 | 26.4 | 69.3 | 65.3 | 20.952 |
| 150 | 29.8678 | 26.2 | 73.8 | 68.9 | 22.162 |
| 200 | 29.9829 | 25.7 | 79.9 | 72.9 | 23.638 |
| 250 | 30.1062 | 25.1 | 84.1 | 75.0 | 24.505 |
| 300 | 30.2358 | 24.6 | 87.6 | 76.2 | 25.103 |
| 350 | 30.3710 | 24.0 | 90.8 | 76.9 | 25.571 |
| 400 | 30.5112 | 23.4 | 93.9 | 77.4 | 25.975 |
| 450 | 30.6577 | 22.9 | 97.0 | 77.8 | 26.349 |
| 500 | 30.8091 | 22.3 | 100.2 | none | 26.713 |

By 600 K the least free energy has left the volumes in the fit, and no value is given.

#### Error bars

The first-order calculation was repeated with a supercell of 180 atoms, a mesh of 6×4×4 and strains of ±1.0%. Its lowest mode is 0.14 THz. At 300 K the two runs give the following.

| Run | α along a (10⁻⁶/K) | along b | along c | α volume | γ = αBV/Cv | Static B (GPa) | Cp (J/(K mol of atoms)) | Entropy (J/(K mol of atoms)) |
| --- | --- | --- | --- | --- | --- | --- | --- | --- |
| Main | 17.28 | 44.84 | 24.39 | 76.19 | 1.57 | 27.93 | 25.12 | 43.00 |
| Repeated | 19.51 | 46.65 | 23.28 | 75.82 | 1.57 | 27.95 | 25.12 | 43.03 |

The fit over volume was repeated without an outer volume.

| Fit | B (GPa) | α volume (10⁻⁶/K) |
| --- | --- | --- |
| All volumes | 24.56 | 87.61 |
| Without the smallest | 24.57 | 87.55 |
| Without the largest | 24.67 | 87.31 |

The potential was tested against r²SCAN+rVV10 in a cell of 60 atoms of ordering F1-2302, at rest and with every atom moved at random by about 0.06 Å along each axis, one way and then the opposite way. The part of the forces that changes sign is harmonic, and the part that keeps its sign is anharmonic.

| Part | DFT's rms force (eV/Å) | The potential's over DFT's, by least squares | Rms miss |
| --- | --- | --- | --- |
| Harmonic | 0.2836 | 1.00 | 4% |
| Anharmonic | 0.0549 | 1.02 | 3% |

Scaling each set of constants to match DFT gives a further row. The expansion goes as the cubic constants over the square of the harmonic ones, γ as their plain ratio, B as the harmonic ones, and the entropy as −1.5R times their logarithm.

| Value | Source | Arithmetic | Change |
| --- | --- | --- | --- |
| Volume expansion, first order (10⁻⁶/K) | supercell, mesh and strain | 75.82 − 76.19 | −0.37 |
| Volume expansion, first order (10⁻⁶/K) | the two theories | 87.61 − 76.19 | 11.42 |
| Volume expansion, first order (10⁻⁶/K) | the potential against DFT | 76.19 × (1.00²/1.02 − 1) | −1.49 |
| Volume expansion, quasi-harmonic over volume (10⁻⁶/K) | the two theories | 76.19 − 87.61 | −11.42 |
| Volume expansion, quasi-harmonic over volume (10⁻⁶/K) | the fit's range | 87.31 − 87.61 | −0.30 |
| Volume expansion, quasi-harmonic over volume (10⁻⁶/K) | the potential against DFT | 87.61 × (1.00²/1.02 − 1) | −1.72 |
| Grüneisen parameter, αBV/Cv | supercell, mesh and strain | 1.57 − 1.57 | 0.00 |
| Grüneisen parameter, αBV/Cv | the two theories | 11.42 × 0.0206, which is BV/Cv in 10⁶ K | 0.24 |
| Grüneisen parameter, αBV/Cv | the potential against DFT | 1.57 × (1.00/1.02 − 1) | −0.03 |
| Cp (J/(K mol of atoms)) | supercell, mesh and strain | 25.12 − 25.12 | 0.00 |
| Cp (J/(K mol of atoms)) | the expansion's bar | 2 × 11.52/128.92 × 1.12, which is Cp − Cv; 128.92 is the sum of the principal expansions without their signs | 0.20 |
| Vibrational entropy (J/(K mol of atoms)) | supercell, mesh and strain | 43.03 − 43.00 | 0.03 |
| Vibrational entropy (J/(K mol of atoms)) | the potential against DFT | 1.5R × ln 1.00 | 0.00 |
| Static bulk modulus (GPa) | supercell, mesh and strain | 27.95 − 27.93 | 0.02 |
| Static bulk modulus (GPa) | the potential against DFT | 27.93 × (1/1.00 − 1) | 0.00 |
| Bulk modulus, quasi-harmonic over volume (GPa) | the fit's range | 24.67 − 24.56 | 0.11 |
| Bulk modulus, quasi-harmonic over volume (GPa) | the potential against DFT | 24.56 × (1/1.00 − 1) | 0.00 |

A value's bar is the root of the sum of the squares of its changes, and at least one in the last place that is printed.

### The polymorph's values

| At 300 K | Value | Error bar | The bar covers | Spread among orderings |
| --- | --- | --- | --- | --- |
| Volume expansion, first order (10⁻⁶/K) | 72.3 | ±17.8 | supercell, mesh and strain; the two theories; the potential against DFT | 1.8 |
| Volume expansion, quasi-harmonic over volume (10⁻⁶/K) | 89.9 | ±17.9 | the two theories; the fit's range; the potential against DFT | 3.6 |
| Grüneisen parameter, αBV/Cv | 1.50 | ±0.37 | supercell, mesh and strain; the two theories; the potential against DFT | 0.03 |
| Cp (J/(K mol of atoms)) | 24.93 | ±0.35 | supercell, mesh and strain; the expansion's bar | 0.07 |
| Vibrational entropy (J/(K mol of atoms)) | 42.77 | ±0.11 | supercell, mesh and strain; the potential against DFT | 0.09 |
| Static bulk modulus (GPa) | 28.1 | ±0.2 | supercell, mesh and strain; the potential against DFT | 0.2 |
| Bulk modulus, quasi-harmonic over volume (GPa) | 23.9 | ±0.4 | the fit's range; the potential against DFT | 0.5 |
| Cp (J/(g K)) | 0.459 | ±0.006 | supercell, mesh and strain; the expansion's bar | 0.001 |
| Debye temperature of the hot limit, from the mean square frequency (K) | 267 | not calculated | nothing | 0 |

The linear expansion of ordering F1-1 at 300 K, to first order and in 10⁻⁶/K, is:

| Run | Along a | Along b | Along c | Least principal value | Middle | Greatest |
| --- | --- | --- | --- | --- | --- | --- |
| Main | 15.0 | 34.3 | 29.5 | −7.5 | 34.3 | 43.7 |
| Repeated with other settings | 15.2 | 35.0 | 29.5 | −8.6 | 34.9 | 44.5 |

As a test, six supercells were drawn from the harmonic phonons' own distribution of displacements, with zero-point motion. This is the rms force that the harmonic constants miss in them, as a share of the whole, at the first of 100, 300 and 600 K where it passes 40%. A large share need not shift an element's mean frequency much.

| T (K) | All atoms of ordering F1-1 | Cl | Ca | Rb | Sr | Cd |
| --- | --- | --- | --- | --- | --- | --- |
| 300 | 37% | 36% | 31% | 51% | 26% | 34% |
| 600 | 52% | 51% | 36% | 67% | 37% | 50% |

| T (K) | All atoms of ordering F1-149 | Cl | Ca | Rb | Sr | Cd |
| --- | --- | --- | --- | --- | --- | --- |
| 300 | 44% | 43% | 29% | 59% | 29% | 46% |

| T (K) | All atoms of ordering F1-1201 | Cl | Ca | Sr | Rb | Cd |
| --- | --- | --- | --- | --- | --- | --- |
| 300 | 52% | 50% | 31% | 30% | 73% | 45% |

| T (K) | All atoms of ordering F1-2302 | Cl | Cd | Sr | Ca | Rb |
| --- | --- | --- | --- | --- | --- | --- |
| 300 | 57% | 56% | 38% | 33% | 30% | 76% |

Each error bar is the weighted mean of the orderings' own. No bar covers anharmonicity beyond the quasi-harmonic level or the functional's error. The test against DFT enters only as overall ratios of the forces in a fixed cell, and strains nothing, so the potential's error can be far over these bars, most of all in the bulk modulus. With the force constants interpolated between the supercell's own wave vectors, ordering F1-1201 has imaginary modes down to 0.23i THz, which are left out of any sum that meets them. At q = (−1/19, 2/19, −5/19) in the conventional cell's reciprocal axes, interpolation gives 0.23i THz, and a supercell that holds that wave vector gives 0.38 THz. So that mode is an artefact of the interpolation. In ordering F1-1 52% of the rms force at 600 K isn't harmonic, so its values at that temperature and above are rough. For Rb in ordering F1-1 51% of the rms force isn't harmonic at 300 K, so that element's motion is rough from there. In ordering F1-149 44% of the rms force at 300 K isn't harmonic, so its values at that temperature and above are rough. In ordering F1-1201 52% of the rms force at 300 K isn't harmonic, so its values at that temperature and above are rough. In ordering F1-2302 57% of the rms force at 300 K isn't harmonic, so its values at that temperature and above are rough. No separate long-range electric term is added to the phonons, so the splitting of longitudinal from transverse optical modes is missing at Γ and rough near it. Values above room temperature assume that the phase survives.

## Thermal conductivity of the lattice of polymorph F1

The phonons here are calculated in the learned interatomic potential that was used for the structure search.

Phonons carry heat in two ways. Each mode travels as a particle until it is scattered, which gives κ = Σ c·v·v·τ/V from its heat capacity c, group velocity v and lifetime τ. Where branches lie closer together than their widths, heat also passes between them like a wave. That second part, the coherence, comes from the terms of the Green–Kubo formula that join two different branches at one wave vector, each weighted by a Lorentzian of their difference in frequency with the sum of their widths. It is negligible in simple crystals, but its share grows with temperature, and it can dominate in large or soft cells. Both need the modes' widths, and so the cubic part of the energy.

Polymorph F1 is an ensemble of orderings. The values are for ordering F1-1 (P1, 60 atoms), ordering F1-149 (P1, 60 atoms), ordering F1-1201 (P1, 60 atoms) and ordering F1-2302 (P1, 60 atoms), which stand for 37%, 36%, 23% and 4% of its weight at 300 K, each for itself and for any uncalculated orderings that are assigned to it. Its values are their averages with those weights, scaled to add up to one, at every temperature, and a spread is their weighted standard deviation. Each is a periodic ordering, so disorder within a crystal isn't included.

### Ordering F1-1

The structure (60 atoms in the primitive cell) is at rest in the potential, and its harmonic constants come from a supercell of 240 atoms.

#### How anharmonic it is

Six supercells were drawn at each temperature from the harmonic phonons' own distribution of displacements, with zero-point motion and without modes under 0.3 THz. The measure is the rms of the force that the harmonic constants miss, over the rms of the whole force. Perturbation theory is taken here to be rough where that passes 0.4.

| T (K) | All atoms | Cl | Ca | Rb | Sr | Cd |
| --- | --- | --- | --- | --- | --- | --- |
| 100 | 0.211 | 0.205 | 0.175 | 0.287 | 0.188 | 0.228 |
| 300 | 0.369 | 0.361 | 0.311 | 0.508 | 0.260 | 0.343 |
| 600 | 0.523 | 0.513 | 0.362 | 0.673 | 0.367 | 0.496 |

#### Third-order force constants

Each atom of the primitive cell was moved by ±0.03 Å along each axis, together with each atom within 6.68 Å of it, in a supercell of 180 atoms. That took 95,904 supercells. From the force F on a third atom, Φ = −[F(+,+) − F(+,−) − F(−,+) + F(−,−)]/(4h²), where h is the step. The constants were kept for the 56,034 ordered sets of three atoms, the first in the primitive cell, that all lie within that range of one another. They should not depend on the order of the three, and averaging over the orders changed them by 1.67%. They should also sum to zero over any one atom, since moving the whole crystal costs nothing. The cut-off breaks that rule slightly, and restoring it changed them by 0.88%.

#### Widths

A mode decays into two others, or merges with one, at a rate given by the golden rule, and its width is that rate over 2π. The sum runs over a mesh of 60 wave vectors, of which 31 are distinct, with tetrahedra for the conservation of energy. Natural isotopes add a width that doesn't depend on temperature. Widths here are full widths in THz, and a lifetime is τ = 1/(2π × width). These are the optical modes at Γ. The rule fails for a mode that is wider than its frequency, and overstates the isotopes' width in a flat branch. No separate long-range electric term is added to the phonons, so the splitting of longitudinal from transverse optical modes is missing at Γ and rough near it.

| Mode | THz | Width at 100 K | 300 K | 600 K | From isotopes | Lifetime at 300 K (ps) |
| --- | --- | --- | --- | --- | --- | --- |
| 4 | 0.85 | 0.0461 | 0.1478 | 0.2977 | 0.0001 | 1.08 |
| 5 | 0.86 | 0.0410 | 0.1320 | 0.2658 | 0.0001 | 1.21 |
| 6 | 0.90 | 0.0353 | 0.1141 | 0.2298 | 0.0001 | 1.39 |
| 7 | 0.94 | 0.0343 | 0.1105 | 0.2226 | 0.0001 | 1.44 |
| 8 | 0.98 | 0.0340 | 0.1102 | 0.2223 | 0.0001 | 1.44 |
| 9 | 0.99 | 0.0333 | 0.1085 | 0.2188 | 0.0001 | 1.47 |
| 10 | 1.10 | 0.0346 | 0.1114 | 0.2244 | 0.0001 | 1.43 |
| 11 | 1.12 | 0.0331 | 0.1069 | 0.2155 | 0.0001 | 1.49 |
| 12 | 1.14 | 0.0328 | 0.1061 | 0.2139 | 0.0001 | 1.50 |
| 13 | 1.21 | 0.0337 | 0.1109 | 0.2239 | 0.0002 | 1.43 |
| 14 | 1.22 | 0.0347 | 0.1126 | 0.2271 | 0.0002 | 1.41 |
| 15 | 1.25 | 0.0363 | 0.1185 | 0.2390 | 0.0002 | 1.34 |
| 16 | 1.27 | 0.0340 | 0.1103 | 0.2224 | 0.0002 | 1.44 |
| 17 | 1.29 | 0.0367 | 0.1202 | 0.2427 | 0.0003 | 1.32 |
| 18 | 1.32 | 0.0401 | 0.1296 | 0.2613 | 0.0003 | 1.22 |
| 19 | 1.33 | 0.0389 | 0.1268 | 0.2559 | 0.0003 | 1.25 |
| 20 | 1.34 | 0.0395 | 0.1278 | 0.2577 | 0.0002 | 1.24 |
| 21 | 1.38 | 0.0384 | 0.1244 | 0.2508 | 0.0002 | 1.28 |
| 22 | 1.44 | 0.0416 | 0.1350 | 0.2724 | 0.0003 | 1.18 |
| 23 | 1.47 | 0.0341 | 0.1095 | 0.2207 | 0.0003 | 1.45 |
| 24 | 1.49 | 0.0357 | 0.1164 | 0.2349 | 0.0003 | 1.36 |
| 25 | 1.52 | 0.0437 | 0.1411 | 0.2843 | 0.0002 | 1.13 |
| 26 | 1.55 | 0.0424 | 0.1372 | 0.2767 | 0.0003 | 1.16 |
| 27 | 1.56 | 0.0510 | 0.1636 | 0.3296 | 0.0003 | 0.971 |
| 28 | 1.58 | 0.0635 | 0.2033 | 0.4095 | 0.0004 | 0.781 |
| 29 | 1.58 | 0.0466 | 0.1505 | 0.3033 | 0.0004 | 1.05 |
| 30 | 1.59 | 0.0376 | 0.1210 | 0.2438 | 0.0003 | 1.31 |
| 31 | 1.61 | 0.0390 | 0.1262 | 0.2544 | 0.0004 | 1.26 |
| 32 | 1.64 | 0.0449 | 0.1439 | 0.2898 | 0.0003 | 1.10 |
| 33 | 1.66 | 0.0381 | 0.1233 | 0.2485 | 0.0002 | 1.29 |
| 34 | 1.69 | 0.0408 | 0.1317 | 0.2654 | 0.0003 | 1.21 |
| 35 | 1.75 | 0.0315 | 0.1026 | 0.2071 | 0.0004 | 1.54 |
| 36 | 1.79 | 0.0358 | 0.1163 | 0.2344 | 0.0005 | 1.36 |
| 37 | 1.83 | 0.0420 | 0.1330 | 0.2676 | 0.0004 | 1.19 |
| 38 | 1.85 | 0.0452 | 0.1450 | 0.2920 | 0.0005 | 1.09 |
| 39 | 1.87 | 0.0436 | 0.1392 | 0.2803 | 0.0005 | 1.14 |
| 40 | 1.90 | 0.0594 | 0.1872 | 0.3764 | 0.0010 | 0.846 |
| 41 | 1.93 | 0.0605 | 0.1910 | 0.3842 | 0.0011 | 0.828 |
| 42 | 1.94 | 0.0519 | 0.1637 | 0.3293 | 0.0006 | 0.969 |
| 43 | 1.95 | 0.0564 | 0.1783 | 0.3587 | 0.0011 | 0.887 |
| 44 | 1.98 | 0.0505 | 0.1598 | 0.3216 | 0.0005 | 0.993 |
| 45 | 2.04 | 0.0725 | 0.2258 | 0.4534 | 0.0012 | 0.701 |
| 46 | 2.05 | 0.0750 | 0.2344 | 0.4708 | 0.0017 | 0.674 |
| 47 | 2.08 | 0.0654 | 0.2044 | 0.4108 | 0.0016 | 0.772 |
| 48 | 2.12 | 0.0616 | 0.1935 | 0.3891 | 0.0013 | 0.817 |
| 49 | 2.13 | 0.0704 | 0.2192 | 0.4402 | 0.0020 | 0.719 |
| 50 | 2.18 | 0.0650 | 0.2037 | 0.4093 | 0.0021 | 0.773 |
| 51 | 2.20 | 0.0708 | 0.2215 | 0.4450 | 0.0019 | 0.713 |
| 52 | 2.20 | 0.0559 | 0.1765 | 0.3551 | 0.0019 | 0.892 |
| 53 | 2.22 | 0.0689 | 0.2144 | 0.4305 | 0.0018 | 0.736 |
| 54 | 2.23 | 0.0654 | 0.2052 | 0.4126 | 0.0017 | 0.769 |
| 55 | 2.25 | 0.0500 | 0.1587 | 0.3192 | 0.0009 | 0.997 |
| 56 | 2.26 | 0.0644 | 0.2009 | 0.4035 | 0.0018 | 0.785 |
| 57 | 2.30 | 0.0704 | 0.2211 | 0.4445 | 0.0019 | 0.714 |
| 58 | 2.33 | 0.0848 | 0.2614 | 0.5244 | 0.0028 | 0.602 |
| 59 | 2.36 | 0.0765 | 0.2378 | 0.4775 | 0.0027 | 0.662 |
| 60 | 2.40 | 0.0683 | 0.2138 | 0.4298 | 0.0019 | 0.738 |
| 61 | 2.44 | 0.0849 | 0.2611 | 0.5238 | 0.0035 | 0.602 |
| 62 | 2.45 | 0.0845 | 0.2598 | 0.5210 | 0.0027 | 0.606 |
| 63 | 2.46 | 0.0763 | 0.2361 | 0.4739 | 0.0029 | 0.666 |
| 64 | 2.48 | 0.0808 | 0.2477 | 0.4967 | 0.0021 | 0.637 |
| 65 | 2.50 | 0.0851 | 0.2616 | 0.5247 | 0.0025 | 0.603 |
| 66 | 2.53 | 0.0708 | 0.2188 | 0.4392 | 0.0022 | 0.720 |
| 67 | 2.55 | 0.0802 | 0.2472 | 0.4962 | 0.0023 | 0.638 |
| 68 | 2.59 | 0.0720 | 0.2239 | 0.4498 | 0.0024 | 0.703 |
| 69 | 2.60 | 0.0829 | 0.2538 | 0.5091 | 0.0019 | 0.622 |
| 70 | 2.62 | 0.0823 | 0.2548 | 0.5115 | 0.0025 | 0.619 |
| 71 | 2.66 | 0.0968 | 0.2943 | 0.5897 | 0.0019 | 0.537 |
| 72 | 2.71 | 0.0730 | 0.2269 | 0.4558 | 0.0012 | 0.698 |
| 73 | 2.76 | 0.0757 | 0.2328 | 0.4671 | 0.0014 | 0.680 |
| 74 | 2.80 | 0.0728 | 0.2254 | 0.4526 | 0.0017 | 0.701 |
| 75 | 2.83 | 0.0881 | 0.2686 | 0.5385 | 0.0024 | 0.587 |
| 76 | 2.84 | 0.1009 | 0.3056 | 0.6120 | 0.0030 | 0.516 |
| 77 | 2.84 | 0.1057 | 0.3203 | 0.6417 | 0.0022 | 0.494 |
| 78 | 2.86 | 0.0826 | 0.2523 | 0.5058 | 0.0019 | 0.626 |
| 79 | 2.91 | 0.0748 | 0.2282 | 0.4576 | 0.0010 | 0.694 |
| 80 | 2.97 | 0.0606 | 0.1883 | 0.3783 | 0.0029 | 0.832 |
| 81 | 3.01 | 0.0732 | 0.2239 | 0.4490 | 0.0023 | 0.704 |
| 82 | 3.05 | 0.0583 | 0.1797 | 0.3607 | 0.0018 | 0.877 |
| 83 | 3.08 | 0.0557 | 0.1727 | 0.3469 | 0.0022 | 0.910 |
| 84 | 3.09 | 0.0532 | 0.1629 | 0.3268 | 0.0027 | 0.961 |
| 85 | 3.12 | 0.0674 | 0.2071 | 0.4156 | 0.0017 | 0.762 |
| 86 | 3.13 | 0.0635 | 0.1957 | 0.3928 | 0.0027 | 0.802 |
| 87 | 3.15 | 0.0593 | 0.1815 | 0.3641 | 0.0026 | 0.864 |
| 88 | 3.20 | 0.0705 | 0.2159 | 0.4331 | 0.0019 | 0.731 |
| 89 | 3.24 | 0.0776 | 0.2363 | 0.4738 | 0.0048 | 0.660 |
| 90 | 3.25 | 0.0765 | 0.2318 | 0.4646 | 0.0030 | 0.678 |
| 91 | 3.29 | 0.0679 | 0.2077 | 0.4166 | 0.0032 | 0.755 |
| 92 | 3.34 | 0.0658 | 0.2000 | 0.4008 | 0.0047 | 0.778 |
| 93 | 3.39 | 0.0634 | 0.1932 | 0.3875 | 0.0031 | 0.810 |
| 94 | 3.40 | 0.0744 | 0.2276 | 0.4567 | 0.0028 | 0.691 |
| 95 | 3.43 | 0.0595 | 0.1814 | 0.3637 | 0.0035 | 0.861 |
| 96 | 3.45 | 0.0676 | 0.2048 | 0.4104 | 0.0023 | 0.769 |
| 97 | 3.47 | 0.0691 | 0.2102 | 0.4215 | 0.0048 | 0.740 |
| 98 | 3.49 | 0.0653 | 0.1998 | 0.4009 | 0.0025 | 0.787 |
| 99 | 3.53 | 0.0754 | 0.2294 | 0.4601 | 0.0041 | 0.681 |
| 100 | 3.58 | 0.0764 | 0.2294 | 0.4592 | 0.0048 | 0.680 |
| 101 | 3.60 | 0.0732 | 0.2207 | 0.4421 | 0.0033 | 0.711 |
| 102 | 3.63 | 0.0716 | 0.2151 | 0.4306 | 0.0072 | 0.716 |
| 103 | 3.64 | 0.0842 | 0.2497 | 0.4993 | 0.0049 | 0.625 |
| 104 | 3.67 | 0.0733 | 0.2192 | 0.4386 | 0.0058 | 0.707 |
| 105 | 3.67 | 0.0687 | 0.2071 | 0.4148 | 0.0055 | 0.749 |
| 106 | 3.72 | 0.0707 | 0.2120 | 0.4243 | 0.0092 | 0.720 |
| 107 | 3.74 | 0.0790 | 0.2356 | 0.4713 | 0.0052 | 0.661 |
| 108 | 3.78 | 0.0644 | 0.1932 | 0.3869 | 0.0103 | 0.782 |
| 109 | 3.80 | 0.0785 | 0.2333 | 0.4666 | 0.0074 | 0.661 |
| 110 | 3.84 | 0.0929 | 0.2737 | 0.5468 | 0.0077 | 0.566 |
| 111 | 3.85 | 0.0711 | 0.2138 | 0.4281 | 0.0059 | 0.724 |
| 112 | 3.86 | 0.0727 | 0.2173 | 0.4348 | 0.0126 | 0.692 |
| 113 | 3.88 | 0.0614 | 0.1849 | 0.3704 | 0.0056 | 0.836 |
| 114 | 3.88 | 0.0784 | 0.2359 | 0.4724 | 0.0070 | 0.655 |
| 115 | 3.92 | 0.0806 | 0.2388 | 0.4774 | 0.0073 | 0.647 |
| 116 | 3.95 | 0.0778 | 0.2316 | 0.4632 | 0.0069 | 0.667 |
| 117 | 4.00 | 0.0708 | 0.2116 | 0.4235 | 0.0048 | 0.735 |
| 118 | 4.02 | 0.0758 | 0.2255 | 0.4511 | 0.0063 | 0.687 |
| 119 | 4.05 | 0.0887 | 0.2591 | 0.5172 | 0.0065 | 0.599 |
| 120 | 4.11 | 0.0826 | 0.2454 | 0.4908 | 0.0110 | 0.621 |
| 121 | 4.13 | 0.0881 | 0.2608 | 0.5215 | 0.0100 | 0.588 |
| 122 | 4.19 | 0.0844 | 0.2511 | 0.5022 | 0.0107 | 0.608 |
| 123 | 4.20 | 0.0784 | 0.2319 | 0.4636 | 0.0086 | 0.662 |
| 124 | 4.24 | 0.0915 | 0.2699 | 0.5395 | 0.0077 | 0.573 |
| 125 | 4.26 | 0.0841 | 0.2469 | 0.4932 | 0.0134 | 0.611 |
| 126 | 4.39 | 0.1051 | 0.3055 | 0.6097 | 0.0016 | 0.518 |
| 127 | 4.43 | 0.0800 | 0.2437 | 0.4888 | 0.0020 | 0.648 |
| 128 | 4.50 | 0.0840 | 0.2530 | 0.5068 | 0.0023 | 0.623 |
| 129 | 4.55 | 0.1008 | 0.3005 | 0.6013 | 0.0026 | 0.525 |
| 130 | 4.65 | 0.0894 | 0.2666 | 0.5335 | 0.0040 | 0.588 |
| 131 | 4.70 | 0.0937 | 0.2785 | 0.5571 | 0.0022 | 0.567 |
| 132 | 4.72 | 0.0926 | 0.2730 | 0.5457 | 0.0022 | 0.578 |
| 133 | 4.80 | 0.0966 | 0.2847 | 0.5689 | 0.0023 | 0.555 |
| 134 | 4.85 | 0.1053 | 0.3074 | 0.6137 | 0.0033 | 0.512 |
| 135 | 4.91 | 0.0969 | 0.2826 | 0.5641 | 0.0029 | 0.557 |
| 136 | 4.99 | 0.1068 | 0.3087 | 0.6155 | 0.0011 | 0.514 |
| 137 | 5.06 | 0.1121 | 0.3351 | 0.6707 | 0.0256 | 0.441 |
| 138 | 5.10 | 0.1078 | 0.3231 | 0.6470 | 0.0125 | 0.474 |
| 139 | 5.52 | 0.1327 | 0.4214 | 0.8492 | 0.0052 | 0.373 |
| 140 | 5.53 | 0.1147 | 0.3532 | 0.7093 | 0.0064 | 0.443 |
| 141 | 5.60 | 0.1139 | 0.3497 | 0.7021 | 0.0114 | 0.441 |
| 142 | 5.65 | 0.1164 | 0.3583 | 0.7196 | 0.0048 | 0.438 |
| 143 | 5.66 | 0.1212 | 0.3813 | 0.7676 | 0.0055 | 0.411 |
| 144 | 5.68 | 0.1016 | 0.2962 | 0.5913 | 0.0105 | 0.519 |
| 145 | 5.93 | 0.1048 | 0.3180 | 0.6377 | 0.0100 | 0.485 |
| 146 | 6.20 | 0.0997 | 0.2980 | 0.5965 | 0.0058 | 0.524 |
| 147 | 6.26 | 0.0910 | 0.2704 | 0.5411 | 0.0081 | 0.571 |
| 148 | 6.31 | 0.1286 | 0.3726 | 0.7432 | 0.0066 | 0.420 |
| 149 | 6.39 | 0.1111 | 0.3300 | 0.6601 | 0.0076 | 0.472 |
| 150 | 6.47 | 0.1012 | 0.2930 | 0.5845 | 0.0072 | 0.530 |
| 151 | 6.49 | 0.1010 | 0.2993 | 0.5986 | 0.0053 | 0.522 |
| 152 | 6.68 | 0.1327 | 0.3763 | 0.7488 | 0.0083 | 0.414 |
| 153 | 6.73 | 0.1026 | 0.2961 | 0.5905 | 0.0145 | 0.512 |
| 154 | 6.79 | 0.1181 | 0.3352 | 0.6672 | 0.0635 | 0.399 |
| 155 | 6.85 | 0.1250 | 0.3546 | 0.7058 | 0.0183 | 0.427 |
| 156 | 6.93 | 0.1306 | 0.3693 | 0.7346 | 0.0205 | 0.408 |
| 157 | 6.94 | 0.1387 | 0.3928 | 0.7815 | 0.0411 | 0.367 |
| 158 | 6.95 | 0.1299 | 0.3698 | 0.7362 | 0.0386 | 0.390 |
| 159 | 6.98 | 0.1282 | 0.3580 | 0.7112 | 0.0883 | 0.357 |
| 160 | 6.99 | 0.1081 | 0.3036 | 0.6034 | 0.0523 | 0.447 |
| 161 | 7.01 | 0.1157 | 0.3227 | 0.6410 | 0.0594 | 0.417 |
| 162 | 7.09 | 0.0988 | 0.2769 | 0.5504 | 0.0055 | 0.564 |
| 163 | 7.12 | 0.0957 | 0.2782 | 0.5552 | 0.0167 | 0.540 |
| 164 | 7.30 | 0.0975 | 0.2718 | 0.5398 | 0.0067 | 0.571 |
| 165 | 7.37 | 0.1155 | 0.3182 | 0.6310 | 0.0111 | 0.483 |
| 166 | 7.39 | 0.1037 | 0.2883 | 0.5725 | 0.0102 | 0.533 |
| 167 | 7.45 | 0.1356 | 0.3716 | 0.7365 | 0.0151 | 0.412 |
| 168 | 7.47 | 0.1358 | 0.3697 | 0.7321 | 0.0268 | 0.401 |
| 169 | 7.80 | 0.0746 | 0.2078 | 0.4125 | 0.0483 | 0.621 |
| 170 | 7.84 | 0.0991 | 0.2670 | 0.5278 | 0.0145 | 0.565 |
| 171 | 7.85 | 0.0861 | 0.2381 | 0.4723 | 0.0416 | 0.569 |
| 172 | 8.06 | 0.1014 | 0.2631 | 0.5178 | 0.0093 | 0.584 |
| 173 | 8.18 | 0.0910 | 0.2373 | 0.4673 | 0.0211 | 0.616 |
| 174 | 8.24 | 0.1261 | 0.3234 | 0.6354 | 0.0362 | 0.443 |
| 175 | 8.27 | 0.1674 | 0.4258 | 0.8357 | 0.0336 | 0.346 |
| 176 | 8.30 | 0.1407 | 0.3595 | 0.7060 | 0.0385 | 0.400 |
| 177 | 8.40 | 0.1419 | 0.3623 | 0.7116 | 0.0243 | 0.412 |
| 178 | 8.42 | 0.1385 | 0.3549 | 0.6973 | 0.0190 | 0.426 |
| 179 | 8.47 | 0.1468 | 0.3729 | 0.7319 | 0.0188 | 0.406 |
| 180 | 8.62 | 0.1110 | 0.2843 | 0.5585 | 0.0346 | 0.499 |

Over the whole mesh at 300 K, with the branches numbered by frequency and the means weighted by heat capacity:

| Branch | Mean THz | Heat capacity (kJ/(m³ K)) | Mean speed (km/s) | Mean width (THz) | Particle conductivity (mW/(m K)) |
| --- | --- | --- | --- | --- | --- |
| 1 | 0.58 | 7.7 | 1.171 | 0.0685 | 22.8 |
| 2 | 0.67 | 7.7 | 1.142 | 0.0719 | 23.0 |
| 3 | 0.76 | 7.7 | 0.700 | 0.0919 | 4.0 |
| 4 | 0.82 | 7.8 | 0.693 | 0.1005 | 3.9 |
| 5 | 0.87 | 7.8 | 0.723 | 0.0947 | 4.4 |
| 6 | 0.91 | 7.8 | 0.587 | 0.0993 | 2.3 |
| 7 | 0.97 | 7.8 | 0.602 | 0.1058 | 1.8 |
| 8 | 1.02 | 7.8 | 0.556 | 0.1031 | 2.4 |
| 9 | 1.05 | 7.8 | 0.477 | 0.1115 | 1.3 |
| 10 | 1.09 | 7.8 | 0.517 | 0.1148 | 1.5 |
| 11 | 1.13 | 7.8 | 0.453 | 0.1151 | 1.0 |
| 12 | 1.16 | 7.8 | 0.337 | 0.1206 | 0.5 |
| 13 | 1.19 | 7.8 | 0.324 | 0.1286 | 0.5 |
| 14 | 1.22 | 7.8 | 0.271 | 0.1280 | 0.3 |
| 15 | 1.25 | 7.8 | 0.320 | 0.1267 | 0.5 |
| 16 | 1.27 | 7.8 | 0.267 | 0.1288 | 0.3 |
| 17 | 1.30 | 7.8 | 0.300 | 0.1267 | 0.5 |
| 18 | 1.32 | 7.8 | 0.202 | 0.1297 | 0.2 |
| 19 | 1.34 | 7.8 | 0.236 | 0.1272 | 0.2 |
| 20 | 1.36 | 7.8 | 0.255 | 0.1280 | 0.2 |
| 21 | 1.38 | 7.8 | 0.274 | 0.1308 | 0.3 |
| 22 | 1.41 | 7.8 | 0.250 | 0.1312 | 0.3 |
| 23 | 1.44 | 7.8 | 0.223 | 0.1336 | 0.2 |
| 24 | 1.46 | 7.8 | 0.253 | 0.1332 | 0.2 |
| 25 | 1.48 | 7.8 | 0.255 | 0.1384 | 0.2 |
| 26 | 1.51 | 7.8 | 0.259 | 0.1355 | 0.3 |
| 27 | 1.54 | 7.8 | 0.243 | 0.1354 | 0.2 |
| 28 | 1.56 | 7.8 | 0.253 | 0.1330 | 0.3 |
| 29 | 1.58 | 7.8 | 0.234 | 0.1327 | 0.3 |
| 30 | 1.60 | 7.8 | 0.253 | 0.1361 | 0.2 |
| 31 | 1.63 | 7.8 | 0.244 | 0.1336 | 0.3 |
| 32 | 1.66 | 7.8 | 0.274 | 0.1356 | 0.3 |
| 33 | 1.69 | 7.8 | 0.237 | 0.1338 | 0.2 |
| 34 | 1.72 | 7.8 | 0.314 | 0.1298 | 0.4 |
| 35 | 1.75 | 7.8 | 0.375 | 0.1325 | 0.6 |
| 36 | 1.78 | 7.8 | 0.356 | 0.1318 | 0.5 |
| 37 | 1.80 | 7.8 | 0.271 | 0.1387 | 0.3 |
| 38 | 1.84 | 7.8 | 0.354 | 0.1451 | 0.5 |
| 39 | 1.87 | 7.8 | 0.314 | 0.1541 | 0.3 |
| 40 | 1.90 | 7.8 | 0.334 | 0.1602 | 0.4 |
| 41 | 1.92 | 7.8 | 0.374 | 0.1710 | 0.4 |
| 42 | 1.95 | 7.8 | 0.332 | 0.1759 | 0.3 |
| 43 | 1.97 | 7.8 | 0.442 | 0.1761 | 0.7 |
| 44 | 2.00 | 7.7 | 0.335 | 0.1871 | 0.3 |
| 45 | 2.03 | 7.7 | 0.395 | 0.1875 | 0.5 |
| 46 | 2.06 | 7.7 | 0.396 | 0.1940 | 0.5 |
| 47 | 2.09 | 7.7 | 0.407 | 0.1937 | 0.5 |
| 48 | 2.11 | 7.7 | 0.290 | 0.2059 | 0.2 |
| 49 | 2.13 | 7.7 | 0.325 | 0.2153 | 0.3 |
| 50 | 2.16 | 7.7 | 0.298 | 0.2140 | 0.2 |
| 51 | 2.18 | 7.7 | 0.290 | 0.2187 | 0.2 |
| 52 | 2.20 | 7.7 | 0.299 | 0.2248 | 0.2 |
| 53 | 2.23 | 7.7 | 0.313 | 0.2238 | 0.2 |
| 54 | 2.25 | 7.7 | 0.305 | 0.2222 | 0.2 |
| 55 | 2.28 | 7.7 | 0.275 | 0.2358 | 0.2 |
| 56 | 2.30 | 7.7 | 0.291 | 0.2294 | 0.2 |
| 57 | 2.33 | 7.7 | 0.311 | 0.2398 | 0.2 |
| 58 | 2.35 | 7.7 | 0.285 | 0.2442 | 0.2 |
| 59 | 2.38 | 7.7 | 0.302 | 0.2531 | 0.2 |
| 60 | 2.41 | 7.7 | 0.261 | 0.2555 | 0.1 |
| 61 | 2.43 | 7.7 | 0.275 | 0.2535 | 0.2 |
| 62 | 2.46 | 7.7 | 0.290 | 0.2588 | 0.2 |
| 63 | 2.49 | 7.7 | 0.270 | 0.2648 | 0.1 |
| 64 | 2.52 | 7.7 | 0.279 | 0.2722 | 0.1 |
| 65 | 2.54 | 7.7 | 0.268 | 0.2688 | 0.1 |
| 66 | 2.57 | 7.7 | 0.292 | 0.2770 | 0.2 |
| 67 | 2.60 | 7.7 | 0.287 | 0.2844 | 0.1 |
| 68 | 2.62 | 7.7 | 0.271 | 0.2725 | 0.1 |
| 69 | 2.65 | 7.7 | 0.298 | 0.2792 | 0.2 |
| 70 | 2.68 | 7.7 | 0.310 | 0.2623 | 0.2 |
| 71 | 2.71 | 7.7 | 0.338 | 0.2546 | 0.3 |
| 72 | 2.74 | 7.7 | 0.358 | 0.2489 | 0.3 |
| 73 | 2.77 | 7.7 | 0.347 | 0.2521 | 0.3 |
| 74 | 2.81 | 7.7 | 0.363 | 0.2439 | 0.3 |
| 75 | 2.85 | 7.7 | 0.369 | 0.2411 | 0.3 |
| 76 | 2.87 | 7.7 | 0.337 | 0.2303 | 0.2 |
| 77 | 2.90 | 7.7 | 0.321 | 0.2189 | 0.2 |
| 78 | 2.93 | 7.7 | 0.354 | 0.2168 | 0.3 |
| 79 | 2.96 | 7.7 | 0.300 | 0.2115 | 0.2 |
| 80 | 2.99 | 7.7 | 0.402 | 0.2077 | 0.4 |
| 81 | 3.02 | 7.7 | 0.298 | 0.2053 | 0.2 |
| 82 | 3.06 | 7.7 | 0.278 | 0.1983 | 0.2 |
| 83 | 3.09 | 7.7 | 0.274 | 0.2004 | 0.2 |
| 84 | 3.12 | 7.7 | 0.288 | 0.1982 | 0.2 |
| 85 | 3.16 | 7.7 | 0.253 | 0.1994 | 0.2 |
| 86 | 3.18 | 7.6 | 0.225 | 0.2026 | 0.1 |
| 87 | 3.22 | 7.6 | 0.254 | 0.1998 | 0.2 |
| 88 | 3.25 | 7.6 | 0.236 | 0.2048 | 0.1 |
| 89 | 3.27 | 7.6 | 0.230 | 0.2111 | 0.1 |
| 90 | 3.30 | 7.6 | 0.232 | 0.2140 | 0.1 |
| 91 | 3.33 | 7.6 | 0.224 | 0.2072 | 0.1 |
| 92 | 3.36 | 7.6 | 0.179 | 0.2078 | 0.1 |
| 93 | 3.39 | 7.6 | 0.188 | 0.2098 | 0.1 |
| 94 | 3.42 | 7.6 | 0.197 | 0.2192 | 0.1 |
| 95 | 3.44 | 7.6 | 0.175 | 0.2210 | 0.1 |
| 96 | 3.47 | 7.6 | 0.191 | 0.2203 | 0.1 |
| 97 | 3.50 | 7.6 | 0.183 | 0.2250 | 0.1 |
| 98 | 3.53 | 7.6 | 0.184 | 0.2298 | 0.1 |
| 99 | 3.56 | 7.6 | 0.213 | 0.2312 | 0.1 |
| 100 | 3.59 | 7.6 | 0.186 | 0.2360 | 0.1 |
| 101 | 3.62 | 7.6 | 0.164 | 0.2328 | 0.1 |
| 102 | 3.65 | 7.6 | 0.172 | 0.2324 | 0.1 |
| 103 | 3.67 | 7.6 | 0.164 | 0.2359 | 0.1 |
| 104 | 3.70 | 7.6 | 0.177 | 0.2385 | 0.1 |
| 105 | 3.72 | 7.6 | 0.166 | 0.2374 | 0.1 |
| 106 | 3.74 | 7.6 | 0.176 | 0.2356 | 0.1 |
| 107 | 3.77 | 7.6 | 0.184 | 0.2345 | 0.1 |
| 108 | 3.79 | 7.6 | 0.202 | 0.2350 | 0.1 |
| 109 | 3.81 | 7.6 | 0.205 | 0.2316 | 0.1 |
| 110 | 3.84 | 7.6 | 0.230 | 0.2319 | 0.1 |
| 111 | 3.87 | 7.6 | 0.225 | 0.2322 | 0.1 |
| 112 | 3.89 | 7.6 | 0.235 | 0.2364 | 0.1 |
| 113 | 3.92 | 7.6 | 0.228 | 0.2367 | 0.1 |
| 114 | 3.95 | 7.6 | 0.284 | 0.2354 | 0.2 |
| 115 | 3.98 | 7.6 | 0.255 | 0.2385 | 0.1 |
| 116 | 4.02 | 7.6 | 0.296 | 0.2395 | 0.2 |
| 117 | 4.05 | 7.5 | 0.274 | 0.2467 | 0.2 |
| 118 | 4.09 | 7.5 | 0.317 | 0.2481 | 0.2 |
| 119 | 4.11 | 7.5 | 0.258 | 0.2541 | 0.1 |
| 120 | 4.14 | 7.5 | 0.230 | 0.2569 | 0.1 |
| 121 | 4.17 | 7.5 | 0.245 | 0.2568 | 0.1 |
| 122 | 4.19 | 7.5 | 0.239 | 0.2543 | 0.1 |
| 123 | 4.23 | 7.5 | 0.196 | 0.2570 | 0.1 |
| 124 | 4.25 | 7.5 | 0.177 | 0.2590 | 0.1 |
| 125 | 4.28 | 7.5 | 0.193 | 0.2593 | 0.1 |
| 126 | 4.32 | 7.5 | 0.229 | 0.2567 | 0.1 |
| 127 | 4.35 | 7.5 | 0.299 | 0.2529 | 0.2 |
| 128 | 4.41 | 7.5 | 0.645 | 0.2451 | 0.9 |
| 129 | 4.48 | 7.5 | 0.768 | 0.2452 | 1.2 |
| 130 | 4.53 | 7.5 | 0.836 | 0.2481 | 1.4 |
| 131 | 4.61 | 7.5 | 0.531 | 0.2609 | 0.6 |
| 132 | 4.68 | 7.5 | 0.745 | 0.2717 | 1.0 |
| 133 | 4.73 | 7.5 | 0.615 | 0.2778 | 0.6 |
| 134 | 4.79 | 7.4 | 0.536 | 0.2913 | 0.5 |
| 135 | 4.88 | 7.4 | 0.692 | 0.3057 | 0.7 |
| 136 | 4.95 | 7.4 | 0.558 | 0.3137 | 0.5 |
| 137 | 5.05 | 7.4 | 0.343 | 0.3358 | 0.2 |
| 138 | 5.12 | 7.4 | 0.472 | 0.3292 | 0.4 |
| 139 | 5.37 | 7.4 | 1.660 | 0.3182 | 7.4 |
| 140 | 5.48 | 7.3 | 1.476 | 0.3098 | 6.3 |
| 141 | 5.57 | 7.3 | 0.785 | 0.3688 | 0.8 |
| 142 | 5.67 | 7.3 | 0.518 | 0.3457 | 0.4 |
| 143 | 5.75 | 7.3 | 0.547 | 0.3415 | 0.4 |
| 144 | 5.81 | 7.3 | 0.536 | 0.3448 | 0.5 |
| 145 | 5.93 | 7.3 | 0.509 | 0.3324 | 0.4 |
| 146 | 6.03 | 7.2 | 0.658 | 0.3223 | 0.8 |
| 147 | 6.10 | 7.2 | 0.637 | 0.3288 | 0.6 |
| 148 | 6.18 | 7.2 | 0.836 | 0.3136 | 1.3 |
| 149 | 6.26 | 7.2 | 0.750 | 0.3120 | 1.0 |
| 150 | 6.35 | 7.2 | 0.753 | 0.3173 | 0.8 |
| 151 | 6.43 | 7.2 | 0.592 | 0.2965 | 0.7 |
| 152 | 6.52 | 7.1 | 0.635 | 0.3120 | 0.6 |
| 153 | 6.63 | 7.1 | 0.462 | 0.3658 | 0.3 |
| 154 | 6.68 | 7.1 | 0.529 | 0.3855 | 0.4 |
| 155 | 6.79 | 7.1 | 0.389 | 0.3553 | 0.2 |
| 156 | 6.84 | 7.1 | 0.355 | 0.3501 | 0.2 |
| 157 | 6.88 | 7.1 | 0.300 | 0.3668 | 0.1 |
| 158 | 6.94 | 7.1 | 0.259 | 0.4018 | 0.1 |
| 159 | 6.98 | 7.1 | 0.270 | 0.4163 | 0.1 |
| 160 | 7.01 | 7.0 | 0.268 | 0.3964 | 0.1 |
| 161 | 7.06 | 7.0 | 0.405 | 0.3787 | 0.2 |
| 162 | 7.12 | 7.0 | 0.419 | 0.3662 | 0.2 |
| 163 | 7.22 | 7.0 | 0.653 | 0.3598 | 0.5 |
| 164 | 7.29 | 7.0 | 0.436 | 0.3556 | 0.2 |
| 165 | 7.44 | 7.0 | 0.380 | 0.3444 | 0.2 |
| 166 | 7.49 | 6.9 | 0.340 | 0.3402 | 0.2 |
| 167 | 7.59 | 6.9 | 0.478 | 0.3586 | 0.3 |
| 168 | 7.64 | 6.9 | 0.466 | 0.3483 | 0.3 |
| 169 | 7.86 | 6.9 | 0.531 | 0.3024 | 0.4 |
| 170 | 7.90 | 6.9 | 0.488 | 0.2956 | 0.4 |
| 171 | 8.12 | 6.8 | 0.731 | 0.3327 | 0.7 |
| 172 | 8.18 | 6.8 | 0.649 | 0.3611 | 0.6 |
| 173 | 8.26 | 6.8 | 0.416 | 0.3808 | 0.2 |
| 174 | 8.31 | 6.8 | 0.543 | 0.3852 | 0.4 |
| 175 | 8.36 | 6.7 | 0.696 | 0.4003 | 0.5 |
| 176 | 8.41 | 6.7 | 0.644 | 0.3785 | 0.5 |
| 177 | 8.49 | 6.7 | 0.670 | 0.3502 | 0.5 |
| 178 | 8.55 | 6.7 | 0.679 | 0.3615 | 0.6 |
| 179 | 8.64 | 6.7 | 0.618 | 0.3433 | 0.5 |
| 180 | 8.71 | 6.7 | 0.617 | 0.3248 | 0.5 |

The heat capacity comes to 1.35 MJ/(m³ K), and the last column to 0.133 W/(m K). The mean mode moves at 0.39 km/s and has a width of 0.24 THz, against a mean spacing between branches of 8.88/180 = 0.049 THz. Weighted by the particle conductivity, the median speed is 1.40 km/s, the median lifetime 1.4 ps and the median mean free path 2.0 nm.

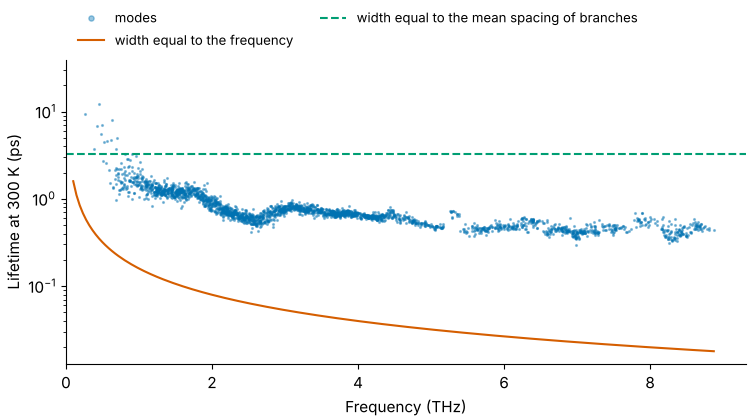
The lifetimes at 300 K of 2,500 modes of ordering F1-1, picked at random from the mesh's distinct wave vectors. Modes below the dashed line overlap their neighbours, as do some above it where branches crowd. Below the solid line a mode would hardly oscillate, and none of those drawn lies there.

#### The conductivity

Conductivities are in W/(m K). x, y and z are the Cartesian axes in which the conventional cell's unit vectors are a = (1.000, 0.000, 0.000), b = (0.398, 0.917, 0.000), c = (0.028, 0.314, 0.949).

| T (K) | xx | yy | zz | yz | xz | xy | Mean as particles | Mean between branches | Mean in total | Width ÷ frequency, capped at 100%, mean by heat capacity |
| --- | --- | --- | --- | --- | --- | --- | --- | --- | --- | --- |
| 50 | 0.920 | 0.902 | 0.808 | 0.165 | −0.021 | 0.076 | 0.686 | 0.190 | 0.877 | 1.2% |
| 100 | 0.791 | 0.662 | 0.613 | 0.073 | −0.003 | 0.032 | 0.357 | 0.332 | 0.689 | 2.5% |
| 150 | 0.734 | 0.605 | 0.562 | 0.052 | 0.000 | 0.021 | 0.251 | 0.382 | 0.634 | 3.7% |
| 200 | 0.684 | 0.570 | 0.530 | 0.043 | 0.002 | 0.015 | 0.194 | 0.401 | 0.595 | 4.9% |
| 300 | 0.611 | 0.523 | 0.488 | 0.033 | 0.003 | 0.010 | 0.133 | 0.408 | 0.541 | 7.4% |
| 400 | 0.561 | 0.491 | 0.461 | 0.027 | 0.003 | 0.008 | 0.101 | 0.403 | 0.504 | 9.8% |
| 500 | 0.525 | 0.467 | 0.440 | 0.024 | 0.003 | 0.006 | 0.081 | 0.396 | 0.477 | 12.2% |
| 600 | 0.497 | 0.447 | 0.424 | 0.021 | 0.003 | 0.005 | 0.068 | 0.388 | 0.456 | 14.6% |
| 750 | 0.464 | 0.423 | 0.404 | 0.018 | 0.002 | 0.004 | 0.054 | 0.376 | 0.430 | 18.3% |
| 900 | 0.438 | 0.403 | 0.388 | 0.015 | 0.002 | 0.004 | 0.045 | 0.364 | 0.410 | 22.0% |

At 300 K the principal values are 0.468, 0.541 and 0.613, and the terms between branches give 75% of the mean. From 300 to 600 K the mean goes as T to the power −0.25, where particles with a classical heat capacity would give −1. The value at 50 K hangs on few modes, and is the least sure.

With the heat capacity C, the mean conductivity gives the diffusivity κ/C, which sets how fast a change of temperature spreads, and the effusivity √(κC), which sets how much heat a surface takes up.

| T (K) | κ (W/(m K)) | C (MJ/(m³ K)) | Diffusivity (mm²/s) | Effusivity (W √s/(m² K)) |
| --- | --- | --- | --- | --- |
| 100 | 0.689 | 1.06 | 0.650 | 850 |
| 300 | 0.541 | 1.35 | 0.400 | 860 |
| 600 | 0.456 | 1.39 | 0.327 | 800 |

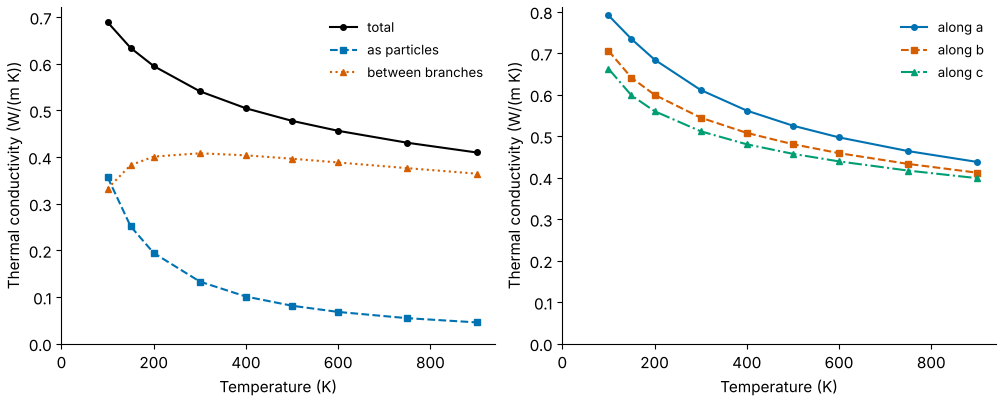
The lattice's thermal conductivity of ordering F1-1, from the first run (on a mesh, with Lorentzian lines), as the mean over directions with its two parts (left), and in total along the conventional cell's axes (right).

#### Which phonons carry it

| Frequency (THz) | Particle conductivity at 300 K (mW/(m K)) |
| --- | --- |
| 0.00 to 0.44 | 11.6 |
| 0.44 to 0.89 | 46.6 |
| 0.89 to 1.33 | 13.0 |
| 1.33 to 1.77 | 4.9 |
| 1.77 to 2.22 | 6.2 |
| 2.22 to 2.66 | 2.7 |
| 2.66 to 3.11 | 3.8 |
| 3.11 to 3.55 | 1.7 |
| 3.55 to 3.99 | 1.5 |
| 3.99 to 4.44 | 2.4 |
| 4.44 to 4.88 | 5.9 |
| 4.88 to 5.32 | 8.4 |
| 5.32 to 5.77 | 8.1 |
| 5.77 to 6.21 | 3.3 |
| 6.21 to 6.65 | 3.8 |
| 6.65 to 7.10 | 1.4 |
| 7.10 to 7.54 | 1.4 |
| 7.54 to 7.99 | 1.4 |
| 7.99 to 8.43 | 2.7 |
| 8.43 to 8.87 | 2.3 |

| Mean free path up to (nm) | Share of the particle conductivity |
| --- | --- |
| 0.12 | 0.8% |
| 0.24 | 6.7% |
| 0.48 | 23.8% |
| 0.96 | 39.3% |
| 1.9 | 48.4% |
| 3.9 | 62.2% |
| 7.7 | 73.5% |
| 15 | 85.3% |

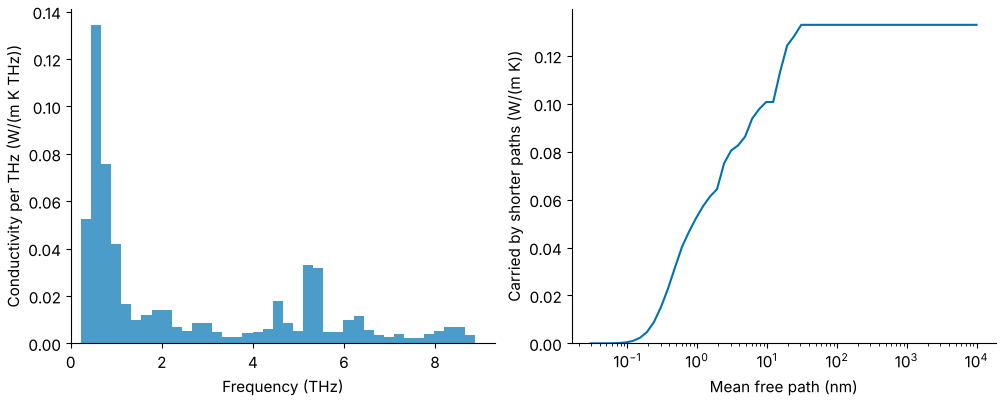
Which phonons of ordering F1-1 carry the particle part of the conductivity at 300 K, by frequency (left) and accumulated over mean free path (right). Half of it comes from under 1.1 THz, and half from paths shorter than 2.0 nm.

Walls a distance L apart add a rate of about v/L to each mode. This is the mean conductivity with them, taking the terms between branches as unchanged, beside that of an isotopically pure crystal.

| T (K) | Large crystal | L = 10 nm | L = 30 nm | L = 100 nm | L = 1,000 nm | No isotopes |
| --- | --- | --- | --- | --- | --- | --- |
| 100 | 0.689 | 0.518 | 0.579 | 0.634 | 0.681 | 0.696 |
| 300 | 0.541 | 0.507 | 0.523 | 0.534 | 0.540 | 0.542 |
| 600 | 0.456 | 0.445 | 0.451 | 0.454 | 0.456 | 0.456 |

#### Convergence

At 300 K, as means over directions in W/(m K):

| Run | Wave vectors | Range of the constants (Å) | As particles | Between branches | Total |
| --- | --- | --- | --- | --- | --- |
| Main | 60 | 6.68 | 0.133 | 0.408 | 0.541 |
| Coarser mesh | 24 | 6.68 | 0.091 | 0.422 | 0.513 |
| Coarser mesh and shorter range | 24 | 5.48 | 0.091 | 0.422 | 0.513 |

The bar below also uses the test against r²SCAN+rVV10 that was made for the thermal expansion, in which the potential's harmonic forces were 0.99 times DFT's, and its anharmonic ones 1.02 times.

The runs' differences give an error bar on the mean at 300 K. Where the finer mesh gives more, what a mesh misses is taken to go as its spacing. The particle part goes as the harmonic constants to the power 3.5, over the square of the cubic ones, and the coherence roughly as the root of the harmonic ones. Scaling each set to match DFT's forces gives the last two rows.

| Source | Arithmetic | Change (W/(m K)) |
| --- | --- | --- |
| Mesh, carried on to an endless one | (0.541 − 0.513)/(∛(60/24) − 1) | 0.078 |
| Range of the constants | 0.513 − 0.513 | 0.000 |
| The potential against DFT, in the particle part | 0.133 × (1.02²/0.99^3.5 − 1) | 0.010 |
| The potential against DFT, in the coherence | 0.408 × (1/√0.99 − 1) | 0.002 |

The root of the sum of their squares is 0.079 W/(m K).

A finite mesh misses the longest sound waves, and relaxation times treat collisions that keep the crystal momentum as if they resisted the flow. Both tend to make the value too low, and leaving out four-phonon scattering and defects makes it too high.

### Ordering F1-149

The structure (60 atoms in the primitive cell) is at rest in the potential, and its harmonic constants come from a supercell of 240 atoms.

#### How anharmonic it is

Six supercells were drawn at each temperature from the harmonic phonons' own distribution of displacements, with zero-point motion and without modes under 0.3 THz. The measure is the rms of the force that the harmonic constants miss, over the rms of the whole force. Perturbation theory is taken here to be rough where that passes 0.4.

| T (K) | All atoms | Cl | Ca | Rb | Sr | Cd |
| --- | --- | --- | --- | --- | --- | --- |
| 100 | 0.217 | 0.200 | 0.206 | 0.279 | 0.198 | 0.284 |
| 300 | 0.441 | 0.432 | 0.294 | 0.595 | 0.290 | 0.456 |
| 600 | 0.649 | 0.627 | 0.371 | 0.807 | 0.395 | 0.531 |

#### Third-order force constants

Each atom of the primitive cell was moved by ±0.03 Å along each axis, together with each atom within 6.91 Å of it, in a supercell of 180 atoms. That took 103,680 supercells. From the force F on a third atom, Φ = −[F(+,+) − F(+,−) − F(−,+) + F(−,−)]/(4h²), where h is the step. The constants were kept for the 66,198 ordered sets of three atoms, the first in the primitive cell, that all lie within that range of one another. They should not depend on the order of the three, and averaging over the orders changed them by 2.08%. They should also sum to zero over any one atom, since moving the whole crystal costs nothing. The cut-off breaks that rule slightly, and restoring it changed them by 0.94%.

#### Widths

A mode decays into two others, or merges with one, at a rate given by the golden rule, and its width is that rate over 2π. The sum runs over a mesh of 60 wave vectors, of which 31 are distinct, with tetrahedra for the conservation of energy. Natural isotopes add a width that doesn't depend on temperature. Widths here are full widths in THz, and a lifetime is τ = 1/(2π × width). These are the optical modes at Γ. The rule fails for a mode that is wider than its frequency, and overstates the isotopes' width in a flat branch. No separate long-range electric term is added to the phonons, so the splitting of longitudinal from transverse optical modes is missing at Γ and rough near it.

| Mode | THz | Width at 100 K | 300 K | 600 K | From isotopes | Lifetime at 300 K (ps) |
| --- | --- | --- | --- | --- | --- | --- |
| 4 | 0.82 | 0.0496 | 0.1583 | 0.3187 | 0.0001 | 1.00 |
| 5 | 0.85 | 0.0447 | 0.1427 | 0.2872 | 0.0001 | 1.11 |
| 6 | 0.88 | 0.0373 | 0.1192 | 0.2400 | 0.0001 | 1.33 |
| 7 | 0.92 | 0.0320 | 0.1041 | 0.2099 | 0.0001 | 1.53 |
| 8 | 0.94 | 0.0401 | 0.1295 | 0.2611 | 0.0001 | 1.23 |
| 9 | 0.96 | 0.0311 | 0.1013 | 0.2044 | 0.0001 | 1.57 |
| 10 | 1.06 | 0.0274 | 0.0883 | 0.1779 | 0.0001 | 1.80 |
| 11 | 1.08 | 0.0296 | 0.0955 | 0.1924 | 0.0001 | 1.67 |
| 12 | 1.11 | 0.0359 | 0.1168 | 0.2355 | 0.0002 | 1.36 |
| 13 | 1.18 | 0.0361 | 0.1178 | 0.2376 | 0.0002 | 1.35 |
| 14 | 1.20 | 0.0388 | 0.1248 | 0.2514 | 0.0004 | 1.27 |
| 15 | 1.24 | 0.0388 | 0.1248 | 0.2515 | 0.0004 | 1.27 |
| 16 | 1.25 | 0.0369 | 0.1204 | 0.2429 | 0.0001 | 1.32 |
| 17 | 1.28 | 0.0370 | 0.1198 | 0.2416 | 0.0002 | 1.33 |
| 18 | 1.29 | 0.0376 | 0.1223 | 0.2467 | 0.0003 | 1.30 |
| 19 | 1.31 | 0.0406 | 0.1322 | 0.2667 | 0.0002 | 1.20 |
| 20 | 1.35 | 0.0443 | 0.1421 | 0.2863 | 0.0003 | 1.12 |
| 21 | 1.37 | 0.0370 | 0.1200 | 0.2419 | 0.0003 | 1.32 |
| 22 | 1.44 | 0.0408 | 0.1320 | 0.2661 | 0.0002 | 1.20 |
| 23 | 1.45 | 0.0429 | 0.1390 | 0.2803 | 0.0003 | 1.14 |
| 24 | 1.47 | 0.0454 | 0.1452 | 0.2923 | 0.0002 | 1.09 |
| 25 | 1.50 | 0.0538 | 0.1731 | 0.3487 | 0.0003 | 0.918 |
| 26 | 1.51 | 0.0424 | 0.1373 | 0.2769 | 0.0004 | 1.16 |
| 27 | 1.52 | 0.0490 | 0.1578 | 0.3180 | 0.0004 | 1.01 |
| 28 | 1.54 | 0.0516 | 0.1648 | 0.3318 | 0.0004 | 0.963 |
| 29 | 1.57 | 0.0434 | 0.1420 | 0.2866 | 0.0004 | 1.12 |
| 30 | 1.58 | 0.0551 | 0.1759 | 0.3540 | 0.0005 | 0.903 |
| 31 | 1.61 | 0.0471 | 0.1512 | 0.3045 | 0.0004 | 1.05 |
| 32 | 1.62 | 0.0480 | 0.1540 | 0.3102 | 0.0004 | 1.03 |
| 33 | 1.69 | 0.0455 | 0.1463 | 0.2948 | 0.0001 | 1.09 |
| 34 | 1.73 | 0.0487 | 0.1557 | 0.3134 | 0.0008 | 1.02 |
| 35 | 1.77 | 0.0553 | 0.1767 | 0.3558 | 0.0006 | 0.898 |
| 36 | 1.80 | 0.0510 | 0.1627 | 0.3276 | 0.0006 | 0.975 |
| 37 | 1.82 | 0.0546 | 0.1754 | 0.3533 | 0.0006 | 0.905 |
| 38 | 1.84 | 0.0427 | 0.1366 | 0.2750 | 0.0008 | 1.16 |
| 39 | 1.87 | 0.0592 | 0.1860 | 0.3738 | 0.0011 | 0.851 |
| 40 | 1.88 | 0.0580 | 0.1842 | 0.3706 | 0.0008 | 0.860 |
| 41 | 1.90 | 0.0500 | 0.1584 | 0.3186 | 0.0007 | 1.00 |
| 42 | 1.95 | 0.0656 | 0.2061 | 0.4144 | 0.0009 | 0.769 |
| 43 | 1.96 | 0.0563 | 0.1795 | 0.3613 | 0.0006 | 0.884 |
| 44 | 1.97 | 0.0658 | 0.2075 | 0.4173 | 0.0006 | 0.765 |
| 45 | 1.99 | 0.0664 | 0.2091 | 0.4204 | 0.0013 | 0.756 |
| 46 | 1.99 | 0.0476 | 0.1492 | 0.2999 | 0.0005 | 1.06 |
| 47 | 2.02 | 0.0649 | 0.2038 | 0.4097 | 0.0010 | 0.777 |
| 48 | 2.08 | 0.0770 | 0.2409 | 0.4841 | 0.0020 | 0.655 |
| 49 | 2.12 | 0.0587 | 0.1850 | 0.3720 | 0.0012 | 0.855 |
| 50 | 2.13 | 0.0763 | 0.2389 | 0.4800 | 0.0013 | 0.663 |
| 51 | 2.15 | 0.0739 | 0.2324 | 0.4671 | 0.0014 | 0.681 |
| 52 | 2.17 | 0.0734 | 0.2281 | 0.4580 | 0.0013 | 0.694 |
| 53 | 2.21 | 0.0617 | 0.1942 | 0.3906 | 0.0014 | 0.814 |
| 54 | 2.23 | 0.0663 | 0.2069 | 0.4155 | 0.0015 | 0.764 |
| 55 | 2.24 | 0.0682 | 0.2120 | 0.4258 | 0.0020 | 0.743 |
| 56 | 2.25 | 0.0566 | 0.1787 | 0.3592 | 0.0010 | 0.886 |
| 57 | 2.28 | 0.0608 | 0.1922 | 0.3867 | 0.0015 | 0.821 |
| 58 | 2.33 | 0.0723 | 0.2245 | 0.4507 | 0.0014 | 0.705 |
| 59 | 2.35 | 0.0801 | 0.2483 | 0.4985 | 0.0021 | 0.636 |
| 60 | 2.38 | 0.0706 | 0.2204 | 0.4428 | 0.0016 | 0.717 |
| 61 | 2.39 | 0.0825 | 0.2571 | 0.5164 | 0.0021 | 0.614 |
| 62 | 2.41 | 0.0802 | 0.2482 | 0.4981 | 0.0022 | 0.636 |
| 63 | 2.44 | 0.1038 | 0.3172 | 0.6358 | 0.0030 | 0.497 |
| 64 | 2.48 | 0.0909 | 0.2799 | 0.5615 | 0.0030 | 0.563 |
| 65 | 2.52 | 0.0842 | 0.2621 | 0.5264 | 0.0021 | 0.603 |
| 66 | 2.53 | 0.0978 | 0.2997 | 0.6011 | 0.0031 | 0.525 |
| 67 | 2.56 | 0.0912 | 0.2821 | 0.5662 | 0.0027 | 0.559 |
| 68 | 2.58 | 0.0828 | 0.2589 | 0.5204 | 0.0024 | 0.609 |
| 69 | 2.61 | 0.0798 | 0.2485 | 0.4992 | 0.0023 | 0.635 |
| 70 | 2.63 | 0.0995 | 0.3085 | 0.6194 | 0.0022 | 0.512 |
| 71 | 2.69 | 0.0752 | 0.2362 | 0.4752 | 0.0015 | 0.670 |
| 72 | 2.72 | 0.0774 | 0.2409 | 0.4841 | 0.0016 | 0.656 |
| 73 | 2.77 | 0.1102 | 0.3334 | 0.6678 | 0.0037 | 0.472 |
| 74 | 2.80 | 0.0765 | 0.2363 | 0.4744 | 0.0014 | 0.669 |
| 75 | 2.82 | 0.0784 | 0.2438 | 0.4896 | 0.0023 | 0.647 |
| 76 | 2.86 | 0.0706 | 0.2194 | 0.4406 | 0.0015 | 0.721 |
| 77 | 2.88 | 0.0890 | 0.2730 | 0.5475 | 0.0032 | 0.576 |
| 78 | 2.90 | 0.0868 | 0.2652 | 0.5317 | 0.0043 | 0.591 |
| 79 | 2.93 | 0.0836 | 0.2550 | 0.5111 | 0.0025 | 0.618 |
| 80 | 2.96 | 0.0702 | 0.2172 | 0.4360 | 0.0023 | 0.725 |
| 81 | 2.97 | 0.0672 | 0.2111 | 0.4245 | 0.0014 | 0.749 |
| 82 | 3.03 | 0.0765 | 0.2341 | 0.4696 | 0.0018 | 0.674 |
| 83 | 3.06 | 0.0910 | 0.2742 | 0.5489 | 0.0021 | 0.576 |
| 84 | 3.08 | 0.0592 | 0.1824 | 0.3661 | 0.0019 | 0.864 |
| 85 | 3.11 | 0.0705 | 0.2152 | 0.4315 | 0.0021 | 0.732 |
| 86 | 3.14 | 0.0805 | 0.2456 | 0.4924 | 0.0053 | 0.634 |
| 87 | 3.17 | 0.0691 | 0.2118 | 0.4249 | 0.0027 | 0.742 |
| 88 | 3.19 | 0.0820 | 0.2485 | 0.4979 | 0.0040 | 0.630 |
| 89 | 3.22 | 0.0774 | 0.2383 | 0.4783 | 0.0076 | 0.647 |
| 90 | 3.26 | 0.0811 | 0.2470 | 0.4952 | 0.0013 | 0.641 |
| 91 | 3.27 | 0.0854 | 0.2601 | 0.5215 | 0.0028 | 0.605 |
| 92 | 3.31 | 0.0686 | 0.2098 | 0.4208 | 0.0029 | 0.748 |
| 93 | 3.32 | 0.0878 | 0.2660 | 0.5330 | 0.0046 | 0.588 |
| 94 | 3.35 | 0.0707 | 0.2152 | 0.4314 | 0.0031 | 0.729 |
| 95 | 3.41 | 0.0896 | 0.2732 | 0.5479 | 0.0006 | 0.581 |
| 96 | 3.43 | 0.0687 | 0.2107 | 0.4228 | 0.0055 | 0.736 |
| 97 | 3.46 | 0.0705 | 0.2156 | 0.4326 | 0.0039 | 0.725 |
| 98 | 3.49 | 0.0922 | 0.2784 | 0.5578 | 0.0054 | 0.561 |
| 99 | 3.52 | 0.0746 | 0.2260 | 0.4529 | 0.0040 | 0.692 |
| 100 | 3.54 | 0.0657 | 0.1997 | 0.4003 | 0.0051 | 0.777 |
| 101 | 3.59 | 0.0759 | 0.2305 | 0.4621 | 0.0042 | 0.678 |
| 102 | 3.63 | 0.0744 | 0.2246 | 0.4500 | 0.0043 | 0.695 |
| 103 | 3.64 | 0.0753 | 0.2257 | 0.4516 | 0.0081 | 0.681 |
| 104 | 3.66 | 0.0824 | 0.2474 | 0.4954 | 0.0033 | 0.635 |
| 105 | 3.68 | 0.0787 | 0.2374 | 0.4755 | 0.0052 | 0.656 |
| 106 | 3.70 | 0.0676 | 0.2064 | 0.4140 | 0.0050 | 0.753 |
| 107 | 3.73 | 0.0853 | 0.2582 | 0.5175 | 0.0063 | 0.602 |
| 108 | 3.77 | 0.0927 | 0.2773 | 0.5550 | 0.0064 | 0.561 |
| 109 | 3.78 | 0.0857 | 0.2549 | 0.5098 | 0.0060 | 0.610 |
| 110 | 3.81 | 0.0881 | 0.2633 | 0.5268 | 0.0058 | 0.591 |
| 111 | 3.84 | 0.0762 | 0.2296 | 0.4599 | 0.0070 | 0.673 |
| 112 | 3.85 | 0.0853 | 0.2548 | 0.5098 | 0.0076 | 0.607 |
| 113 | 3.88 | 0.0928 | 0.2761 | 0.5522 | 0.0058 | 0.565 |
| 114 | 3.93 | 0.0810 | 0.2416 | 0.4832 | 0.0061 | 0.643 |
| 115 | 3.94 | 0.0908 | 0.2683 | 0.5362 | 0.0063 | 0.580 |
| 116 | 3.98 | 0.0830 | 0.2501 | 0.5009 | 0.0058 | 0.622 |
| 117 | 4.04 | 0.0781 | 0.2322 | 0.4645 | 0.0057 | 0.669 |
| 118 | 4.06 | 0.0901 | 0.2660 | 0.5317 | 0.0050 | 0.587 |
| 119 | 4.07 | 0.0849 | 0.2514 | 0.5027 | 0.0053 | 0.620 |
| 120 | 4.15 | 0.0859 | 0.2543 | 0.5085 | 0.0117 | 0.598 |
| 121 | 4.16 | 0.0937 | 0.2752 | 0.5497 | 0.0104 | 0.557 |
| 122 | 4.18 | 0.0922 | 0.2740 | 0.5480 | 0.0159 | 0.549 |
| 123 | 4.22 | 0.0927 | 0.2752 | 0.5503 | 0.0084 | 0.561 |
| 124 | 4.25 | 0.0936 | 0.2785 | 0.5571 | 0.0103 | 0.551 |
| 125 | 4.27 | 0.0849 | 0.2512 | 0.5023 | 0.0066 | 0.617 |
| 126 | 4.32 | 0.0875 | 0.2580 | 0.5156 | 0.0179 | 0.577 |
| 127 | 4.38 | 0.0934 | 0.2855 | 0.5729 | 0.0053 | 0.547 |
| 128 | 4.40 | 0.0863 | 0.2516 | 0.5022 | 0.0056 | 0.619 |
| 129 | 4.44 | 0.0976 | 0.2891 | 0.5780 | 0.0093 | 0.533 |
| 130 | 4.65 | 0.0983 | 0.2928 | 0.5858 | 0.0020 | 0.540 |
| 131 | 4.72 | 0.0965 | 0.2859 | 0.5717 | 0.0030 | 0.551 |
| 132 | 4.76 | 0.1131 | 0.3392 | 0.6793 | 0.0026 | 0.466 |
| 133 | 4.78 | 0.1227 | 0.3672 | 0.7349 | 0.0035 | 0.429 |
| 134 | 4.83 | 0.1462 | 0.4364 | 0.8735 | 0.0054 | 0.360 |
| 135 | 4.93 | 0.1071 | 0.3127 | 0.6241 | 0.0018 | 0.506 |
| 136 | 5.06 | 0.1573 | 0.4894 | 0.9839 | 0.0063 | 0.321 |
| 137 | 5.24 | 0.1238 | 0.3706 | 0.7418 | 0.0062 | 0.422 |
| 138 | 5.29 | 0.1029 | 0.3047 | 0.6093 | 0.0075 | 0.510 |
| 139 | 5.40 | 0.1156 | 0.3432 | 0.6865 | 0.0027 | 0.460 |
| 140 | 5.42 | 0.1173 | 0.3496 | 0.6996 | 0.0072 | 0.446 |
| 141 | 5.48 | 0.1381 | 0.4250 | 0.8536 | 0.0049 | 0.370 |
| 142 | 5.60 | 0.1416 | 0.4201 | 0.8404 | 0.0064 | 0.373 |
| 143 | 5.67 | 0.1434 | 0.4157 | 0.8294 | 0.0049 | 0.378 |
| 144 | 5.79 | 0.1297 | 0.3929 | 0.7877 | 0.0091 | 0.396 |
| 145 | 5.88 | 0.1185 | 0.3531 | 0.7066 | 0.0074 | 0.442 |
| 146 | 5.94 | 0.1288 | 0.3722 | 0.7421 | 0.0086 | 0.418 |
| 147 | 6.15 | 0.0768 | 0.2266 | 0.4530 | 0.0075 | 0.680 |
| 148 | 6.23 | 0.0857 | 0.2432 | 0.4839 | 0.0025 | 0.648 |
| 149 | 6.26 | 0.1211 | 0.3483 | 0.6943 | 0.0096 | 0.445 |
| 150 | 6.32 | 0.0795 | 0.2244 | 0.4462 | 0.0057 | 0.692 |
| 151 | 6.37 | 0.1190 | 0.3445 | 0.6873 | 0.0129 | 0.445 |
| 152 | 6.44 | 0.1030 | 0.2929 | 0.5833 | 0.0065 | 0.531 |
| 153 | 6.56 | 0.0880 | 0.2626 | 0.5257 | 0.0087 | 0.587 |
| 154 | 6.62 | 0.1490 | 0.4202 | 0.8357 | 0.0103 | 0.370 |
| 155 | 6.77 | 0.1515 | 0.4256 | 0.8460 | 0.0722 | 0.320 |
| 156 | 6.81 | 0.1332 | 0.3844 | 0.7665 | 0.0131 | 0.400 |
| 157 | 6.84 | 0.1704 | 0.4848 | 0.9649 | 0.0276 | 0.311 |
| 158 | 6.88 | 0.1567 | 0.4419 | 0.8787 | 0.0501 | 0.323 |
| 159 | 6.94 | 0.1197 | 0.3435 | 0.6844 | 0.0023 | 0.460 |
| 160 | 7.01 | 0.1267 | 0.3543 | 0.7039 | 0.0345 | 0.409 |
| 161 | 7.05 | 0.1532 | 0.4215 | 0.8359 | 0.0428 | 0.343 |
| 162 | 7.12 | 0.1282 | 0.3596 | 0.7146 | 0.0153 | 0.424 |
| 163 | 7.16 | 0.1356 | 0.3784 | 0.7515 | 0.0206 | 0.399 |
| 164 | 7.32 | 0.1188 | 0.3330 | 0.6617 | 0.0083 | 0.466 |
| 165 | 7.47 | 0.1201 | 0.3256 | 0.6445 | 0.0182 | 0.463 |
| 166 | 7.61 | 0.1032 | 0.2863 | 0.5682 | 0.0217 | 0.517 |
| 167 | 7.68 | 0.1213 | 0.3287 | 0.6505 | 0.0135 | 0.465 |
| 168 | 7.73 | 0.0880 | 0.2383 | 0.4715 | 0.0394 | 0.573 |
| 169 | 7.99 | 0.1216 | 0.3172 | 0.6248 | 0.0212 | 0.470 |
| 170 | 8.06 | 0.1391 | 0.3641 | 0.7173 | 0.0059 | 0.430 |
| 171 | 8.10 | 0.0759 | 0.2041 | 0.4035 | 0.0130 | 0.733 |
| 172 | 8.13 | 0.1275 | 0.3328 | 0.6554 | 0.0172 | 0.455 |
| 173 | 8.15 | 0.1641 | 0.4213 | 0.8282 | 0.0406 | 0.345 |
| 174 | 8.19 | 0.1502 | 0.3903 | 0.7683 | 0.0306 | 0.378 |
| 175 | 8.22 | 0.1194 | 0.3108 | 0.6118 | 0.0218 | 0.479 |
| 176 | 8.32 | 0.1344 | 0.3431 | 0.6738 | 0.0189 | 0.440 |
| 177 | 8.37 | 0.0978 | 0.2532 | 0.4981 | 0.0292 | 0.564 |
| 178 | 8.41 | 0.0673 | 0.1787 | 0.3525 | 0.0331 | 0.752 |
| 179 | 8.62 | 0.0740 | 0.1893 | 0.3717 | 0.0095 | 0.801 |
| 180 | 8.73 | 0.0860 | 0.2226 | 0.4377 | 0.0316 | 0.626 |

Over the whole mesh at 300 K, with the branches numbered by frequency and the means weighted by heat capacity:

| Branch | Mean THz | Heat capacity (kJ/(m³ K)) | Mean speed (km/s) | Mean width (THz) | Particle conductivity (mW/(m K)) |
| --- | --- | --- | --- | --- | --- |
| 1 | 0.56 | 7.7 | 1.133 | 0.0800 | 17.7 |
| 2 | 0.65 | 7.7 | 1.010 | 0.0798 | 14.4 |
| 3 | 0.74 | 7.7 | 0.665 | 0.0953 | 2.4 |
| 4 | 0.80 | 7.8 | 0.590 | 0.0977 | 2.0 |
| 5 | 0.85 | 7.8 | 0.589 | 0.1028 | 2.1 |
| 6 | 0.89 | 7.8 | 0.484 | 0.1025 | 1.3 |
| 7 | 0.95 | 7.8 | 0.483 | 0.1126 | 1.1 |
| 8 | 0.99 | 7.8 | 0.445 | 0.1111 | 1.1 |
| 9 | 1.03 | 7.8 | 0.357 | 0.1160 | 0.6 |
| 10 | 1.07 | 7.8 | 0.423 | 0.1157 | 1.0 |
| 11 | 1.10 | 7.8 | 0.392 | 0.1195 | 0.8 |
| 12 | 1.13 | 7.8 | 0.353 | 0.1214 | 0.8 |
| 13 | 1.16 | 7.8 | 0.259 | 0.1274 | 0.3 |
| 14 | 1.19 | 7.8 | 0.205 | 0.1320 | 0.2 |
| 15 | 1.22 | 7.8 | 0.248 | 0.1300 | 0.3 |
| 16 | 1.24 | 7.8 | 0.241 | 0.1310 | 0.2 |
| 17 | 1.27 | 7.8 | 0.241 | 0.1328 | 0.2 |
| 18 | 1.29 | 7.8 | 0.262 | 0.1319 | 0.4 |
| 19 | 1.31 | 7.8 | 0.264 | 0.1346 | 0.3 |
| 20 | 1.34 | 7.8 | 0.218 | 0.1354 | 0.2 |
| 21 | 1.36 | 7.8 | 0.239 | 0.1328 | 0.2 |
| 22 | 1.39 | 7.8 | 0.217 | 0.1379 | 0.2 |
| 23 | 1.42 | 7.8 | 0.249 | 0.1334 | 0.2 |
| 24 | 1.44 | 7.8 | 0.278 | 0.1396 | 0.3 |
| 25 | 1.47 | 7.8 | 0.236 | 0.1422 | 0.2 |
| 26 | 1.50 | 7.8 | 0.215 | 0.1476 | 0.2 |
| 27 | 1.52 | 7.8 | 0.215 | 0.1435 | 0.2 |
| 28 | 1.55 | 7.8 | 0.216 | 0.1412 | 0.2 |
| 29 | 1.57 | 7.8 | 0.227 | 0.1448 | 0.2 |
| 30 | 1.60 | 7.8 | 0.205 | 0.1456 | 0.2 |
| 31 | 1.62 | 7.8 | 0.204 | 0.1514 | 0.2 |
| 32 | 1.65 | 7.8 | 0.237 | 0.1484 | 0.2 |
| 33 | 1.68 | 7.8 | 0.277 | 0.1479 | 0.3 |
| 34 | 1.71 | 7.8 | 0.264 | 0.1480 | 0.2 |
| 35 | 1.74 | 7.8 | 0.254 | 0.1510 | 0.2 |
| 36 | 1.77 | 7.8 | 0.258 | 0.1572 | 0.2 |
| 37 | 1.79 | 7.8 | 0.252 | 0.1625 | 0.2 |
| 38 | 1.82 | 7.8 | 0.259 | 0.1656 | 0.2 |
| 39 | 1.84 | 7.8 | 0.254 | 0.1734 | 0.2 |
| 40 | 1.87 | 7.8 | 0.313 | 0.1780 | 0.3 |
| 41 | 1.90 | 7.8 | 0.312 | 0.1833 | 0.3 |
| 42 | 1.93 | 7.8 | 0.340 | 0.1925 | 0.3 |
| 43 | 1.96 | 7.8 | 0.325 | 0.1991 | 0.3 |
| 44 | 1.99 | 7.8 | 0.315 | 0.2039 | 0.2 |
| 45 | 2.02 | 7.7 | 0.302 | 0.2004 | 0.2 |
| 46 | 2.04 | 7.7 | 0.349 | 0.2065 | 0.3 |
| 47 | 2.07 | 7.7 | 0.342 | 0.2136 | 0.3 |
| 48 | 2.09 | 7.7 | 0.335 | 0.2194 | 0.4 |
| 49 | 2.12 | 7.7 | 0.334 | 0.2196 | 0.3 |
| 50 | 2.14 | 7.7 | 0.275 | 0.2214 | 0.2 |
| 51 | 2.17 | 7.7 | 0.331 | 0.2323 | 0.3 |
| 52 | 2.20 | 7.7 | 0.335 | 0.2373 | 0.3 |
| 53 | 2.22 | 7.7 | 0.304 | 0.2429 | 0.2 |
| 54 | 2.25 | 7.7 | 0.319 | 0.2415 | 0.2 |
| 55 | 2.28 | 7.7 | 0.309 | 0.2434 | 0.2 |
| 56 | 2.30 | 7.7 | 0.347 | 0.2511 | 0.3 |
| 57 | 2.33 | 7.7 | 0.286 | 0.2548 | 0.2 |
| 58 | 2.36 | 7.7 | 0.283 | 0.2638 | 0.1 |
| 59 | 2.38 | 7.7 | 0.310 | 0.2549 | 0.2 |
| 60 | 2.41 | 7.7 | 0.261 | 0.2602 | 0.1 |
| 61 | 2.44 | 7.7 | 0.260 | 0.2622 | 0.1 |
| 62 | 2.46 | 7.7 | 0.328 | 0.2632 | 0.2 |
| 63 | 2.49 | 7.7 | 0.284 | 0.2674 | 0.2 |
| 64 | 2.52 | 7.7 | 0.294 | 0.2655 | 0.2 |
| 65 | 2.54 | 7.7 | 0.296 | 0.2732 | 0.2 |
| 66 | 2.57 | 7.7 | 0.293 | 0.2731 | 0.2 |
| 67 | 2.59 | 7.7 | 0.329 | 0.2674 | 0.2 |
| 68 | 2.63 | 7.7 | 0.366 | 0.2580 | 0.3 |
| 69 | 2.66 | 7.7 | 0.322 | 0.2555 | 0.2 |
| 70 | 2.69 | 7.7 | 0.377 | 0.2525 | 0.3 |
| 71 | 2.72 | 7.7 | 0.381 | 0.2578 | 0.3 |
| 72 | 2.75 | 7.7 | 0.382 | 0.2536 | 0.3 |
| 73 | 2.78 | 7.7 | 0.326 | 0.2488 | 0.2 |
| 74 | 2.81 | 7.7 | 0.354 | 0.2540 | 0.2 |
| 75 | 2.84 | 7.7 | 0.322 | 0.2535 | 0.2 |
| 76 | 2.88 | 7.7 | 0.311 | 0.2511 | 0.2 |
| 77 | 2.90 | 7.7 | 0.253 | 0.2513 | 0.1 |
| 78 | 2.93 | 7.7 | 0.293 | 0.2419 | 0.2 |
| 79 | 2.97 | 7.7 | 0.324 | 0.2435 | 0.2 |
| 80 | 3.00 | 7.7 | 0.299 | 0.2387 | 0.2 |
| 81 | 3.02 | 7.7 | 0.293 | 0.2378 | 0.2 |
| 82 | 3.05 | 7.7 | 0.309 | 0.2430 | 0.2 |
| 83 | 3.08 | 7.7 | 0.262 | 0.2429 | 0.1 |
| 84 | 3.11 | 7.7 | 0.253 | 0.2410 | 0.1 |
| 85 | 3.14 | 7.7 | 0.285 | 0.2366 | 0.2 |
| 86 | 3.16 | 7.7 | 0.208 | 0.2397 | 0.1 |
| 87 | 3.19 | 7.6 | 0.257 | 0.2359 | 0.1 |
| 88 | 3.22 | 7.6 | 0.217 | 0.2385 | 0.1 |
| 89 | 3.25 | 7.6 | 0.233 | 0.2336 | 0.1 |
| 90 | 3.28 | 7.6 | 0.219 | 0.2294 | 0.1 |
| 91 | 3.31 | 7.6 | 0.205 | 0.2263 | 0.1 |
| 92 | 3.34 | 7.6 | 0.204 | 0.2258 | 0.1 |
| 93 | 3.36 | 7.6 | 0.198 | 0.2378 | 0.1 |
| 94 | 3.39 | 7.6 | 0.173 | 0.2270 | 0.1 |
| 95 | 3.43 | 7.6 | 0.169 | 0.2364 | 0.1 |
| 96 | 3.46 | 7.6 | 0.204 | 0.2390 | 0.1 |
| 97 | 3.48 | 7.6 | 0.192 | 0.2374 | 0.1 |
| 98 | 3.51 | 7.6 | 0.194 | 0.2410 | 0.1 |
| 99 | 3.54 | 7.6 | 0.169 | 0.2427 | 0.1 |
| 100 | 3.57 | 7.6 | 0.182 | 0.2429 | 0.1 |
| 101 | 3.60 | 7.6 | 0.158 | 0.2400 | 0.0 |
| 102 | 3.63 | 7.6 | 0.194 | 0.2465 | 0.1 |
| 103 | 3.66 | 7.6 | 0.204 | 0.2558 | 0.1 |
| 104 | 3.69 | 7.6 | 0.164 | 0.2651 | 0.1 |
| 105 | 3.71 | 7.6 | 0.172 | 0.2673 | 0.1 |
| 106 | 3.74 | 7.6 | 0.177 | 0.2677 | 0.1 |
| 107 | 3.76 | 7.6 | 0.204 | 0.2691 | 0.1 |
| 108 | 3.79 | 7.6 | 0.246 | 0.2608 | 0.1 |
| 109 | 3.82 | 7.6 | 0.194 | 0.2623 | 0.1 |
| 110 | 3.84 | 7.6 | 0.171 | 0.2653 | 0.1 |
| 111 | 3.87 | 7.6 | 0.184 | 0.2655 | 0.1 |
| 112 | 3.89 | 7.6 | 0.197 | 0.2631 | 0.1 |
| 113 | 3.93 | 7.6 | 0.212 | 0.2693 | 0.1 |
| 114 | 3.95 | 7.6 | 0.214 | 0.2618 | 0.1 |
| 115 | 3.98 | 7.6 | 0.202 | 0.2586 | 0.1 |
| 116 | 4.02 | 7.6 | 0.240 | 0.2700 | 0.1 |
| 117 | 4.05 | 7.5 | 0.199 | 0.2687 | 0.1 |
| 118 | 4.09 | 7.5 | 0.184 | 0.2644 | 0.1 |
| 119 | 4.12 | 7.5 | 0.179 | 0.2676 | 0.1 |
| 120 | 4.15 | 7.5 | 0.190 | 0.2683 | 0.1 |
| 121 | 4.18 | 7.5 | 0.192 | 0.2692 | 0.1 |
| 122 | 4.20 | 7.5 | 0.197 | 0.2719 | 0.1 |
| 123 | 4.23 | 7.5 | 0.183 | 0.2780 | 0.1 |
| 124 | 4.26 | 7.5 | 0.182 | 0.2808 | 0.1 |
| 125 | 4.29 | 7.5 | 0.197 | 0.2755 | 0.1 |
| 126 | 4.32 | 7.5 | 0.186 | 0.2646 | 0.1 |
| 127 | 4.36 | 7.5 | 0.238 | 0.2679 | 0.1 |
| 128 | 4.39 | 7.5 | 0.333 | 0.2622 | 0.2 |
| 129 | 4.45 | 7.5 | 0.374 | 0.2724 | 0.3 |
| 130 | 4.53 | 7.5 | 0.504 | 0.2820 | 0.5 |
| 131 | 4.59 | 7.5 | 0.590 | 0.2949 | 0.6 |
| 132 | 4.67 | 7.5 | 0.585 | 0.3250 | 0.6 |
| 133 | 4.73 | 7.5 | 0.563 | 0.3484 | 0.5 |
| 134 | 4.79 | 7.4 | 0.526 | 0.3687 | 0.4 |
| 135 | 4.86 | 7.4 | 0.475 | 0.3695 | 0.3 |
| 136 | 4.94 | 7.4 | 0.452 | 0.4079 | 0.3 |
| 137 | 5.05 | 7.4 | 0.770 | 0.3687 | 1.0 |
| 138 | 5.26 | 7.4 | 0.559 | 0.2986 | 0.6 |
| 139 | 5.35 | 7.4 | 0.552 | 0.3507 | 0.6 |
| 140 | 5.42 | 7.3 | 0.835 | 0.3830 | 1.0 |
| 141 | 5.49 | 7.3 | 0.864 | 0.4024 | 1.1 |
| 142 | 5.57 | 7.3 | 0.478 | 0.4503 | 0.2 |
| 143 | 5.69 | 7.3 | 0.452 | 0.4600 | 0.2 |
| 144 | 5.77 | 7.3 | 0.584 | 0.3931 | 0.8 |
| 145 | 5.84 | 7.3 | 0.576 | 0.3995 | 0.9 |
| 146 | 5.94 | 7.3 | 0.628 | 0.3353 | 0.8 |
| 147 | 6.02 | 7.2 | 0.602 | 0.3156 | 0.9 |
| 148 | 6.10 | 7.2 | 0.529 | 0.3243 | 0.5 |
| 149 | 6.19 | 7.2 | 0.296 | 0.3031 | 0.1 |
| 150 | 6.29 | 7.2 | 0.454 | 0.3583 | 0.3 |
| 151 | 6.34 | 7.2 | 0.348 | 0.3736 | 0.2 |
| 152 | 6.43 | 7.2 | 0.384 | 0.3828 | 0.2 |
| 153 | 6.51 | 7.1 | 0.456 | 0.4220 | 0.2 |
| 154 | 6.60 | 7.1 | 0.543 | 0.4099 | 0.4 |
| 155 | 6.67 | 7.1 | 0.452 | 0.4067 | 0.3 |
| 156 | 6.74 | 7.1 | 0.394 | 0.3846 | 0.2 |
| 157 | 6.81 | 7.1 | 0.278 | 0.4156 | 0.1 |
| 158 | 6.87 | 7.1 | 0.253 | 0.4336 | 0.1 |
| 159 | 6.97 | 7.1 | 0.276 | 0.3628 | 0.1 |
| 160 | 7.04 | 7.0 | 0.234 | 0.3845 | 0.1 |
| 161 | 7.09 | 7.0 | 0.305 | 0.3908 | 0.1 |
| 162 | 7.16 | 7.0 | 0.288 | 0.3747 | 0.1 |
| 163 | 7.25 | 7.0 | 0.374 | 0.3753 | 0.2 |
| 164 | 7.36 | 7.0 | 0.523 | 0.3496 | 0.4 |
| 165 | 7.47 | 6.9 | 0.355 | 0.3521 | 0.2 |
| 166 | 7.62 | 6.9 | 0.385 | 0.3540 | 0.2 |
| 167 | 7.72 | 6.9 | 0.277 | 0.3452 | 0.1 |
| 168 | 7.89 | 6.9 | 0.405 | 0.2947 | 0.3 |
| 169 | 7.97 | 6.8 | 0.364 | 0.3299 | 0.2 |
| 170 | 8.03 | 6.8 | 0.321 | 0.3098 | 0.2 |
| 171 | 8.16 | 6.8 | 0.357 | 0.4095 | 0.1 |
| 172 | 8.20 | 6.8 | 0.447 | 0.4289 | 0.2 |
| 173 | 8.26 | 6.8 | 0.504 | 0.3882 | 0.3 |
| 174 | 8.31 | 6.8 | 0.499 | 0.3824 | 0.3 |
| 175 | 8.37 | 6.7 | 0.555 | 0.3544 | 0.4 |
| 176 | 8.43 | 6.7 | 0.593 | 0.2882 | 0.5 |
| 177 | 8.49 | 6.7 | 0.519 | 0.2995 | 0.4 |
| 178 | 8.60 | 6.7 | 0.802 | 0.2670 | 1.0 |
| 179 | 8.74 | 6.7 | 0.730 | 0.2612 | 0.9 |
| 180 | 8.88 | 6.6 | 0.854 | 0.2714 | 1.1 |

The heat capacity comes to 1.35 MJ/(m³ K), and the last column to 0.0866 W/(m K). The mean mode moves at 0.34 km/s and has a width of 0.25 THz, against a mean spacing between branches of 9.08/180 = 0.050 THz. Weighted by the particle conductivity, the median speed is 1.03 km/s, the median lifetime 1.4 ps and the median mean free path 0.93 nm.

#### The conductivity

Conductivities are in W/(m K). x, y and z are the Cartesian axes in which the conventional cell's unit vectors are a = (1.000, 0.000, 0.000), b = (0.398, 0.918, 0.000), c = (0.026, 0.313, 0.949).

| T (K) | xx | yy | zz | yz | xz | xy | Mean as particles | Mean between branches | Mean in total | Width ÷ frequency, capped at 100%, mean by heat capacity |
| --- | --- | --- | --- | --- | --- | --- | --- | --- | --- | --- |
| 50 | 0.688 | 0.679 | 0.555 | 0.089 | −0.007 | 0.044 | 0.455 | 0.186 | 0.640 | 1.3% |
| 100 | 0.617 | 0.550 | 0.507 | 0.035 | 0.005 | 0.019 | 0.233 | 0.325 | 0.558 | 2.7% |
| 150 | 0.588 | 0.525 | 0.502 | 0.024 | 0.007 | 0.012 | 0.163 | 0.375 | 0.538 | 4.0% |
| 200 | 0.559 | 0.509 | 0.494 | 0.019 | 0.007 | 0.009 | 0.126 | 0.394 | 0.521 | 5.3% |
| 300 | 0.512 | 0.485 | 0.477 | 0.014 | 0.006 | 0.006 | 0.087 | 0.405 | 0.491 | 7.9% |
| 400 | 0.478 | 0.465 | 0.461 | 0.011 | 0.005 | 0.005 | 0.066 | 0.402 | 0.468 | 10.5% |
| 500 | 0.454 | 0.448 | 0.447 | 0.009 | 0.004 | 0.004 | 0.053 | 0.397 | 0.450 | 13.2% |
| 600 | 0.434 | 0.433 | 0.434 | 0.007 | 0.003 | 0.004 | 0.044 | 0.390 | 0.434 | 15.8% |
| 750 | 0.411 | 0.413 | 0.416 | 0.006 | 0.002 | 0.004 | 0.036 | 0.378 | 0.414 | 19.7% |
| 900 | 0.392 | 0.396 | 0.400 | 0.004 | 0.002 | 0.004 | 0.030 | 0.366 | 0.396 | 23.7% |

At 300 K the principal values are 0.466, 0.492 and 0.515, and the terms between branches give 82% of the mean. From 300 to 600 K the mean goes as T to the power −0.18, where particles with a classical heat capacity would give −1. The value at 50 K hangs on few modes, and is the least sure.

With the heat capacity C, the mean conductivity gives the diffusivity κ/C, which sets how fast a change of temperature spreads, and the effusivity √(κC), which sets how much heat a surface takes up.

| T (K) | κ (W/(m K)) | C (MJ/(m³ K)) | Diffusivity (mm²/s) | Effusivity (W √s/(m² K)) |
| --- | --- | --- | --- | --- |
| 100 | 0.558 | 1.06 | 0.526 | 770 |
| 300 | 0.491 | 1.35 | 0.363 | 820 |
| 600 | 0.434 | 1.39 | 0.311 | 780 |

#### Which phonons carry it

| Frequency (THz) | Particle conductivity at 300 K (mW/(m K)) |
| --- | --- |
| 0.00 to 0.45 | 15.7 |
| 0.45 to 0.91 | 24.0 |
| 0.91 to 1.36 | 7.8 |
| 1.36 to 1.81 | 3.5 |
| 1.81 to 2.27 | 4.6 |
| 2.27 to 2.72 | 3.3 |
| 2.72 to 3.17 | 3.0 |
| 3.17 to 3.63 | 1.3 |
| 3.63 to 4.08 | 1.2 |
| 4.08 to 4.53 | 1.4 |
| 4.53 to 4.99 | 2.9 |
| 4.99 to 5.44 | 3.4 |
| 5.44 to 5.89 | 2.8 |
| 5.89 to 6.35 | 2.7 |
| 6.35 to 6.80 | 1.4 |
| 6.80 to 7.25 | 0.6 |
| 7.25 to 7.71 | 0.9 |
| 7.71 to 8.16 | 0.9 |
| 8.16 to 8.61 | 2.8 |
| 8.61 to 9.07 | 2.3 |

| Mean free path up to (nm) | Share of the particle conductivity |
| --- | --- |
| 0.12 | 1.7% |
| 0.24 | 11.8% |
| 0.48 | 31.9% |
| 0.96 | 50.6% |
| 1.9 | 61.6% |
| 3.9 | 67.7% |
| 7.7 | 76.2% |
| 15 | 91.7% |

Walls a distance L apart add a rate of about v/L to each mode. This is the mean conductivity with them, taking the terms between branches as unchanged, beside that of an isotopically pure crystal.

| T (K) | Large crystal | L = 10 nm | L = 30 nm | L = 100 nm | L = 1,000 nm | No isotopes |
| --- | --- | --- | --- | --- | --- | --- |
| 100 | 0.558 | 0.460 | 0.496 | 0.529 | 0.554 | 0.562 |
| 300 | 0.491 | 0.472 | 0.482 | 0.488 | 0.491 | 0.492 |
| 600 | 0.434 | 0.428 | 0.431 | 0.433 | 0.434 | 0.434 |

#### Convergence

At 300 K, as means over directions in W/(m K):

| Run | Wave vectors | Range of the constants (Å) | As particles | Between branches | Total |
| --- | --- | --- | --- | --- | --- |
| Main | 60 | 6.91 | 0.087 | 0.405 | 0.491 |
| Coarser mesh | 24 | 6.91 | 0.070 | 0.404 | 0.474 |
| Coarser mesh and shorter range | 24 | 5.67 | 0.070 | 0.404 | 0.474 |

The bar below also uses the test against r²SCAN+rVV10 that was made for the thermal expansion, in which the potential's harmonic forces were 0.99 times DFT's, and its anharmonic ones 1.01 times.

The runs' differences give an error bar on the mean at 300 K. Where the finer mesh gives more, what a mesh misses is taken to go as its spacing. The particle part goes as the harmonic constants to the power 3.5, over the square of the cubic ones, and the coherence roughly as the root of the harmonic ones. Scaling each set to match DFT's forces gives the last two rows.

| Source | Arithmetic | Change (W/(m K)) |
| --- | --- | --- |
| Mesh, carried on to an endless one | (0.491 − 0.474)/(∛(60/24) − 1) | 0.048 |
| Range of the constants | 0.474 − 0.474 | 0.000 |
| The potential against DFT, in the particle part | 0.087 × (1.01²/0.99^3.5 − 1) | 0.005 |
| The potential against DFT, in the coherence | 0.405 × (1/√0.99 − 1) | 0.002 |

The root of the sum of their squares is 0.048 W/(m K).

A finite mesh misses the longest sound waves, and relaxation times treat collisions that keep the crystal momentum as if they resisted the flow. Both tend to make the value too low, and leaving out four-phonon scattering and defects makes it too high.

### Ordering F1-1201

The structure (60 atoms in the primitive cell) is at rest in the potential, and its harmonic constants come from a supercell of 240 atoms.

#### How anharmonic it is

Six supercells were drawn at each temperature from the harmonic phonons' own distribution of displacements, with zero-point motion and without modes under 0.3 THz. The measure is the rms of the force that the harmonic constants miss, over the rms of the whole force. Perturbation theory is taken here to be rough where that passes 0.4.

| T (K) | All atoms | Cl | Ca | Sr | Rb | Cd |
| --- | --- | --- | --- | --- | --- | --- |
| 100 | 0.219 | 0.208 | 0.199 | 0.182 | 0.306 | 0.253 |
| 300 | 0.519 | 0.496 | 0.311 | 0.299 | 0.735 | 0.450 |
| 600 | 0.611 | 0.594 | 0.417 | 0.388 | 0.778 | 0.546 |

#### Third-order force constants

Each atom of the primitive cell was moved by ±0.03 Å along each axis, together with each atom within 6.88 Å of it, in a supercell of 180 atoms. That took 102,744 supercells. From the force F on a third atom, Φ = −[F(+,+) − F(+,−) − F(−,+) + F(−,−)]/(4h²), where h is the step. The constants were kept for the 65,004 ordered sets of three atoms, the first in the primitive cell, that all lie within that range of one another. They should not depend on the order of the three, and averaging over the orders changed them by 2.19%. They should also sum to zero over any one atom, since moving the whole crystal costs nothing. The cut-off breaks that rule slightly, and restoring it changed them by 0.98%.

#### Widths

A mode decays into two others, or merges with one, at a rate given by the golden rule, and its width is that rate over 2π. The sum runs over a mesh of 60 wave vectors, of which 31 are distinct, with tetrahedra for the conservation of energy. Natural isotopes add a width that doesn't depend on temperature. Widths here are full widths in THz, and a lifetime is τ = 1/(2π × width). These are the optical modes at Γ. The rule fails for a mode that is wider than its frequency, and overstates the isotopes' width in a flat branch. No separate long-range electric term is added to the phonons, so the splitting of longitudinal from transverse optical modes is missing at Γ and rough near it.

| Mode | THz | Width at 100 K | 300 K | 600 K | From isotopes | Lifetime at 300 K (ps) |
| --- | --- | --- | --- | --- | --- | --- |
| 4 | 0.75 | 0.0424 | 0.1352 | 0.2721 | 0.0001 | 1.18 |
| 5 | 0.79 | 0.0808 | 0.2527 | 0.5076 | 0.0001 | 0.630 |
| 6 | 0.85 | 0.0385 | 0.1247 | 0.2514 | 0.0001 | 1.28 |
| 7 | 0.87 | 0.0426 | 0.1356 | 0.2728 | 0.0001 | 1.17 |
| 8 | 0.90 | 0.0350 | 0.1127 | 0.2271 | 0.0001 | 1.41 |
| 9 | 0.96 | 0.0393 | 0.1272 | 0.2565 | 0.0001 | 1.25 |
| 10 | 1.02 | 0.0440 | 0.1418 | 0.2856 | 0.0001 | 1.12 |
| 11 | 1.05 | 0.0336 | 0.1086 | 0.2188 | 0.0001 | 1.46 |
| 12 | 1.06 | 0.0343 | 0.1110 | 0.2238 | 0.0001 | 1.43 |
| 13 | 1.10 | 0.0402 | 0.1287 | 0.2591 | 0.0002 | 1.24 |
| 14 | 1.16 | 0.0336 | 0.1082 | 0.2180 | 0.0002 | 1.47 |
| 15 | 1.20 | 0.0438 | 0.1414 | 0.2850 | 0.0002 | 1.12 |
| 16 | 1.24 | 0.0386 | 0.1246 | 0.2511 | 0.0002 | 1.28 |
| 17 | 1.27 | 0.0422 | 0.1361 | 0.2743 | 0.0002 | 1.17 |
| 18 | 1.28 | 0.0374 | 0.1205 | 0.2428 | 0.0003 | 1.32 |
| 19 | 1.30 | 0.0425 | 0.1374 | 0.2770 | 0.0002 | 1.16 |
| 20 | 1.36 | 0.0531 | 0.1692 | 0.3405 | 0.0002 | 0.940 |
| 21 | 1.37 | 0.0442 | 0.1415 | 0.2849 | 0.0002 | 1.12 |
| 22 | 1.42 | 0.0560 | 0.1792 | 0.3609 | 0.0003 | 0.887 |
| 23 | 1.42 | 0.0576 | 0.1845 | 0.3716 | 0.0004 | 0.861 |
| 24 | 1.45 | 0.0429 | 0.1375 | 0.2768 | 0.0003 | 1.16 |
| 25 | 1.49 | 0.0505 | 0.1613 | 0.3249 | 0.0003 | 0.985 |
| 26 | 1.51 | 0.0544 | 0.1736 | 0.3493 | 0.0002 | 0.916 |
| 27 | 1.54 | 0.0623 | 0.1986 | 0.3998 | 0.0001 | 0.801 |
| 28 | 1.54 | 0.0589 | 0.1865 | 0.3751 | 0.0006 | 0.850 |
| 29 | 1.55 | 0.0575 | 0.1834 | 0.3691 | 0.0004 | 0.866 |
| 30 | 1.59 | 0.0562 | 0.1813 | 0.3654 | 0.0006 | 0.875 |
| 31 | 1.62 | 0.0765 | 0.2412 | 0.4850 | 0.0006 | 0.658 |
| 32 | 1.66 | 0.0597 | 0.1914 | 0.3855 | 0.0004 | 0.830 |
| 33 | 1.68 | 0.0909 | 0.2846 | 0.5719 | 0.0004 | 0.558 |
| 34 | 1.70 | 0.0466 | 0.1488 | 0.2996 | 0.0004 | 1.07 |
| 35 | 1.71 | 0.0528 | 0.1682 | 0.3386 | 0.0003 | 0.944 |
| 36 | 1.75 | 0.0580 | 0.1829 | 0.3678 | 0.0004 | 0.868 |
| 37 | 1.78 | 0.0535 | 0.1697 | 0.3415 | 0.0006 | 0.934 |
| 38 | 1.79 | 0.0916 | 0.2858 | 0.5741 | 0.0007 | 0.556 |
| 39 | 1.86 | 0.0685 | 0.2165 | 0.4354 | 0.0004 | 0.734 |
| 40 | 1.89 | 0.0563 | 0.1781 | 0.3583 | 0.0006 | 0.891 |
| 41 | 1.92 | 0.0508 | 0.1623 | 0.3269 | 0.0006 | 0.977 |
| 42 | 1.95 | 0.0777 | 0.2435 | 0.4894 | 0.0013 | 0.650 |
| 43 | 1.97 | 0.0745 | 0.2350 | 0.4724 | 0.0005 | 0.676 |
| 44 | 1.99 | 0.0714 | 0.2232 | 0.4484 | 0.0008 | 0.710 |
| 45 | 2.03 | 0.0612 | 0.1924 | 0.3868 | 0.0009 | 0.823 |
| 46 | 2.04 | 0.0704 | 0.2209 | 0.4439 | 0.0007 | 0.718 |
| 47 | 2.08 | 0.0799 | 0.2500 | 0.5023 | 0.0010 | 0.634 |
| 48 | 2.08 | 0.0531 | 0.1678 | 0.3375 | 0.0004 | 0.946 |
| 49 | 2.12 | 0.0705 | 0.2206 | 0.4433 | 0.0013 | 0.717 |
| 50 | 2.13 | 0.0789 | 0.2497 | 0.5022 | 0.0015 | 0.634 |
| 51 | 2.14 | 0.0725 | 0.2268 | 0.4557 | 0.0011 | 0.698 |
| 52 | 2.17 | 0.0546 | 0.1708 | 0.3431 | 0.0009 | 0.927 |
| 53 | 2.19 | 0.0675 | 0.2123 | 0.4267 | 0.0013 | 0.745 |
| 54 | 2.23 | 0.0659 | 0.2057 | 0.4132 | 0.0010 | 0.770 |
| 55 | 2.25 | 0.0868 | 0.2692 | 0.5404 | 0.0016 | 0.588 |
| 56 | 2.27 | 0.0677 | 0.2127 | 0.4275 | 0.0014 | 0.744 |
| 57 | 2.28 | 0.0859 | 0.2678 | 0.5379 | 0.0013 | 0.591 |
| 58 | 2.34 | 0.0690 | 0.2154 | 0.4328 | 0.0017 | 0.733 |
| 59 | 2.35 | 0.1084 | 0.3344 | 0.6710 | 0.0022 | 0.473 |
| 60 | 2.37 | 0.1000 | 0.3073 | 0.6164 | 0.0024 | 0.514 |
| 61 | 2.43 | 0.0829 | 0.2575 | 0.5171 | 0.0018 | 0.614 |
| 62 | 2.45 | 0.0882 | 0.2736 | 0.5492 | 0.0022 | 0.577 |
| 63 | 2.47 | 0.0892 | 0.2793 | 0.5613 | 0.0018 | 0.566 |
| 64 | 2.50 | 0.0886 | 0.2766 | 0.5558 | 0.0019 | 0.571 |
| 65 | 2.52 | 0.0957 | 0.2981 | 0.5988 | 0.0024 | 0.530 |
| 66 | 2.57 | 0.0785 | 0.2458 | 0.4940 | 0.0025 | 0.641 |
| 67 | 2.59 | 0.0810 | 0.2529 | 0.5082 | 0.0012 | 0.626 |
| 68 | 2.60 | 0.0784 | 0.2451 | 0.4925 | 0.0021 | 0.644 |
| 69 | 2.65 | 0.0876 | 0.2722 | 0.5466 | 0.0027 | 0.579 |
| 70 | 2.67 | 0.0995 | 0.3047 | 0.6109 | 0.0021 | 0.519 |
| 71 | 2.73 | 0.0921 | 0.2852 | 0.5726 | 0.0022 | 0.554 |
| 72 | 2.75 | 0.0870 | 0.2674 | 0.5365 | 0.0023 | 0.590 |
| 73 | 2.76 | 0.0904 | 0.2813 | 0.5649 | 0.0022 | 0.561 |
| 74 | 2.78 | 0.0908 | 0.2790 | 0.5598 | 0.0022 | 0.566 |
| 75 | 2.80 | 0.0857 | 0.2648 | 0.5316 | 0.0021 | 0.596 |
| 76 | 2.84 | 0.0809 | 0.2502 | 0.5023 | 0.0017 | 0.632 |
| 77 | 2.86 | 0.0853 | 0.2659 | 0.5343 | 0.0019 | 0.594 |
| 78 | 2.89 | 0.0894 | 0.2750 | 0.5517 | 0.0023 | 0.574 |
| 79 | 2.92 | 0.0773 | 0.2401 | 0.4824 | 0.0029 | 0.655 |
| 80 | 2.96 | 0.0678 | 0.2104 | 0.4225 | 0.0027 | 0.747 |
| 81 | 2.97 | 0.0925 | 0.2855 | 0.5731 | 0.0036 | 0.550 |
| 82 | 3.01 | 0.0895 | 0.2773 | 0.5568 | 0.0028 | 0.568 |
| 83 | 3.03 | 0.0886 | 0.2708 | 0.5429 | 0.0027 | 0.582 |
| 84 | 3.07 | 0.0835 | 0.2577 | 0.5173 | 0.0022 | 0.612 |
| 85 | 3.09 | 0.0920 | 0.2827 | 0.5671 | 0.0025 | 0.558 |
| 86 | 3.13 | 0.0965 | 0.2987 | 0.5998 | 0.0028 | 0.528 |
| 87 | 3.17 | 0.0898 | 0.2753 | 0.5524 | 0.0032 | 0.571 |
| 88 | 3.21 | 0.1083 | 0.3265 | 0.6538 | 0.0032 | 0.483 |
| 89 | 3.22 | 0.0871 | 0.2690 | 0.5400 | 0.0039 | 0.583 |
| 90 | 3.26 | 0.0894 | 0.2738 | 0.5492 | 0.0042 | 0.572 |
| 91 | 3.27 | 0.0817 | 0.2474 | 0.4957 | 0.0018 | 0.639 |
| 92 | 3.30 | 0.0919 | 0.2785 | 0.5579 | 0.0033 | 0.565 |
| 93 | 3.35 | 0.0839 | 0.2555 | 0.5122 | 0.0028 | 0.616 |
| 94 | 3.37 | 0.0774 | 0.2366 | 0.4744 | 0.0052 | 0.658 |
| 95 | 3.38 | 0.0744 | 0.2263 | 0.4536 | 0.0050 | 0.688 |
| 96 | 3.45 | 0.0948 | 0.2860 | 0.5728 | 0.0022 | 0.552 |
| 97 | 3.46 | 0.0778 | 0.2361 | 0.4732 | 0.0066 | 0.656 |
| 98 | 3.47 | 0.0807 | 0.2443 | 0.4895 | 0.0026 | 0.644 |
| 99 | 3.51 | 0.0661 | 0.2005 | 0.4019 | 0.0102 | 0.755 |
| 100 | 3.53 | 0.0878 | 0.2653 | 0.5314 | 0.0041 | 0.591 |
| 101 | 3.55 | 0.0875 | 0.2633 | 0.5272 | 0.0048 | 0.594 |
| 102 | 3.59 | 0.0889 | 0.2658 | 0.5318 | 0.0064 | 0.585 |
| 103 | 3.60 | 0.0861 | 0.2594 | 0.5195 | 0.0040 | 0.604 |
| 104 | 3.61 | 0.0883 | 0.2629 | 0.5259 | 0.0036 | 0.597 |
| 105 | 3.64 | 0.0759 | 0.2299 | 0.4606 | 0.0055 | 0.676 |
| 106 | 3.69 | 0.0804 | 0.2398 | 0.4798 | 0.0047 | 0.651 |
| 107 | 3.72 | 0.0924 | 0.2764 | 0.5532 | 0.0068 | 0.562 |
| 108 | 3.72 | 0.1033 | 0.3076 | 0.6152 | 0.0061 | 0.507 |
| 109 | 3.73 | 0.0881 | 0.2634 | 0.5272 | 0.0042 | 0.595 |
| 110 | 3.75 | 0.1019 | 0.3036 | 0.6072 | 0.0067 | 0.513 |
| 111 | 3.79 | 0.0938 | 0.2794 | 0.5588 | 0.0065 | 0.557 |
| 112 | 3.82 | 0.0831 | 0.2502 | 0.5010 | 0.0055 | 0.623 |
| 113 | 3.87 | 0.0979 | 0.2920 | 0.5841 | 0.0052 | 0.536 |
| 114 | 3.94 | 0.0857 | 0.2558 | 0.5120 | 0.0084 | 0.602 |
| 115 | 3.95 | 0.1061 | 0.3187 | 0.6380 | 0.0049 | 0.492 |
| 116 | 3.97 | 0.0985 | 0.2922 | 0.5842 | 0.0066 | 0.533 |
| 117 | 4.02 | 0.1024 | 0.3020 | 0.6034 | 0.0062 | 0.516 |
| 118 | 4.07 | 0.1020 | 0.3044 | 0.6091 | 0.0033 | 0.517 |
| 119 | 4.10 | 0.1081 | 0.3167 | 0.6324 | 0.0084 | 0.490 |
| 120 | 4.14 | 0.1072 | 0.3178 | 0.6355 | 0.0085 | 0.488 |
| 121 | 4.18 | 0.1000 | 0.2997 | 0.6000 | 0.0135 | 0.508 |
| 122 | 4.22 | 0.0973 | 0.2881 | 0.5759 | 0.0110 | 0.532 |
| 123 | 4.23 | 0.1157 | 0.3371 | 0.6726 | 0.0086 | 0.460 |
| 124 | 4.26 | 0.1365 | 0.3975 | 0.7930 | 0.0114 | 0.389 |
| 125 | 4.30 | 0.1094 | 0.3292 | 0.6595 | 0.0050 | 0.476 |
| 126 | 4.33 | 0.1067 | 0.3119 | 0.6227 | 0.0079 | 0.498 |
| 127 | 4.37 | 0.1071 | 0.3170 | 0.6338 | 0.0098 | 0.487 |
| 128 | 4.43 | 0.1046 | 0.3119 | 0.6242 | 0.0100 | 0.494 |
| 129 | 4.52 | 0.1889 | 0.5808 | 1.1662 | 0.0059 | 0.271 |
| 130 | 4.58 | 0.0953 | 0.2829 | 0.5658 | 0.0019 | 0.559 |
| 131 | 4.72 | 0.1014 | 0.3005 | 0.6007 | 0.0037 | 0.523 |
| 132 | 4.80 | 0.1371 | 0.4169 | 0.8361 | 0.0036 | 0.379 |
| 133 | 4.91 | 0.1351 | 0.4104 | 0.8231 | 0.0042 | 0.384 |
| 134 | 4.99 | 0.1164 | 0.3561 | 0.7149 | 0.0034 | 0.443 |
| 135 | 5.05 | 0.1019 | 0.2991 | 0.5974 | 0.0030 | 0.527 |
| 136 | 5.16 | 0.1021 | 0.3055 | 0.6117 | 0.0050 | 0.513 |
| 137 | 5.23 | 0.1274 | 0.3784 | 0.7569 | 0.0054 | 0.415 |
| 138 | 5.26 | 0.1084 | 0.3270 | 0.6552 | 0.0151 | 0.465 |
| 139 | 5.36 | 0.1129 | 0.3338 | 0.6672 | 0.0074 | 0.466 |
| 140 | 5.47 | 0.1201 | 0.3562 | 0.7124 | 0.0032 | 0.443 |
| 141 | 5.50 | 0.1220 | 0.3593 | 0.7179 | 0.0065 | 0.435 |
| 142 | 5.59 | 0.1358 | 0.4125 | 0.8273 | 0.0079 | 0.379 |
| 143 | 5.71 | 0.1036 | 0.2945 | 0.5861 | 0.0036 | 0.534 |
| 144 | 5.78 | 0.1209 | 0.3679 | 0.7381 | 0.0066 | 0.425 |
| 145 | 5.86 | 0.1235 | 0.3639 | 0.7273 | 0.0091 | 0.427 |
| 146 | 5.96 | 0.2038 | 0.5778 | 1.1499 | 0.0151 | 0.268 |
| 147 | 5.99 | 0.0802 | 0.2283 | 0.4545 | 0.0058 | 0.680 |
| 148 | 6.00 | 0.2069 | 0.5878 | 1.1700 | 0.0137 | 0.265 |
| 149 | 6.10 | 0.1131 | 0.3265 | 0.6510 | 0.0077 | 0.476 |
| 150 | 6.22 | 0.0802 | 0.2268 | 0.4511 | 0.0021 | 0.695 |
| 151 | 6.26 | 0.1354 | 0.3964 | 0.7918 | 0.0112 | 0.390 |
| 152 | 6.39 | 0.1310 | 0.3798 | 0.7579 | 0.0260 | 0.392 |
| 153 | 6.50 | 0.1562 | 0.4473 | 0.8912 | 0.0186 | 0.342 |
| 154 | 6.59 | 0.1085 | 0.3190 | 0.6375 | 0.0029 | 0.494 |
| 155 | 6.70 | 0.1479 | 0.4277 | 0.8529 | 0.0175 | 0.358 |
| 156 | 6.72 | 0.1532 | 0.4371 | 0.8703 | 0.0149 | 0.352 |
| 157 | 7.03 | 0.0908 | 0.2568 | 0.5108 | 0.0685 | 0.489 |
| 158 | 7.07 | 0.1482 | 0.4217 | 0.8395 | 0.0178 | 0.362 |
| 159 | 7.09 | 0.0976 | 0.2784 | 0.5545 | 0.0080 | 0.556 |
| 160 | 7.13 | 0.1821 | 0.5163 | 1.0272 | 0.0126 | 0.301 |
| 161 | 7.21 | 0.1459 | 0.4048 | 0.8033 | 0.0123 | 0.382 |
| 162 | 7.33 | 0.0999 | 0.2777 | 0.5514 | 0.0302 | 0.517 |
| 163 | 7.37 | 0.1194 | 0.3367 | 0.6696 | 0.0223 | 0.443 |
| 164 | 7.43 | 0.1288 | 0.3569 | 0.7082 | 0.0252 | 0.417 |
| 165 | 7.50 | 0.1100 | 0.2986 | 0.5911 | 0.0621 | 0.441 |
| 166 | 7.53 | 0.0689 | 0.1888 | 0.3741 | 0.0084 | 0.807 |
| 167 | 7.56 | 0.0732 | 0.1975 | 0.3906 | 0.0449 | 0.657 |
| 168 | 7.64 | 0.0856 | 0.2275 | 0.4491 | 0.0274 | 0.624 |
| 169 | 7.74 | 0.1075 | 0.2848 | 0.5621 | 0.0154 | 0.530 |
| 170 | 7.80 | 0.0772 | 0.2117 | 0.4196 | 0.0247 | 0.673 |
| 171 | 7.90 | 0.1218 | 0.3167 | 0.6235 | 0.0143 | 0.481 |
| 172 | 7.97 | 0.0736 | 0.1953 | 0.3856 | 0.0341 | 0.694 |
| 173 | 8.01 | 0.1175 | 0.3066 | 0.6039 | 0.0083 | 0.505 |
| 174 | 8.06 | 0.1410 | 0.3630 | 0.7138 | 0.0242 | 0.411 |
| 175 | 8.15 | 0.1046 | 0.2767 | 0.5459 | 0.0158 | 0.544 |
| 176 | 8.25 | 0.1423 | 0.3657 | 0.7188 | 0.0157 | 0.417 |
| 177 | 8.29 | 0.1338 | 0.3413 | 0.6703 | 0.0236 | 0.436 |
| 178 | 8.43 | 0.1512 | 0.3836 | 0.7527 | 0.0175 | 0.397 |
| 179 | 8.47 | 0.1592 | 0.4054 | 0.7958 | 0.0111 | 0.382 |
| 180 | 8.63 | 0.1563 | 0.3999 | 0.7855 | 0.0164 | 0.382 |

Over the whole mesh at 300 K, with the branches numbered by frequency and the means weighted by heat capacity:

| Branch | Mean THz | Heat capacity (kJ/(m³ K)) | Mean speed (km/s) | Mean width (THz) | Particle conductivity (mW/(m K)) |
| --- | --- | --- | --- | --- | --- |
| 1 | 0.53 | 7.4 | 1.131 | 0.1274 | 11.5 |
| 2 | 0.63 | 7.7 | 0.950 | 0.1058 | 11.1 |
| 3 | 0.73 | 7.7 | 0.603 | 0.1281 | 1.6 |
| 4 | 0.78 | 7.8 | 0.587 | 0.1158 | 2.0 |
| 5 | 0.83 | 7.8 | 0.522 | 0.1230 | 2.1 |
| 6 | 0.88 | 7.8 | 0.382 | 0.1281 | 0.7 |
| 7 | 0.92 | 7.8 | 0.387 | 0.1304 | 0.7 |
| 8 | 0.96 | 7.8 | 0.304 | 0.1253 | 0.4 |
| 9 | 1.00 | 7.8 | 0.333 | 0.1258 | 0.5 |
| 10 | 1.03 | 7.8 | 0.281 | 0.1288 | 0.4 |
| 11 | 1.06 | 7.8 | 0.273 | 0.1307 | 0.3 |
| 12 | 1.09 | 7.8 | 0.262 | 0.1292 | 0.3 |
| 13 | 1.12 | 7.8 | 0.247 | 0.1341 | 0.3 |
| 14 | 1.15 | 7.8 | 0.259 | 0.1328 | 0.3 |
| 15 | 1.19 | 7.8 | 0.250 | 0.1378 | 0.3 |
| 16 | 1.21 | 7.8 | 0.225 | 0.1449 | 0.2 |
| 17 | 1.24 | 7.8 | 0.255 | 0.1421 | 0.3 |
| 18 | 1.27 | 7.8 | 0.259 | 0.1484 | 0.2 |
| 19 | 1.30 | 7.8 | 0.264 | 0.1517 | 0.3 |
| 20 | 1.33 | 7.8 | 0.222 | 0.1527 | 0.2 |
| 21 | 1.36 | 7.8 | 0.207 | 0.1551 | 0.1 |
| 22 | 1.39 | 7.8 | 0.250 | 0.1573 | 0.2 |
| 23 | 1.42 | 7.8 | 0.252 | 0.1573 | 0.3 |
| 24 | 1.44 | 7.8 | 0.198 | 0.1641 | 0.1 |
| 25 | 1.47 | 7.8 | 0.259 | 0.1682 | 0.2 |
| 26 | 1.49 | 7.8 | 0.232 | 0.1733 | 0.2 |
| 27 | 1.52 | 7.8 | 0.187 | 0.1731 | 0.1 |
| 28 | 1.55 | 7.8 | 0.201 | 0.1831 | 0.1 |
| 29 | 1.57 | 7.8 | 0.209 | 0.1731 | 0.1 |
| 30 | 1.60 | 7.8 | 0.235 | 0.1862 | 0.2 |
| 31 | 1.62 | 7.8 | 0.197 | 0.1797 | 0.1 |
| 32 | 1.65 | 7.8 | 0.216 | 0.1810 | 0.1 |
| 33 | 1.67 | 7.8 | 0.251 | 0.1829 | 0.2 |
| 34 | 1.70 | 7.8 | 0.244 | 0.1813 | 0.2 |
| 35 | 1.73 | 7.8 | 0.279 | 0.1886 | 0.3 |
| 36 | 1.76 | 7.8 | 0.241 | 0.1961 | 0.2 |
| 37 | 1.78 | 7.8 | 0.245 | 0.1910 | 0.2 |
| 38 | 1.81 | 7.8 | 0.231 | 0.2025 | 0.1 |
| 39 | 1.84 | 7.8 | 0.263 | 0.2001 | 0.2 |
| 40 | 1.87 | 7.8 | 0.284 | 0.2010 | 0.2 |
| 41 | 1.91 | 7.8 | 0.338 | 0.1985 | 0.3 |
| 42 | 1.93 | 7.8 | 0.312 | 0.2114 | 0.2 |
| 43 | 1.96 | 7.8 | 0.314 | 0.2158 | 0.2 |
| 44 | 1.99 | 7.8 | 0.364 | 0.2140 | 0.3 |
| 45 | 2.02 | 7.8 | 0.308 | 0.2297 | 0.2 |
| 46 | 2.04 | 7.8 | 0.323 | 0.2269 | 0.3 |
| 47 | 2.07 | 7.7 | 0.303 | 0.2353 | 0.2 |
| 48 | 2.10 | 7.7 | 0.320 | 0.2337 | 0.2 |
| 49 | 2.13 | 7.7 | 0.297 | 0.2387 | 0.2 |
| 50 | 2.15 | 7.7 | 0.317 | 0.2401 | 0.2 |
| 51 | 2.18 | 7.7 | 0.319 | 0.2437 | 0.2 |
| 52 | 2.20 | 7.7 | 0.319 | 0.2492 | 0.2 |
| 53 | 2.23 | 7.7 | 0.362 | 0.2470 | 0.3 |
| 54 | 2.26 | 7.7 | 0.329 | 0.2502 | 0.2 |
| 55 | 2.28 | 7.7 | 0.381 | 0.2507 | 0.3 |
| 56 | 2.31 | 7.7 | 0.331 | 0.2588 | 0.2 |
| 57 | 2.33 | 7.7 | 0.322 | 0.2665 | 0.2 |
| 58 | 2.36 | 7.7 | 0.386 | 0.2613 | 0.3 |
| 59 | 2.39 | 7.7 | 0.320 | 0.2794 | 0.2 |
| 60 | 2.41 | 7.7 | 0.349 | 0.2753 | 0.3 |
| 61 | 2.44 | 7.7 | 0.333 | 0.2683 | 0.2 |
| 62 | 2.47 | 7.7 | 0.346 | 0.2731 | 0.2 |
| 63 | 2.50 | 7.7 | 0.333 | 0.2782 | 0.2 |
| 64 | 2.52 | 7.7 | 0.333 | 0.2768 | 0.2 |
| 65 | 2.55 | 7.7 | 0.329 | 0.2759 | 0.2 |
| 66 | 2.58 | 7.7 | 0.278 | 0.2788 | 0.2 |
| 67 | 2.60 | 7.7 | 0.302 | 0.2748 | 0.2 |
| 68 | 2.63 | 7.7 | 0.281 | 0.2786 | 0.1 |
| 69 | 2.66 | 7.7 | 0.312 | 0.2753 | 0.2 |
| 70 | 2.70 | 7.7 | 0.344 | 0.2801 | 0.2 |
| 71 | 2.73 | 7.7 | 0.316 | 0.2830 | 0.2 |
| 72 | 2.76 | 7.7 | 0.253 | 0.2850 | 0.1 |
| 73 | 2.79 | 7.7 | 0.265 | 0.2816 | 0.1 |
| 74 | 2.82 | 7.7 | 0.282 | 0.2815 | 0.2 |
| 75 | 2.85 | 7.7 | 0.335 | 0.2726 | 0.2 |
| 76 | 2.88 | 7.7 | 0.318 | 0.2768 | 0.2 |
| 77 | 2.91 | 7.7 | 0.293 | 0.2776 | 0.2 |
| 78 | 2.94 | 7.7 | 0.251 | 0.2759 | 0.1 |
| 79 | 2.97 | 7.7 | 0.231 | 0.2825 | 0.1 |
| 80 | 3.00 | 7.7 | 0.221 | 0.2766 | 0.1 |
| 81 | 3.02 | 7.7 | 0.247 | 0.2796 | 0.1 |
| 82 | 3.05 | 7.7 | 0.271 | 0.2758 | 0.1 |
| 83 | 3.07 | 7.7 | 0.211 | 0.2732 | 0.1 |
| 84 | 3.10 | 7.7 | 0.200 | 0.2773 | 0.1 |
| 85 | 3.13 | 7.7 | 0.226 | 0.2799 | 0.1 |
| 86 | 3.16 | 7.7 | 0.212 | 0.2759 | 0.1 |
| 87 | 3.19 | 7.7 | 0.196 | 0.2741 | 0.1 |
| 88 | 3.22 | 7.7 | 0.201 | 0.2765 | 0.1 |
| 89 | 3.25 | 7.6 | 0.217 | 0.2729 | 0.1 |
| 90 | 3.27 | 7.6 | 0.225 | 0.2682 | 0.1 |
| 91 | 3.30 | 7.6 | 0.189 | 0.2611 | 0.1 |
| 92 | 3.33 | 7.6 | 0.203 | 0.2600 | 0.1 |
| 93 | 3.36 | 7.6 | 0.161 | 0.2641 | 0.0 |
| 94 | 3.38 | 7.6 | 0.183 | 0.2564 | 0.1 |
| 95 | 3.41 | 7.6 | 0.157 | 0.2590 | 0.0 |
| 96 | 3.44 | 7.6 | 0.175 | 0.2585 | 0.1 |
| 97 | 3.46 | 7.6 | 0.165 | 0.2560 | 0.1 |
| 98 | 3.48 | 7.6 | 0.163 | 0.2534 | 0.1 |
| 99 | 3.51 | 7.6 | 0.176 | 0.2561 | 0.1 |
| 100 | 3.54 | 7.6 | 0.199 | 0.2610 | 0.1 |
| 101 | 3.56 | 7.6 | 0.206 | 0.2638 | 0.1 |
| 102 | 3.59 | 7.6 | 0.169 | 0.2693 | 0.1 |
| 103 | 3.62 | 7.6 | 0.180 | 0.2592 | 0.1 |
| 104 | 3.65 | 7.6 | 0.167 | 0.2769 | 0.0 |
| 105 | 3.67 | 7.6 | 0.135 | 0.2782 | 0.0 |
| 106 | 3.70 | 7.6 | 0.173 | 0.2932 | 0.1 |
| 107 | 3.73 | 7.6 | 0.195 | 0.3000 | 0.1 |
| 108 | 3.76 | 7.6 | 0.195 | 0.2917 | 0.1 |
| 109 | 3.79 | 7.6 | 0.205 | 0.2908 | 0.1 |
| 110 | 3.82 | 7.6 | 0.203 | 0.2877 | 0.1 |
| 111 | 3.85 | 7.6 | 0.208 | 0.2953 | 0.1 |
| 112 | 3.88 | 7.6 | 0.254 | 0.2950 | 0.1 |
| 113 | 3.92 | 7.6 | 0.220 | 0.2994 | 0.1 |
| 114 | 3.95 | 7.6 | 0.220 | 0.3078 | 0.1 |
| 115 | 3.99 | 7.6 | 0.220 | 0.3097 | 0.1 |
| 116 | 4.03 | 7.6 | 0.218 | 0.3055 | 0.1 |
| 117 | 4.07 | 7.6 | 0.238 | 0.3104 | 0.1 |
| 118 | 4.11 | 7.5 | 0.214 | 0.3115 | 0.1 |
| 119 | 4.13 | 7.5 | 0.245 | 0.3126 | 0.1 |
| 120 | 4.17 | 7.5 | 0.256 | 0.3170 | 0.1 |
| 121 | 4.20 | 7.5 | 0.229 | 0.3275 | 0.1 |
| 122 | 4.23 | 7.5 | 0.239 | 0.3241 | 0.1 |
| 123 | 4.25 | 7.5 | 0.226 | 0.3279 | 0.1 |
| 124 | 4.28 | 7.5 | 0.202 | 0.3295 | 0.1 |
| 125 | 4.33 | 7.5 | 0.206 | 0.3130 | 0.1 |
| 126 | 4.36 | 7.5 | 0.244 | 0.3244 | 0.1 |
| 127 | 4.40 | 7.5 | 0.290 | 0.3063 | 0.2 |
| 128 | 4.47 | 7.5 | 0.268 | 0.3286 | 0.1 |
| 129 | 4.53 | 7.5 | 0.389 | 0.3846 | 0.2 |
| 130 | 4.60 | 7.5 | 0.394 | 0.4010 | 0.2 |
| 131 | 4.67 | 7.5 | 0.414 | 0.3501 | 0.2 |
| 132 | 4.74 | 7.5 | 0.475 | 0.3710 | 0.3 |
| 133 | 4.82 | 7.4 | 0.435 | 0.3871 | 0.2 |
| 134 | 4.92 | 7.4 | 0.619 | 0.3644 | 0.6 |
| 135 | 5.00 | 7.4 | 0.571 | 0.3859 | 0.4 |
| 136 | 5.08 | 7.4 | 0.672 | 0.3587 | 0.7 |
| 137 | 5.13 | 7.4 | 0.519 | 0.3709 | 0.4 |
| 138 | 5.21 | 7.4 | 0.627 | 0.3535 | 0.7 |
| 139 | 5.27 | 7.4 | 0.720 | 0.3459 | 0.9 |
| 140 | 5.36 | 7.4 | 0.529 | 0.3464 | 0.5 |
| 141 | 5.41 | 7.3 | 1.023 | 0.3380 | 1.7 |
| 142 | 5.48 | 7.3 | 0.643 | 0.3598 | 0.6 |
| 143 | 5.58 | 7.3 | 0.841 | 0.3393 | 1.9 |
| 144 | 5.65 | 7.3 | 0.449 | 0.3982 | 0.3 |
| 145 | 5.76 | 7.3 | 0.552 | 0.4848 | 0.3 |
| 146 | 5.88 | 7.3 | 0.781 | 0.4098 | 1.4 |
| 147 | 5.95 | 7.3 | 0.652 | 0.3822 | 1.1 |
| 148 | 6.01 | 7.2 | 0.359 | 0.3492 | 0.2 |
| 149 | 6.07 | 7.2 | 0.413 | 0.4040 | 0.2 |
| 150 | 6.17 | 7.2 | 0.469 | 0.3853 | 0.3 |
| 151 | 6.27 | 7.2 | 0.425 | 0.4119 | 0.2 |
| 152 | 6.39 | 7.2 | 0.454 | 0.4230 | 0.2 |
| 153 | 6.51 | 7.2 | 0.396 | 0.4435 | 0.2 |
| 154 | 6.61 | 7.1 | 0.394 | 0.5030 | 0.2 |
| 155 | 6.69 | 7.1 | 0.467 | 0.3900 | 0.3 |
| 156 | 6.75 | 7.1 | 0.239 | 0.4256 | 0.1 |
| 157 | 6.88 | 7.1 | 0.695 | 0.3738 | 0.8 |
| 158 | 6.93 | 7.1 | 0.608 | 0.3996 | 0.6 |
| 159 | 7.05 | 7.0 | 0.299 | 0.3365 | 0.1 |
| 160 | 7.20 | 7.0 | 0.288 | 0.3192 | 0.1 |
| 161 | 7.28 | 7.0 | 0.233 | 0.3534 | 0.1 |
| 162 | 7.34 | 7.0 | 0.297 | 0.3305 | 0.1 |
| 163 | 7.41 | 7.0 | 0.274 | 0.3369 | 0.1 |
| 164 | 7.46 | 7.0 | 0.268 | 0.3570 | 0.1 |
| 165 | 7.50 | 6.9 | 0.209 | 0.3436 | 0.1 |
| 166 | 7.55 | 6.9 | 0.258 | 0.3042 | 0.1 |
| 167 | 7.63 | 6.9 | 0.271 | 0.2804 | 0.1 |
| 168 | 7.70 | 6.9 | 0.297 | 0.3095 | 0.1 |
| 169 | 7.77 | 6.9 | 0.357 | 0.3037 | 0.2 |
| 170 | 7.85 | 6.9 | 0.249 | 0.2914 | 0.1 |
| 171 | 7.93 | 6.9 | 0.319 | 0.3180 | 0.1 |
| 172 | 8.02 | 6.8 | 0.395 | 0.3823 | 0.2 |
| 173 | 8.11 | 6.8 | 0.604 | 0.3405 | 0.5 |
| 174 | 8.20 | 6.8 | 0.535 | 0.3359 | 0.4 |
| 175 | 8.28 | 6.8 | 0.725 | 0.3614 | 0.7 |
| 176 | 8.40 | 6.7 | 0.656 | 0.3807 | 0.5 |
| 177 | 8.46 | 6.7 | 0.734 | 0.3727 | 0.6 |
| 178 | 8.56 | 6.7 | 0.864 | 0.3915 | 0.9 |
| 179 | 8.65 | 6.7 | 0.859 | 0.4332 | 0.7 |
| 180 | 8.76 | 6.7 | 0.810 | 0.3621 | 0.7 |

The heat capacity comes to 1.35 MJ/(m³ K), and the last column to 0.0713 W/(m K). The mean mode moves at 0.34 km/s and has a width of 0.27 THz, against a mean spacing between branches of 8.95/180 = 0.050 THz. Weighted by the particle conductivity, the median speed is 1.04 km/s, the median lifetime 0.87 ps and the median mean free path 0.68 nm.

#### The conductivity

Conductivities are in W/(m K). x, y and z are the Cartesian axes in which the conventional cell's unit vectors are a = (1.000, 0.001, −0.003), b = (0.397, 0.918, 0.000), c = (0.023, 0.315, 0.949).

| T (K) | xx | yy | zz | yz | xz | xy | Mean as particles | Mean between branches | Mean in total | Width ÷ frequency, capped at 100%, mean by heat capacity |
| --- | --- | --- | --- | --- | --- | --- | --- | --- | --- | --- |
| 50 | 0.583 | 0.541 | 0.393 | 0.018 | 0.011 | 0.056 | 0.325 | 0.181 | 0.506 | 1.5% |
| 100 | 0.583 | 0.484 | 0.434 | 0.008 | 0.013 | 0.026 | 0.181 | 0.319 | 0.500 | 3.1% |
| 150 | 0.570 | 0.477 | 0.450 | 0.007 | 0.012 | 0.017 | 0.131 | 0.368 | 0.499 | 4.5% |
| 200 | 0.547 | 0.469 | 0.453 | 0.006 | 0.012 | 0.013 | 0.103 | 0.387 | 0.489 | 6.0% |
| 300 | 0.503 | 0.452 | 0.444 | 0.006 | 0.010 | 0.010 | 0.071 | 0.395 | 0.466 | 8.9% |
| 400 | 0.471 | 0.435 | 0.433 | 0.005 | 0.009 | 0.008 | 0.054 | 0.392 | 0.446 | 11.8% |
| 500 | 0.446 | 0.421 | 0.421 | 0.005 | 0.008 | 0.007 | 0.044 | 0.385 | 0.429 | 14.7% |
| 600 | 0.427 | 0.407 | 0.409 | 0.004 | 0.007 | 0.007 | 0.037 | 0.378 | 0.414 | 17.6% |
| 750 | 0.403 | 0.389 | 0.393 | 0.003 | 0.005 | 0.006 | 0.029 | 0.366 | 0.395 | 22.0% |
| 900 | 0.384 | 0.373 | 0.379 | 0.003 | 0.004 | 0.006 | 0.025 | 0.354 | 0.379 | 26.4% |

At 300 K the principal values are 0.441, 0.452 and 0.507, and the terms between branches give 85% of the mean. From 300 to 600 K the mean goes as T to the power −0.17, where particles with a classical heat capacity would give −1. The value at 50 K hangs on few modes, and is the least sure.

With the heat capacity C, the mean conductivity gives the diffusivity κ/C, which sets how fast a change of temperature spreads, and the effusivity √(κC), which sets how much heat a surface takes up.

| T (K) | κ (W/(m K)) | C (MJ/(m³ K)) | Diffusivity (mm²/s) | Effusivity (W √s/(m² K)) |
| --- | --- | --- | --- | --- |
| 100 | 0.500 | 1.06 | 0.472 | 730 |
| 300 | 0.466 | 1.35 | 0.344 | 790 |
| 600 | 0.414 | 1.39 | 0.297 | 760 |

#### Which phonons carry it

| Frequency (THz) | Particle conductivity at 300 K (mW/(m K)) |
| --- | --- |
| 0.00 to 0.45 | 12.8 |
| 0.45 to 0.90 | 16.2 |
| 0.90 to 1.34 | 4.5 |
| 1.34 to 1.79 | 2.7 |
| 1.79 to 2.24 | 3.8 |
| 2.24 to 2.69 | 3.5 |
| 2.69 to 3.13 | 2.1 |
| 3.13 to 3.58 | 1.1 |
| 3.58 to 4.03 | 1.0 |
| 4.03 to 4.48 | 1.1 |
| 4.48 to 4.92 | 1.5 |
| 4.92 to 5.37 | 4.9 |
| 5.37 to 5.82 | 3.7 |
| 5.82 to 6.27 | 3.3 |
| 6.27 to 6.72 | 1.0 |
| 6.72 to 7.16 | 1.6 |
| 7.16 to 7.61 | 0.7 |
| 7.61 to 8.06 | 0.8 |
| 8.06 to 8.51 | 2.5 |
| 8.51 to 8.95 | 2.5 |

| Mean free path up to (nm) | Share of the particle conductivity |
| --- | --- |
| 0.12 | 2.6% |
| 0.24 | 15.5% |
| 0.48 | 39.6% |
| 0.96 | 56.6% |
| 1.9 | 67.7% |
| 3.9 | 71.8% |
| 7.7 | 88.6% |
| 15 | 95.8% |

Walls a distance L apart add a rate of about v/L to each mode. This is the mean conductivity with them, taking the terms between branches as unchanged, beside that of an isotopically pure crystal.

| T (K) | Large crystal | L = 10 nm | L = 30 nm | L = 100 nm | L = 1,000 nm | No isotopes |
| --- | --- | --- | --- | --- | --- | --- |
| 100 | 0.500 | 0.435 | 0.463 | 0.484 | 0.498 | 0.504 |
| 300 | 0.466 | 0.454 | 0.461 | 0.465 | 0.466 | 0.467 |
| 600 | 0.414 | 0.411 | 0.413 | 0.414 | 0.414 | 0.415 |

#### Convergence

At 300 K, as means over directions in W/(m K):

| Run | Wave vectors | Range of the constants (Å) | As particles | Between branches | Total |
| --- | --- | --- | --- | --- | --- |
| Main | 60 | 6.88 | 0.071 | 0.395 | 0.466 |
| Coarser mesh | 24 | 6.88 | 0.055 | 0.397 | 0.451 |
| Coarser mesh and shorter range | 24 | 5.64 | 0.055 | 0.397 | 0.451 |

The bar below also uses the test against r²SCAN+rVV10 that was made for the thermal expansion, in which the potential's harmonic forces were 1.00 times DFT's, and its anharmonic ones 1.02 times.

The runs' differences give an error bar on the mean at 300 K. Where the finer mesh gives more, what a mesh misses is taken to go as its spacing. The particle part goes as the harmonic constants to the power 3.5, over the square of the cubic ones, and the coherence roughly as the root of the harmonic ones. Scaling each set to match DFT's forces gives the last two rows.

| Source | Arithmetic | Change (W/(m K)) |
| --- | --- | --- |
| Mesh, carried on to an endless one | (0.466 − 0.451)/(∛(60/24) − 1) | 0.042 |
| Range of the constants | 0.451 − 0.451 | 0.000 |
| The potential against DFT, in the particle part | 0.071 × (1.02²/1.00^3.5 − 1) | 0.003 |
| The potential against DFT, in the coherence | 0.395 × (1/√1.00 − 1) | 0.000 |

The root of the sum of their squares is 0.042 W/(m K).

A finite mesh misses the longest sound waves, and relaxation times treat collisions that keep the crystal momentum as if they resisted the flow. Both tend to make the value too low, and leaving out four-phonon scattering and defects makes it too high.

### Ordering F1-2302

The structure (60 atoms in the primitive cell) is at rest in the potential, and its harmonic constants come from a supercell of 240 atoms.

#### How anharmonic it is

Six supercells were drawn at each temperature from the harmonic phonons' own distribution of displacements, with zero-point motion and without modes under 0.3 THz. The measure is the rms of the force that the harmonic constants miss, over the rms of the whole force. Perturbation theory is taken here to be rough where that passes 0.4.

| T (K) | All atoms | Cl | Cd | Sr | Ca | Rb |
| --- | --- | --- | --- | --- | --- | --- |
| 100 | 0.233 | 0.219 | 0.294 | 0.209 | 0.193 | 0.316 |
| 300 | 0.565 | 0.556 | 0.384 | 0.331 | 0.295 | 0.761 |
| 600 | 0.682 | 0.670 | 0.528 | 0.417 | 0.432 | 0.848 |

#### Third-order force constants

Each atom of the primitive cell was moved by ±0.03 Å along each axis, together with each atom within 6.78 Å of it, in a supercell of 180 atoms. That took 99,792 supercells. From the force F on a third atom, Φ = −[F(+,+) − F(+,−) − F(−,+) + F(−,−)]/(4h²), where h is the step. The constants were kept for the 61,020 ordered sets of three atoms, the first in the primitive cell, that all lie within that range of one another. They should not depend on the order of the three, and averaging over the orders changed them by 2.18%. They should also sum to zero over any one atom, since moving the whole crystal costs nothing. The cut-off breaks that rule slightly, and restoring it changed them by 0.99%.

#### Widths

A mode decays into two others, or merges with one, at a rate given by the golden rule, and its width is that rate over 2π. The sum runs over a mesh of 60 wave vectors, of which 31 are distinct, with tetrahedra for the conservation of energy. Natural isotopes add a width that doesn't depend on temperature. Widths here are full widths in THz, and a lifetime is τ = 1/(2π × width). These are the optical modes at Γ. The rule fails for a mode that is wider than its frequency, and overstates the isotopes' width in a flat branch. No separate long-range electric term is added to the phonons, so the splitting of longitudinal from transverse optical modes is missing at Γ and rough near it.

| Mode | THz | Width at 100 K | 300 K | 600 K | From isotopes | Lifetime at 300 K (ps) |
| --- | --- | --- | --- | --- | --- | --- |
| 4 | 0.63 | 0.0745 | 0.2321 | 0.4661 | 0.0001 | 0.685 |
| 5 | 0.76 | 0.0569 | 0.1802 | 0.3624 | 0.0001 | 0.883 |
| 6 | 0.79 | 0.1123 | 0.3505 | 0.7038 | 0.0001 | 0.454 |
| 7 | 0.88 | 0.0381 | 0.1221 | 0.2458 | 0.0001 | 1.30 |
| 8 | 0.89 | 0.0410 | 0.1306 | 0.2629 | 0.0001 | 1.22 |
| 9 | 0.95 | 0.0585 | 0.1853 | 0.3726 | 0.0001 | 0.858 |
| 10 | 0.99 | 0.0485 | 0.1539 | 0.3096 | 0.0001 | 1.03 |
| 11 | 1.01 | 0.0338 | 0.1085 | 0.2184 | 0.0001 | 1.47 |
| 12 | 1.09 | 0.0613 | 0.1934 | 0.3887 | 0.0002 | 0.822 |
| 13 | 1.12 | 0.0564 | 0.1796 | 0.3615 | 0.0002 | 0.885 |
| 14 | 1.13 | 0.0703 | 0.2210 | 0.4441 | 0.0001 | 0.720 |
| 15 | 1.17 | 0.0492 | 0.1569 | 0.3159 | 0.0002 | 1.01 |
| 16 | 1.20 | 0.0549 | 0.1752 | 0.3528 | 0.0004 | 0.906 |
| 17 | 1.25 | 0.0504 | 0.1609 | 0.3240 | 0.0002 | 0.988 |
| 18 | 1.28 | 0.0526 | 0.1671 | 0.3362 | 0.0003 | 0.951 |
| 19 | 1.30 | 0.1238 | 0.3829 | 0.7683 | 0.0003 | 0.415 |
| 20 | 1.32 | 0.0974 | 0.3014 | 0.6049 | 0.0002 | 0.528 |
| 21 | 1.35 | 0.0722 | 0.2270 | 0.4562 | 0.0003 | 0.700 |
| 22 | 1.37 | 0.0677 | 0.2135 | 0.4291 | 0.0003 | 0.744 |
| 23 | 1.38 | 0.0698 | 0.2195 | 0.4412 | 0.0002 | 0.724 |
| 24 | 1.39 | 0.0813 | 0.2534 | 0.5088 | 0.0004 | 0.627 |
| 25 | 1.45 | 0.0531 | 0.1689 | 0.3400 | 0.0002 | 0.941 |
| 26 | 1.48 | 0.0709 | 0.2226 | 0.4474 | 0.0002 | 0.714 |
| 27 | 1.50 | 0.0626 | 0.1980 | 0.3983 | 0.0005 | 0.802 |
| 28 | 1.54 | 0.0731 | 0.2294 | 0.4610 | 0.0003 | 0.693 |
| 29 | 1.55 | 0.0805 | 0.2518 | 0.5058 | 0.0004 | 0.631 |
| 30 | 1.59 | 0.0505 | 0.1620 | 0.3262 | 0.0004 | 0.980 |
| 31 | 1.59 | 0.0813 | 0.2553 | 0.5131 | 0.0007 | 0.622 |
| 32 | 1.63 | 0.0677 | 0.2133 | 0.4289 | 0.0005 | 0.744 |
| 33 | 1.65 | 0.0644 | 0.2028 | 0.4077 | 0.0003 | 0.784 |
| 34 | 1.67 | 0.1479 | 0.4513 | 0.9043 | 0.0008 | 0.352 |
| 35 | 1.69 | 0.0683 | 0.2151 | 0.4324 | 0.0006 | 0.738 |
| 36 | 1.72 | 0.1047 | 0.3239 | 0.6500 | 0.0010 | 0.490 |
| 37 | 1.77 | 0.0690 | 0.2161 | 0.4341 | 0.0005 | 0.735 |
| 38 | 1.80 | 0.1344 | 0.4120 | 0.8260 | 0.0008 | 0.386 |
| 39 | 1.82 | 0.0790 | 0.2441 | 0.4899 | 0.0003 | 0.651 |
| 40 | 1.84 | 0.0641 | 0.2009 | 0.4036 | 0.0006 | 0.790 |
| 41 | 1.86 | 0.0612 | 0.1909 | 0.3835 | 0.0003 | 0.832 |
| 42 | 1.91 | 0.1112 | 0.3454 | 0.6935 | 0.0007 | 0.460 |
| 43 | 1.96 | 0.0715 | 0.2241 | 0.4503 | 0.0008 | 0.708 |
| 44 | 1.97 | 0.0579 | 0.1803 | 0.3623 | 0.0005 | 0.880 |
| 45 | 2.00 | 0.0707 | 0.2220 | 0.4463 | 0.0006 | 0.715 |
| 46 | 2.02 | 0.0793 | 0.2465 | 0.4949 | 0.0004 | 0.645 |
| 47 | 2.03 | 0.1021 | 0.3154 | 0.6329 | 0.0009 | 0.503 |
| 48 | 2.03 | 0.0819 | 0.2575 | 0.5176 | 0.0008 | 0.616 |
| 49 | 2.07 | 0.0948 | 0.2929 | 0.5877 | 0.0007 | 0.542 |
| 50 | 2.10 | 0.0862 | 0.2666 | 0.5351 | 0.0009 | 0.595 |
| 51 | 2.14 | 0.0643 | 0.2021 | 0.4062 | 0.0008 | 0.785 |
| 52 | 2.18 | 0.1015 | 0.3124 | 0.6267 | 0.0010 | 0.508 |
| 53 | 2.19 | 0.0758 | 0.2390 | 0.4805 | 0.0010 | 0.663 |
| 54 | 2.21 | 0.0832 | 0.2559 | 0.5133 | 0.0009 | 0.620 |
| 55 | 2.23 | 0.0704 | 0.2193 | 0.4406 | 0.0010 | 0.722 |
| 56 | 2.27 | 0.0716 | 0.2248 | 0.4519 | 0.0010 | 0.705 |
| 57 | 2.29 | 0.0892 | 0.2761 | 0.5541 | 0.0012 | 0.574 |
| 58 | 2.32 | 0.0898 | 0.2780 | 0.5579 | 0.0022 | 0.568 |
| 59 | 2.35 | 0.0875 | 0.2711 | 0.5443 | 0.0017 | 0.583 |
| 60 | 2.36 | 0.0982 | 0.3019 | 0.6055 | 0.0023 | 0.523 |
| 61 | 2.39 | 0.1046 | 0.3226 | 0.6472 | 0.0035 | 0.488 |
| 62 | 2.43 | 0.0969 | 0.2987 | 0.5992 | 0.0019 | 0.529 |
| 63 | 2.47 | 0.1054 | 0.3256 | 0.6536 | 0.0021 | 0.486 |
| 64 | 2.49 | 0.1061 | 0.3262 | 0.6542 | 0.0026 | 0.484 |
| 65 | 2.52 | 0.0963 | 0.2997 | 0.6019 | 0.0014 | 0.529 |
| 66 | 2.55 | 0.0970 | 0.2995 | 0.6011 | 0.0032 | 0.526 |
| 67 | 2.57 | 0.1093 | 0.3353 | 0.6725 | 0.0050 | 0.468 |
| 68 | 2.61 | 0.0929 | 0.2861 | 0.5740 | 0.0034 | 0.550 |
| 69 | 2.62 | 0.0837 | 0.2622 | 0.5272 | 0.0015 | 0.604 |
| 70 | 2.64 | 0.1035 | 0.3171 | 0.6359 | 0.0021 | 0.499 |
| 71 | 2.68 | 0.0997 | 0.3058 | 0.6133 | 0.0023 | 0.517 |
| 72 | 2.73 | 0.0970 | 0.2972 | 0.5960 | 0.0039 | 0.529 |
| 73 | 2.76 | 0.0891 | 0.2747 | 0.5514 | 0.0022 | 0.575 |
| 74 | 2.76 | 0.1024 | 0.3145 | 0.6307 | 0.0023 | 0.502 |
| 75 | 2.79 | 0.0755 | 0.2326 | 0.4668 | 0.0013 | 0.680 |
| 76 | 2.81 | 0.0967 | 0.2974 | 0.5967 | 0.0027 | 0.530 |
| 77 | 2.86 | 0.0872 | 0.2682 | 0.5381 | 0.0023 | 0.588 |
| 78 | 2.90 | 0.0967 | 0.3000 | 0.6024 | 0.0036 | 0.524 |
| 79 | 2.91 | 0.0986 | 0.3028 | 0.6076 | 0.0033 | 0.520 |
| 80 | 2.97 | 0.0823 | 0.2518 | 0.5049 | 0.0025 | 0.626 |
| 81 | 2.98 | 0.0831 | 0.2559 | 0.5135 | 0.0037 | 0.613 |
| 82 | 2.99 | 0.0903 | 0.2784 | 0.5586 | 0.0031 | 0.565 |
| 83 | 3.03 | 0.0774 | 0.2389 | 0.4794 | 0.0030 | 0.658 |
| 84 | 3.08 | 0.0839 | 0.2568 | 0.5150 | 0.0032 | 0.612 |
| 85 | 3.09 | 0.0791 | 0.2421 | 0.4855 | 0.0012 | 0.654 |
| 86 | 3.13 | 0.0834 | 0.2546 | 0.5106 | 0.0021 | 0.620 |
| 87 | 3.18 | 0.0841 | 0.2570 | 0.5153 | 0.0036 | 0.611 |
| 88 | 3.21 | 0.0888 | 0.2707 | 0.5426 | 0.0028 | 0.582 |
| 89 | 3.22 | 0.0945 | 0.2873 | 0.5759 | 0.0030 | 0.548 |
| 90 | 3.27 | 0.0888 | 0.2692 | 0.5394 | 0.0031 | 0.584 |
| 91 | 3.30 | 0.0987 | 0.2991 | 0.5991 | 0.0019 | 0.529 |
| 92 | 3.31 | 0.1045 | 0.3188 | 0.6393 | 0.0045 | 0.492 |
| 93 | 3.37 | 0.0699 | 0.2127 | 0.4263 | 0.0059 | 0.728 |
| 94 | 3.40 | 0.0993 | 0.3005 | 0.6021 | 0.0046 | 0.522 |
| 95 | 3.41 | 0.0903 | 0.2726 | 0.5459 | 0.0046 | 0.574 |
| 96 | 3.42 | 0.0854 | 0.2601 | 0.5214 | 0.0067 | 0.597 |
| 97 | 3.45 | 0.0842 | 0.2545 | 0.5097 | 0.0047 | 0.614 |
| 98 | 3.49 | 0.0813 | 0.2473 | 0.4957 | 0.0048 | 0.631 |
| 99 | 3.52 | 0.0927 | 0.2777 | 0.5558 | 0.0020 | 0.569 |
| 100 | 3.54 | 0.0917 | 0.2774 | 0.5558 | 0.0091 | 0.555 |
| 101 | 3.55 | 0.0849 | 0.2558 | 0.5122 | 0.0044 | 0.612 |
| 102 | 3.59 | 0.0906 | 0.2725 | 0.5456 | 0.0054 | 0.573 |
| 103 | 3.62 | 0.0947 | 0.2850 | 0.5707 | 0.0062 | 0.547 |
| 104 | 3.64 | 0.0883 | 0.2645 | 0.5293 | 0.0070 | 0.586 |
| 105 | 3.65 | 0.0875 | 0.2630 | 0.5265 | 0.0056 | 0.593 |
| 106 | 3.68 | 0.0841 | 0.2528 | 0.5061 | 0.0049 | 0.618 |
| 107 | 3.70 | 0.1030 | 0.3077 | 0.6156 | 0.0071 | 0.506 |
| 108 | 3.75 | 0.0867 | 0.2595 | 0.5193 | 0.0096 | 0.591 |
| 109 | 3.77 | 0.0885 | 0.2659 | 0.5323 | 0.0056 | 0.586 |
| 110 | 3.80 | 0.1006 | 0.2980 | 0.5957 | 0.0047 | 0.526 |
| 111 | 3.82 | 0.0960 | 0.2841 | 0.5677 | 0.0069 | 0.547 |
| 112 | 3.87 | 0.0983 | 0.2930 | 0.5860 | 0.0088 | 0.527 |
| 113 | 3.88 | 0.0934 | 0.2799 | 0.5603 | 0.0059 | 0.557 |
| 114 | 3.92 | 0.0859 | 0.2589 | 0.5184 | 0.0031 | 0.608 |
| 115 | 3.93 | 0.0936 | 0.2784 | 0.5568 | 0.0056 | 0.560 |
| 116 | 4.04 | 0.0974 | 0.2886 | 0.5770 | 0.0036 | 0.545 |
| 117 | 4.06 | 0.1113 | 0.3253 | 0.6493 | 0.0085 | 0.477 |
| 118 | 4.08 | 0.0935 | 0.2785 | 0.5571 | 0.0036 | 0.564 |
| 119 | 4.09 | 0.0962 | 0.2865 | 0.5731 | 0.0128 | 0.532 |
| 120 | 4.12 | 0.0990 | 0.2916 | 0.5826 | 0.0146 | 0.520 |
| 121 | 4.15 | 0.0936 | 0.2802 | 0.5607 | 0.0061 | 0.556 |
| 122 | 4.20 | 0.1054 | 0.3106 | 0.6205 | 0.0077 | 0.500 |
| 123 | 4.22 | 0.1014 | 0.2971 | 0.5932 | 0.0070 | 0.523 |
| 124 | 4.23 | 0.1182 | 0.3470 | 0.6929 | 0.0080 | 0.448 |
| 125 | 4.27 | 0.0959 | 0.2835 | 0.5667 | 0.0086 | 0.545 |
| 126 | 4.34 | 0.0954 | 0.2813 | 0.5621 | 0.0111 | 0.544 |
| 127 | 4.46 | 0.1098 | 0.3258 | 0.6514 | 0.0064 | 0.479 |
| 128 | 4.47 | 0.0942 | 0.2797 | 0.5594 | 0.0398 | 0.498 |
| 129 | 4.60 | 0.1229 | 0.3674 | 0.7354 | 0.0034 | 0.429 |
| 130 | 4.70 | 0.1197 | 0.3559 | 0.7119 | 0.0023 | 0.444 |
| 131 | 4.80 | 0.1232 | 0.3642 | 0.7279 | 0.0028 | 0.434 |
| 132 | 4.89 | 0.1018 | 0.2989 | 0.5970 | 0.0038 | 0.526 |
| 133 | 4.94 | 0.1686 | 0.5085 | 1.0187 | 0.0038 | 0.311 |
| 134 | 4.97 | 0.1197 | 0.3612 | 0.7237 | 0.0034 | 0.437 |
| 135 | 5.06 | 0.1169 | 0.3477 | 0.6957 | 0.0037 | 0.453 |
| 136 | 5.12 | 0.1285 | 0.3799 | 0.7594 | 0.0046 | 0.414 |
| 137 | 5.22 | 0.1410 | 0.4407 | 0.8865 | 0.0034 | 0.358 |
| 138 | 5.28 | 0.1235 | 0.3692 | 0.7390 | 0.0020 | 0.429 |
| 139 | 5.33 | 0.1075 | 0.3201 | 0.6406 | 0.0084 | 0.484 |
| 140 | 5.39 | 0.1292 | 0.3811 | 0.7617 | 0.0044 | 0.413 |
| 141 | 5.49 | 0.2121 | 0.6301 | 1.2607 | 0.0064 | 0.250 |
| 142 | 5.56 | 0.1595 | 0.4857 | 0.9745 | 0.0049 | 0.324 |
| 143 | 5.57 | 0.1124 | 0.3373 | 0.6755 | 0.0036 | 0.467 |
| 144 | 5.64 | 0.1362 | 0.4051 | 0.8105 | 0.0018 | 0.391 |
| 145 | 5.70 | 0.1187 | 0.3414 | 0.6802 | 0.0037 | 0.461 |
| 146 | 5.79 | 0.1050 | 0.3044 | 0.6072 | 0.0080 | 0.510 |
| 147 | 5.93 | 0.1246 | 0.3654 | 0.7299 | 0.0042 | 0.431 |
| 148 | 6.02 | 0.1191 | 0.3527 | 0.7053 | 0.0087 | 0.440 |
| 149 | 6.14 | 0.1066 | 0.3195 | 0.6398 | 0.0100 | 0.483 |
| 150 | 6.28 | 0.1232 | 0.3568 | 0.7117 | 0.0044 | 0.441 |
| 151 | 6.30 | 0.0917 | 0.2636 | 0.5254 | 0.0161 | 0.569 |
| 152 | 6.59 | 0.1340 | 0.3890 | 0.7761 | 0.0122 | 0.397 |
| 153 | 6.67 | 0.1315 | 0.3792 | 0.7561 | 0.0094 | 0.410 |
| 154 | 6.76 | 0.1349 | 0.3829 | 0.7620 | 0.0219 | 0.393 |
| 155 | 6.86 | 0.1588 | 0.4550 | 0.9064 | 0.0213 | 0.334 |
| 156 | 6.91 | 0.1392 | 0.3948 | 0.7857 | 0.0291 | 0.375 |
| 157 | 6.93 | 0.1110 | 0.3176 | 0.6326 | 0.0454 | 0.438 |
| 158 | 6.98 | 0.1319 | 0.3760 | 0.7485 | 0.0161 | 0.406 |
| 159 | 7.05 | 0.1023 | 0.2900 | 0.5770 | 0.0100 | 0.530 |
| 160 | 7.07 | 0.1549 | 0.4373 | 0.8698 | 0.0208 | 0.347 |
| 161 | 7.09 | 0.1212 | 0.3424 | 0.6810 | 0.0510 | 0.405 |
| 162 | 7.17 | 0.1125 | 0.3290 | 0.6569 | 0.0014 | 0.482 |
| 163 | 7.35 | 0.1441 | 0.4085 | 0.8128 | 0.0651 | 0.336 |
| 164 | 7.37 | 0.1079 | 0.3049 | 0.6063 | 0.0153 | 0.497 |
| 165 | 7.46 | 0.1109 | 0.3093 | 0.6142 | 0.0077 | 0.502 |
| 166 | 7.49 | 0.0991 | 0.2750 | 0.5457 | 0.0145 | 0.550 |
| 167 | 7.56 | 0.0413 | 0.1125 | 0.2227 | 0.0469 | 0.998 |
| 168 | 7.66 | 0.1099 | 0.2992 | 0.5925 | 0.0354 | 0.476 |
| 169 | 7.72 | 0.1144 | 0.3075 | 0.6079 | 0.0196 | 0.487 |
| 170 | 7.76 | 0.1179 | 0.3145 | 0.6212 | 0.0126 | 0.487 |
| 171 | 7.92 | 0.1156 | 0.3100 | 0.6128 | 0.0337 | 0.463 |
| 172 | 8.07 | 0.1201 | 0.3164 | 0.6239 | 0.0227 | 0.469 |
| 173 | 8.13 | 0.1421 | 0.3687 | 0.7256 | 0.0268 | 0.402 |
| 174 | 8.16 | 0.1632 | 0.4160 | 0.8170 | 0.0219 | 0.363 |
| 175 | 8.23 | 0.1823 | 0.4664 | 0.9162 | 0.0247 | 0.324 |
| 176 | 8.29 | 0.1902 | 0.4857 | 0.9539 | 0.0207 | 0.314 |
| 177 | 8.37 | 0.0694 | 0.1888 | 0.3736 | 0.0288 | 0.731 |
| 178 | 8.40 | 0.0944 | 0.2470 | 0.4864 | 0.0396 | 0.555 |
| 179 | 8.62 | 0.1171 | 0.3014 | 0.5925 | 0.0152 | 0.503 |
| 180 | 8.79 | 0.1087 | 0.2786 | 0.5471 | 0.0121 | 0.548 |

Over the whole mesh at 300 K, with the branches numbered by frequency and the means weighted by heat capacity:

| Branch | Mean THz | Heat capacity (kJ/(m³ K)) | Mean speed (km/s) | Mean width (THz) | Particle conductivity (mW/(m K)) |
| --- | --- | --- | --- | --- | --- |
| 1 | 0.51 | 7.7 | 0.984 | 0.1860 | 7.3 |
| 2 | 0.61 | 7.7 | 0.798 | 0.1711 | 4.0 |
| 3 | 0.69 | 7.7 | 0.578 | 0.1908 | 1.2 |
| 4 | 0.74 | 7.8 | 0.578 | 0.1999 | 0.9 |
| 5 | 0.79 | 7.8 | 0.493 | 0.1916 | 1.0 |
| 6 | 0.84 | 7.8 | 0.561 | 0.1839 | 1.6 |
| 7 | 0.88 | 7.8 | 0.404 | 0.1778 | 0.5 |
| 8 | 0.92 | 7.8 | 0.344 | 0.1740 | 0.3 |
| 9 | 0.97 | 7.8 | 0.385 | 0.1610 | 0.6 |
| 10 | 1.01 | 7.8 | 0.311 | 0.1578 | 0.3 |
| 11 | 1.05 | 7.8 | 0.362 | 0.1596 | 0.6 |
| 12 | 1.09 | 7.8 | 0.290 | 0.1721 | 0.3 |
| 13 | 1.12 | 7.8 | 0.301 | 0.1747 | 0.5 |
| 14 | 1.15 | 7.8 | 0.274 | 0.1858 | 0.2 |
| 15 | 1.18 | 7.8 | 0.261 | 0.1809 | 0.2 |
| 16 | 1.20 | 7.8 | 0.255 | 0.1884 | 0.2 |
| 17 | 1.23 | 7.8 | 0.260 | 0.1891 | 0.2 |
| 18 | 1.26 | 7.8 | 0.251 | 0.1837 | 0.2 |
| 19 | 1.28 | 7.8 | 0.213 | 0.2139 | 0.1 |
| 20 | 1.31 | 7.8 | 0.251 | 0.2061 | 0.2 |
| 21 | 1.34 | 7.8 | 0.233 | 0.2106 | 0.2 |
| 22 | 1.37 | 7.8 | 0.217 | 0.2111 | 0.1 |
| 23 | 1.39 | 7.8 | 0.232 | 0.2315 | 0.1 |
| 24 | 1.41 | 7.8 | 0.218 | 0.2302 | 0.1 |
| 25 | 1.44 | 7.8 | 0.250 | 0.2247 | 0.1 |
| 26 | 1.47 | 7.8 | 0.226 | 0.2235 | 0.1 |
| 27 | 1.50 | 7.8 | 0.236 | 0.2222 | 0.1 |
| 28 | 1.52 | 7.8 | 0.213 | 0.2286 | 0.1 |
| 29 | 1.55 | 7.8 | 0.238 | 0.2328 | 0.1 |
| 30 | 1.57 | 7.8 | 0.254 | 0.2210 | 0.1 |
| 31 | 1.59 | 7.8 | 0.202 | 0.2367 | 0.1 |
| 32 | 1.62 | 7.8 | 0.224 | 0.2462 | 0.1 |
| 33 | 1.64 | 7.8 | 0.200 | 0.2530 | 0.1 |
| 34 | 1.67 | 7.8 | 0.220 | 0.2604 | 0.1 |
| 35 | 1.70 | 7.8 | 0.209 | 0.2622 | 0.1 |
| 36 | 1.72 | 7.8 | 0.226 | 0.2658 | 0.1 |
| 37 | 1.75 | 7.8 | 0.227 | 0.2416 | 0.1 |
| 38 | 1.78 | 7.8 | 0.223 | 0.2378 | 0.1 |
| 39 | 1.80 | 7.8 | 0.252 | 0.2506 | 0.1 |
| 40 | 1.84 | 7.8 | 0.231 | 0.2597 | 0.1 |
| 41 | 1.87 | 7.8 | 0.255 | 0.2612 | 0.1 |
| 42 | 1.89 | 7.8 | 0.276 | 0.2590 | 0.2 |
| 43 | 1.92 | 7.8 | 0.302 | 0.2605 | 0.2 |
| 44 | 1.95 | 7.7 | 0.319 | 0.2685 | 0.2 |
| 45 | 1.98 | 7.7 | 0.327 | 0.2706 | 0.2 |
| 46 | 2.02 | 7.7 | 0.330 | 0.2847 | 0.2 |
| 47 | 2.05 | 7.7 | 0.361 | 0.2703 | 0.3 |
| 48 | 2.08 | 7.7 | 0.358 | 0.2798 | 0.3 |
| 49 | 2.11 | 7.7 | 0.374 | 0.2802 | 0.3 |
| 50 | 2.14 | 7.7 | 0.373 | 0.2844 | 0.3 |
| 51 | 2.16 | 7.7 | 0.408 | 0.2811 | 0.3 |
| 52 | 2.19 | 7.7 | 0.428 | 0.2799 | 0.4 |
| 53 | 2.22 | 7.7 | 0.336 | 0.2991 | 0.2 |
| 54 | 2.24 | 7.7 | 0.397 | 0.2925 | 0.3 |
| 55 | 2.27 | 7.7 | 0.356 | 0.3017 | 0.2 |
| 56 | 2.30 | 7.7 | 0.360 | 0.3004 | 0.3 |
| 57 | 2.33 | 7.7 | 0.381 | 0.2965 | 0.3 |
| 58 | 2.35 | 7.7 | 0.346 | 0.3089 | 0.2 |
| 59 | 2.38 | 7.7 | 0.393 | 0.3033 | 0.3 |
| 60 | 2.40 | 7.7 | 0.367 | 0.2989 | 0.2 |
| 61 | 2.43 | 7.7 | 0.415 | 0.3016 | 0.3 |
| 62 | 2.46 | 7.7 | 0.347 | 0.2942 | 0.2 |
| 63 | 2.49 | 7.7 | 0.327 | 0.3023 | 0.2 |
| 64 | 2.51 | 7.7 | 0.311 | 0.3031 | 0.2 |
| 65 | 2.54 | 7.7 | 0.318 | 0.2949 | 0.2 |
| 66 | 2.57 | 7.7 | 0.257 | 0.2993 | 0.1 |
| 67 | 2.60 | 7.7 | 0.277 | 0.3062 | 0.1 |
| 68 | 2.62 | 7.7 | 0.303 | 0.2933 | 0.2 |
| 69 | 2.66 | 7.7 | 0.311 | 0.2978 | 0.2 |
| 70 | 2.68 | 7.7 | 0.290 | 0.2920 | 0.2 |
| 71 | 2.71 | 7.7 | 0.302 | 0.2946 | 0.2 |
| 72 | 2.74 | 7.7 | 0.289 | 0.2902 | 0.1 |
| 73 | 2.77 | 7.7 | 0.279 | 0.2983 | 0.1 |
| 74 | 2.81 | 7.7 | 0.274 | 0.2975 | 0.1 |
| 75 | 2.83 | 7.7 | 0.308 | 0.2826 | 0.2 |
| 76 | 2.87 | 7.7 | 0.356 | 0.2913 | 0.2 |
| 77 | 2.90 | 7.7 | 0.273 | 0.2831 | 0.1 |
| 78 | 2.93 | 7.7 | 0.300 | 0.2816 | 0.2 |
| 79 | 2.96 | 7.7 | 0.278 | 0.2828 | 0.1 |
| 80 | 2.98 | 7.7 | 0.256 | 0.2860 | 0.1 |
| 81 | 3.01 | 7.7 | 0.210 | 0.2905 | 0.1 |
| 82 | 3.04 | 7.7 | 0.271 | 0.2753 | 0.1 |
| 83 | 3.07 | 7.7 | 0.283 | 0.2739 | 0.1 |
| 84 | 3.10 | 7.7 | 0.258 | 0.2671 | 0.1 |
| 85 | 3.13 | 7.7 | 0.261 | 0.2731 | 0.1 |
| 86 | 3.16 | 7.6 | 0.194 | 0.2688 | 0.1 |
| 87 | 3.19 | 7.6 | 0.260 | 0.2691 | 0.1 |
| 88 | 3.22 | 7.6 | 0.266 | 0.2686 | 0.1 |
| 89 | 3.25 | 7.6 | 0.220 | 0.2753 | 0.1 |
| 90 | 3.28 | 7.6 | 0.227 | 0.2739 | 0.1 |
| 91 | 3.31 | 7.6 | 0.202 | 0.2763 | 0.1 |
| 92 | 3.34 | 7.6 | 0.218 | 0.2788 | 0.1 |
| 93 | 3.38 | 7.6 | 0.178 | 0.2703 | 0.1 |
| 94 | 3.40 | 7.6 | 0.174 | 0.2755 | 0.1 |
| 95 | 3.43 | 7.6 | 0.167 | 0.2759 | 0.1 |
| 96 | 3.45 | 7.6 | 0.177 | 0.2807 | 0.1 |
| 97 | 3.48 | 7.6 | 0.187 | 0.2808 | 0.1 |
| 98 | 3.50 | 7.6 | 0.207 | 0.2733 | 0.1 |
| 99 | 3.54 | 7.6 | 0.193 | 0.2759 | 0.1 |
| 100 | 3.57 | 7.6 | 0.206 | 0.2833 | 0.1 |
| 101 | 3.60 | 7.6 | 0.192 | 0.2744 | 0.1 |
| 102 | 3.62 | 7.6 | 0.170 | 0.2832 | 0.1 |
| 103 | 3.65 | 7.6 | 0.198 | 0.2852 | 0.1 |
| 104 | 3.67 | 7.6 | 0.161 | 0.2801 | 0.0 |
| 105 | 3.70 | 7.6 | 0.177 | 0.2781 | 0.1 |
| 106 | 3.72 | 7.6 | 0.196 | 0.2905 | 0.1 |
| 107 | 3.74 | 7.6 | 0.167 | 0.2980 | 0.0 |
| 108 | 3.76 | 7.6 | 0.213 | 0.2849 | 0.1 |
| 109 | 3.80 | 7.6 | 0.188 | 0.2897 | 0.1 |
| 110 | 3.83 | 7.6 | 0.167 | 0.2975 | 0.0 |
| 111 | 3.85 | 7.6 | 0.181 | 0.2977 | 0.1 |
| 112 | 3.88 | 7.6 | 0.166 | 0.2982 | 0.0 |
| 113 | 3.91 | 7.6 | 0.188 | 0.2956 | 0.1 |
| 114 | 3.94 | 7.6 | 0.181 | 0.3050 | 0.1 |
| 115 | 3.98 | 7.6 | 0.252 | 0.2918 | 0.1 |
| 116 | 4.02 | 7.5 | 0.204 | 0.2995 | 0.1 |
| 117 | 4.05 | 7.5 | 0.274 | 0.3055 | 0.1 |
| 118 | 4.09 | 7.5 | 0.180 | 0.3176 | 0.0 |
| 119 | 4.12 | 7.5 | 0.209 | 0.3155 | 0.1 |
| 120 | 4.15 | 7.5 | 0.196 | 0.3146 | 0.1 |
| 121 | 4.18 | 7.5 | 0.186 | 0.3124 | 0.1 |
| 122 | 4.22 | 7.5 | 0.184 | 0.3164 | 0.1 |
| 123 | 4.25 | 7.5 | 0.207 | 0.3191 | 0.1 |
| 124 | 4.28 | 7.5 | 0.203 | 0.3169 | 0.1 |
| 125 | 4.32 | 7.5 | 0.206 | 0.3094 | 0.1 |
| 126 | 4.36 | 7.5 | 0.269 | 0.2986 | 0.1 |
| 127 | 4.42 | 7.5 | 0.316 | 0.3011 | 0.2 |
| 128 | 4.47 | 7.5 | 0.253 | 0.3083 | 0.1 |
| 129 | 4.54 | 7.5 | 0.341 | 0.3251 | 0.2 |
| 130 | 4.60 | 7.5 | 0.501 | 0.3157 | 0.4 |
| 131 | 4.67 | 7.5 | 0.472 | 0.3317 | 0.4 |
| 132 | 4.74 | 7.4 | 0.575 | 0.3559 | 0.4 |
| 133 | 4.81 | 7.4 | 0.581 | 0.3873 | 0.4 |
| 134 | 4.88 | 7.4 | 0.613 | 0.3747 | 0.5 |
| 135 | 4.96 | 7.4 | 0.685 | 0.3686 | 0.6 |
| 136 | 5.05 | 7.4 | 0.705 | 0.3907 | 0.6 |
| 137 | 5.12 | 7.4 | 0.731 | 0.3796 | 0.8 |
| 138 | 5.20 | 7.4 | 0.466 | 0.3867 | 0.3 |
| 139 | 5.28 | 7.4 | 0.549 | 0.3833 | 0.4 |
| 140 | 5.35 | 7.4 | 0.643 | 0.3962 | 0.5 |
| 141 | 5.43 | 7.3 | 0.751 | 0.3848 | 0.9 |
| 142 | 5.50 | 7.3 | 0.508 | 0.3959 | 0.4 |
| 143 | 5.58 | 7.3 | 0.378 | 0.4242 | 0.2 |
| 144 | 5.71 | 7.3 | 0.471 | 0.4388 | 0.2 |
| 145 | 5.78 | 7.3 | 0.430 | 0.3976 | 0.2 |
| 146 | 5.85 | 7.3 | 0.483 | 0.3792 | 0.3 |
| 147 | 5.95 | 7.2 | 0.727 | 0.3671 | 1.2 |
| 148 | 6.04 | 7.2 | 0.654 | 0.3930 | 0.6 |
| 149 | 6.13 | 7.2 | 0.376 | 0.3793 | 0.2 |
| 150 | 6.22 | 7.2 | 0.305 | 0.3695 | 0.1 |
| 151 | 6.30 | 7.2 | 0.282 | 0.4210 | 0.1 |
| 152 | 6.50 | 7.1 | 0.702 | 0.4044 | 0.5 |
| 153 | 6.59 | 7.1 | 0.613 | 0.4084 | 0.4 |
| 154 | 6.66 | 7.1 | 0.651 | 0.4080 | 0.5 |
| 155 | 6.75 | 7.1 | 0.454 | 0.4303 | 0.3 |
| 156 | 6.80 | 7.1 | 0.422 | 0.4262 | 0.2 |
| 157 | 6.87 | 7.1 | 0.324 | 0.3983 | 0.1 |
| 158 | 6.94 | 7.1 | 0.415 | 0.3886 | 0.2 |
| 159 | 7.01 | 7.0 | 0.196 | 0.3957 | 0.0 |
| 160 | 7.09 | 7.0 | 0.217 | 0.3484 | 0.1 |
| 161 | 7.14 | 7.0 | 0.230 | 0.3558 | 0.1 |
| 162 | 7.21 | 7.0 | 0.250 | 0.3403 | 0.1 |
| 163 | 7.35 | 7.0 | 0.190 | 0.3872 | 0.0 |
| 164 | 7.40 | 7.0 | 0.246 | 0.3284 | 0.1 |
| 165 | 7.50 | 6.9 | 0.331 | 0.3283 | 0.2 |
| 166 | 7.59 | 6.9 | 0.291 | 0.2821 | 0.1 |
| 167 | 7.67 | 6.9 | 0.431 | 0.3576 | 0.2 |
| 168 | 7.72 | 6.9 | 0.493 | 0.3693 | 0.3 |
| 169 | 7.85 | 6.9 | 0.508 | 0.3262 | 0.4 |
| 170 | 7.91 | 6.8 | 0.524 | 0.3445 | 0.3 |
| 171 | 7.97 | 6.8 | 0.449 | 0.3189 | 0.3 |
| 172 | 8.08 | 6.8 | 0.363 | 0.3619 | 0.2 |
| 173 | 8.19 | 6.8 | 0.352 | 0.4080 | 0.1 |
| 174 | 8.27 | 6.8 | 0.589 | 0.4915 | 0.3 |
| 175 | 8.33 | 6.8 | 0.586 | 0.4513 | 0.3 |
| 176 | 8.40 | 6.7 | 0.454 | 0.3675 | 0.2 |
| 177 | 8.46 | 6.7 | 0.486 | 0.3269 | 0.3 |
| 178 | 8.54 | 6.7 | 0.625 | 0.3618 | 0.4 |
| 179 | 8.68 | 6.7 | 0.693 | 0.3538 | 0.6 |
| 180 | 9.02 | 6.6 | 0.804 | 0.3233 | 0.8 |

The heat capacity comes to 1.35 MJ/(m³ K), and the last column to 0.0524 W/(m K). The mean mode moves at 0.34 km/s and has a width of 0.29 THz, against a mean spacing between branches of 9.24/180 = 0.051 THz. Weighted by the particle conductivity, the median speed is 0.75 km/s, the median lifetime 0.59 ps and the median mean free path 0.41 nm.

#### The conductivity

Conductivities are in W/(m K). x, y and z are the Cartesian axes in which the conventional cell's unit vectors are a = (1.000, 0.000, −0.001), b = (0.396, 0.918, 0.000), c = (0.024, 0.315, 0.949).

| T (K) | xx | yy | zz | yz | xz | xy | Mean as particles | Mean between branches | Mean in total | Width ÷ frequency, capped at 100%, mean by heat capacity |
| --- | --- | --- | --- | --- | --- | --- | --- | --- | --- | --- |
| 50 | 0.449 | 0.412 | 0.342 | 0.027 | 0.021 | 0.040 | 0.211 | 0.190 | 0.401 | 2.0% |
| 100 | 0.504 | 0.434 | 0.411 | 0.012 | 0.017 | 0.019 | 0.129 | 0.321 | 0.449 | 3.7% |
| 150 | 0.506 | 0.446 | 0.434 | 0.008 | 0.016 | 0.013 | 0.095 | 0.367 | 0.462 | 5.3% |
| 200 | 0.491 | 0.447 | 0.439 | 0.006 | 0.014 | 0.010 | 0.075 | 0.384 | 0.459 | 7.0% |
| 300 | 0.459 | 0.438 | 0.435 | 0.005 | 0.011 | 0.008 | 0.052 | 0.391 | 0.444 | 10.4% |
| 400 | 0.433 | 0.424 | 0.425 | 0.004 | 0.009 | 0.007 | 0.040 | 0.387 | 0.428 | 13.7% |
| 500 | 0.413 | 0.411 | 0.414 | 0.003 | 0.008 | 0.006 | 0.032 | 0.380 | 0.413 | 17.1% |
| 600 | 0.397 | 0.398 | 0.403 | 0.003 | 0.006 | 0.006 | 0.027 | 0.372 | 0.399 | 20.5% |
| 750 | 0.377 | 0.380 | 0.387 | 0.002 | 0.005 | 0.005 | 0.022 | 0.359 | 0.381 | 25.6% |
| 900 | 0.360 | 0.364 | 0.371 | 0.002 | 0.004 | 0.005 | 0.018 | 0.347 | 0.365 | 30.6% |

At 300 K the principal values are 0.430, 0.435 and 0.466, and the terms between branches give 88% of the mean. From 300 to 600 K the mean goes as T to the power −0.15, where particles with a classical heat capacity would give −1. The value at 50 K hangs on few modes, and is the least sure.

With the heat capacity C, the mean conductivity gives the diffusivity κ/C, which sets how fast a change of temperature spreads, and the effusivity √(κC), which sets how much heat a surface takes up.

| T (K) | κ (W/(m K)) | C (MJ/(m³ K)) | Diffusivity (mm²/s) | Effusivity (W √s/(m² K)) |
| --- | --- | --- | --- | --- |
| 100 | 0.449 | 1.06 | 0.424 | 690 |
| 300 | 0.444 | 1.35 | 0.328 | 770 |
| 600 | 0.399 | 1.39 | 0.287 | 750 |

#### Which phonons carry it

| Frequency (THz) | Particle conductivity at 300 K (mW/(m K)) |
| --- | --- |
| 0.00 to 0.46 | 7.1 |
| 0.46 to 0.92 | 9.4 |
| 0.92 to 1.38 | 4.2 |
| 1.38 to 1.85 | 2.0 |
| 1.85 to 2.31 | 4.1 |
| 2.31 to 2.77 | 3.1 |
| 2.77 to 3.23 | 2.1 |
| 3.23 to 3.69 | 1.1 |
| 3.69 to 4.15 | 1.0 |
| 4.15 to 4.61 | 1.2 |
| 4.61 to 5.08 | 3.4 |
| 5.08 to 5.54 | 2.8 |
| 5.54 to 6.00 | 2.4 |
| 6.00 to 6.46 | 1.1 |
| 6.46 to 6.92 | 1.7 |
| 6.92 to 7.38 | 0.5 |
| 7.38 to 7.84 | 1.1 |
| 7.84 to 8.31 | 1.4 |
| 8.31 to 8.77 | 1.7 |
| 8.77 to 9.23 | 0.9 |

| Mean free path up to (nm) | Share of the particle conductivity |
| --- | --- |
| 0.060 | 0.3% |
| 0.12 | 3.8% |
| 0.24 | 23.2% |
| 0.48 | 55.9% |
| 0.96 | 72.4% |
| 1.9 | 78.3% |
| 3.9 | 85.0% |

Walls a distance L apart add a rate of about v/L to each mode. This is the mean conductivity with them, taking the terms between branches as unchanged, beside that of an isotopically pure crystal.

| T (K) | Large crystal | L = 10 nm | L = 30 nm | L = 100 nm | L = 1,000 nm | No isotopes |
| --- | --- | --- | --- | --- | --- | --- |
| 100 | 0.449 | 0.418 | 0.434 | 0.443 | 0.449 | 0.453 |
| 300 | 0.444 | 0.439 | 0.442 | 0.443 | 0.444 | 0.445 |
| 600 | 0.399 | 0.398 | 0.399 | 0.399 | 0.399 | 0.399 |

#### Convergence

At 300 K, as means over directions in W/(m K):

| Run | Wave vectors | Range of the constants (Å) | As particles | Between branches | Total |
| --- | --- | --- | --- | --- | --- |
| Main | 60 | 6.78 | 0.052 | 0.391 | 0.444 |
| Coarser mesh | 24 | 6.78 | 0.039 | 0.395 | 0.434 |
| Coarser mesh and shorter range | 24 | 5.56 | 0.039 | 0.395 | 0.434 |

The bar below also uses the test against r²SCAN+rVV10 that was made for the thermal expansion, in which the potential's harmonic forces were 1.00 times DFT's, and its anharmonic ones 1.02 times.

The runs' differences give an error bar on the mean at 300 K. Where the finer mesh gives more, what a mesh misses is taken to go as its spacing. The particle part goes as the harmonic constants to the power 3.5, over the square of the cubic ones, and the coherence roughly as the root of the harmonic ones. Scaling each set to match DFT's forces gives the last two rows.

| Source | Arithmetic | Change (W/(m K)) |
| --- | --- | --- |
| Mesh, carried on to an endless one | (0.444 − 0.434)/(∛(60/24) − 1) | 0.028 |
| Range of the constants | 0.434 − 0.434 | 0.000 |
| The potential against DFT, in the particle part | 0.052 × (1.02²/1.00^3.5 − 1) | 0.002 |
| The potential against DFT, in the coherence | 0.391 × (1/√1.00 − 1) | 0.000 |

The root of the sum of their squares is 0.028 W/(m K).

A finite mesh misses the longest sound waves, and relaxation times treat collisions that keep the crystal momentum as if they resisted the flow. Both tend to make the value too low, and leaving out four-phonon scattering and defects makes it too high.

### The polymorph's values

| T (K) | Mean over directions (W/(m K)) | Share from coherence between branches | Spread among orderings |
| --- | --- | --- | --- |
| 100 | 0.589 | 55% | 0.081 |
| 200 | 0.539 | 73% | 0.046 |
| 300 | 0.502 | 80% | 0.032 |
| 600 | 0.436 | 88% | 0.017 |
| 900 | 0.396 | 91% | 0.013 |

At 300 K the mean is 0.50 ± 0.06 W/(m K). That bar is the mean's alone, and covers the mesh and the range of the third-order constants, and the potential's difference from DFT. It doesn't cover the harmonic supercell's size, four-phonon scattering, the shift of frequencies with temperature or defects, which may matter more.

At 300 K ordering F1-1 conducts 0.611, 0.544 and 0.512 W/(m K) along its conventional axes a, b and c. Half of its particle part comes from mean free paths under 2.0 nm, and grains of 30 nm would bring the average over the orderings down to 0.491 W/(m K).

The error bar is the weighted mean of the orderings' own, which are 0.079 for ordering F1-1, 0.048 for ordering F1-149, 0.042 for ordering F1-1201 and 0.028 for ordering F1-2302. In ordering F1-1201 the modes' widths at 300 K average 9% of their frequencies, counting none as over 100%, and modes wider than their frequency hold 0.0% of the heat capacity. The theory takes the widths to be small, so the value is far rougher than its bar. In ordering F1-2302 the modes' widths at 300 K average 10% of their frequencies, counting none as over 100%, and modes wider than their frequency hold 0.0% of the heat capacity. The theory takes the widths to be small, so the value is far rougher than its bar. With the force constants interpolated between the supercell's own wave vectors, ordering F1-1201 has imaginary modes down to 0.23i THz, which are left out of any sum that meets them. At q = (−1/19, 2/19, −5/19) in the conventional cell's reciprocal axes, interpolation gives 0.23i THz, and a supercell that holds that wave vector gives 0.38 THz. So that mode is an artefact of the interpolation. In ordering F1-1 52% of the rms force at 600 K isn't harmonic, so its values at that temperature and above are rough. For Rb in ordering F1-1 51% of the rms force isn't harmonic at 300 K, so that element's motion is rough from there. In ordering F1-149 44% of the rms force at 300 K isn't harmonic, so its values at that temperature and above are rough. In ordering F1-1201 52% of the rms force at 300 K isn't harmonic, so its values at that temperature and above are rough. In ordering F1-2302 57% of the rms force at 300 K isn't harmonic, so its values at that temperature and above are rough. No separate long-range electric term is added to the phonons, so the splitting of longitudinal from transverse optical modes is missing at Γ and rough near it. The values are for a perfect crystal, and assume that the phase survives at each temperature.



Further known sources of error: the mesh of k-points or wave vectors.

## Inelastic neutron scattering of polymorph F1

The phonons here are calculated in the learned interatomic potential that was used for the structure search.

A neutron that creates a phonon loses that phonon's energy, so the scattering at each momentum transfer Q maps the spectrum. For one mode of angular frequency ω and eigenvector e, the strength is |Σ b·exp(−Q·U·Q/2)·(Q·e)/√m|²·(n + 1)·ħ/(2ω). Σ runs over the primitive cell's N atoms, b is the natural element's coherent scattering length in pymatgen's table, U the atom's mean square displacement, m its mass and n the mode's occupation. The dynamical matrix is taken at Q with the atoms' positions in its phases, so e already holds the phase factor through which the atoms interfere. S(Q, E) is the sum of the strengths in an energy bin, averaged over the directions of Q, and divided by N and by the bin's width. Modes under 0.1 THz are left out.

Polymorph F1 is an ensemble of orderings. This covers ordering F1-1 (P1, 60 atoms), ordering F1-149 (P1, 60 atoms), ordering F1-1201 (P1, 60 atoms) and ordering F1-2302 (P1, 60 atoms), which stand for 37%, 36%, 23% and 4% of its weight at 300 K, each for itself and for any uncalculated orderings that are assigned to it.

### Ordering F1-1

The phonons are the learned potential's, from a supercell of 240 atoms. In each of 40 shells of Q, 0.25 1/Å thick, 100 vectors were drawn at random. The table gives S(Q, E) in thousandths of fm² per meV and atom, averaged over ranges of Q in 1/Å. Empty rows are skipped. Below the optical modes the scattering comes from few of the vectors, and is the least sure. Warming fills the low modes, but its thermal factor also weakens every one-phonon line, so the warm spectrum can lie under the cold one at high energies.

| Energy (meV) | 20 K, Q 0 to 2 | 20 K, Q 2 to 4 | 20 K, Q 4 to 6 | 20 K, Q 6 to 8 | 20 K, Q 8 to 10 | 300 K, Q 2 to 10 |
| --- | --- | --- | --- | --- | --- | --- |
| 0.0 to 1.0 | 1.1 | 17.5 | 36.8 | 81.8 | 80.4 | 221.1 |
| 1.0 to 1.9 | 2.9 | 37.6 | 139.5 | 180.2 | 303.8 | 540.4 |
| 1.9 to 2.9 | 6.3 | 109.9 | 257.1 | 466.9 | 691.7 | 914.4 |
| 2.9 to 3.8 | 14.9 | 201.1 | 536.1 | 856.2 | 1250.5 | 1410.6 |
| 3.8 to 4.8 | 16.9 | 219.0 | 511.9 | 906.2 | 1232.9 | 1207.2 |
| 4.8 to 5.7 | 22.8 | 235.9 | 604.6 | 1051.0 | 1542.1 | 1193.5 |
| 5.7 to 6.7 | 20.7 | 185.1 | 456.3 | 836.4 | 1153.3 | 801.3 |
| 6.7 to 7.6 | 17.7 | 142.1 | 366.2 | 652.1 | 903.5 | 583.6 |
| 7.6 to 8.6 | 23.4 | 173.8 | 424.0 | 711.6 | 995.0 | 594.6 |
| 8.6 to 9.5 | 28.8 | 201.0 | 482.9 | 787.6 | 1141.1 | 607.3 |
| 9.5 to 10.5 | 25.7 | 178.2 | 422.7 | 712.8 | 1014.2 | 498.2 |
| 10.5 to 11.5 | 21.2 | 153.5 | 355.3 | 626.4 | 850.1 | 405.3 |
| 11.5 to 12.4 | 15.6 | 125.5 | 289.0 | 486.9 | 706.4 | 306.0 |
| 12.4 to 13.4 | 14.7 | 109.4 | 264.0 | 453.9 | 655.6 | 262.2 |
| 13.4 to 14.3 | 17.2 | 111.7 | 286.7 | 490.8 | 690.2 | 272.4 |
| 14.3 to 15.3 | 17.8 | 120.0 | 297.0 | 512.9 | 695.5 | 273.1 |
| 15.3 to 16.2 | 20.7 | 124.4 | 327.5 | 579.6 | 800.0 | 292.5 |
| 16.2 to 17.2 | 15.6 | 101.4 | 267.5 | 438.8 | 619.3 | 225.1 |
| 17.2 to 18.1 | 15.5 | 96.1 | 249.4 | 414.9 | 563.3 | 204.4 |
| 18.1 to 19.1 | 4.8 | 32.6 | 87.4 | 151.3 | 206.3 | 75.2 |
| 19.1 to 20.0 | 4.3 | 30.3 | 78.5 | 143.7 | 196.5 | 70.4 |
| 20.0 to 21.0 | 3.1 | 25.5 | 65.5 | 114.3 | 155.0 | 58.6 |
| 21.0 to 22.0 | 1.4 | 11.2 | 30.7 | 51.8 | 79.2 | 29.2 |
| 22.0 to 22.9 | 2.0 | 14.4 | 34.3 | 60.1 | 86.7 | 32.4 |
| 22.9 to 23.9 | 3.7 | 28.8 | 70.2 | 124.5 | 173.6 | 64.6 |
| 23.9 to 24.8 | 3.5 | 23.9 | 57.2 | 95.0 | 138.2 | 50.4 |
| 24.8 to 25.8 | 4.1 | 23.3 | 60.4 | 101.5 | 149.3 | 52.0 |
| 25.8 to 26.7 | 3.8 | 21.0 | 56.4 | 96.3 | 141.7 | 47.1 |
| 26.7 to 27.7 | 3.5 | 21.7 | 52.5 | 97.6 | 143.8 | 46.6 |
| 27.7 to 28.6 | 5.1 | 28.9 | 68.1 | 129.6 | 182.6 | 60.2 |
| 28.6 to 29.6 | 7.6 | 37.0 | 97.1 | 176.1 | 254.5 | 82.3 |
| 29.6 to 30.5 | 3.1 | 16.4 | 41.8 | 77.7 | 110.3 | 34.4 |
| 30.5 to 31.5 | 3.9 | 18.6 | 48.2 | 86.3 | 124.0 | 38.5 |
| 31.5 to 32.4 | 2.5 | 12.6 | 29.6 | 56.0 | 80.5 | 24.9 |
| 32.4 to 33.4 | 2.3 | 11.6 | 30.3 | 55.8 | 75.5 | 24.1 |
| 33.4 to 34.4 | 4.1 | 18.2 | 54.4 | 91.7 | 129.7 | 39.1 |
| 34.4 to 35.3 | 4.2 | 19.8 | 58.0 | 103.3 | 148.1 | 43.6 |
| 35.3 to 36.3 | 2.8 | 14.6 | 35.2 | 60.4 | 92.3 | 27.4 |
| 36.3 to 37.2 | 0.5 | 1.6 | 4.1 | 5.8 | 9.9 | 3.0 |

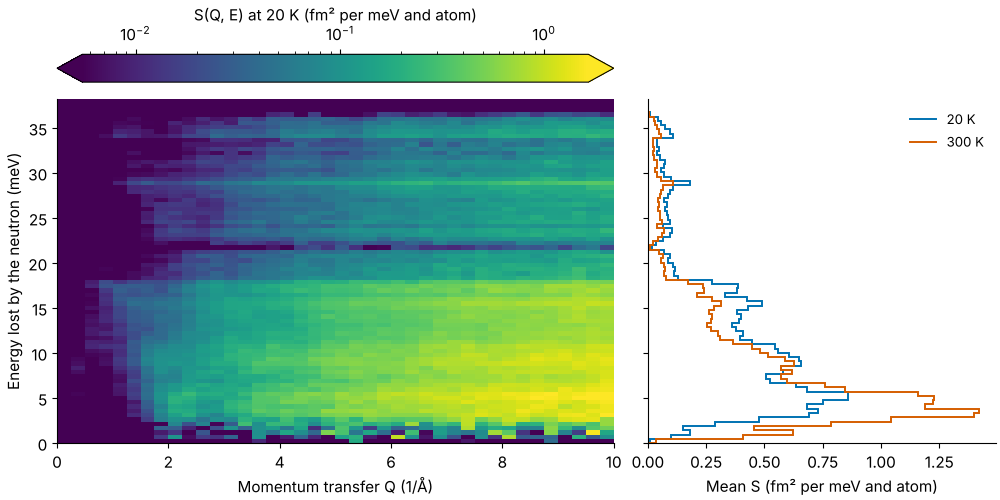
The coherent one-phonon scattering by a powder of ordering F1-1 at 20 K (left, on a logarithmic scale), and its mean over Q from 2 to 10 1/Å at two temperatures (right). The speckle comes from sampling 100 vectors in each shell of Q.

These are the peaks of the mean spectrum at 20 K. A peak is a bin, 0.48 meV wide, that stands over three combined standard errors above the dip between it and any higher one. The search starts after the first bin that lies wholly above 0.1 THz, and at most the ten highest are listed.

| Energy (meV) | THz | S (fm² per meV and atom) | Standard error of S over ten batches of directions |
| --- | --- | --- | --- |
| 5.5 | 1.33 | 0.8597 | ±0.0135 |
| 8.8 | 2.13 | 0.6566 | ±0.0060 |
| 15.5 | 3.75 | 0.4896 | ±0.0054 |
| 17.4 | 4.21 | 0.3850 | ±0.0046 |
| 20.8 | 5.02 | 0.0949 | ±0.0017 |
| 23.6 | 5.71 | 0.1028 | ±0.0020 |
| 24.6 | 5.94 | 0.0943 | ±0.0019 |
| 26.5 | 6.40 | 0.0835 | ±0.0007 |
| 28.9 | 6.98 | 0.1826 | ±0.0041 |
| 34.1 | 8.25 | 0.1089 | ±0.0028 |

### Ordering F1-149

The phonons are the learned potential's, from a supercell of 240 atoms. In each of 40 shells of Q, 0.25 1/Å thick, 100 vectors were drawn at random. The table gives S(Q, E) in thousandths of fm² per meV and atom, averaged over ranges of Q in 1/Å. Empty rows are skipped. Below the optical modes the scattering comes from few of the vectors, and is the least sure. Warming fills the low modes, but its thermal factor also weakens every one-phonon line, so the warm spectrum can lie under the cold one at high energies.

| Energy (meV) | 20 K, Q 0 to 2 | 20 K, Q 2 to 4 | 20 K, Q 4 to 6 | 20 K, Q 6 to 8 | 20 K, Q 8 to 10 | 300 K, Q 2 to 10 |
| --- | --- | --- | --- | --- | --- | --- |
| 0.0 to 1.0 | 1.5 | 17.7 | 55.6 | 73.9 | 97.9 | 223.4 |
| 1.0 to 2.0 | 2.7 | 48.9 | 127.0 | 183.9 | 278.0 | 517.1 |
| 2.0 to 2.9 | 7.6 | 116.0 | 298.0 | 541.4 | 779.0 | 965.1 |
| 2.9 to 3.9 | 17.1 | 232.6 | 559.8 | 935.0 | 1355.0 | 1429.5 |
| 3.9 to 4.9 | 20.1 | 233.9 | 566.1 | 995.6 | 1334.0 | 1230.0 |
| 4.9 to 5.9 | 23.7 | 230.9 | 589.4 | 1016.7 | 1426.7 | 1069.0 |
| 5.9 to 6.8 | 20.6 | 177.0 | 450.4 | 798.7 | 1113.5 | 725.5 |
| 6.8 to 7.8 | 21.3 | 162.9 | 405.8 | 689.9 | 966.1 | 581.3 |
| 7.8 to 8.8 | 23.7 | 178.2 | 420.3 | 681.6 | 982.8 | 536.4 |
| 8.8 to 9.8 | 23.9 | 167.6 | 410.3 | 697.2 | 974.7 | 484.0 |
| 9.8 to 10.7 | 24.4 | 173.7 | 413.1 | 692.8 | 1003.6 | 467.3 |
| 10.7 to 11.7 | 17.9 | 133.9 | 308.5 | 525.2 | 740.3 | 336.5 |
| 11.7 to 12.7 | 16.4 | 125.6 | 299.5 | 527.8 | 747.6 | 309.6 |
| 12.7 to 13.7 | 17.4 | 120.7 | 302.6 | 514.0 | 707.3 | 284.2 |
| 13.7 to 14.7 | 16.9 | 111.5 | 287.3 | 493.4 | 685.9 | 260.9 |
| 14.7 to 15.6 | 18.3 | 119.0 | 292.7 | 512.3 | 707.1 | 259.3 |
| 15.6 to 16.6 | 17.9 | 112.2 | 286.1 | 495.0 | 667.4 | 242.1 |
| 16.6 to 17.6 | 15.5 | 100.1 | 261.0 | 436.9 | 614.1 | 211.1 |
| 17.6 to 18.6 | 12.1 | 71.4 | 186.0 | 322.5 | 434.3 | 150.9 |
| 18.6 to 19.5 | 4.4 | 31.1 | 81.0 | 143.7 | 208.5 | 70.5 |
| 19.5 to 20.5 | 4.3 | 33.1 | 83.8 | 150.5 | 206.6 | 75.2 |
| 20.5 to 21.5 | 1.3 | 10.9 | 28.7 | 42.0 | 61.6 | 24.2 |
| 21.5 to 22.5 | 2.7 | 22.3 | 57.8 | 97.0 | 136.5 | 49.1 |
| 22.5 to 23.4 | 3.4 | 24.1 | 63.7 | 103.1 | 152.9 | 54.5 |
| 23.4 to 24.4 | 3.4 | 20.6 | 52.7 | 90.4 | 130.9 | 45.4 |
| 24.4 to 25.4 | 3.4 | 21.8 | 57.0 | 91.3 | 131.0 | 44.6 |
| 25.4 to 26.4 | 4.5 | 28.1 | 66.9 | 122.5 | 179.2 | 58.7 |
| 26.4 to 27.4 | 4.2 | 23.1 | 57.9 | 102.5 | 150.3 | 49.4 |
| 27.4 to 28.3 | 4.5 | 24.2 | 62.0 | 110.1 | 162.2 | 50.5 |
| 28.3 to 29.3 | 5.4 | 28.8 | 68.0 | 124.0 | 175.5 | 54.9 |
| 29.3 to 30.3 | 3.8 | 19.3 | 49.9 | 89.1 | 128.8 | 39.1 |
| 30.3 to 31.3 | 2.4 | 13.3 | 34.5 | 65.2 | 89.1 | 26.8 |
| 31.3 to 32.2 | 2.6 | 13.5 | 33.4 | 63.1 | 90.2 | 26.5 |
| 32.2 to 33.2 | 3.3 | 15.3 | 41.5 | 73.8 | 104.9 | 30.3 |
| 33.2 to 34.2 | 4.0 | 19.2 | 56.4 | 97.5 | 135.8 | 39.6 |
| 34.2 to 35.2 | 4.6 | 21.3 | 59.1 | 104.1 | 148.4 | 43.1 |
| 35.2 to 36.1 | 2.1 | 10.7 | 25.3 | 45.6 | 63.7 | 18.9 |
| 36.1 to 37.1 | 1.3 | 5.5 | 13.4 | 26.4 | 38.7 | 10.6 |
| 37.1 to 38.1 | 0.3 | 1.5 | 3.6 | 6.1 | 10.2 | 2.7 |

These are the peaks of the mean spectrum at 20 K. A peak is a bin, 0.49 meV wide, that stands over three combined standard errors above the dip between it and any higher one. The search starts after the first bin that lies wholly above 0.1 THz, and at most the ten highest are listed.

| Energy (meV) | THz | S (fm² per meV and atom) | Standard error of S over ten batches of directions |
| --- | --- | --- | --- |
| 5.1 | 1.24 | 0.8796 | ±0.0125 |
| 9.0 | 2.18 | 0.5973 | ±0.0101 |
| 10.0 | 2.42 | 0.5749 | ±0.0080 |
| 12.9 | 3.13 | 0.4368 | ±0.0053 |
| 14.4 | 3.48 | 0.4117 | ±0.0056 |
| 15.4 | 3.72 | 0.4363 | ±0.0043 |
| 17.3 | 4.19 | 0.3701 | ±0.0061 |
| 19.8 | 4.78 | 0.1252 | ±0.0023 |
| 26.1 | 6.32 | 0.1130 | ±0.0009 |
| 29.1 | 7.03 | 0.1162 | ±0.0028 |

### Ordering F1-1201

The phonons are the learned potential's, from a supercell of 240 atoms. In each of 40 shells of Q, 0.25 1/Å thick, 100 vectors were drawn at random. The table gives S(Q, E) in thousandths of fm² per meV and atom, averaged over ranges of Q in 1/Å. Empty rows are skipped. Below the optical modes the scattering comes from few of the vectors, and is the least sure. Warming fills the low modes, but its thermal factor also weakens every one-phonon line, so the warm spectrum can lie under the cold one at high energies.

| Energy (meV) | 20 K, Q 0 to 2 | 20 K, Q 2 to 4 | 20 K, Q 4 to 6 | 20 K, Q 6 to 8 | 20 K, Q 8 to 10 | 300 K, Q 2 to 10 |
| --- | --- | --- | --- | --- | --- | --- |
| 0.0 to 1.0 | 2.4 | 19.1 | 88.2 | 272.7 | 228.9 | 523.6 |
| 1.0 to 1.9 | 3.0 | 51.8 | 130.3 | 197.0 | 301.4 | 500.7 |
| 1.9 to 2.9 | 11.0 | 128.0 | 318.6 | 553.8 | 730.1 | 925.6 |
| 2.9 to 3.9 | 19.4 | 246.6 | 584.1 | 964.9 | 1389.8 | 1384.9 |
| 3.9 to 4.8 | 21.5 | 249.7 | 614.0 | 1056.2 | 1463.5 | 1256.2 |
| 4.8 to 5.8 | 21.6 | 211.8 | 537.1 | 909.0 | 1257.0 | 937.2 |
| 5.8 to 6.7 | 22.2 | 192.1 | 488.8 | 833.0 | 1146.2 | 743.2 |
| 6.7 to 7.7 | 19.5 | 160.0 | 389.2 | 665.7 | 920.3 | 548.2 |
| 7.7 to 8.7 | 20.4 | 154.2 | 377.7 | 623.0 | 896.4 | 469.0 |
| 8.7 to 9.6 | 22.8 | 171.1 | 405.8 | 677.7 | 969.0 | 470.3 |
| 9.6 to 10.6 | 23.1 | 163.4 | 394.4 | 673.8 | 933.3 | 431.0 |
| 10.6 to 11.6 | 18.9 | 138.8 | 328.8 | 549.0 | 773.3 | 345.0 |
| 11.6 to 12.5 | 18.7 | 129.3 | 315.4 | 550.4 | 745.9 | 316.7 |
| 12.5 to 13.5 | 18.5 | 122.9 | 310.5 | 539.1 | 758.3 | 293.2 |
| 13.5 to 14.4 | 18.8 | 128.4 | 315.4 | 542.9 | 764.0 | 289.4 |
| 14.4 to 15.4 | 18.4 | 123.6 | 299.6 | 517.9 | 716.0 | 260.8 |
| 15.4 to 16.4 | 16.4 | 102.4 | 263.9 | 452.1 | 641.9 | 220.2 |
| 16.4 to 17.3 | 14.4 | 88.8 | 227.9 | 397.8 | 540.9 | 184.9 |
| 17.3 to 18.3 | 14.0 | 83.8 | 215.6 | 369.4 | 512.0 | 170.3 |
| 18.3 to 19.3 | 5.3 | 39.4 | 104.5 | 175.5 | 244.7 | 83.1 |
| 19.3 to 20.2 | 4.1 | 33.3 | 82.6 | 143.1 | 196.5 | 69.8 |
| 20.2 to 21.2 | 3.8 | 28.8 | 74.1 | 125.3 | 187.6 | 63.4 |
| 21.2 to 22.1 | 3.8 | 28.9 | 74.4 | 128.3 | 184.9 | 62.7 |
| 22.1 to 23.1 | 3.0 | 22.1 | 57.1 | 98.6 | 139.7 | 47.2 |
| 23.1 to 24.1 | 2.7 | 18.9 | 47.2 | 81.9 | 120.0 | 40.0 |
| 24.1 to 25.0 | 4.3 | 26.8 | 71.0 | 121.1 | 169.1 | 58.2 |
| 25.0 to 26.0 | 3.4 | 20.6 | 51.5 | 84.6 | 130.3 | 42.3 |
| 26.0 to 27.0 | 3.1 | 16.6 | 43.4 | 75.5 | 105.0 | 34.6 |
| 27.0 to 27.9 | 4.0 | 22.4 | 54.3 | 100.2 | 142.4 | 45.5 |
| 27.9 to 28.9 | 3.4 | 17.0 | 45.0 | 74.2 | 109.9 | 33.7 |
| 28.9 to 29.8 | 3.0 | 15.0 | 36.2 | 70.1 | 96.5 | 28.5 |
| 29.8 to 30.8 | 5.2 | 26.6 | 67.9 | 122.0 | 169.2 | 49.1 |
| 30.8 to 31.8 | 5.7 | 28.0 | 70.8 | 127.0 | 177.7 | 51.0 |
| 31.8 to 32.7 | 4.2 | 20.2 | 53.6 | 98.7 | 136.0 | 38.9 |
| 32.7 to 33.7 | 3.4 | 16.8 | 45.1 | 82.0 | 108.5 | 32.0 |
| 33.7 to 34.7 | 3.1 | 15.3 | 42.9 | 73.2 | 107.3 | 29.9 |
| 34.7 to 35.6 | 2.8 | 13.8 | 34.0 | 63.8 | 89.7 | 25.1 |
| 35.6 to 36.6 | 1.8 | 9.3 | 23.3 | 40.8 | 65.5 | 16.9 |
| 36.6 to 37.5 | 0.4 | 1.5 | 3.5 | 7.4 | 11.3 | 2.9 |

These are the peaks of the mean spectrum at 20 K. A peak is a bin, 0.48 meV wide, that stands over three combined standard errors above the dip between it and any higher one. The search starts after the first bin that lies wholly above 0.1 THz, and at most the ten highest are listed.

| Energy (meV) | THz | S (fm² per meV and atom) | Standard error of S over ten batches of directions |
| --- | --- | --- | --- |
| 4.1 | 0.99 | 0.8628 | ±0.0077 |
| 9.9 | 2.39 | 0.5633 | ±0.0047 |
| 14.2 | 3.43 | 0.4637 | ±0.0058 |
| 17.1 | 4.13 | 0.3404 | ±0.0034 |
| 20.9 | 5.06 | 0.1096 | ±0.0016 |
| 24.8 | 5.99 | 0.1149 | ±0.0013 |
| 28.2 | 6.81 | 0.0891 | ±0.0018 |
| 29.1 | 7.04 | 0.0697 | ±0.0018 |
| 31.0 | 7.51 | 0.1237 | ±0.0023 |
| 34.4 | 8.32 | 0.0651 | ±0.0011 |

### Ordering F1-2302

The phonons are the learned potential's, from a supercell of 240 atoms. In each of 40 shells of Q, 0.25 1/Å thick, 100 vectors were drawn at random. The table gives S(Q, E) in thousandths of fm² per meV and atom, averaged over ranges of Q in 1/Å. Empty rows are skipped. Below the optical modes the scattering comes from few of the vectors, and is the least sure. Warming fills the low modes, but its thermal factor also weakens every one-phonon line, so the warm spectrum can lie under the cold one at high energies.

| Energy (meV) | 20 K, Q 0 to 2 | 20 K, Q 2 to 4 | 20 K, Q 4 to 6 | 20 K, Q 6 to 8 | 20 K, Q 8 to 10 | 300 K, Q 2 to 10 |
| --- | --- | --- | --- | --- | --- | --- |
| 0.0 to 1.0 | 4.8 | 43.0 | 85.3 | 128.4 | 159.3 | 405.7 |
| 1.0 to 2.0 | 3.2 | 58.6 | 151.4 | 278.6 | 317.5 | 590.4 |
| 2.0 to 3.0 | 16.2 | 196.6 | 494.6 | 828.0 | 1059.3 | 1313.1 |
| 3.0 to 4.0 | 21.7 | 255.8 | 610.3 | 1021.9 | 1479.6 | 1387.2 |
| 4.0 to 5.0 | 21.4 | 234.4 | 589.9 | 985.9 | 1378.7 | 1133.9 |
| 5.0 to 6.0 | 24.3 | 219.1 | 558.6 | 965.8 | 1336.7 | 935.0 |
| 6.0 to 7.0 | 23.3 | 188.9 | 475.2 | 814.3 | 1131.5 | 689.1 |
| 7.0 to 7.9 | 20.4 | 161.3 | 385.6 | 647.6 | 905.7 | 508.1 |
| 7.9 to 8.9 | 18.2 | 140.4 | 345.7 | 582.8 | 835.6 | 429.7 |
| 8.9 to 9.9 | 23.2 | 170.2 | 408.8 | 675.5 | 951.1 | 469.1 |
| 9.9 to 10.9 | 21.6 | 158.0 | 377.3 | 624.6 | 869.5 | 407.4 |
| 10.9 to 11.9 | 18.6 | 133.2 | 308.9 | 541.0 | 760.8 | 328.0 |
| 11.9 to 12.9 | 17.8 | 127.1 | 304.8 | 537.9 | 769.5 | 303.3 |
| 12.9 to 13.9 | 17.0 | 112.1 | 278.7 | 472.7 | 660.4 | 256.5 |
| 13.9 to 14.9 | 18.1 | 121.9 | 302.0 | 518.3 | 713.6 | 266.1 |
| 14.9 to 15.9 | 20.1 | 125.8 | 318.7 | 550.4 | 775.0 | 269.3 |
| 15.9 to 16.9 | 15.0 | 95.4 | 243.7 | 425.8 | 576.1 | 199.3 |
| 16.9 to 17.9 | 15.4 | 96.1 | 238.2 | 407.6 | 555.6 | 185.8 |
| 17.9 to 18.9 | 7.5 | 48.4 | 130.3 | 218.5 | 315.4 | 101.0 |
| 18.9 to 19.9 | 4.6 | 34.7 | 89.6 | 158.8 | 213.0 | 76.6 |
| 19.9 to 20.9 | 3.7 | 27.6 | 73.9 | 116.9 | 176.2 | 61.9 |
| 20.9 to 21.8 | 3.5 | 27.9 | 71.3 | 124.5 | 169.9 | 61.4 |
| 21.8 to 22.8 | 3.2 | 25.2 | 64.4 | 107.9 | 149.7 | 53.8 |
| 22.8 to 23.8 | 3.4 | 22.0 | 57.7 | 98.7 | 143.1 | 49.0 |
| 23.8 to 24.8 | 3.1 | 20.7 | 54.8 | 89.2 | 133.2 | 45.1 |
| 24.8 to 25.8 | 3.5 | 21.2 | 55.6 | 94.5 | 138.7 | 45.7 |
| 25.8 to 26.8 | 2.5 | 13.5 | 34.3 | 58.3 | 90.1 | 28.7 |
| 26.8 to 27.8 | 3.8 | 20.3 | 48.2 | 89.5 | 133.5 | 40.7 |
| 27.8 to 28.8 | 4.8 | 26.4 | 65.5 | 115.0 | 159.8 | 51.1 |
| 28.8 to 29.8 | 5.2 | 24.9 | 65.6 | 119.8 | 163.0 | 49.8 |
| 29.8 to 30.8 | 3.8 | 19.7 | 48.1 | 88.8 | 123.0 | 36.5 |
| 30.8 to 31.8 | 4.0 | 20.3 | 50.6 | 88.1 | 119.6 | 34.9 |
| 31.8 to 32.8 | 3.5 | 18.4 | 46.5 | 86.7 | 115.9 | 33.7 |
| 32.8 to 33.8 | 3.4 | 16.6 | 45.7 | 82.9 | 118.7 | 32.6 |
| 33.8 to 34.8 | 3.8 | 18.8 | 53.1 | 95.5 | 129.0 | 37.9 |
| 34.8 to 35.7 | 3.0 | 14.2 | 35.9 | 64.2 | 99.5 | 26.3 |
| 35.7 to 36.7 | 1.2 | 5.0 | 12.0 | 22.3 | 34.6 | 9.1 |
| 36.7 to 37.7 | 0.6 | 2.5 | 6.4 | 13.3 | 16.6 | 4.7 |
| 37.7 to 38.7 | 0.2 | 1.2 | 3.1 | 5.0 | 8.8 | 2.1 |

These are the peaks of the mean spectrum at 20 K. A peak is a bin, 0.50 meV wide, that stands over three combined standard errors above the dip between it and any higher one. The search starts after the first bin that lies wholly above 0.1 THz, and at most the ten highest are listed.

| Energy (meV) | THz | S (fm² per meV and atom) | Standard error of S over ten batches of directions |
| --- | --- | --- | --- |
| 3.7 | 0.90 | 0.8682 | ±0.0122 |
| 4.7 | 1.14 | 0.8593 | ±0.0126 |
| 9.7 | 2.34 | 0.5639 | ±0.0030 |
| 12.2 | 2.94 | 0.4499 | ±0.0054 |
| 15.1 | 3.66 | 0.4757 | ±0.0052 |
| 17.1 | 4.14 | 0.3310 | ±0.0045 |
| 21.6 | 5.22 | 0.1095 | ±0.0012 |
| 28.1 | 6.78 | 0.0920 | ±0.0012 |
| 29.5 | 7.14 | 0.1028 | ±0.0018 |
| 30.5 | 7.38 | 0.1013 | ±0.0018 |

### Limits

As a test, six supercells were drawn from the harmonic phonons' own distribution of displacements, with zero-point motion. This is the rms force that the harmonic constants miss in them, as a share of the whole, at the first of 100, 300 and 600 K where it passes 40%. A large share need not shift an element's mean frequency much.

| T (K) | All atoms of ordering F1-1 | Cl | Ca | Rb | Sr | Cd |
| --- | --- | --- | --- | --- | --- | --- |
| 300 | 37% | 36% | 31% | 51% | 26% | 34% |
| 600 | 52% | 51% | 36% | 67% | 37% | 50% |

| T (K) | All atoms of ordering F1-149 | Cl | Ca | Rb | Sr | Cd |
| --- | --- | --- | --- | --- | --- | --- |
| 300 | 44% | 43% | 29% | 59% | 29% | 46% |

| T (K) | All atoms of ordering F1-1201 | Cl | Ca | Sr | Rb | Cd |
| --- | --- | --- | --- | --- | --- | --- |
| 300 | 52% | 50% | 31% | 30% | 73% | 45% |

| T (K) | All atoms of ordering F1-2302 | Cl | Cd | Sr | Ca | Rb |
| --- | --- | --- | --- | --- | --- | --- |
| 300 | 57% | 56% | 38% | 33% | 30% | 76% |

The bars cover the sampling alone. Incoherent scattering, absorption, scattering by several phonons and the modes' widths are left out, as is which Q and E an instrument can reach. With the force constants interpolated between the supercell's own wave vectors, ordering F1-1201 has imaginary modes down to 0.23i THz, which are left out of any sum that meets them. At q = (−1/19, 2/19, −5/19) in the conventional cell's reciprocal axes, interpolation gives 0.23i THz, and a supercell that holds that wave vector gives 0.38 THz. So that mode is an artefact of the interpolation. In ordering F1-1 52% of the rms force at 600 K isn't harmonic, so its values at that temperature and above are rough. For Rb in ordering F1-1 51% of the rms force isn't harmonic at 300 K, so that element's motion is rough from there. In ordering F1-149 44% of the rms force at 300 K isn't harmonic, so its values at that temperature and above are rough. In ordering F1-1201 52% of the rms force at 300 K isn't harmonic, so its values at that temperature and above are rough. In ordering F1-2302 57% of the rms force at 300 K isn't harmonic, so its values at that temperature and above are rough. No separate long-range electric term is added to the phonons, so the splitting of longitudinal from transverse optical modes is missing at Γ and rough near it. Neutrons are strongly absorbed by natural Cd, and that absorption is left out. The scattering length of Cd is complex and depends on energy, and one real number is used for it.

## Powder patterns and thermal motion of polymorph F1

DFT here is VASP in r²SCAN+rVV10.

The phonons here are calculated in the learned interatomic potential that was used for the structure search.

A powder pattern is how a laboratory would recognise the phase. The lines' places follow from the cell by Bragg's law, λ = 2d sin θ, and their strengths from the structure factor F = Σ f·exp(−2π² g·U·g)·exp(2πi g·r), summed over the atoms. Here g is the reciprocal vector of length 1/d, r an atom's place, U its tensor of mean square displacements, and f its scattering strength. For X-rays f starts at the atomic number and falls with sin θ/λ, and for neutrons it's a fixed length, which doesn't grow with the atomic number. Both come from standard tables for neutral, natural atoms. The wavelength is set to λ = 1.5406 Å (copper Kα₁) throughout.

Polymorph F1 is an ensemble of orderings. Patterns were simulated for ordering F1-1 (P1, 60 atoms), ordering F1-149 (P1, 60 atoms), ordering F1-1201 (P1, 60 atoms) and ordering F1-2302 (P1, 60 atoms), which stand for 37%, 36%, 23% and 4% of its weight at 300 K, each for itself and for any uncalculated orderings that are assigned to it. The drawn pattern is their sum with those weights. Each is a periodic ordering, so disorder within a crystal isn't included.

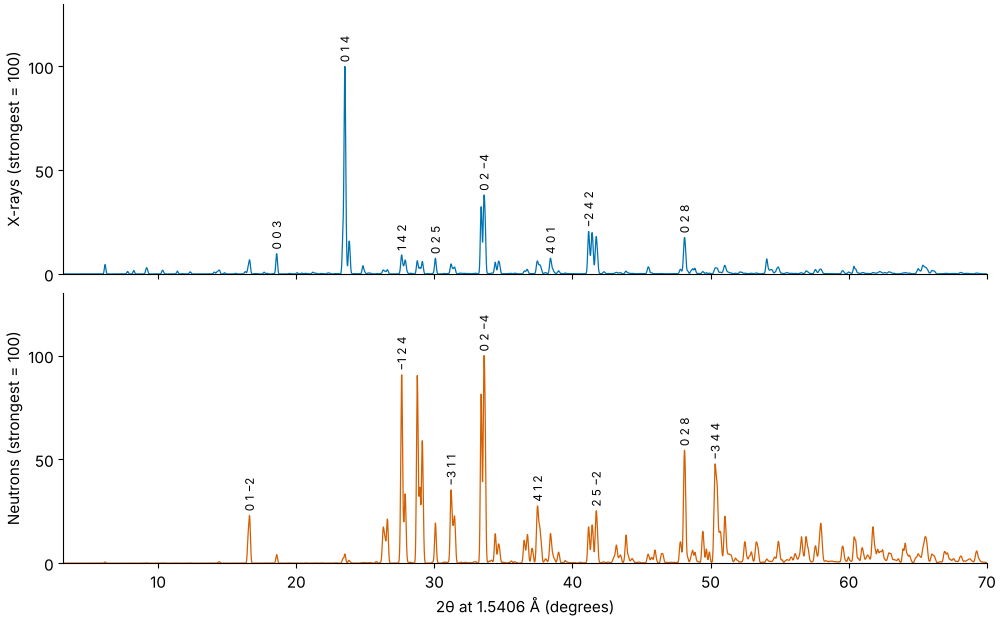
The calculated powder pattern of ordering F1-1, ordering F1-149, ordering F1-1201 and ordering F1-2302, added by their weights as separate crystallites, for X-rays (top) and neutrons (bottom). Lines are given a full width of 0.12°, and some strong peaks are labelled, in the conventional cell of ordering F1-1, by the reflection that adds the most at their top.

### Ordering F1-1

DFT's static cell, in P1, has a = 10.582, b = 12.939 and c = 14.976 Å, with α = 72.5°, β = 88.4° and γ = 66.6°. The thermal strain comes from the learned potential's phonons in twelve strained cells. To first order it is the elastic compliance times Σ E·γ/V, where E is a mode's energy with its zero-point part, γ its Grüneisen tensor and V the volume. At 300 K that gives 0.51%, 1.08% and 0.94% along a, b and c. The cell then has a = 10.636, b = 13.079 and c = 15.118 Å, with α = 72.5°, β = 89.1° and γ = 66.5°, which is 2.3% larger in volume. The fractional coordinates are left as DFT's.

#### Thermal motion

An atom of mass m has U = Σ E·e·e*/(m·ω²), averaged over the mesh's wave vectors and summed over the branches, where E is a mode's energy with its zero-point part and e the atom's part of its eigenvector. These come from the learned potential's harmonic phonons, on a mesh of 8×6×6. A finite mesh misses a little of the longest waves' motion. At 300 K the distinct sites have the following, in Å², with B = 8π²U for the mean.

| Element and Wyckoff letter | x | y | z | Least U | Middle | Greatest | Mean U | B |
| --- | --- | --- | --- | --- | --- | --- | --- | --- |
| Cl a | 0.3840 | 0.6314 | 0.8237 | 0.0132 | 0.0330 | 0.0468 | 0.0310 | 2.45 |
| Cl a | 0.5932 | 0.8266 | 0.7152 | 0.0139 | 0.0293 | 0.0452 | 0.0295 | 2.33 |
| Cl a | 0.4333 | 0.1040 | 0.8540 | 0.0138 | 0.0315 | 0.0444 | 0.0299 | 2.36 |
| Cl a | 0.8870 | 0.6429 | 0.1035 | 0.0135 | 0.0323 | 0.0487 | 0.0315 | 2.49 |
| Cl a | 0.5138 | 0.3702 | 0.6733 | 0.0138 | 0.0302 | 0.0477 | 0.0306 | 2.41 |
| Cl a | 0.8941 | 0.6373 | 0.6226 | 0.0144 | 0.0339 | 0.0516 | 0.0333 | 2.63 |
| Cl a | 0.8153 | 0.9657 | 0.9857 | 0.0131 | 0.0303 | 0.0534 | 0.0323 | 2.55 |
| Cl a | 0.4625 | 0.6827 | 0.5543 | 0.0144 | 0.0321 | 0.0570 | 0.0345 | 2.72 |
| Cl a | 0.8980 | 0.2265 | 0.8136 | 0.0138 | 0.0323 | 0.0464 | 0.0308 | 2.43 |
| Cl a | 0.7471 | 0.5055 | 0.9559 | 0.0129 | 0.0315 | 0.0431 | 0.0292 | 2.30 |
| Cl a | 0.4291 | 0.6959 | 0.0539 | 0.0136 | 0.0325 | 0.0495 | 0.0319 | 2.51 |
| Cl a | 0.9502 | 0.6929 | 0.8433 | 0.0139 | 0.0299 | 0.0376 | 0.0271 | 2.14 |
| Cl a | 0.0457 | 0.3076 | 0.1560 | 0.0136 | 0.0314 | 0.0394 | 0.0281 | 2.22 |
| Cl a | 0.2496 | 0.4924 | 0.0428 | 0.0129 | 0.0325 | 0.0448 | 0.0301 | 2.37 |
| Cl a | 0.1094 | 0.7772 | 0.1858 | 0.0128 | 0.0305 | 0.0435 | 0.0290 | 2.29 |
| Cl a | 0.5332 | 0.3213 | 0.4428 | 0.0144 | 0.0346 | 0.0552 | 0.0347 | 2.74 |
| Cl a | 0.1880 | 0.0226 | 0.0096 | 0.0137 | 0.0297 | 0.0386 | 0.0273 | 2.16 |
| Cl a | 0.5682 | 0.2991 | 0.9560 | 0.0140 | 0.0356 | 0.0613 | 0.0370 | 2.92 |
| Cl a | 0.4735 | 0.6424 | 0.3201 | 0.0139 | 0.0300 | 0.0384 | 0.0274 | 2.17 |
| Cl a | 0.1143 | 0.3466 | 0.8971 | 0.0139 | 0.0315 | 0.0467 | 0.0307 | 2.43 |
| Cl a | 0.5556 | 0.8877 | 0.1452 | 0.0128 | 0.0304 | 0.0385 | 0.0272 | 2.15 |
| Cl a | 0.4026 | 0.1746 | 0.2834 | 0.0136 | 0.0302 | 0.0445 | 0.0294 | 2.32 |
| Cl a | 0.1039 | 0.3563 | 0.3822 | 0.0145 | 0.0352 | 0.0544 | 0.0347 | 2.74 |
| Cl a | 0.6142 | 0.3692 | 0.1794 | 0.0133 | 0.0319 | 0.0541 | 0.0331 | 2.61 |
| Cl a | 0.7163 | 0.9591 | 0.4947 | 0.0139 | 0.0328 | 0.0485 | 0.0317 | 2.50 |
| Cl a | 0.9304 | 0.1583 | 0.3782 | 0.0138 | 0.0308 | 0.0448 | 0.0298 | 2.35 |
| Cl a | 0.7663 | 0.4367 | 0.5159 | 0.0144 | 0.0315 | 0.0471 | 0.0310 | 2.45 |
| Cl a | 0.2092 | 0.9846 | 0.7735 | 0.0145 | 0.0341 | 0.0538 | 0.0341 | 2.69 |
| Cl a | 0.8497 | 0.6964 | 0.3439 | 0.0129 | 0.0316 | 0.0515 | 0.0320 | 2.53 |
| Cl a | 0.2263 | 0.9818 | 0.2706 | 0.0140 | 0.0327 | 0.0486 | 0.0318 | 2.51 |
| Cl a | 0.1502 | 0.2986 | 0.6618 | 0.0134 | 0.0308 | 0.0447 | 0.0296 | 2.34 |
| Cl a | 0.7839 | 0.0187 | 0.2242 | 0.0141 | 0.0377 | 0.0554 | 0.0357 | 2.82 |
| Cl a | 0.2271 | 0.5656 | 0.4811 | 0.0145 | 0.0307 | 0.0512 | 0.0321 | 2.54 |
| Cl a | 0.0704 | 0.8352 | 0.6199 | 0.0139 | 0.0309 | 0.0476 | 0.0308 | 2.43 |
| Cl a | 0.7717 | 0.0225 | 0.7122 | 0.0145 | 0.0352 | 0.0541 | 0.0346 | 2.73 |
| Cl a | 0.2813 | 0.0342 | 0.5004 | 0.0136 | 0.0350 | 0.0426 | 0.0304 | 2.40 |
| Ca a | 0.8333 | 0.8311 | 0.1646 | 0.0137 | 0.0144 | 0.0160 | 0.0147 | 1.16 |
| Ca a | 0.9993 | 0.4980 | 0.9983 | 0.0139 | 0.0151 | 0.0160 | 0.0150 | 1.18 |
| Ca a | 0.3312 | 0.8337 | 0.1655 | 0.0140 | 0.0150 | 0.0165 | 0.0152 | 1.20 |
| Ca a | 0.4990 | 0.4988 | 0.0019 | 0.0136 | 0.0149 | 0.0158 | 0.0148 | 1.17 |
| Rb a | 0.4502 | 0.1352 | 0.6102 | 0.0311 | 0.0369 | 0.0414 | 0.0365 | 2.88 |
| Rb a | 0.6289 | 0.8149 | 0.9332 | 0.0277 | 0.0322 | 0.0381 | 0.0327 | 2.58 |
| Rb a | 0.7015 | 0.5123 | 0.7367 | 0.0307 | 0.0350 | 0.0393 | 0.0350 | 2.76 |
| Rb a | 0.8886 | 0.1907 | 0.0581 | 0.0317 | 0.0372 | 0.0457 | 0.0382 | 3.02 |
| Rb a | 0.1181 | 0.8042 | 0.9410 | 0.0274 | 0.0345 | 0.0419 | 0.0346 | 2.73 |
| Rb a | 0.2914 | 0.4897 | 0.2619 | 0.0295 | 0.0349 | 0.0423 | 0.0356 | 2.81 |
| Rb a | 0.3643 | 0.1760 | 0.0682 | 0.0281 | 0.0328 | 0.0400 | 0.0337 | 2.66 |
| Rb a | 0.5414 | 0.8645 | 0.3835 | 0.0284 | 0.0316 | 0.0361 | 0.0320 | 2.53 |
| Rb a | 0.7842 | 0.4767 | 0.2748 | 0.0285 | 0.0344 | 0.0393 | 0.0341 | 2.69 |
| Rb a | 0.9651 | 0.1523 | 0.5967 | 0.0295 | 0.0360 | 0.0424 | 0.0359 | 2.84 |
| Rb a | 0.0397 | 0.8513 | 0.3984 | 0.0279 | 0.0346 | 0.0445 | 0.0357 | 2.82 |
| Rb a | 0.2101 | 0.5234 | 0.7284 | 0.0284 | 0.0347 | 0.0419 | 0.0350 | 2.76 |
| Sr a | 0.6645 | 0.1670 | 0.8297 | 0.0145 | 0.0163 | 0.0185 | 0.0164 | 1.30 |
| Sr a | 0.6645 | 0.1657 | 0.3375 | 0.0147 | 0.0159 | 0.0184 | 0.0163 | 1.29 |
| Sr a | 0.9996 | 0.4976 | 0.5022 | 0.0143 | 0.0171 | 0.0179 | 0.0164 | 1.30 |
| Sr a | 0.3319 | 0.8334 | 0.6630 | 0.0145 | 0.0166 | 0.0178 | 0.0163 | 1.29 |
| Cd a | 0.8331 | 0.8286 | 0.6689 | 0.0152 | 0.0162 | 0.0167 | 0.0160 | 1.26 |
| Cd a | 0.4958 | 0.5040 | 0.4966 | 0.0148 | 0.0166 | 0.0171 | 0.0162 | 1.28 |
| Cd a | 0.1658 | 0.1635 | 0.8362 | 0.0144 | 0.0157 | 0.0169 | 0.0157 | 1.24 |
| Cd a | 0.1645 | 0.1695 | 0.3274 | 0.0149 | 0.0155 | 0.0169 | 0.0158 | 1.25 |

| T (K) | Mean U of Cl | Mean U of Ca | Mean U of Rb | Mean U of Sr | Mean U of Cd |
| --- | --- | --- | --- | --- | --- |
| 0 | 0.0048 | 0.0028 | 0.0036 | 0.0021 | 0.0020 |
| 100 | 0.0113 | 0.0057 | 0.0120 | 0.0058 | 0.0056 |
| 200 | 0.0211 | 0.0102 | 0.0234 | 0.0111 | 0.0107 |
| 300 | 0.0312 | 0.0149 | 0.0349 | 0.0164 | 0.0159 |
| 400 | 0.0414 | 0.0197 | 0.0465 | 0.0218 | 0.0211 |
| 600 | 0.0619 | 0.0293 | 0.0696 | 0.0326 | 0.0316 |
| 900 | 0.0927 | 0.0439 | 0.1043 | 0.0488 | 0.0474 |

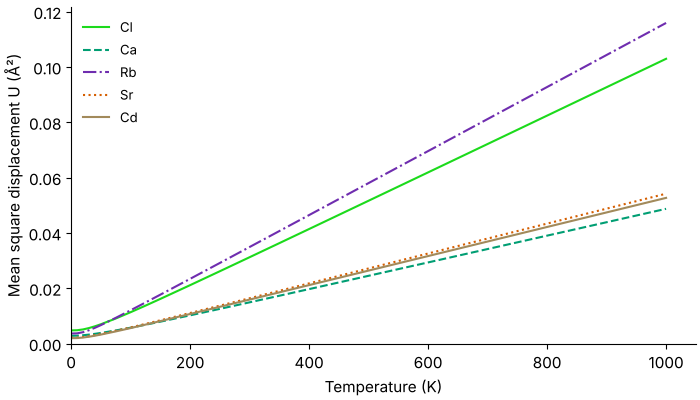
The harmonic mean square displacement along one direction in ordering F1-1, averaged over directions and over each element's atoms. What remains at 0 K is zero-point motion.

#### The strongest X-ray line, worked through

For 0 4 4, d = 2.6834 Å, so 2θ = 33.36° and sin θ/λ = 0.1863 per Å. Each element's sum is over its atoms in the calculated cell of 60, and holds their phases and thermal factors.

| Element | f (electrons) | Sum, real part | Imaginary part |
| --- | --- | --- | --- |
| Cl | 12.41 | 22.399 | −0.877 |
| Ca | 14.68 | 3.825 | −0.194 |
| Rb | 30.01 | 10.888 | −0.408 |
| Sr | 30.58 | 3.804 | −0.090 |
| Cd | 39.75 | 3.823 | −0.127 |

Adding f times each sum gives |F| = 929.9 electrons. The line's strength is |F|² times the number of equivalent reflections, 2, times the Lorentz and polarisation factor (1 + cos²2θ)/(sin²θ·cos θ) = 21.5. Neutrons have the same form without the factor 1 + cos²2θ.

#### Lines

From 2θ = 3.1° to 70°, 354 distinct reflections reach 1% of the strongest for X-rays or for neutrons. These are the 150 strongest. Reflections that overlap are listed apart.

| h k l | d (Å) | 2θ (°) | Equivalents | X-ray F (electrons) | X-ray strength (strongest = 100) | Neutron F (fm) | Neutron strength (strongest = 100) |
| --- | --- | --- | --- | --- | --- | --- | --- |
| 0 0 1 | 14.3113 | 6.17 | 2 | 70.5 | 18.4 | 1.6 | 0.1 |
| 0 1 −1 | 7.7605 | 11.39 | 2 | 76.6 | 6.3 | 4.3 | 0.1 |
| 1 2 0 | 6.1263 | 14.45 | 2 | 112.9 | 8.5 | 15.6 | 1.0 |
| 0 2 2 | 5.3668 | 16.50 | 2 | 116.8 | 6.9 | 64.3 | 12.7 |
| 0 1 −2 | 5.3290 | 16.62 | 2 | 138.4 | 9.6 | 64.7 | 12.7 |
| 2 1 0 | 5.3168 | 16.66 | 2 | 139.2 | 9.6 | 64.8 | 12.6 |
| 0 2 −1 | 4.7757 | 18.56 | 2 | 132.7 | 7.0 | 22.3 | 1.2 |
| 0 0 3 | 4.7704 | 18.58 | 2 | 132.6 | 7.0 | 22.5 | 1.2 |
| 2 2 1 | 4.7678 | 18.60 | 2 | 133.0 | 7.0 | 22.2 | 1.2 |
| 2 0 −1 | 4.7609 | 18.62 | 2 | 134.2 | 7.1 | 22.8 | 1.3 |
| 2 0 2 | 3.8043 | 23.36 | 2 | 515.0 | 65.5 | 47.1 | 3.4 |
| 0 3 0 | 3.7841 | 23.49 | 2 | 530.5 | 68.7 | 24.0 | 0.9 |
| 2 3 2 | 3.7806 | 23.51 | 2 | 529.2 | 68.2 | 23.5 | 0.9 |
| 0 1 4 | 3.7788 | 23.52 | 2 | 532.9 | 69.1 | 25.8 | 1.0 |
| −2 1 2 | 3.7736 | 23.56 | 2 | 532.5 | 68.8 | 25.0 | 1.0 |
| 2 2 −2 | 3.7246 | 23.87 | 2 | 542.5 | 69.4 | 25.3 | 1.0 |
| 2 1 3 | 3.5861 | 24.81 | 2 | 182.1 | 7.2 | 6.2 | 0.1 |
| 2 −1 1 | 3.5854 | 24.81 | 2 | 183.6 | 7.3 | 7.1 | 0.1 |
| 1 −1 3 | 3.3912 | 26.26 | 2 | 121.6 | 2.9 | 99.7 | 12.4 |
| 3 1 1 | 3.3850 | 26.31 | 2 | 122.8 | 2.9 | 100.2 | 12.4 |
| 1 2 −3 | 3.3483 | 26.60 | 2 | 157.2 | 4.6 | 125.8 | 19.2 |
| 3 2 −1 | 3.3423 | 26.65 | 2 | 156.5 | 4.6 | 125.7 | 19.1 |
| 1 −2 2 | 3.2343 | 27.56 | 2 | 73.9 | 1.0 | 100.9 | 11.6 |
| 1 0 4 | 3.2330 | 27.57 | 2 | 133.7 | 3.1 | 72.4 | 5.9 |
| 3 2 2 | 3.2294 | 27.60 | 2 | 74.5 | 1.0 | 102.2 | 11.8 |
| 1 4 2 | 3.2280 | 27.61 | 2 | 249.3 | 10.8 | 165.3 | 30.9 |
| 3 0 0 | 3.2270 | 27.62 | 2 | 132.3 | 3.0 | 71.5 | 5.8 |
| −1 2 4 | 3.2223 | 27.66 | 2 | 208.1 | 7.5 | 200.0 | 45.1 |
| 1 3 −2 | 3.1981 | 27.87 | 2 | 184.0 | 5.8 | 130.3 | 18.9 |
| 1 1 −4 | 3.1947 | 27.91 | 2 | 231.3 | 9.1 | 96.7 | 10.4 |
| 3 3 0 | 3.1931 | 27.92 | 2 | 183.7 | 5.7 | 130.7 | 18.9 |
| 3 1 −2 | 3.1892 | 27.95 | 2 | 231.0 | 9.0 | 96.2 | 10.2 |
| 2 2 4 | 3.1041 | 28.74 | 2 | 264.1 | 11.1 | 250.4 | 65.8 |
| 2 −2 0 | 3.1032 | 28.75 | 2 | 264.9 | 11.2 | 251.2 | 66.1 |
| 2 4 0 | 3.0631 | 29.13 | 2 | 278.3 | 12.0 | 219.0 | 49.0 |
| 2 0 −4 | 3.0567 | 29.19 | 2 | 281.3 | 12.2 | 219.8 | 49.1 |
| 0 4 1 | 2.9724 | 30.04 | 2 | 199.7 | 5.8 | 82.7 | 6.6 |
| 2 4 3 | 2.9709 | 30.06 | 2 | 200.6 | 5.8 | 83.3 | 6.7 |
| 0 2 5 | 2.9685 | 30.08 | 2 | 192.8 | 5.4 | 77.4 | 5.8 |
| −2 2 3 | 2.9658 | 30.11 | 2 | 194.7 | 5.5 | 78.3 | 5.9 |
| 1 −3 1 | 2.8678 | 31.16 | 2 | 176.7 | 4.2 | 116.1 | 12.1 |
| 1 1 5 | 2.8659 | 31.18 | 2 | 175.6 | 4.1 | 118.3 | 12.6 |
| 3 3 3 | 2.8647 | 31.20 | 2 | 174.7 | 4.1 | 114.8 | 11.8 |
| −3 1 1 | 2.8614 | 31.23 | 2 | 175.7 | 4.1 | 118.9 | 12.7 |
| 1 4 −1 | 2.8432 | 31.44 | 2 | 156.2 | 3.2 | 100.9 | 9.0 |
| 3 4 1 | 2.8399 | 31.48 | 2 | 156.1 | 3.2 | 100.7 | 8.9 |
| 1 0 −5 | 2.8384 | 31.49 | 2 | 162.1 | 3.4 | 107.0 | 10.1 |
| 3 0 −3 | 2.8344 | 31.54 | 2 | 161.9 | 3.4 | 106.9 | 10.1 |
| 0 4 4 | 2.6834 | 33.36 | 2 | 929.9 | 100.0 | 355.3 | 100.0 |
| 0 2 −4 | 2.6645 | 33.61 | 2 | 804.2 | 73.6 | 313.5 | 76.8 |
| 4 2 0 | 2.6584 | 33.69 | 2 | 803.0 | 73.0 | 312.6 | 76.0 |
| 2 3 5 | 2.6067 | 34.38 | 2 | 302.2 | 9.9 | 114.3 | 9.8 |
| −2 3 1 | 2.6059 | 34.39 | 2 | 303.9 | 10.0 | 114.8 | 9.9 |
| 0 3 −3 | 2.5868 | 34.65 | 2 | 233.5 | 5.8 | 65.9 | 3.2 |
| 0 1 −5 | 2.5852 | 34.67 | 2 | 239.9 | 6.1 | 70.0 | 3.6 |
| 4 3 1 | 2.5816 | 34.72 | 2 | 234.5 | 5.8 | 66.1 | 3.2 |
| 4 1 −1 | 2.5794 | 34.75 | 2 | 240.1 | 6.1 | 69.5 | 3.5 |
| 1 −4 0 | 2.4622 | 36.46 | 2 | 99.2 | 0.9 | 99.1 | 6.6 |
| 3 4 4 | 2.4605 | 36.49 | 2 | 97.5 | 0.9 | 98.2 | 6.5 |
| −1 1 6 | 2.4424 | 36.77 | 2 | 114.6 | 1.2 | 95.5 | 6.0 |
| −3 1 4 | 2.4398 | 36.81 | 2 | 115.2 | 1.2 | 96.1 | 6.1 |
| 3 4 −2 | 2.4204 | 37.11 | 2 | 41.4 | 0.2 | 126.7 | 10.4 |
| 2 −1 4 | 2.4026 | 37.40 | 2 | 354.1 | 11.3 | 169.1 | 18.4 |
| 4 1 2 | 2.3992 | 37.45 | 2 | 356.4 | 11.4 | 169.7 | 18.4 |
| 0 5 2 | 2.3980 | 37.47 | 2 | 148.0 | 2.0 | 91.8 | 5.4 |
| 2 5 4 | 2.3973 | 37.48 | 2 | 147.7 | 2.0 | 91.2 | 5.3 |
| 0 0 6 | 2.3852 | 37.68 | 2 | 193.8 | 3.3 | 92.7 | 5.4 |
| 4 0 −2 | 2.3804 | 37.76 | 2 | 197.7 | 3.4 | 93.8 | 5.6 |
| 2 −2 3 | 2.3448 | 38.36 | 2 | 294.1 | 7.4 | 82.1 | 4.1 |
| 2 0 5 | 2.3443 | 38.37 | 2 | 334.9 | 9.6 | 116.3 | 8.3 |
| 4 2 3 | 2.3420 | 38.41 | 2 | 295.4 | 7.4 | 83.4 | 4.3 |
| 4 0 1 | 2.3409 | 38.42 | 2 | 337.4 | 9.7 | 117.6 | 8.5 |
| 2 −3 2 | 2.1932 | 41.12 | 2 | 358.3 | 9.4 | 42.9 | 1.0 |
| 2 4 6 | 2.1931 | 41.13 | 2 | 526.0 | 20.2 | 131.8 | 9.4 |
| 2 1 6 | 2.1925 | 41.14 | 2 | 385.6 | 10.8 | 67.3 | 2.4 |
| −2 4 2 | 2.1925 | 41.14 | 2 | 526.5 | 20.2 | 130.7 | 9.2 |
| 4 3 4 | 2.1912 | 41.16 | 2 | 356.5 | 9.3 | 42.0 | 1.0 |
| 4 −1 0 | 2.1895 | 41.20 | 2 | 388.8 | 11.0 | 68.8 | 2.6 |
| 2 6 2 | 2.1795 | 41.39 | 2 | 580.7 | 24.3 | 136.8 | 10.0 |
| −2 2 6 | 2.1749 | 41.49 | 2 | 513.6 | 18.9 | 77.5 | 3.2 |
| 2 5 −2 | 2.1636 | 41.71 | 2 | 567.9 | 22.8 | 146.2 | 11.3 |
| 4 5 0 | 2.1613 | 41.76 | 2 | 567.8 | 22.7 | 146.3 | 11.3 |
| 2 1 −6 | 2.1604 | 41.78 | 2 | 602.4 | 25.6 | 175.4 | 16.2 |
| 4 1 −4 | 2.1578 | 41.83 | 2 | 605.3 | 25.7 | 177.3 | 16.5 |
| 1 6 4 | 2.0640 | 43.83 | 2 | 234.5 | 3.5 | 147.0 | 10.5 |
| −1 4 6 | 2.0615 | 43.88 | 2 | 105.6 | 0.7 | 115.3 | 6.4 |
| 4 0 4 | 1.9022 | 47.78 | 2 | 449.5 | 10.5 | 217.1 | 19.7 |
| 0 6 0 | 1.8920 | 48.05 | 2 | 580.3 | 17.3 | 224.5 | 20.8 |
| 4 6 4 | 1.8903 | 48.10 | 2 | 577.6 | 17.1 | 223.2 | 20.5 |
| 0 2 8 | 1.8894 | 48.12 | 2 | 578.7 | 17.2 | 223.8 | 20.6 |
| −4 2 4 | 1.8868 | 48.19 | 2 | 582.7 | 17.3 | 225.9 | 21.0 |
| 4 4 −4 | 1.8623 | 48.87 | 2 | 517.8 | 13.3 | 141.0 | 8.0 |
| 3 −1 5 | 1.8440 | 49.38 | 2 | 231.0 | 2.6 | 198.0 | 15.5 |
| 5 1 3 | 1.8420 | 49.44 | 2 | 228.8 | 2.5 | 196.6 | 15.2 |
| −1 6 2 | 1.8144 | 50.24 | 2 | 119.4 | 0.7 | 164.7 | 10.4 |
| 3 6 6 | 1.8140 | 50.26 | 2 | 117.8 | 0.6 | 164.0 | 10.3 |
| 1 4 8 | 1.8132 | 50.28 | 2 | 225.0 | 2.3 | 187.8 | 13.5 |
| −3 4 4 | 1.8118 | 50.32 | 2 | 224.2 | 2.3 | 187.8 | 13.5 |
| 1 −5 2 | 1.8110 | 50.35 | 2 | 193.5 | 1.7 | 138.5 | 7.3 |
| 3 4 −5 | 1.8099 | 50.38 | 2 | 220.3 | 2.2 | 181.2 | 12.5 |
| 1 1 8 | 1.8094 | 50.39 | 2 | 116.3 | 0.6 | 135.0 | 7.0 |
| 1 7 2 | 1.8087 | 50.41 | 2 | 139.0 | 0.9 | 126.4 | 6.1 |
| 5 5 4 | 1.8085 | 50.42 | 2 | 197.5 | 1.8 | 140.4 | 7.5 |
| 3 7 4 | 1.8080 | 50.43 | 2 | 138.2 | 0.9 | 126.6 | 6.1 |
| 5 4 −3 | 1.8080 | 50.44 | 2 | 221.2 | 2.3 | 180.7 | 12.4 |
| −5 1 2 | 1.8061 | 50.49 | 2 | 117.6 | 0.6 | 136.1 | 7.0 |
| −1 3 8 | 1.8056 | 50.50 | 2 | 196.5 | 1.8 | 122.2 | 5.7 |
| −3 3 6 | 1.8045 | 50.54 | 2 | 198.8 | 1.8 | 123.8 | 5.8 |
| 1 6 −2 | 1.8005 | 50.66 | 2 | 139.9 | 0.9 | 141.3 | 7.5 |
| 5 6 2 | 1.7980 | 50.73 | 2 | 142.7 | 0.9 | 142.0 | 7.6 |
| 1 0 −8 | 1.7979 | 50.74 | 2 | 65.5 | 0.2 | 132.5 | 6.6 |
| 5 0 −4 | 1.7948 | 50.83 | 2 | 62.7 | 0.2 | 131.5 | 6.5 |
| 2 −5 0 | 1.7903 | 50.97 | 2 | 268.4 | 3.2 | 132.1 | 6.5 |
| 2 3 8 | 1.7896 | 50.99 | 2 | 276.6 | 3.4 | 141.9 | 7.5 |
| 4 5 6 | 1.7895 | 50.99 | 2 | 269.0 | 3.2 | 132.3 | 6.5 |
| −4 3 2 | 1.7876 | 51.05 | 2 | 280.8 | 3.5 | 143.6 | 7.7 |
| 3 −3 3 | 1.7441 | 52.42 | 2 | 103.7 | 0.5 | 122.5 | 5.4 |
| 3 1 7 | 1.7438 | 52.43 | 2 | 107.6 | 0.5 | 121.6 | 5.3 |
| 5 3 5 | 1.7427 | 52.46 | 2 | 102.1 | 0.4 | 121.0 | 5.2 |
| 5 −1 1 | 1.7418 | 52.49 | 2 | 109.7 | 0.5 | 124.3 | 5.5 |
| 3 6 −3 | 1.7161 | 53.34 | 2 | 100.2 | 0.4 | 128.0 | 5.7 |
| 5 6 −1 | 1.7145 | 53.39 | 2 | 98.2 | 0.4 | 127.0 | 5.6 |
| 3 2 −7 | 1.7139 | 53.42 | 2 | 132.0 | 0.7 | 158.3 | 8.7 |
| 5 2 −5 | 1.7122 | 53.47 | 2 | 131.4 | 0.7 | 158.2 | 8.7 |
| 0 7 4 | 1.6966 | 54.00 | 2 | 381.2 | 5.7 | 28.6 | 0.3 |
| 2 7 6 | 1.6965 | 54.01 | 2 | 378.0 | 5.6 | 26.6 | 0.2 |
| 0 5 8 | 1.6952 | 54.05 | 2 | 393.9 | 6.1 | 41.4 | 0.6 |
| −2 5 6 | 1.6946 | 54.07 | 2 | 394.3 | 6.1 | 40.3 | 0.6 |
| 3 8 2 | 1.6258 | 56.56 | 2 | 76.9 | 0.2 | 170.0 | 9.1 |
| −3 2 8 | 1.6222 | 56.70 | 2 | 140.0 | 0.7 | 157.1 | 7.8 |
| 3 7 −2 | 1.6164 | 56.92 | 2 | 238.7 | 2.0 | 143.9 | 6.5 |
| 5 7 0 | 1.6151 | 56.97 | 2 | 238.8 | 2.0 | 143.9 | 6.5 |
| 2 8 1 | 1.5903 | 57.94 | 2 | 206.5 | 1.4 | 155.5 | 7.4 |
| 4 8 3 | 1.5895 | 57.98 | 2 | 207.0 | 1.4 | 155.7 | 7.4 |
| −2 2 9 | 1.5871 | 58.07 | 2 | 191.6 | 1.2 | 140.5 | 6.0 |
| −4 2 7 | 1.5859 | 58.12 | 2 | 196.2 | 1.3 | 141.8 | 6.1 |
| 4 4 8 | 1.5521 | 59.51 | 2 | 345.1 | 3.8 | 165.0 | 8.0 |
| 4 −4 0 | 1.5516 | 59.53 | 2 | 347.8 | 3.8 | 166.1 | 8.1 |
| 2 −5 3 | 1.5327 | 60.34 | 2 | 286.0 | 2.5 | 140.7 | 5.7 |
| 2 1 9 | 1.5318 | 60.38 | 2 | 286.2 | 2.5 | 142.1 | 5.8 |
| 4 8 0 | 1.5316 | 60.39 | 2 | 416.1 | 5.3 | 106.8 | 3.3 |
| 6 5 5 | 1.5307 | 60.43 | 2 | 282.2 | 2.4 | 138.4 | 5.5 |
| −6 1 1 | 1.5292 | 60.50 | 2 | 286.8 | 2.5 | 140.7 | 5.6 |
| 4 0 −8 | 1.5283 | 60.53 | 2 | 410.5 | 5.1 | 98.3 | 2.8 |
| 1 8 6 | 1.5025 | 61.68 | 2 | 142.2 | 0.6 | 142.8 | 5.7 |
| −1 6 8 | 1.5012 | 61.74 | 2 | 167.5 | 0.8 | 223.0 | 13.8 |
| 1 5 −6 | 1.4886 | 62.33 | 2 | 129.9 | 0.5 | 146.6 | 5.9 |
| 7 5 0 | 1.4855 | 62.47 | 2 | 128.4 | 0.5 | 148.2 | 6.0 |
| 4 5 9 | 1.4239 | 65.50 | 2 | 305.6 | 2.4 | 177.1 | 8.0 |
| −4 5 1 | 1.4235 | 65.52 | 2 | 310.5 | 2.5 | 180.1 | 8.2 |

### Ordering F1-149

DFT's static cell, in P1, has a = 10.575, b = 12.926 and c = 14.992 Å, with α = 72.6°, β = 88.6° and γ = 66.6°. The thermal strain comes from the learned potential's phonons in twelve strained cells. To first order it is the elastic compliance times Σ E·γ/V, where E is a mode's energy with its zero-point part, γ its Grüneisen tensor and V the volume. At 300 K that gives 0.60%, 1.10% and 0.88% along a, b and c. The cell then has a = 10.639, b = 13.068 and c = 15.124 Å, with α = 72.6°, β = 89.3° and γ = 66.4°, which is 2.3% larger in volume. The fractional coordinates are left as DFT's.

#### Thermal motion

An atom of mass m has U = Σ E·e·e*/(m·ω²), averaged over the mesh's wave vectors and summed over the branches, where E is a mode's energy with its zero-point part and e the atom's part of its eigenvector. These come from the learned potential's harmonic phonons, on a mesh of 8×6×6. A finite mesh misses a little of the longest waves' motion. At 300 K the distinct sites have the following, in Å², with B = 8π²U for the mean.

| Element and Wyckoff letter | x | y | z | Least U | Middle | Greatest | Mean U | B |
| --- | --- | --- | --- | --- | --- | --- | --- | --- |
| Cl a | 0.3673 | 0.3677 | 0.9005 | 0.0139 | 0.0332 | 0.0501 | 0.0324 | 2.56 |
| Cl a | 0.9810 | 0.9756 | 0.9929 | 0.0143 | 0.0326 | 0.0490 | 0.0320 | 2.52 |
| Cl a | 0.8631 | 0.7824 | 0.9119 | 0.0142 | 0.0302 | 0.0325 | 0.0256 | 2.02 |
| Cl a | 0.9783 | 0.5665 | 0.2133 | 0.0148 | 0.0310 | 0.0558 | 0.0339 | 2.67 |
| Cl a | 0.2174 | 0.6489 | 0.0468 | 0.0151 | 0.0318 | 0.0334 | 0.0268 | 2.11 |
| Cl a | 0.1830 | 0.6854 | 0.7930 | 0.0152 | 0.0310 | 0.0447 | 0.0303 | 2.39 |
| Cl a | 0.6049 | 0.6994 | 0.0726 | 0.0132 | 0.0313 | 0.0481 | 0.0309 | 2.44 |
| Cl a | 0.2786 | 0.3264 | 0.1652 | 0.0147 | 0.0338 | 0.0515 | 0.0333 | 2.63 |
| Cl a | 0.1594 | 0.1716 | 0.0060 | 0.0135 | 0.0312 | 0.0661 | 0.0370 | 2.92 |
| Cl a | 0.3060 | 0.8790 | 0.8744 | 0.0146 | 0.0293 | 0.0322 | 0.0254 | 2.00 |
| Cl a | 0.5622 | 0.9647 | 0.7133 | 0.0132 | 0.0327 | 0.0554 | 0.0338 | 2.67 |
| Cl a | 0.5213 | 0.0328 | 0.4343 | 0.0151 | 0.0348 | 0.0595 | 0.0365 | 2.88 |
| Cl a | 0.0370 | 0.0300 | 0.2319 | 0.0132 | 0.0354 | 0.0479 | 0.0322 | 2.54 |
| Cl a | 0.6486 | 0.6415 | 0.8331 | 0.0139 | 0.0353 | 0.0504 | 0.0332 | 2.62 |
| Cl a | 0.5166 | 0.4375 | 0.2367 | 0.0149 | 0.0334 | 0.0531 | 0.0338 | 2.67 |
| Cl a | 0.6767 | 0.1572 | 0.1096 | 0.0137 | 0.0327 | 0.0657 | 0.0373 | 2.95 |
| Cl a | 0.7931 | 0.3088 | 0.8797 | 0.0128 | 0.0332 | 0.0558 | 0.0340 | 2.68 |
| Cl a | 0.8534 | 0.3644 | 0.1052 | 0.0149 | 0.0420 | 0.0631 | 0.0400 | 3.16 |
| Cl a | 0.2677 | 0.3688 | 0.3999 | 0.0139 | 0.0316 | 0.0448 | 0.0301 | 2.38 |
| Cl a | 0.9558 | 0.9812 | 0.5046 | 0.0148 | 0.0312 | 0.0508 | 0.0323 | 2.55 |
| Cl a | 0.8311 | 0.8283 | 0.3445 | 0.0141 | 0.0306 | 0.0641 | 0.0363 | 2.86 |
| Cl a | 0.0091 | 0.4863 | 0.7696 | 0.0143 | 0.0327 | 0.0413 | 0.0294 | 2.32 |
| Cl a | 0.1367 | 0.6317 | 0.5610 | 0.0139 | 0.0328 | 0.0410 | 0.0293 | 2.31 |
| Cl a | 0.2221 | 0.6790 | 0.2867 | 0.0148 | 0.0320 | 0.0524 | 0.0331 | 2.61 |
| Cl a | 0.7054 | 0.6918 | 0.5755 | 0.0133 | 0.0308 | 0.0480 | 0.0307 | 2.42 |
| Cl a | 0.3177 | 0.3096 | 0.6777 | 0.0150 | 0.0383 | 0.0598 | 0.0377 | 2.98 |
| Cl a | 0.1854 | 0.1031 | 0.5811 | 0.0143 | 0.0322 | 0.0408 | 0.0291 | 2.30 |
| Cl a | 0.3393 | 0.8310 | 0.4489 | 0.0140 | 0.0292 | 0.0610 | 0.0347 | 2.74 |
| Cl a | 0.4644 | 0.9584 | 0.2174 | 0.0137 | 0.0313 | 0.0586 | 0.0345 | 2.73 |
| Cl a | 0.5352 | 0.0211 | 0.9484 | 0.0141 | 0.0370 | 0.0583 | 0.0365 | 2.88 |
| Cl a | 0.9480 | 0.0148 | 0.7404 | 0.0149 | 0.0320 | 0.0354 | 0.0274 | 2.17 |
| Cl a | 0.6478 | 0.6243 | 0.3583 | 0.0153 | 0.0369 | 0.0562 | 0.0361 | 2.85 |
| Cl a | 0.4913 | 0.5114 | 0.6881 | 0.0145 | 0.0320 | 0.0371 | 0.0279 | 2.20 |
| Cl a | 0.6513 | 0.2236 | 0.5444 | 0.0140 | 0.0335 | 0.0441 | 0.0305 | 2.41 |
| Cl a | 0.9014 | 0.2956 | 0.3901 | 0.0140 | 0.0302 | 0.0415 | 0.0285 | 2.25 |
| Cl a | 0.8641 | 0.3435 | 0.6261 | 0.0142 | 0.0339 | 0.0476 | 0.0319 | 2.52 |
| Ca a | 0.5853 | 0.8314 | 0.8927 | 0.0144 | 0.0147 | 0.0172 | 0.0154 | 1.22 |
| Ca a | 0.9160 | 0.1683 | 0.0544 | 0.0139 | 0.0153 | 0.0169 | 0.0154 | 1.21 |
| Ca a | 0.5854 | 0.8280 | 0.3963 | 0.0145 | 0.0155 | 0.0171 | 0.0157 | 1.24 |
| Ca a | 0.7522 | 0.4974 | 0.7261 | 0.0145 | 0.0156 | 0.0164 | 0.0155 | 1.22 |
| Rb a | 0.5264 | 0.4851 | 0.9971 | 0.0321 | 0.0371 | 0.0497 | 0.0396 | 3.13 |
| Rb a | 0.0438 | 0.4964 | 0.9833 | 0.0301 | 0.0399 | 0.0446 | 0.0382 | 3.01 |
| Rb a | 0.8744 | 0.7993 | 0.6769 | 0.0277 | 0.0307 | 0.0368 | 0.0317 | 2.51 |
| Rb a | 0.3735 | 0.8106 | 0.6681 | 0.0258 | 0.0314 | 0.0448 | 0.0340 | 2.69 |
| Rb a | 0.2011 | 0.1398 | 0.3354 | 0.0302 | 0.0377 | 0.0415 | 0.0365 | 2.88 |
| Rb a | 0.7191 | 0.1545 | 0.3253 | 0.0289 | 0.0383 | 0.0393 | 0.0355 | 2.80 |
| Rb a | 0.4504 | 0.5076 | 0.4732 | 0.0312 | 0.0402 | 0.0416 | 0.0377 | 2.97 |
| Rb a | 0.9678 | 0.5178 | 0.4613 | 0.0295 | 0.0371 | 0.0449 | 0.0372 | 2.94 |
| Rb a | 0.7935 | 0.8511 | 0.1222 | 0.0266 | 0.0324 | 0.0435 | 0.0342 | 2.70 |
| Rb a | 0.2922 | 0.8592 | 0.1096 | 0.0272 | 0.0300 | 0.0354 | 0.0309 | 2.44 |
| Rb a | 0.1229 | 0.1720 | 0.7928 | 0.0276 | 0.0357 | 0.0457 | 0.0363 | 2.87 |
| Rb a | 0.6405 | 0.1906 | 0.7826 | 0.0332 | 0.0372 | 0.0507 | 0.0404 | 3.19 |
| Sr a | 0.4140 | 0.1671 | 0.0628 | 0.0145 | 0.0160 | 0.0181 | 0.0162 | 1.28 |
| Sr a | 0.7513 | 0.4972 | 0.2305 | 0.0148 | 0.0182 | 0.0198 | 0.0176 | 1.39 |
| Sr a | 0.0858 | 0.8302 | 0.3948 | 0.0145 | 0.0174 | 0.0179 | 0.0166 | 1.31 |
| Sr a | 0.4158 | 0.1673 | 0.5575 | 0.0147 | 0.0167 | 0.0191 | 0.0169 | 1.33 |
| Cd a | 0.2462 | 0.5054 | 0.2240 | 0.0155 | 0.0164 | 0.0178 | 0.0166 | 1.31 |
| Cd a | 0.0835 | 0.8312 | 0.8933 | 0.0156 | 0.0160 | 0.0176 | 0.0164 | 1.29 |
| Cd a | 0.2507 | 0.4980 | 0.7317 | 0.0146 | 0.0168 | 0.0181 | 0.0165 | 1.30 |
| Cd a | 0.9191 | 0.1595 | 0.5651 | 0.0146 | 0.0163 | 0.0176 | 0.0162 | 1.28 |

| T (K) | Mean U of Cl | Mean U of Ca | Mean U of Rb | Mean U of Sr | Mean U of Cd |
| --- | --- | --- | --- | --- | --- |
| 0 | 0.0048 | 0.0028 | 0.0037 | 0.0021 | 0.0020 |
| 100 | 0.0117 | 0.0059 | 0.0124 | 0.0060 | 0.0058 |
| 200 | 0.0219 | 0.0106 | 0.0241 | 0.0113 | 0.0110 |
| 300 | 0.0323 | 0.0155 | 0.0360 | 0.0168 | 0.0164 |
| 400 | 0.0429 | 0.0205 | 0.0479 | 0.0223 | 0.0218 |
| 600 | 0.0641 | 0.0305 | 0.0718 | 0.0334 | 0.0326 |
| 900 | 0.0960 | 0.0456 | 0.1076 | 0.0500 | 0.0489 |

#### The strongest X-ray line, worked through

For 0 4 4, d = 2.6809 Å, so 2θ = 33.40° and sin θ/λ = 0.1865 per Å. Each element's sum is over its atoms in the calculated cell of 60, and holds their phases and thermal factors.

| Element | f (electrons) | Sum, real part | Imaginary part |
| --- | --- | --- | --- |
| Cl | 12.41 | 18.180 | −12.645 |
| Ca | 14.68 | 3.021 | −2.351 |
| Rb | 30.01 | 8.878 | −6.136 |
| Sr | 30.58 | 3.176 | −2.090 |
| Cd | 39.74 | 3.199 | −2.081 |

Adding f times each sum gives |F| = 922.5 electrons. The line's strength is |F|² times the number of equivalent reflections, 2, times the Lorentz and polarisation factor (1 + cos²2θ)/(sin²θ·cos θ) = 21.5. Neutrons have the same form without the factor 1 + cos²2θ.

#### Lines

From 2θ = 3.1° to 70°, 350 distinct reflections reach 1% of the strongest for X-rays or for neutrons. These are the 150 strongest. Reflections that overlap are listed apart.

| h k l | d (Å) | 2θ (°) | Equivalents | X-ray F (electrons) | X-ray strength (strongest = 100) | Neutron F (fm) | Neutron strength (strongest = 100) |
| --- | --- | --- | --- | --- | --- | --- | --- |
| 0 1 1 | 10.7234 | 8.24 | 2 | 66.0 | 9.2 | 3.4 | 0.1 |
| 1 0 0 | 9.6773 | 9.13 | 2 | 86.1 | 12.7 | 4.6 | 0.2 |
| 1 1 0 | 9.5865 | 9.22 | 2 | 85.5 | 12.3 | 4.7 | 0.2 |
| 0 2 2 | 5.3617 | 16.52 | 2 | 115.4 | 6.9 | 63.1 | 12.5 |
| 0 1 −2 | 5.3334 | 16.61 | 2 | 138.3 | 9.7 | 64.7 | 12.9 |
| 2 1 0 | 5.3187 | 16.65 | 2 | 138.1 | 9.7 | 64.2 | 12.7 |
| 0 2 −1 | 4.7759 | 18.56 | 2 | 180.6 | 13.2 | 24.6 | 1.5 |
| 2 0 −1 | 4.7655 | 18.60 | 2 | 185.7 | 13.9 | 25.3 | 1.6 |
| 2 0 2 | 3.7984 | 23.40 | 2 | 514.8 | 66.4 | 45.4 | 3.3 |
| 0 3 0 | 3.7818 | 23.51 | 2 | 536.7 | 71.5 | 26.8 | 1.1 |
| 0 1 4 | 3.7806 | 23.51 | 2 | 523.1 | 67.9 | 21.6 | 0.7 |
| −2 1 2 | 3.7767 | 23.54 | 2 | 541.9 | 72.7 | 30.1 | 1.4 |
| 2 3 2 | 3.7753 | 23.55 | 2 | 527.7 | 68.9 | 24.8 | 1.0 |
| 2 2 −2 | 3.7346 | 23.81 | 2 | 535.0 | 69.2 | 21.8 | 0.7 |
| 2 1 3 | 3.5798 | 24.85 | 2 | 225.8 | 11.3 | 2.7 | 0.0 |
| 1 −1 3 | 3.3895 | 26.27 | 2 | 116.8 | 2.7 | 95.4 | 11.6 |
| 3 1 1 | 3.3820 | 26.33 | 2 | 119.4 | 2.8 | 97.1 | 11.9 |
| 1 2 −3 | 3.3551 | 26.55 | 2 | 161.6 | 5.0 | 126.7 | 20.0 |
| 3 2 −1 | 3.3478 | 26.60 | 2 | 151.3 | 4.4 | 122.9 | 18.7 |
| 1 −2 2 | 3.2323 | 27.57 | 2 | 115.4 | 2.4 | 94.1 | 10.3 |
| 1 0 4 | 3.2315 | 27.58 | 2 | 89.4 | 1.4 | 76.3 | 6.7 |
| 3 0 0 | 3.2258 | 27.63 | 2 | 77.0 | 1.0 | 68.3 | 5.4 |
| 3 2 2 | 3.2249 | 27.64 | 2 | 133.3 | 3.1 | 107.9 | 13.4 |
| −1 2 4 | 3.2243 | 27.64 | 2 | 253.0 | 11.3 | 197.0 | 44.7 |
| 1 4 2 | 3.2242 | 27.64 | 2 | 204.6 | 7.4 | 167.1 | 32.2 |
| 1 3 −2 | 3.2022 | 27.84 | 2 | 233.9 | 9.5 | 131.1 | 19.5 |
| 1 1 −4 | 3.2019 | 27.84 | 2 | 168.8 | 4.9 | 88.2 | 8.9 |
| 3 1 −2 | 3.1959 | 27.89 | 2 | 189.1 | 6.2 | 102.9 | 12.0 |
| 3 3 0 | 3.1955 | 27.90 | 2 | 220.6 | 8.4 | 123.5 | 17.3 |
| 2 −2 0 | 3.1001 | 28.77 | 2 | 278.7 | 12.6 | 255.6 | 69.8 |
| 2 2 4 | 3.0987 | 28.79 | 2 | 253.5 | 10.4 | 245.1 | 64.1 |
| 2 0 −4 | 3.0645 | 29.12 | 2 | 274.1 | 11.9 | 216.7 | 49.1 |
| 2 4 0 | 3.0644 | 29.12 | 2 | 274.1 | 11.9 | 217.1 | 49.3 |
| 0 4 1 | 2.9697 | 30.07 | 2 | 128.1 | 2.4 | 77.1 | 5.8 |
| 0 2 5 | 2.9688 | 30.08 | 2 | 251.1 | 9.3 | 79.5 | 6.2 |
| −2 2 3 | 2.9672 | 30.09 | 2 | 129.3 | 2.5 | 75.9 | 5.7 |
| 2 4 3 | 2.9663 | 30.10 | 2 | 256.8 | 9.7 | 81.8 | 6.6 |
| 1 −3 1 | 2.8655 | 31.19 | 2 | 173.7 | 4.1 | 114.9 | 12.1 |
| 1 1 5 | 2.8645 | 31.20 | 2 | 167.9 | 3.8 | 112.7 | 11.6 |
| −3 1 1 | 2.8610 | 31.24 | 2 | 177.2 | 4.3 | 120.3 | 13.2 |
| 3 3 3 | 2.8599 | 31.25 | 2 | 168.7 | 3.9 | 111.3 | 11.3 |
| 1 4 −1 | 2.8444 | 31.43 | 2 | 142.4 | 2.7 | 94.8 | 8.1 |
| 1 0 −5 | 2.8440 | 31.43 | 2 | 152.9 | 3.1 | 101.5 | 9.3 |
| 3 0 −3 | 2.8400 | 31.47 | 2 | 160.6 | 3.4 | 105.4 | 10.0 |
| 3 4 1 | 2.8394 | 31.48 | 2 | 155.9 | 3.2 | 99.3 | 8.9 |
| 0 4 4 | 2.6809 | 33.40 | 2 | 922.5 | 100.0 | 351.8 | 100.0 |
| 0 2 −4 | 2.6667 | 33.58 | 2 | 805.9 | 75.4 | 314.4 | 79.1 |
| 4 2 0 | 2.6594 | 33.67 | 2 | 803.3 | 74.5 | 312.6 | 77.7 |
| −2 3 1 | 2.6037 | 34.42 | 2 | 315.8 | 11.0 | 98.7 | 7.4 |
| 2 3 5 | 2.6025 | 34.43 | 2 | 266.1 | 7.8 | 120.2 | 11.0 |
| 0 1 −5 | 2.5877 | 34.64 | 2 | 290.1 | 9.1 | 78.1 | 4.6 |
| 4 3 1 | 2.5810 | 34.73 | 2 | 290.2 | 9.1 | 72.9 | 4.0 |
| 1 −4 0 | 2.4600 | 36.50 | 2 | 137.7 | 1.8 | 93.6 | 6.0 |
| 3 4 4 | 2.4561 | 36.56 | 2 | 137.6 | 1.8 | 95.0 | 6.2 |
| −1 1 6 | 2.4461 | 36.71 | 2 | 162.1 | 2.5 | 96.3 | 6.3 |
| −3 1 4 | 2.4438 | 36.75 | 2 | 149.3 | 2.1 | 86.4 | 5.1 |
| 3 4 −2 | 2.4252 | 37.04 | 2 | 87.0 | 0.7 | 123.0 | 10.1 |
| 2 −1 4 | 2.4002 | 37.44 | 2 | 340.9 | 10.6 | 163.0 | 17.4 |
| 4 1 2 | 2.3962 | 37.50 | 2 | 343.9 | 10.8 | 163.5 | 17.5 |
| 0 5 2 | 2.3956 | 37.51 | 2 | 133.9 | 1.6 | 84.1 | 4.6 |
| 2 5 4 | 2.3936 | 37.55 | 2 | 156.5 | 2.2 | 93.9 | 5.7 |
| 0 0 6 | 2.3874 | 37.65 | 2 | 198.5 | 3.6 | 92.1 | 5.5 |
| 4 0 −2 | 2.3827 | 37.72 | 2 | 192.2 | 3.3 | 93.3 | 5.6 |
| 2 −2 3 | 2.3424 | 38.40 | 2 | 324.7 | 9.1 | 79.1 | 3.9 |
| 2 0 5 | 2.3420 | 38.40 | 2 | 283.5 | 7.0 | 115.6 | 8.4 |
| 4 0 1 | 2.3387 | 38.46 | 2 | 362.6 | 11.3 | 106.6 | 7.1 |
| 4 2 3 | 2.3383 | 38.47 | 2 | 254.8 | 5.6 | 89.3 | 5.0 |
| 4 4 −1 | 2.3085 | 38.99 | 2 | 136.0 | 1.5 | 86.9 | 4.6 |
| 2 −3 2 | 2.1910 | 41.17 | 2 | 376.6 | 10.5 | 50.3 | 1.4 |
| −2 4 2 | 2.1908 | 41.17 | 2 | 533.0 | 21.1 | 129.2 | 9.2 |
| 2 1 6 | 2.1903 | 41.18 | 2 | 383.7 | 10.9 | 67.1 | 2.5 |
| 2 4 6 | 2.1898 | 41.19 | 2 | 520.3 | 20.0 | 134.3 | 10.0 |
| 4 −1 0 | 2.1880 | 41.23 | 2 | 400.3 | 11.8 | 71.3 | 2.8 |
| 4 3 4 | 2.1873 | 41.24 | 2 | 352.4 | 9.2 | 40.6 | 0.9 |
| −2 2 6 | 2.1779 | 41.43 | 2 | 512.7 | 19.2 | 81.1 | 3.6 |
| 2 6 2 | 2.1778 | 41.43 | 2 | 569.8 | 23.7 | 130.5 | 9.3 |
| 2 5 −2 | 2.1661 | 41.66 | 2 | 563.5 | 22.9 | 144.1 | 11.2 |
| 2 1 −6 | 2.1659 | 41.67 | 2 | 590.5 | 25.2 | 171.3 | 15.9 |
| 4 1 −4 | 2.1632 | 41.72 | 2 | 596.4 | 25.6 | 171.2 | 15.8 |
| 4 5 0 | 2.1629 | 41.73 | 2 | 567.3 | 23.2 | 150.4 | 12.2 |
| −1 4 6 | 2.0614 | 43.89 | 2 | 150.8 | 1.5 | 115.3 | 6.6 |
| 1 6 4 | 2.0614 | 43.89 | 2 | 173.4 | 1.9 | 134.8 | 9.0 |
| 4 4 5 | 1.9899 | 45.55 | 2 | 291.7 | 5.0 | 66.4 | 2.0 |
| 4 0 4 | 1.8992 | 47.86 | 2 | 459.3 | 11.1 | 219.9 | 20.5 |
| 0 6 0 | 1.8909 | 48.08 | 2 | 588.7 | 18.1 | 226.7 | 21.7 |
| 0 2 8 | 1.8903 | 48.10 | 2 | 564.5 | 16.6 | 219.7 | 20.3 |
| −4 2 4 | 1.8883 | 48.15 | 2 | 587.4 | 18.0 | 225.0 | 21.3 |
| 4 6 4 | 1.8877 | 48.17 | 2 | 559.7 | 16.3 | 214.5 | 19.3 |
| 4 1 5 | 1.8699 | 48.65 | 2 | 323.5 | 5.3 | 95.4 | 3.8 |
| 4 4 −4 | 1.8673 | 48.73 | 2 | 514.1 | 13.4 | 143.4 | 8.5 |
| 3 −1 5 | 1.8418 | 49.45 | 2 | 224.2 | 2.5 | 193.1 | 15.0 |
| 5 1 3 | 1.8394 | 49.51 | 2 | 225.9 | 2.5 | 195.0 | 15.3 |
| 3 4 −5 | 1.8145 | 50.24 | 2 | 207.3 | 2.0 | 176.3 | 12.2 |
| −1 6 2 | 1.8127 | 50.29 | 2 | 162.0 | 1.2 | 165.6 | 10.7 |
| 5 4 −3 | 1.8122 | 50.31 | 2 | 224.2 | 2.4 | 179.7 | 12.6 |
| 1 4 8 | 1.8120 | 50.31 | 2 | 172.5 | 1.4 | 177.3 | 12.3 |
| −3 4 4 | 1.8116 | 50.33 | 2 | 173.2 | 1.4 | 179.4 | 12.6 |
| 3 6 6 | 1.8108 | 50.35 | 2 | 164.5 | 1.3 | 166.7 | 10.8 |
| 1 −5 2 | 1.8100 | 50.37 | 2 | 140.4 | 0.9 | 125.3 | 6.1 |
| 1 1 8 | 1.8094 | 50.39 | 2 | 153.4 | 1.1 | 131.6 | 6.7 |
| 1 7 2 | 1.8072 | 50.46 | 2 | 176.8 | 1.5 | 126.5 | 6.2 |
| −1 3 8 | 1.8069 | 50.47 | 2 | 151.7 | 1.1 | 117.7 | 5.4 |
| −5 1 2 | 1.8066 | 50.48 | 2 | 158.2 | 1.2 | 135.3 | 7.1 |
| −3 3 6 | 1.8061 | 50.49 | 2 | 154.6 | 1.1 | 119.7 | 5.6 |
| 5 5 4 | 1.8060 | 50.50 | 2 | 151.9 | 1.1 | 137.1 | 7.3 |
| 3 7 4 | 1.8057 | 50.50 | 2 | 168.0 | 1.3 | 122.1 | 5.8 |
| 1 6 −2 | 1.8011 | 50.64 | 2 | 94.8 | 0.4 | 137.3 | 7.3 |
| 1 0 −8 | 1.8008 | 50.65 | 2 | 99.9 | 0.5 | 126.5 | 6.2 |
| 5 0 −4 | 1.7978 | 50.74 | 2 | 109.3 | 0.6 | 136.2 | 7.1 |
| 5 6 2 | 1.7973 | 50.76 | 2 | 105.4 | 0.5 | 139.0 | 7.4 |
| 2 −5 0 | 1.7886 | 51.02 | 2 | 247.2 | 2.8 | 126.6 | 6.1 |
| 2 3 8 | 1.7878 | 51.04 | 2 | 288.2 | 3.8 | 145.7 | 8.1 |
| −4 3 2 | 1.7870 | 51.07 | 2 | 252.8 | 2.9 | 130.3 | 6.5 |
| 4 5 6 | 1.7861 | 51.10 | 2 | 270.2 | 3.3 | 126.9 | 6.1 |
| 3 −3 3 | 1.7422 | 52.48 | 2 | 104.3 | 0.5 | 123.1 | 5.5 |
| 5 −1 1 | 1.7401 | 52.55 | 2 | 107.7 | 0.5 | 121.6 | 5.4 |
| 5 3 5 | 1.7396 | 52.57 | 2 | 95.6 | 0.4 | 113.5 | 4.7 |
| 3 6 −3 | 1.7188 | 53.25 | 2 | 118.9 | 0.6 | 134.5 | 6.4 |
| 3 2 −7 | 1.7187 | 53.26 | 2 | 130.5 | 0.7 | 149.2 | 7.9 |
| 5 2 −5 | 1.7168 | 53.32 | 2 | 127.2 | 0.7 | 156.6 | 8.7 |
| 5 6 −1 | 1.7167 | 53.32 | 2 | 85.6 | 0.3 | 119.9 | 5.1 |
| 0 7 4 | 1.6948 | 54.07 | 2 | 380.6 | 5.8 | 26.6 | 0.2 |
| 0 5 8 | 1.6945 | 54.08 | 2 | 371.6 | 5.5 | 29.7 | 0.3 |
| −2 5 6 | 1.6943 | 54.08 | 2 | 404.8 | 6.6 | 50.0 | 0.9 |
| 2 7 6 | 1.6940 | 54.10 | 2 | 369.3 | 5.4 | 27.2 | 0.3 |
| 0 3 9 | 1.6710 | 54.90 | 2 | 280.5 | 3.0 | 125.1 | 5.3 |
| −3 2 8 | 1.6250 | 56.59 | 2 | 96.3 | 0.3 | 149.6 | 7.2 |
| 3 8 2 | 1.6249 | 56.60 | 2 | 121.0 | 0.5 | 170.4 | 9.4 |
| 3 7 −2 | 1.6180 | 56.86 | 2 | 187.4 | 1.3 | 133.1 | 5.7 |
| 3 1 −8 | 1.6179 | 56.86 | 2 | 182.9 | 1.2 | 121.5 | 4.7 |
| 5 1 −6 | 1.6164 | 56.92 | 2 | 182.6 | 1.2 | 124.0 | 4.9 |
| 5 7 0 | 1.6162 | 56.93 | 2 | 180.2 | 1.2 | 130.6 | 5.5 |
| 2 8 1 | 1.5897 | 57.97 | 2 | 208.6 | 1.5 | 138.1 | 5.9 |
| −2 2 9 | 1.5895 | 57.98 | 2 | 159.6 | 0.9 | 136.7 | 5.8 |
| −4 2 7 | 1.5885 | 58.01 | 2 | 211.9 | 1.5 | 135.8 | 5.7 |
| 4 8 3 | 1.5883 | 58.02 | 2 | 176.7 | 1.1 | 151.0 | 7.1 |
| 4 −4 0 | 1.5501 | 59.60 | 2 | 368.9 | 4.4 | 173.1 | 8.9 |
| 4 4 8 | 1.5494 | 59.63 | 2 | 333.7 | 3.6 | 158.1 | 7.4 |
| 4 0 −8 | 1.5323 | 60.36 | 2 | 403.3 | 5.1 | 99.2 | 2.9 |
| 4 8 0 | 1.5322 | 60.36 | 2 | 407.4 | 5.2 | 103.8 | 3.2 |
| 2 1 9 | 1.5311 | 60.41 | 2 | 249.9 | 1.9 | 148.5 | 6.4 |
| −6 1 1 | 1.5288 | 60.51 | 2 | 307.1 | 2.9 | 130.3 | 4.9 |
| 6 5 5 | 1.5283 | 60.53 | 2 | 250.5 | 1.9 | 145.0 | 6.1 |
| −1 6 8 | 1.5007 | 61.77 | 2 | 186.5 | 1.0 | 207.1 | 12.1 |
| 1 8 6 | 1.5007 | 61.77 | 2 | 109.8 | 0.4 | 142.4 | 5.7 |
| 1 5 −6 | 1.4903 | 62.25 | 2 | 153.7 | 0.7 | 130.0 | 4.7 |
| 7 5 0 | 1.4863 | 62.43 | 2 | 149.9 | 0.7 | 138.5 | 5.3 |
| −4 5 1 | 1.4222 | 65.59 | 2 | 250.4 | 1.6 | 159.5 | 6.6 |
| 4 5 9 | 1.4215 | 65.63 | 2 | 334.6 | 2.9 | 176.6 | 8.1 |
| 6 8 −1 | 1.3555 | 69.26 | 2 | 199.0 | 0.9 | 140.7 | 4.8 |

### Ordering F1-1201

DFT's static cell, in P1, has a = 10.586, b = 12.894 and c = 15.051 Å, with α = 72.6°, β = 88.8° and γ = 66.4°. The thermal strain comes from the learned potential's phonons in twelve strained cells. To first order it is the elastic compliance times Σ E·γ/V, where E is a mode's energy with its zero-point part, γ its Grüneisen tensor and V the volume. At 300 K that gives 0.73%, 1.44% and 0.65% along a, b and c. The cell then has a = 10.664, b = 13.080 and c = 15.149 Å, with α = 72.9°, β = 89.7° and γ = 66.0°, which is 2.4% larger in volume. The fractional coordinates are left as DFT's.

#### Thermal motion

An atom of mass m has U = Σ E·e·e*/(m·ω²), averaged over the mesh's wave vectors and summed over the branches, where E is a mode's energy with its zero-point part and e the atom's part of its eigenvector. These come from the learned potential's harmonic phonons, on a mesh of 8×6×6. A finite mesh misses a little of the longest waves' motion. At 300 K the distinct sites have the following, in Å², with B = 8π²U for the mean.

| Element and Wyckoff letter | x | y | z | Least U | Middle | Greatest | Mean U | B |
| --- | --- | --- | --- | --- | --- | --- | --- | --- |
| Cl a | 0.3619 | 0.6536 | 0.8090 | 0.0145 | 0.0330 | 0.0702 | 0.0392 | 3.10 |
| Cl a | 0.5886 | 0.8104 | 0.7073 | 0.0167 | 0.0341 | 0.0429 | 0.0312 | 2.46 |
| Cl a | 0.4331 | 0.1267 | 0.8477 | 0.0173 | 0.0274 | 0.0362 | 0.0269 | 2.13 |
| Cl a | 0.8561 | 0.6517 | 0.0973 | 0.0150 | 0.0311 | 0.0474 | 0.0312 | 2.46 |
| Cl a | 0.5401 | 0.3481 | 0.6828 | 0.0139 | 0.0380 | 0.0450 | 0.0323 | 2.55 |
| Cl a | 0.9104 | 0.6374 | 0.6063 | 0.0142 | 0.0396 | 0.0440 | 0.0326 | 2.57 |
| Cl a | 0.7944 | 0.9820 | 0.9831 | 0.0137 | 0.0359 | 0.0390 | 0.0295 | 2.33 |
| Cl a | 0.4299 | 0.6824 | 0.5669 | 0.0155 | 0.0440 | 0.0540 | 0.0378 | 2.99 |
| Cl a | 0.8935 | 0.2091 | 0.8151 | 0.0183 | 0.0256 | 0.0373 | 0.0271 | 2.14 |
| Cl a | 0.7500 | 0.5073 | 0.9410 | 0.0157 | 0.0290 | 0.0584 | 0.0344 | 2.72 |
| Cl a | 0.4255 | 0.7264 | 0.0244 | 0.0165 | 0.0375 | 0.0647 | 0.0396 | 3.12 |
| Cl a | 0.9539 | 0.6906 | 0.8436 | 0.0139 | 0.0352 | 0.0468 | 0.0320 | 2.52 |
| Cl a | 0.0348 | 0.3090 | 0.1511 | 0.0138 | 0.0336 | 0.0539 | 0.0337 | 2.66 |
| Cl a | 0.2419 | 0.4881 | 0.0476 | 0.0155 | 0.0347 | 0.0670 | 0.0391 | 3.08 |
| Cl a | 0.1109 | 0.7609 | 0.1621 | 0.0155 | 0.0316 | 0.0597 | 0.0356 | 2.81 |
| Cl a | 0.5369 | 0.3057 | 0.4460 | 0.0159 | 0.0333 | 0.0575 | 0.0356 | 2.81 |
| Cl a | 0.1857 | 0.0402 | 0.0036 | 0.0144 | 0.0311 | 0.0409 | 0.0288 | 2.28 |
| Cl a | 0.5662 | 0.3032 | 0.9344 | 0.0148 | 0.0339 | 0.0588 | 0.0358 | 2.83 |
| Cl a | 0.4782 | 0.6256 | 0.3217 | 0.0139 | 0.0310 | 0.0458 | 0.0302 | 2.38 |
| Cl a | 0.1028 | 0.3559 | 0.8894 | 0.0150 | 0.0321 | 0.0498 | 0.0323 | 2.55 |
| Cl a | 0.5580 | 0.9009 | 0.1634 | 0.0154 | 0.0319 | 0.0621 | 0.0365 | 2.88 |
| Cl a | 0.4146 | 0.1713 | 0.2720 | 0.0168 | 0.0308 | 0.1084 | 0.0520 | 4.11 |
| Cl a | 0.1051 | 0.3607 | 0.4014 | 0.0151 | 0.0328 | 0.0511 | 0.0330 | 2.61 |
| Cl a | 0.6198 | 0.3720 | 0.1794 | 0.0142 | 0.0332 | 0.0736 | 0.0403 | 3.18 |
| Cl a | 0.7151 | 0.9610 | 0.4926 | 0.0142 | 0.0349 | 0.0541 | 0.0344 | 2.72 |
| Cl a | 0.9123 | 0.1689 | 0.3970 | 0.0167 | 0.0280 | 0.0785 | 0.0411 | 3.24 |
| Cl a | 0.7767 | 0.4525 | 0.5176 | 0.0161 | 0.0286 | 0.0358 | 0.0268 | 2.12 |
| Cl a | 0.2391 | 0.9877 | 0.7668 | 0.0169 | 0.0380 | 0.0444 | 0.0331 | 2.62 |
| Cl a | 0.8703 | 0.6836 | 0.3482 | 0.0142 | 0.0333 | 0.0363 | 0.0279 | 2.20 |
| Cl a | 0.2300 | 0.9446 | 0.3011 | 0.0169 | 0.0372 | 0.0668 | 0.0403 | 3.18 |
| Cl a | 0.1274 | 0.3136 | 0.6570 | 0.0152 | 0.0351 | 0.0364 | 0.0289 | 2.28 |
| Cl a | 0.8271 | 0.0089 | 0.2283 | 0.0157 | 0.0327 | 0.0493 | 0.0326 | 2.57 |
| Cl a | 0.2234 | 0.5435 | 0.4892 | 0.0154 | 0.0346 | 0.0407 | 0.0302 | 2.39 |
| Cl a | 0.0750 | 0.8562 | 0.6295 | 0.0164 | 0.0355 | 0.0457 | 0.0326 | 2.57 |
| Cl a | 0.7558 | 0.0226 | 0.7306 | 0.0144 | 0.0375 | 0.0463 | 0.0328 | 2.59 |
| Cl a | 0.3011 | 0.0121 | 0.5208 | 0.0141 | 0.0330 | 0.0650 | 0.0374 | 2.95 |
| Ca a | 0.8352 | 0.8308 | 0.1649 | 0.0152 | 0.0160 | 0.0178 | 0.0163 | 1.29 |
| Ca a | 0.9910 | 0.5022 | 0.9984 | 0.0146 | 0.0165 | 0.0179 | 0.0163 | 1.29 |
| Sr a | 0.3316 | 0.8336 | 0.1639 | 0.0152 | 0.0196 | 0.0205 | 0.0184 | 1.46 |
| Sr a | 0.4924 | 0.5082 | 0.9938 | 0.0157 | 0.0175 | 0.0205 | 0.0179 | 1.41 |
| Rb a | 0.4379 | 0.1407 | 0.6186 | 0.0301 | 0.0352 | 0.0497 | 0.0383 | 3.03 |
| Rb a | 0.6259 | 0.8370 | 0.9131 | 0.0327 | 0.0391 | 0.0394 | 0.0371 | 2.93 |
| Rb a | 0.7151 | 0.5084 | 0.7281 | 0.0256 | 0.0362 | 0.0622 | 0.0413 | 3.26 |
| Rb a | 0.8781 | 0.1981 | 0.0447 | 0.0281 | 0.0332 | 0.0372 | 0.0329 | 2.60 |
| Rb a | 0.1011 | 0.8345 | 0.9197 | 0.0315 | 0.0389 | 0.0763 | 0.0489 | 3.86 |
| Rb a | 0.2911 | 0.4786 | 0.2680 | 0.0274 | 0.0373 | 0.0423 | 0.0356 | 2.81 |
| Rb a | 0.3670 | 0.1870 | 0.0543 | 0.0242 | 0.0310 | 0.0446 | 0.0333 | 2.63 |
| Rb a | 0.5572 | 0.8346 | 0.4052 | 0.0312 | 0.0365 | 0.0704 | 0.0460 | 3.63 |
| Rb a | 0.7929 | 0.4746 | 0.2818 | 0.0268 | 0.0306 | 0.0337 | 0.0304 | 2.40 |
| Rb a | 0.9571 | 0.1537 | 0.6107 | 0.0236 | 0.0346 | 0.0570 | 0.0384 | 3.03 |
| Rb a | 0.0389 | 0.8290 | 0.4230 | 0.0331 | 0.0373 | 0.0437 | 0.0380 | 3.00 |
| Rb a | 0.2247 | 0.5129 | 0.7251 | 0.0304 | 0.0367 | 0.0619 | 0.0430 | 3.39 |
| Cd a | 0.6653 | 0.1644 | 0.8328 | 0.0146 | 0.0153 | 0.0229 | 0.0176 | 1.39 |
| Sr a | 0.6710 | 0.1610 | 0.3317 | 0.0157 | 0.0185 | 0.0187 | 0.0176 | 1.39 |
| Cd a | 0.9997 | 0.4994 | 0.5017 | 0.0152 | 0.0163 | 0.0202 | 0.0172 | 1.36 |
| Cd a | 0.3328 | 0.8334 | 0.6661 | 0.0157 | 0.0184 | 0.0206 | 0.0182 | 1.44 |
| Ca a | 0.8335 | 0.8296 | 0.6686 | 0.0149 | 0.0156 | 0.0205 | 0.0170 | 1.34 |
| Ca a | 0.5003 | 0.4927 | 0.5026 | 0.0147 | 0.0153 | 0.0210 | 0.0170 | 1.34 |
| Cd a | 0.1624 | 0.1722 | 0.8301 | 0.0151 | 0.0166 | 0.0230 | 0.0182 | 1.44 |
| Sr a | 0.1669 | 0.1608 | 0.3362 | 0.0151 | 0.0176 | 0.0216 | 0.0181 | 1.43 |

| T (K) | Mean U of Cl | Mean U of Ca | Mean U of Sr | Mean U of Rb | Mean U of Cd |
| --- | --- | --- | --- | --- | --- |
| 0 | 0.0048 | 0.0029 | 0.0022 | 0.0037 | 0.0020 |
| 100 | 0.0123 | 0.0063 | 0.0064 | 0.0133 | 0.0062 |
| 200 | 0.0230 | 0.0114 | 0.0121 | 0.0259 | 0.0120 |
| 300 | 0.0340 | 0.0167 | 0.0180 | 0.0386 | 0.0178 |
| 400 | 0.0451 | 0.0220 | 0.0239 | 0.0514 | 0.0237 |
| 600 | 0.0675 | 0.0329 | 0.0358 | 0.0770 | 0.0354 |
| 900 | 0.1011 | 0.0491 | 0.0536 | 0.1154 | 0.0531 |

#### The strongest X-ray line, worked through

For 0 4 4, d = 2.6776 Å, so 2θ = 33.44° and sin θ/λ = 0.1867 per Å. Each element's sum is over its atoms in the calculated cell of 60, and holds their phases and thermal factors.

| Element | f (electrons) | Sum, real part | Imaginary part |
| --- | --- | --- | --- |
| Cl | 12.40 | 22.079 | −0.695 |
| Ca | 14.67 | 3.804 | −0.240 |
| Sr | 30.57 | 3.776 | −0.257 |
| Rb | 30.00 | 10.551 | −0.407 |
| Cd | 39.72 | 3.812 | 0.002 |

Adding f times each sum gives |F| = 913.5 electrons. The line's strength is |F|² times the number of equivalent reflections, 2, times the Lorentz and polarisation factor (1 + cos²2θ)/(sin²θ·cos θ) = 21.4. Neutrons have the same form without the factor 1 + cos²2θ.

#### Lines

From 2θ = 3.1° to 70°, 391 distinct reflections reach 1% of the strongest for X-rays or for neutrons. These are the 150 strongest. Reflections that overlap are listed apart.

| h k l | d (Å) | 2θ (°) | Equivalents | X-ray F (electrons) | X-ray strength (strongest = 100) | Neutron F (fm) | Neutron strength (strongest = 100) |
| --- | --- | --- | --- | --- | --- | --- | --- |
| 0 0 1 | 14.3498 | 6.15 | 2 | 72.6 | 20.4 | 9.3 | 1.9 |
| 0 1 0 | 11.3165 | 7.81 | 2 | 46.7 | 5.2 | 2.0 | 0.1 |
| 0 1 1 | 10.7105 | 8.25 | 2 | 45.5 | 4.5 | 3.4 | 0.1 |
| 1 1 1 | 8.5809 | 10.30 | 2 | 55.1 | 4.2 | 2.6 | 0.1 |
| 1 0 −1 | 8.5516 | 10.34 | 2 | 56.2 | 4.3 | 3.2 | 0.1 |
| 0 1 −1 | 7.7586 | 11.40 | 2 | 65.0 | 4.7 | 4.2 | 0.1 |
| 1 0 −2 | 6.1624 | 14.36 | 2 | 103.9 | 7.6 | 13.2 | 0.7 |
| 0 2 2 | 5.3552 | 16.54 | 2 | 114.4 | 6.9 | 61.7 | 12.1 |
| 0 1 −2 | 5.3354 | 16.60 | 2 | 137.9 | 9.9 | 63.7 | 12.8 |
| 2 1 0 | 5.3321 | 16.61 | 2 | 134.1 | 9.4 | 62.7 | 12.4 |
| 2 2 1 | 4.7765 | 18.56 | 2 | 103.4 | 4.4 | 17.3 | 0.8 |
| 2 0 −1 | 4.7701 | 18.59 | 2 | 146.0 | 8.8 | 23.5 | 1.4 |
| 0 2 −1 | 4.7681 | 18.59 | 2 | 136.1 | 7.6 | 24.7 | 1.5 |
| 0 1 4 | 3.7872 | 23.47 | 2 | 507.4 | 65.5 | 14.8 | 0.4 |
| 2 3 2 | 3.7817 | 23.51 | 2 | 522.5 | 69.3 | 24.0 | 0.9 |
| 2 0 2 | 3.7802 | 23.52 | 2 | 517.2 | 67.8 | 44.1 | 3.1 |
| −2 1 2 | 3.7754 | 23.55 | 2 | 554.6 | 77.8 | 37.4 | 2.2 |
| 0 3 0 | 3.7722 | 23.57 | 2 | 544.7 | 74.9 | 31.7 | 1.6 |
| 2 2 −2 | 3.7629 | 23.62 | 2 | 522.3 | 68.5 | 16.6 | 0.4 |
| 2 1 3 | 3.5692 | 24.93 | 2 | 167.4 | 6.3 | 13.3 | 0.3 |
| 2 −1 1 | 3.5602 | 24.99 | 2 | 136.6 | 4.2 | 12.4 | 0.2 |
| 1 −1 3 | 3.3789 | 26.36 | 2 | 152.6 | 4.6 | 99.1 | 12.6 |
| 3 1 1 | 3.3772 | 26.37 | 2 | 73.0 | 1.1 | 82.6 | 8.7 |
| 1 2 −3 | 3.3695 | 26.43 | 2 | 126.5 | 3.2 | 116.3 | 17.3 |
| 3 2 −1 | 3.3679 | 26.44 | 2 | 184.5 | 6.7 | 126.2 | 20.3 |
| −1 2 4 | 3.2276 | 27.61 | 2 | 265.1 | 12.7 | 174.4 | 35.7 |
| 1 0 4 | 3.2263 | 27.63 | 2 | 81.1 | 1.2 | 102.3 | 12.3 |
| 1 4 2 | 3.2236 | 27.65 | 2 | 182.5 | 6.0 | 177.5 | 36.9 |
| 3 2 2 | 3.2235 | 27.65 | 2 | 169.5 | 5.2 | 98.3 | 11.3 |
| 1 −2 2 | 3.2183 | 27.70 | 2 | 135.9 | 3.3 | 66.7 | 5.2 |
| 3 0 0 | 3.2182 | 27.70 | 2 | 18.4 | 0.1 | 65.2 | 5.0 |
| 1 1 −4 | 3.2172 | 27.71 | 2 | 107.8 | 2.1 | 85.3 | 8.5 |
| 3 3 0 | 3.2131 | 27.74 | 2 | 209.3 | 7.8 | 85.4 | 8.5 |
| 3 1 −2 | 3.2125 | 27.75 | 2 | 168.9 | 5.1 | 124.2 | 18.0 |
| 1 3 −2 | 3.2112 | 27.76 | 2 | 250.8 | 11.2 | 117.4 | 16.0 |
| 2 2 4 | 3.0942 | 28.83 | 2 | 236.2 | 9.2 | 233.7 | 59.1 |
| 2 −2 0 | 3.0825 | 28.94 | 2 | 293.5 | 14.1 | 259.0 | 72.0 |
| 2 0 −4 | 3.0812 | 28.96 | 2 | 265.0 | 11.5 | 215.3 | 49.7 |
| 2 4 0 | 3.0765 | 29.00 | 2 | 266.1 | 11.5 | 213.3 | 48.7 |
| 0 2 5 | 2.9726 | 30.04 | 2 | 213.6 | 6.9 | 67.0 | 4.5 |
| 2 4 3 | 2.9689 | 30.08 | 2 | 243.0 | 8.9 | 80.5 | 6.5 |
| −2 2 3 | 2.9643 | 30.12 | 2 | 126.1 | 2.4 | 71.2 | 5.0 |
| 0 4 1 | 2.9617 | 30.15 | 2 | 116.3 | 2.0 | 71.1 | 5.0 |
| 1 1 5 | 2.8632 | 31.21 | 2 | 184.7 | 4.7 | 109.3 | 11.1 |
| 3 3 3 | 2.8603 | 31.25 | 2 | 122.4 | 2.1 | 97.5 | 8.8 |
| 1 0 −5 | 2.8561 | 31.29 | 2 | 87.8 | 1.1 | 73.9 | 5.1 |
| −3 1 1 | 2.8529 | 31.33 | 2 | 150.0 | 3.1 | 117.1 | 12.7 |
| 1 −3 1 | 2.8520 | 31.34 | 2 | 209.3 | 6.0 | 128.9 | 15.4 |
| 3 4 1 | 2.8514 | 31.35 | 2 | 186.5 | 4.8 | 107.1 | 10.6 |
| 3 0 −3 | 2.8505 | 31.36 | 2 | 180.0 | 4.5 | 101.3 | 9.5 |
| 1 4 −1 | 2.8478 | 31.39 | 2 | 98.5 | 1.3 | 82.3 | 6.2 |
| 0 4 4 | 2.6776 | 33.44 | 2 | 913.5 | 100.0 | 349.4 | 100.0 |
| 0 2 −4 | 2.6677 | 33.57 | 2 | 802.4 | 76.5 | 313.8 | 80.1 |
| 4 2 0 | 2.6661 | 33.59 | 2 | 808.0 | 77.5 | 314.9 | 80.5 |
| 2 0 −5 | 2.6241 | 34.14 | 2 | 118.2 | 1.6 | 76.1 | 4.6 |
| 2 3 5 | 2.6008 | 34.46 | 2 | 302.9 | 10.3 | 130.5 | 13.2 |
| 0 1 −5 | 2.5910 | 34.59 | 2 | 257.5 | 7.4 | 85.6 | 5.6 |
| −2 3 1 | 2.5904 | 34.60 | 2 | 219.1 | 5.3 | 63.7 | 3.1 |
| 4 3 1 | 2.5881 | 34.63 | 2 | 284.1 | 9.0 | 88.2 | 6.0 |
| 1 2 6 | 2.4594 | 36.51 | 2 | 71.0 | 0.5 | 82.2 | 4.7 |
| 3 5 2 | 2.4503 | 36.65 | 2 | 93.5 | 0.9 | 86.9 | 5.2 |
| 3 2 −4 | 2.4434 | 36.75 | 2 | 22.2 | 0.0 | 99.9 | 6.9 |
| 3 4 −2 | 2.4416 | 36.78 | 2 | 111.9 | 1.2 | 95.6 | 6.3 |
| 0 0 6 | 2.3916 | 37.58 | 2 | 194.9 | 3.5 | 80.4 | 4.3 |
| −2 3 4 | 2.3912 | 37.58 | 2 | 137.8 | 1.8 | 88.5 | 5.2 |
| 2 −1 4 | 2.3902 | 37.60 | 2 | 307.4 | 8.8 | 142.9 | 13.5 |
| 4 1 2 | 2.3893 | 37.62 | 2 | 326.0 | 9.8 | 160.3 | 16.9 |
| 4 4 2 | 2.3883 | 37.63 | 2 | 183.8 | 3.1 | 78.8 | 4.1 |
| 0 4 −2 | 2.3840 | 37.70 | 2 | 173.7 | 2.8 | 82.0 | 4.4 |
| 2 0 5 | 2.3349 | 38.53 | 2 | 267.4 | 6.3 | 101.4 | 6.5 |
| 4 2 3 | 2.3336 | 38.55 | 2 | 297.4 | 7.8 | 113.1 | 8.1 |
| 2 −2 3 | 2.3306 | 38.60 | 2 | 266.8 | 6.2 | 72.2 | 3.3 |
| 4 0 1 | 2.3303 | 38.60 | 2 | 277.7 | 6.7 | 69.9 | 3.1 |
| 2 4 6 | 2.1892 | 41.20 | 2 | 516.0 | 20.1 | 139.7 | 10.9 |
| 2 1 6 | 2.1862 | 41.26 | 2 | 365.7 | 10.1 | 52.0 | 1.5 |
| 4 3 4 | 2.1846 | 41.29 | 2 | 377.1 | 10.7 | 61.6 | 2.1 |
| −2 2 6 | 2.1833 | 41.32 | 2 | 529.6 | 21.1 | 103.5 | 6.0 |
| −2 4 2 | 2.1809 | 41.37 | 2 | 531.8 | 21.2 | 121.3 | 8.2 |
| 2 6 2 | 2.1800 | 41.38 | 2 | 523.5 | 20.5 | 98.3 | 5.4 |
| 4 −1 0 | 2.1793 | 41.40 | 2 | 415.3 | 12.9 | 72.2 | 2.9 |
| 2 −3 2 | 2.1791 | 41.40 | 2 | 404.9 | 12.3 | 64.8 | 2.3 |
| 2 1 −6 | 2.1782 | 41.42 | 2 | 566.8 | 24.0 | 161.7 | 14.5 |
| 4 1 −4 | 2.1755 | 41.47 | 2 | 551.9 | 22.7 | 136.9 | 10.4 |
| 4 5 0 | 2.1751 | 41.48 | 2 | 564.5 | 23.7 | 156.2 | 13.5 |
| 2 5 −2 | 2.1737 | 41.51 | 2 | 565.4 | 23.8 | 152.7 | 12.9 |
| 1 3 −5 | 2.0908 | 43.24 | 2 | 110.4 | 0.8 | 89.4 | 4.1 |
| −1 4 6 | 2.0611 | 43.89 | 2 | 203.7 | 2.7 | 119.1 | 7.1 |
| 1 6 4 | 2.0594 | 43.93 | 2 | 79.2 | 0.4 | 99.2 | 4.9 |
| 0 2 8 | 1.8936 | 48.01 | 2 | 543.7 | 15.9 | 213.0 | 19.5 |
| 4 6 4 | 1.8909 | 48.08 | 2 | 535.3 | 15.3 | 203.2 | 17.7 |
| 4 0 4 | 1.8901 | 48.10 | 2 | 469.5 | 11.8 | 216.6 | 20.1 |
| −4 2 4 | 1.8877 | 48.17 | 2 | 599.5 | 19.1 | 230.9 | 22.8 |
| 0 6 0 | 1.8861 | 48.21 | 2 | 592.8 | 18.7 | 229.2 | 22.4 |
| 4 4 −4 | 1.8814 | 48.34 | 2 | 514.8 | 14.0 | 155.7 | 10.3 |
| 4 1 5 | 1.8626 | 48.86 | 2 | 303.3 | 4.7 | 112.4 | 5.3 |
| 3 −1 5 | 1.8334 | 49.69 | 2 | 181.8 | 1.6 | 181.0 | 13.3 |
| 5 1 3 | 1.8329 | 49.70 | 2 | 243.7 | 2.9 | 188.9 | 14.5 |
| 3 4 −5 | 1.8260 | 49.90 | 2 | 210.7 | 2.2 | 164.8 | 10.9 |
| 5 4 −3 | 1.8255 | 49.92 | 2 | 190.5 | 1.8 | 172.9 | 12.0 |
| 1 4 8 | 1.8127 | 50.29 | 2 | 113.9 | 0.6 | 160.0 | 10.2 |
| 3 6 6 | 1.8113 | 50.34 | 2 | 204.5 | 2.0 | 163.2 | 10.6 |
| −1 3 8 | 1.8104 | 50.36 | 2 | 124.9 | 0.8 | 123.7 | 6.1 |
| 1 1 8 | 1.8099 | 50.38 | 2 | 178.4 | 1.5 | 121.7 | 5.9 |
| 5 5 4 | 1.8077 | 50.44 | 2 | 99.5 | 0.5 | 123.2 | 6.0 |
| −3 3 6 | 1.8072 | 50.46 | 2 | 111.4 | 0.6 | 105.4 | 4.4 |
| 1 0 −8 | 1.8070 | 50.46 | 2 | 146.4 | 1.0 | 129.6 | 6.6 |
| −3 4 4 | 1.8066 | 50.48 | 2 | 89.2 | 0.4 | 145.6 | 8.4 |
| −1 6 2 | 1.8056 | 50.51 | 2 | 206.9 | 2.0 | 159.5 | 10.0 |
| 1 7 2 | 1.8051 | 50.52 | 2 | 194.1 | 1.8 | 124.6 | 6.1 |
| 5 6 2 | 1.8041 | 50.55 | 2 | 54.4 | 0.1 | 116.8 | 5.4 |
| −5 1 2 | 1.8039 | 50.56 | 2 | 186.7 | 1.7 | 120.5 | 5.7 |
| 5 0 −4 | 1.8028 | 50.59 | 2 | 139.0 | 0.9 | 133.1 | 7.0 |
| 1 6 −2 | 1.8014 | 50.63 | 2 | 64.9 | 0.2 | 127.6 | 6.4 |
| 2 3 8 | 1.7869 | 51.07 | 2 | 285.7 | 3.8 | 135.6 | 7.1 |
| 4 5 6 | 1.7857 | 51.11 | 2 | 275.5 | 3.5 | 129.7 | 6.5 |
| −4 3 2 | 1.7798 | 51.29 | 2 | 214.3 | 2.1 | 113.1 | 4.9 |
| 2 −5 0 | 1.7793 | 51.31 | 2 | 215.9 | 2.1 | 114.4 | 5.0 |
| 3 −3 3 | 1.7323 | 52.80 | 2 | 97.0 | 0.4 | 126.2 | 5.8 |
| 5 −1 1 | 1.7323 | 52.80 | 2 | 121.1 | 0.6 | 120.0 | 5.3 |
| 3 2 −7 | 1.7297 | 52.89 | 2 | 125.7 | 0.7 | 117.6 | 5.1 |
| 5 2 −5 | 1.7282 | 52.94 | 2 | 87.7 | 0.3 | 133.9 | 6.5 |
| 5 6 −1 | 1.7276 | 52.96 | 2 | 76.8 | 0.3 | 122.9 | 5.5 |
| 3 6 −3 | 1.7270 | 52.98 | 2 | 154.2 | 1.0 | 146.3 | 7.8 |
| 0 5 8 | 1.6949 | 54.06 | 2 | 339.6 | 4.7 | 13.9 | 0.1 |
| 2 7 6 | 1.6936 | 54.11 | 2 | 347.5 | 4.9 | 21.0 | 0.2 |
| −2 5 6 | 1.6919 | 54.17 | 2 | 397.3 | 6.4 | 45.6 | 0.7 |
| 0 7 4 | 1.6908 | 54.20 | 2 | 389.6 | 6.2 | 39.1 | 0.5 |
| 0 3 9 | 1.6735 | 54.81 | 2 | 247.3 | 2.4 | 118.0 | 4.8 |
| 4 7 5 | 1.6712 | 54.89 | 2 | 277.2 | 3.0 | 128.6 | 5.7 |
| −3 2 8 | 1.6303 | 56.39 | 2 | 66.8 | 0.2 | 151.1 | 7.5 |
| 3 8 2 | 1.6277 | 56.49 | 2 | 150.4 | 0.8 | 149.2 | 7.3 |
| 3 1 −8 | 1.6274 | 56.50 | 2 | 194.6 | 1.4 | 114.1 | 4.3 |
| 3 7 −2 | 1.6240 | 56.63 | 2 | 116.6 | 0.5 | 115.2 | 4.4 |
| 4 6 7 | 1.5976 | 57.65 | 2 | 250.1 | 2.2 | 119.9 | 4.6 |
| −2 2 9 | 1.5948 | 57.76 | 2 | 166.3 | 1.0 | 121.0 | 4.7 |
| 6 6 3 | 1.5922 | 57.87 | 2 | 272.5 | 2.6 | 120.7 | 4.6 |
| 4 8 3 | 1.5921 | 57.87 | 2 | 214.1 | 1.6 | 148.5 | 7.0 |
| 4 4 8 | 1.5471 | 59.72 | 2 | 318.0 | 3.3 | 143.3 | 6.2 |
| 4 −4 0 | 1.5412 | 59.97 | 2 | 392.5 | 5.0 | 176.9 | 9.4 |
| 4 0 −8 | 1.5406 | 60.00 | 2 | 403.4 | 5.3 | 114.4 | 3.9 |
| 4 8 0 | 1.5382 | 60.10 | 2 | 392.0 | 4.9 | 102.6 | 3.1 |
| 2 1 9 | 1.5296 | 60.47 | 2 | 253.7 | 2.0 | 160.9 | 7.7 |
| 6 5 5 | 1.5282 | 60.54 | 2 | 284.4 | 2.6 | 162.0 | 7.8 |
| −5 3 1 | 1.5100 | 61.34 | 2 | 169.0 | 0.9 | 134.9 | 5.3 |
| 3 −5 1 | 1.5098 | 61.36 | 2 | 105.1 | 0.3 | 122.1 | 4.3 |
| −1 6 8 | 1.4999 | 61.80 | 2 | 152.8 | 0.7 | 150.3 | 6.5 |
| 1 8 6 | 1.4989 | 61.85 | 2 | 114.0 | 0.4 | 164.1 | 7.7 |
| 1 −5 5 | 1.4518 | 64.09 | 2 | 174.6 | 0.9 | 136.7 | 5.1 |
| 2 7 9 | 1.4203 | 65.69 | 2 | 214.8 | 1.2 | 126.8 | 4.2 |
| 4 5 9 | 1.4201 | 65.70 | 2 | 296.6 | 2.3 | 168.2 | 7.4 |

### Ordering F1-2302

DFT's static cell, in P1, has a = 10.583, b = 12.884 and c = 15.046 Å, with α = 72.5°, β = 88.7° and γ = 66.6°. The thermal strain comes from the learned potential's phonons in twelve strained cells. To first order it is the elastic compliance times Σ E·γ/V, where E is a mode's energy with its zero-point part, γ its Grüneisen tensor and V the volume. At 300 K that gives 0.58%, 1.40% and 0.79% along a, b and c. The cell then has a = 10.645, b = 13.065 and c = 15.166 Å, with α = 72.9°, β = 89.9° and γ = 66.2°, which is 2.5% larger in volume. The fractional coordinates are left as DFT's.

#### Thermal motion

An atom of mass m has U = Σ E·e·e*/(m·ω²), averaged over the mesh's wave vectors and summed over the branches, where E is a mode's energy with its zero-point part and e the atom's part of its eigenvector. These come from the learned potential's harmonic phonons, on a mesh of 8×6×6. A finite mesh misses a little of the longest waves' motion. At 300 K the distinct sites have the following, in Å², with B = 8π²U for the mean.

| Element and Wyckoff letter | x | y | z | Least U | Middle | Greatest | Mean U | B |
| --- | --- | --- | --- | --- | --- | --- | --- | --- |
| Cl a | 0.3697 | 0.6513 | 0.8073 | 0.0140 | 0.0308 | 0.0568 | 0.0339 | 2.67 |
| Cl a | 0.5817 | 0.8204 | 0.7072 | 0.0153 | 0.0314 | 0.0381 | 0.0283 | 2.23 |
| Cl a | 0.4567 | 0.1040 | 0.8473 | 0.0144 | 0.0299 | 0.0429 | 0.0291 | 2.29 |
| Cl a | 0.8691 | 0.6533 | 0.1082 | 0.0150 | 0.0347 | 0.0553 | 0.0350 | 2.76 |
| Cl a | 0.5272 | 0.3533 | 0.6821 | 0.0145 | 0.0328 | 0.0382 | 0.0285 | 2.25 |
| Cl a | 0.8990 | 0.6411 | 0.6022 | 0.0145 | 0.0322 | 0.0518 | 0.0329 | 2.59 |
| Cl a | 0.8019 | 0.9747 | 0.9873 | 0.0159 | 0.0316 | 0.0343 | 0.0272 | 2.15 |
| Cl a | 0.4298 | 0.6911 | 0.5606 | 0.0144 | 0.0350 | 0.0479 | 0.0324 | 2.56 |
| Cl a | 0.8758 | 0.2225 | 0.8158 | 0.0146 | 0.0341 | 0.0404 | 0.0297 | 2.35 |
| Cl a | 0.7554 | 0.4993 | 0.9369 | 0.0159 | 0.0304 | 0.0978 | 0.0480 | 3.79 |
| Cl a | 0.4303 | 0.7141 | 0.0443 | 0.0155 | 0.0383 | 0.0605 | 0.0381 | 3.01 |
| Cl a | 0.9528 | 0.6989 | 0.8411 | 0.0138 | 0.0352 | 0.0487 | 0.0326 | 2.57 |
| Cl a | 0.0420 | 0.2939 | 0.1616 | 0.0138 | 0.0330 | 0.0773 | 0.0414 | 3.27 |
| Cl a | 0.2497 | 0.5020 | 0.0606 | 0.0165 | 0.0304 | 0.1195 | 0.0554 | 4.38 |
| Cl a | 0.1025 | 0.7797 | 0.1788 | 0.0153 | 0.0331 | 0.0429 | 0.0304 | 2.40 |
| Cl a | 0.5447 | 0.3133 | 0.4429 | 0.0139 | 0.0408 | 0.0714 | 0.0420 | 3.32 |
| Cl a | 0.1906 | 0.0280 | 0.0214 | 0.0137 | 0.0317 | 0.0481 | 0.0312 | 2.46 |
| Cl a | 0.5639 | 0.2940 | 0.9413 | 0.0158 | 0.0354 | 0.0545 | 0.0352 | 2.78 |
| Cl a | 0.4671 | 0.6362 | 0.3206 | 0.0139 | 0.0324 | 0.0430 | 0.0297 | 2.35 |
| Cl a | 0.1543 | 0.3566 | 0.8941 | 0.0152 | 0.0361 | 0.0695 | 0.0403 | 3.18 |
| Cl a | 0.5638 | 0.8802 | 0.1592 | 0.0150 | 0.0411 | 0.0494 | 0.0352 | 2.78 |
| Cl a | 0.4004 | 0.1804 | 0.2846 | 0.0149 | 0.0385 | 0.0939 | 0.0491 | 3.88 |
| Cl a | 0.0924 | 0.3565 | 0.3961 | 0.0146 | 0.0372 | 0.0518 | 0.0345 | 2.73 |
| Cl a | 0.6356 | 0.3629 | 0.1748 | 0.0141 | 0.0352 | 0.0829 | 0.0441 | 3.48 |
| Cl a | 0.7080 | 0.9674 | 0.4925 | 0.0142 | 0.0362 | 0.0606 | 0.0370 | 2.92 |
| Cl a | 0.9271 | 0.1476 | 0.3885 | 0.0149 | 0.0322 | 0.0704 | 0.0392 | 3.09 |
| Cl a | 0.7711 | 0.4549 | 0.5153 | 0.0152 | 0.0302 | 0.0353 | 0.0269 | 2.12 |
| Cl a | 0.2204 | 0.9750 | 0.7628 | 0.0152 | 0.0407 | 0.0568 | 0.0376 | 2.97 |
| Cl a | 0.8686 | 0.6847 | 0.3445 | 0.0154 | 0.0314 | 0.0369 | 0.0279 | 2.20 |
| Cl a | 0.2402 | 0.9608 | 0.2866 | 0.0147 | 0.0430 | 0.0489 | 0.0355 | 2.80 |
| Cl a | 0.1304 | 0.3198 | 0.6428 | 0.0139 | 0.0371 | 0.0443 | 0.0318 | 2.51 |
| Cl a | 0.7863 | 0.0066 | 0.2267 | 0.0143 | 0.0371 | 0.0635 | 0.0383 | 3.02 |
| Cl a | 0.2178 | 0.5510 | 0.4809 | 0.0149 | 0.0285 | 0.0304 | 0.0246 | 1.95 |
| Cl a | 0.0768 | 0.8476 | 0.6188 | 0.0155 | 0.0305 | 0.0380 | 0.0280 | 2.21 |
| Cl a | 0.7647 | 0.0283 | 0.7252 | 0.0147 | 0.0358 | 0.0492 | 0.0332 | 2.63 |
| Cl a | 0.2923 | 0.0189 | 0.5149 | 0.0138 | 0.0288 | 0.0565 | 0.0331 | 2.61 |
| Cd a | 0.8330 | 0.8311 | 0.1643 | 0.0162 | 0.0169 | 0.0208 | 0.0180 | 1.42 |
| Sr a | 0.0027 | 0.4965 | 0.0034 | 0.0157 | 0.0175 | 0.0187 | 0.0173 | 1.37 |
| Ca a | 0.3327 | 0.8310 | 0.1690 | 0.0146 | 0.0166 | 0.0182 | 0.0165 | 1.30 |
| Sr a | 0.4974 | 0.5050 | 0.9924 | 0.0150 | 0.0183 | 0.0209 | 0.0181 | 1.43 |
| Rb a | 0.4478 | 0.1390 | 0.6112 | 0.0307 | 0.0338 | 0.0443 | 0.0363 | 2.87 |
| Rb a | 0.6354 | 0.8216 | 0.9238 | 0.0304 | 0.0395 | 0.0409 | 0.0369 | 2.92 |
| Rb a | 0.6980 | 0.5192 | 0.7227 | 0.0243 | 0.0351 | 0.0408 | 0.0334 | 2.63 |
| Rb a | 0.8755 | 0.1833 | 0.0573 | 0.0269 | 0.0321 | 0.0429 | 0.0339 | 2.68 |
| Rb a | 0.1101 | 0.8182 | 0.9381 | 0.0333 | 0.0384 | 0.0469 | 0.0395 | 3.12 |
| Rb a | 0.2773 | 0.4886 | 0.2758 | 0.0256 | 0.0338 | 0.0738 | 0.0444 | 3.51 |
| Rb a | 0.3844 | 0.1667 | 0.0737 | 0.0324 | 0.0396 | 0.0890 | 0.0537 | 4.24 |
| Rb a | 0.5587 | 0.8430 | 0.3967 | 0.0322 | 0.0388 | 0.0631 | 0.0447 | 3.53 |
| Rb a | 0.7824 | 0.4786 | 0.2814 | 0.0277 | 0.0330 | 0.0498 | 0.0368 | 2.91 |
| Rb a | 0.9547 | 0.1571 | 0.5983 | 0.0294 | 0.0377 | 0.0515 | 0.0395 | 3.12 |
| Rb a | 0.0397 | 0.8398 | 0.4042 | 0.0305 | 0.0360 | 0.0453 | 0.0373 | 2.94 |
| Rb a | 0.2141 | 0.5347 | 0.7108 | 0.0289 | 0.0319 | 0.0376 | 0.0328 | 2.59 |
| Cd a | 0.6648 | 0.1636 | 0.8327 | 0.0158 | 0.0172 | 0.0194 | 0.0175 | 1.38 |
| Sr a | 0.6652 | 0.1651 | 0.3318 | 0.0158 | 0.0172 | 0.0178 | 0.0169 | 1.34 |
| Cd a | 0.9951 | 0.5028 | 0.4960 | 0.0147 | 0.0163 | 0.0184 | 0.0165 | 1.30 |
| Cd a | 0.3284 | 0.8358 | 0.6611 | 0.0153 | 0.0164 | 0.0192 | 0.0170 | 1.34 |
| Ca a | 0.8315 | 0.8331 | 0.6661 | 0.0146 | 0.0162 | 0.0180 | 0.0163 | 1.28 |
| Ca a | 0.4948 | 0.4991 | 0.5024 | 0.0147 | 0.0154 | 0.0185 | 0.0162 | 1.28 |
| Sr a | 0.1654 | 0.1694 | 0.8312 | 0.0150 | 0.0160 | 0.0208 | 0.0173 | 1.37 |
| Ca a | 0.1658 | 0.1594 | 0.3381 | 0.0148 | 0.0156 | 0.0183 | 0.0162 | 1.28 |

| T (K) | Mean U of Cl | Mean U of Cd | Mean U of Sr | Mean U of Ca | Mean U of Rb |
| --- | --- | --- | --- | --- | --- |
| 0 | 0.0049 | 0.0020 | 0.0021 | 0.0029 | 0.0038 |
| 100 | 0.0126 | 0.0060 | 0.0062 | 0.0062 | 0.0134 |
| 200 | 0.0236 | 0.0116 | 0.0117 | 0.0111 | 0.0262 |
| 300 | 0.0349 | 0.0172 | 0.0174 | 0.0163 | 0.0391 |
| 400 | 0.0463 | 0.0229 | 0.0231 | 0.0215 | 0.0520 |
| 600 | 0.0693 | 0.0343 | 0.0346 | 0.0321 | 0.0780 |
| 900 | 0.1038 | 0.0514 | 0.0518 | 0.0480 | 0.1169 |

#### The strongest X-ray line, worked through

For 0 4 4, d = 2.6802 Å, so 2θ = 33.40° and sin θ/λ = 0.1866 per Å. Each element's sum is over its atoms in the calculated cell of 60, and holds their phases and thermal factors.

| Element | f (electrons) | Sum, real part | Imaginary part |
| --- | --- | --- | --- |
| Cl | 12.40 | 22.444 | −0.876 |
| Cd | 39.74 | 3.810 | −0.300 |
| Sr | 30.57 | 3.800 | −0.124 |
| Ca | 14.68 | 3.819 | −0.042 |
| Rb | 30.00 | 10.572 | −0.362 |

Adding f times each sum gives |F| = 920.0 electrons. The line's strength is |F|² times the number of equivalent reflections, 2, times the Lorentz and polarisation factor (1 + cos²2θ)/(sin²θ·cos θ) = 21.4. Neutrons have the same form without the factor 1 + cos²2θ.

#### Lines

From 2θ = 3.1° to 70°, 350 distinct reflections reach 1% of the strongest for X-rays or for neutrons. These are the 150 strongest. Reflections that overlap are listed apart.

| h k l | d (Å) | 2θ (°) | Equivalents | X-ray F (electrons) | X-ray strength (strongest = 100) | Neutron F (fm) | Neutron strength (strongest = 100) |
| --- | --- | --- | --- | --- | --- | --- | --- |
| 0 1 1 | 10.7209 | 8.24 | 2 | 46.1 | 4.5 | 3.7 | 0.2 |
| 1 0 −1 | 8.5602 | 10.33 | 2 | 89.4 | 10.7 | 7.2 | 0.4 |
| 1 1 1 | 8.5587 | 10.33 | 2 | 85.5 | 9.8 | 4.9 | 0.2 |
| 1 2 1 | 6.2753 | 14.10 | 2 | 77.8 | 4.3 | 5.2 | 0.1 |
| 1 0 −2 | 6.1714 | 14.34 | 2 | 101.1 | 7.1 | 12.0 | 0.6 |
| 0 2 2 | 5.3605 | 16.52 | 2 | 118.5 | 7.3 | 64.2 | 12.8 |
| 0 1 −2 | 5.3405 | 16.59 | 2 | 139.5 | 10.0 | 64.9 | 13.0 |
| 2 1 0 | 5.3224 | 16.64 | 2 | 132.3 | 8.9 | 61.7 | 11.6 |
| 0 0 3 | 4.7885 | 18.51 | 2 | 103.6 | 4.4 | 17.1 | 0.7 |
| 2 0 −1 | 4.7725 | 18.58 | 2 | 148.2 | 8.9 | 25.4 | 1.6 |
| 0 2 −1 | 4.7720 | 18.58 | 2 | 146.1 | 8.7 | 22.7 | 1.3 |
| 2 2 1 | 4.7620 | 18.62 | 2 | 109.2 | 4.8 | 21.8 | 1.2 |
| 0 1 4 | 3.7916 | 23.44 | 2 | 505.0 | 64.0 | 13.1 | 0.3 |
| −2 1 2 | 3.7821 | 23.50 | 2 | 548.2 | 75.0 | 32.9 | 1.7 |
| 2 0 2 | 3.7795 | 23.52 | 2 | 518.0 | 66.9 | 47.5 | 3.5 |
| 0 3 0 | 3.7752 | 23.55 | 2 | 541.2 | 72.8 | 28.8 | 1.3 |
| 2 3 2 | 3.7717 | 23.57 | 2 | 520.1 | 67.1 | 21.2 | 0.7 |
| 2 2 −2 | 3.7604 | 23.64 | 2 | 541.1 | 72.2 | 25.5 | 1.0 |
| 2 1 3 | 3.5657 | 24.95 | 2 | 186.2 | 7.6 | 8.4 | 0.1 |
| 2 −1 1 | 3.5633 | 24.97 | 2 | 152.5 | 5.1 | 16.1 | 0.4 |
| 1 −1 3 | 3.3817 | 26.33 | 2 | 82.5 | 1.3 | 89.7 | 10.1 |
| 3 1 1 | 3.3724 | 26.41 | 2 | 157.4 | 4.8 | 104.1 | 13.5 |
| 1 2 −3 | 3.3713 | 26.42 | 2 | 189.7 | 7.0 | 128.8 | 20.7 |
| 3 2 −1 | 3.3622 | 26.49 | 2 | 123.8 | 3.0 | 118.6 | 17.4 |
| −1 2 4 | 3.2340 | 27.56 | 2 | 272.2 | 13.2 | 175.7 | 35.5 |
| 1 0 4 | 3.2280 | 27.61 | 2 | 66.8 | 0.8 | 96.4 | 10.6 |
| 1 −2 2 | 3.2221 | 27.66 | 2 | 125.3 | 2.8 | 67.3 | 5.2 |
| 1 4 2 | 3.2215 | 27.67 | 2 | 179.6 | 5.7 | 180.5 | 37.2 |
| 1 1 −4 | 3.2207 | 27.68 | 2 | 127.7 | 2.9 | 95.5 | 10.4 |
| 3 0 0 | 3.2182 | 27.70 | 2 | 40.9 | 0.3 | 73.4 | 6.1 |
| 3 2 2 | 3.2159 | 27.72 | 2 | 177.9 | 5.6 | 100.4 | 11.5 |
| 3 1 −2 | 3.2118 | 27.75 | 2 | 163.5 | 4.7 | 123.2 | 17.2 |
| 1 3 −2 | 3.2115 | 27.76 | 2 | 261.8 | 12.1 | 119.7 | 16.3 |
| 3 3 0 | 3.2045 | 27.82 | 2 | 220.9 | 8.5 | 93.4 | 9.8 |
| 2 2 4 | 3.0905 | 28.87 | 2 | 236.8 | 9.1 | 236.6 | 59.0 |
| 2 −2 0 | 3.0873 | 28.90 | 2 | 288.0 | 13.4 | 258.6 | 70.3 |
| 2 0 −4 | 3.0857 | 28.91 | 2 | 271.5 | 11.9 | 215.8 | 48.9 |
| 2 4 0 | 3.0712 | 29.05 | 2 | 278.0 | 12.3 | 218.9 | 49.8 |
| 0 2 5 | 2.9760 | 30.00 | 2 | 247.5 | 9.1 | 83.1 | 6.8 |
| −2 2 3 | 2.9707 | 30.06 | 2 | 134.4 | 2.7 | 77.3 | 5.8 |
| 0 4 1 | 2.9641 | 30.13 | 2 | 130.7 | 2.5 | 72.8 | 5.1 |
| 2 4 3 | 2.9631 | 30.14 | 2 | 231.3 | 7.9 | 72.4 | 5.1 |
| 1 1 5 | 2.8643 | 31.20 | 2 | 124.4 | 2.1 | 96.8 | 8.5 |
| 1 0 −5 | 2.8603 | 31.25 | 2 | 191.2 | 5.0 | 110.3 | 11.0 |
| −3 1 1 | 2.8561 | 31.29 | 2 | 217.6 | 6.4 | 131.8 | 15.7 |
| 1 −3 1 | 2.8559 | 31.30 | 2 | 141.5 | 2.7 | 111.9 | 11.3 |
| 3 0 −3 | 2.8534 | 31.32 | 2 | 113.7 | 1.8 | 89.5 | 7.2 |
| 3 3 3 | 2.8529 | 31.33 | 2 | 197.3 | 5.3 | 118.4 | 12.6 |
| 1 4 −1 | 2.8475 | 31.39 | 2 | 186.0 | 4.7 | 107.7 | 10.4 |
| 3 4 1 | 2.8432 | 31.44 | 2 | 112.0 | 1.7 | 88.8 | 7.1 |
| 0 4 4 | 2.6802 | 33.40 | 2 | 920.0 | 100.0 | 353.3 | 100.0 |
| 0 2 −4 | 2.6703 | 33.53 | 2 | 803.2 | 75.6 | 314.1 | 78.5 |
| 4 2 0 | 2.6612 | 33.65 | 2 | 807.7 | 75.8 | 313.0 | 77.4 |
| 2 3 5 | 2.5981 | 34.49 | 2 | 329.6 | 12.0 | 143.4 | 15.5 |
| −2 3 1 | 2.5953 | 34.53 | 2 | 235.5 | 6.1 | 69.8 | 3.7 |
| 0 1 −5 | 2.5937 | 34.55 | 2 | 279.9 | 8.6 | 84.7 | 5.4 |
| 4 3 1 | 2.5811 | 34.73 | 2 | 282.8 | 8.7 | 87.4 | 5.7 |
| 1 2 6 | 2.4602 | 36.49 | 2 | 68.7 | 0.5 | 78.8 | 4.2 |
| 3 2 −4 | 2.4438 | 36.75 | 2 | 24.8 | 0.1 | 106.6 | 7.6 |
| 3 4 −2 | 2.4384 | 36.83 | 2 | 107.7 | 1.1 | 98.3 | 6.5 |
| −2 3 4 | 2.3965 | 37.50 | 2 | 131.5 | 1.6 | 82.3 | 4.4 |
| 2 −1 4 | 2.3916 | 37.58 | 2 | 350.0 | 11.2 | 171.7 | 19.0 |
| 4 1 2 | 2.3867 | 37.66 | 2 | 325.9 | 9.7 | 154.1 | 15.3 |
| 2 0 5 | 2.3355 | 38.52 | 2 | 298.5 | 7.7 | 110.4 | 7.5 |
| 2 −2 3 | 2.3329 | 38.56 | 2 | 300.1 | 7.8 | 84.0 | 4.3 |
| 4 0 1 | 2.3299 | 38.61 | 2 | 286.0 | 7.0 | 71.6 | 3.1 |
| 4 2 3 | 2.3294 | 38.62 | 2 | 300.6 | 7.8 | 110.7 | 7.5 |
| 2 2 −5 | 2.3277 | 38.65 | 2 | 158.4 | 2.2 | 83.6 | 4.3 |
| −2 2 6 | 2.1877 | 41.23 | 2 | 540.7 | 21.7 | 109.6 | 6.6 |
| 2 4 6 | 2.1874 | 41.24 | 2 | 508.5 | 19.2 | 135.0 | 10.0 |
| 2 1 6 | 2.1862 | 41.26 | 2 | 360.8 | 9.7 | 55.1 | 1.7 |
| −2 4 2 | 2.1852 | 41.28 | 2 | 530.2 | 20.8 | 122.2 | 8.1 |
| 2 −3 2 | 2.1820 | 41.35 | 2 | 404.3 | 12.1 | 70.2 | 2.7 |
| 2 1 −6 | 2.1808 | 41.37 | 2 | 562.7 | 23.4 | 151.7 | 12.5 |
| 4 −1 0 | 2.1808 | 41.37 | 2 | 396.4 | 11.6 | 60.8 | 2.0 |
| 4 3 4 | 2.1799 | 41.39 | 2 | 360.2 | 9.6 | 51.2 | 1.4 |
| 2 6 2 | 2.1774 | 41.44 | 2 | 532.1 | 20.8 | 99.5 | 5.4 |
| 4 1 −4 | 2.1765 | 41.45 | 2 | 581.1 | 24.8 | 155.0 | 13.0 |
| 2 5 −2 | 2.1726 | 41.53 | 2 | 569.2 | 23.7 | 147.3 | 11.7 |
| 4 5 0 | 2.1694 | 41.60 | 2 | 593.0 | 25.6 | 171.8 | 15.9 |
| 5 3 −1 | 2.0859 | 43.34 | 2 | 125.7 | 1.1 | 93.8 | 4.4 |
| −1 4 6 | 2.0647 | 43.81 | 2 | 205.5 | 2.7 | 125.2 | 7.7 |
| 1 6 4 | 2.0593 | 43.93 | 2 | 106.7 | 0.7 | 117.0 | 6.7 |
| 0 2 8 | 1.8958 | 47.95 | 2 | 548.3 | 15.9 | 217.9 | 20.0 |
| −4 2 4 | 1.8911 | 48.08 | 2 | 598.7 | 18.8 | 228.8 | 21.9 |
| 4 0 4 | 1.8898 | 48.11 | 2 | 453.2 | 10.8 | 213.2 | 19.0 |
| 0 6 0 | 1.8876 | 48.17 | 2 | 599.7 | 18.8 | 233.1 | 22.6 |
| 4 6 4 | 1.8858 | 48.22 | 2 | 549.0 | 15.7 | 211.7 | 18.6 |
| 4 4 −4 | 1.8802 | 48.37 | 2 | 518.7 | 13.9 | 146.2 | 8.8 |
| 4 1 5 | 1.8614 | 48.89 | 2 | 320.9 | 5.2 | 116.0 | 5.5 |
| 3 −1 5 | 1.8343 | 49.66 | 2 | 239.7 | 2.8 | 184.4 | 13.5 |
| 5 1 3 | 1.8313 | 49.75 | 2 | 194.2 | 1.8 | 191.8 | 14.5 |
| 3 4 −5 | 1.8260 | 49.90 | 2 | 185.4 | 1.7 | 172.9 | 11.7 |
| 5 4 −3 | 1.8231 | 49.99 | 2 | 229.0 | 2.5 | 170.0 | 11.3 |
| 1 4 8 | 1.8135 | 50.27 | 2 | 116.4 | 0.6 | 162.5 | 10.2 |
| −1 3 8 | 1.8134 | 50.28 | 2 | 119.6 | 0.7 | 120.2 | 5.6 |
| 1 1 8 | 1.8112 | 50.34 | 2 | 203.6 | 2.0 | 145.5 | 8.2 |
| −3 3 6 | 1.8111 | 50.34 | 2 | 113.4 | 0.6 | 116.0 | 5.2 |
| −3 4 4 | 1.8105 | 50.36 | 2 | 118.3 | 0.7 | 160.0 | 9.9 |
| 1 0 −8 | 1.8094 | 50.39 | 2 | 142.0 | 1.0 | 129.8 | 6.5 |
| 3 6 6 | 1.8084 | 50.42 | 2 | 216.5 | 2.2 | 175.8 | 11.9 |
| −1 6 2 | 1.8082 | 50.43 | 2 | 200.8 | 1.9 | 167.3 | 10.8 |
| −5 1 2 | 1.8055 | 50.51 | 2 | 170.2 | 1.4 | 118.6 | 5.4 |
| 1 −5 2 | 1.8054 | 50.51 | 2 | 99.3 | 0.5 | 119.2 | 5.5 |
| 1 7 2 | 1.8052 | 50.52 | 2 | 200.3 | 1.9 | 120.7 | 5.6 |
| 3 7 4 | 1.8046 | 50.54 | 2 | 191.3 | 1.7 | 116.5 | 5.2 |
| 5 0 −4 | 1.8042 | 50.55 | 2 | 156.2 | 1.1 | 141.4 | 7.7 |
| 5 5 4 | 1.8026 | 50.60 | 2 | 100.8 | 0.5 | 127.5 | 6.2 |
| 1 6 −2 | 1.8019 | 50.62 | 2 | 66.1 | 0.2 | 137.1 | 7.2 |
| 5 6 2 | 1.7987 | 50.71 | 2 | 60.9 | 0.2 | 125.2 | 6.0 |
| 2 3 8 | 1.7868 | 51.08 | 2 | 303.0 | 4.2 | 147.0 | 8.2 |
| −4 3 2 | 1.7829 | 51.19 | 2 | 224.8 | 2.3 | 115.6 | 5.0 |
| 2 −5 0 | 1.7821 | 51.22 | 2 | 242.9 | 2.7 | 132.5 | 6.6 |
| 4 5 6 | 1.7820 | 51.22 | 2 | 288.0 | 3.8 | 136.0 | 7.0 |
| 3 −3 3 | 1.7343 | 52.74 | 2 | 133.4 | 0.8 | 129.7 | 6.0 |
| 5 −1 1 | 1.7330 | 52.78 | 2 | 90.7 | 0.3 | 122.7 | 5.4 |
| 3 2 −7 | 1.7312 | 52.84 | 2 | 75.0 | 0.2 | 119.5 | 5.1 |
| 5 2 −5 | 1.7284 | 52.93 | 2 | 144.1 | 0.9 | 146.1 | 7.6 |
| 3 6 −3 | 1.7258 | 53.02 | 2 | 99.4 | 0.4 | 142.2 | 7.2 |
| 5 6 −1 | 1.7236 | 53.09 | 2 | 129.4 | 0.7 | 132.2 | 6.2 |
| 0 5 8 | 1.6967 | 54.00 | 2 | 345.0 | 4.8 | 17.5 | 0.1 |
| −2 5 6 | 1.6953 | 54.05 | 2 | 395.0 | 6.3 | 41.9 | 0.6 |
| 2 7 6 | 1.6925 | 54.15 | 2 | 354.2 | 5.0 | 23.1 | 0.2 |
| 0 7 4 | 1.6923 | 54.15 | 2 | 390.3 | 6.1 | 36.8 | 0.5 |
| 0 3 9 | 1.6754 | 54.74 | 2 | 268.6 | 2.8 | 120.4 | 4.9 |
| 4 7 5 | 1.6674 | 55.03 | 2 | 292.9 | 3.3 | 143.2 | 6.9 |
| −3 2 8 | 1.6335 | 56.27 | 2 | 67.8 | 0.2 | 154.2 | 7.7 |
| 3 1 −8 | 1.6294 | 56.42 | 2 | 216.4 | 1.7 | 126.6 | 5.2 |
| 5 1 −6 | 1.6270 | 56.52 | 2 | 219.7 | 1.8 | 130.9 | 5.5 |
| 3 8 2 | 1.6255 | 56.58 | 2 | 151.3 | 0.8 | 159.9 | 8.2 |
| 5 7 0 | 1.6210 | 56.74 | 2 | 137.4 | 0.7 | 126.4 | 5.1 |
| −2 2 9 | 1.5977 | 57.65 | 2 | 220.7 | 1.7 | 159.1 | 7.9 |
| 0 0 9 | 1.5962 | 57.71 | 2 | 270.6 | 2.5 | 122.0 | 4.6 |
| 2 8 1 | 1.5896 | 57.97 | 2 | 152.6 | 0.8 | 116.8 | 4.2 |
| 4 8 3 | 1.5887 | 58.01 | 2 | 204.2 | 1.4 | 144.2 | 6.4 |
| 4 4 8 | 1.5453 | 59.80 | 2 | 312.2 | 3.1 | 148.9 | 6.5 |
| 4 −4 0 | 1.5437 | 59.87 | 2 | 381.6 | 4.7 | 174.6 | 8.9 |
| 4 0 −8 | 1.5428 | 59.90 | 2 | 402.0 | 5.2 | 102.4 | 3.1 |
| 4 8 0 | 1.5356 | 60.21 | 2 | 410.4 | 5.3 | 106.5 | 3.3 |
| 2 1 9 | 1.5303 | 60.45 | 2 | 269.3 | 2.3 | 151.4 | 6.6 |
| 6 5 5 | 1.5242 | 60.71 | 2 | 302.4 | 2.8 | 178.9 | 9.2 |
| −5 3 1 | 1.5122 | 61.25 | 2 | 117.7 | 0.4 | 130.3 | 4.8 |
| 3 −5 1 | 1.5121 | 61.25 | 2 | 156.9 | 0.7 | 126.9 | 4.6 |
| −1 6 8 | 1.5022 | 61.70 | 2 | 175.4 | 0.9 | 165.9 | 7.7 |
| 1 8 6 | 1.4993 | 61.83 | 2 | 119.5 | 0.4 | 179.3 | 9.0 |
| 1 3 −8 | 1.4956 | 62.00 | 2 | 97.0 | 0.3 | 122.9 | 4.2 |
| 7 1 −1 | 1.4512 | 64.12 | 2 | 188.3 | 1.0 | 139.7 | 5.2 |
| 2 7 9 | 1.4200 | 65.70 | 2 | 234.4 | 1.4 | 139.7 | 5.0 |
| 4 5 9 | 1.4185 | 65.78 | 2 | 331.0 | 2.8 | 191.2 | 9.4 |
| −4 5 1 | 1.4170 | 65.86 | 2 | 222.9 | 1.3 | 128.7 | 4.2 |

### Limits

As a test, six supercells were drawn from the harmonic phonons' own distribution of displacements, with zero-point motion. This is the rms force that the harmonic constants miss in them, as a share of the whole, at the first of 100, 300 and 600 K where it passes 40%. A large share need not shift an element's mean frequency much.

| T (K) | All atoms of ordering F1-1 | Cl | Ca | Rb | Sr | Cd |
| --- | --- | --- | --- | --- | --- | --- |
| 300 | 37% | 36% | 31% | 51% | 26% | 34% |
| 600 | 52% | 51% | 36% | 67% | 37% | 50% |

| T (K) | All atoms of ordering F1-149 | Cl | Ca | Rb | Sr | Cd |
| --- | --- | --- | --- | --- | --- | --- |
| 300 | 44% | 43% | 29% | 59% | 29% | 46% |

| T (K) | All atoms of ordering F1-1201 | Cl | Ca | Sr | Rb | Cd |
| --- | --- | --- | --- | --- | --- | --- |
| 300 | 52% | 50% | 31% | 30% | 73% | 45% |

| T (K) | All atoms of ordering F1-2302 | Cl | Cd | Sr | Ca | Rb |
| --- | --- | --- | --- | --- | --- | --- |
| 300 | 57% | 56% | 38% | 33% | 30% | 76% |

Texture, absorption, anomalous scattering and diffuse scattering are left out. Each ordering is periodic, so lines that come only from its order would be weaker, broader or absent in a disordered sample. Neutrons are strongly absorbed by natural Cd, and that absorption is left out. With the force constants interpolated between the supercell's own wave vectors, ordering F1-1201 has imaginary modes down to 0.23i THz, which are left out of any sum that meets them. At q = (−1/19, 2/19, −5/19) in the conventional cell's reciprocal axes, interpolation gives 0.23i THz, and a supercell that holds that wave vector gives 0.38 THz. So that mode is an artefact of the interpolation. In ordering F1-1 52% of the rms force at 600 K isn't harmonic, so its values at that temperature and above are rough. For Rb in ordering F1-1 51% of the rms force isn't harmonic at 300 K, so that element's motion is rough from there. In ordering F1-149 44% of the rms force at 300 K isn't harmonic, so its values at that temperature and above are rough. In ordering F1-1201 52% of the rms force at 300 K isn't harmonic, so its values at that temperature and above are rough. In ordering F1-2302 57% of the rms force at 300 K isn't harmonic, so its values at that temperature and above are rough. No separate long-range electric term is added to the phonons, so the splitting of longitudinal from transverse optical modes is missing at Γ and rough near it.



Further known sources of error: the form of the fit or interpolation.

## Local structure and the atoms' vibrations of polymorph F1

The phonons here are calculated in the learned interatomic potential that was used for the structure search.

Total scattering and X-ray absorption fine structure see distances between atoms, blurred by vibration. Neighbours tend to move together, so the blur is less than their separate motions would give. For two atoms joined by the unit vector d, the mean square relative displacement is σ² = d·U₁·d + d·U₂·d − 2⟨(d·u₁)(d·u₂)⟩, where U is an atom's own mean square displacement and the last term is summed over all the phonons with their phases.

Polymorph F1 is an ensemble of orderings. This covers ordering F1-1 (P1, 60 atoms), ordering F1-149 (P1, 60 atoms), ordering F1-1201 (P1, 60 atoms) and ordering F1-2302 (P1, 60 atoms), which stand for 37%, 36%, 23% and 4% of its weight at 300 K, each for itself and for any uncalculated orderings that are assigned to it.

### Ordering F1-1

The phonons are the learned potential's, from a supercell of 240 atoms and a mesh of 8×6×6 wave vectors. Distances are those of its static structure, with no thermal expansion.

#### Near contacts

Each row is a set of contacts that symmetry makes equal, in the first shell of its two elements. Two elements are listed if their shortest distance is within 1.25 times the larger of their nearest-neighbour distances. A shell ends at the widest gap in their distances that begins within 1.35 times the shortest. σ² is in Å². The last column is the share of the two atoms' separate motion at 300 K that their moving together removes.

| Pair | Length (Å) | In the primitive cell | σ² at 20 K | σ² at 100 K | σ² at 200 K | σ² at 300 K | σ² at 450 K | σ² at 600 K | Correlation |
| --- | --- | --- | --- | --- | --- | --- | --- | --- | --- |
| Ca–Cl | 2.685 | 1 | 0.0036 | 0.0040 | 0.0055 | 0.0075 | 0.0106 | 0.0139 | 74% |
| Ca–Cl | 2.689 | 1 | 0.0036 | 0.0040 | 0.0056 | 0.0075 | 0.0107 | 0.0140 | 76% |
| Ca–Cl | 2.689 | 1 | 0.0036 | 0.0041 | 0.0056 | 0.0075 | 0.0107 | 0.0140 | 73% |
| Ca–Cl | 2.690 | 1 | 0.0036 | 0.0041 | 0.0056 | 0.0076 | 0.0108 | 0.0141 | 76% |
| Ca–Cl | 2.691 | 1 | 0.0036 | 0.0041 | 0.0056 | 0.0076 | 0.0108 | 0.0142 | 74% |
| Ca–Cl | 2.697 | 1 | 0.0037 | 0.0042 | 0.0058 | 0.0079 | 0.0112 | 0.0147 | 75% |
| Ca–Cl | 2.700 | 1 | 0.0037 | 0.0042 | 0.0058 | 0.0079 | 0.0113 | 0.0148 | 74% |
| Ca–Cl | 2.701 | 1 | 0.0037 | 0.0042 | 0.0058 | 0.0079 | 0.0112 | 0.0147 | 74% |
| Ca–Cl | 2.702 | 1 | 0.0037 | 0.0042 | 0.0058 | 0.0079 | 0.0113 | 0.0148 | 74% |
| Ca–Cl | 2.704 | 1 | 0.0037 | 0.0042 | 0.0058 | 0.0079 | 0.0113 | 0.0147 | 72% |
| Ca–Cl | 2.707 | 1 | 0.0038 | 0.0043 | 0.0060 | 0.0082 | 0.0117 | 0.0153 | 72% |
| Ca–Cl | 2.712 | 1 | 0.0038 | 0.0043 | 0.0061 | 0.0083 | 0.0119 | 0.0156 | 72% |
| Ca–Cl | 2.715 | 1 | 0.0038 | 0.0044 | 0.0061 | 0.0084 | 0.0120 | 0.0157 | 70% |
| Ca–Cl | 2.716 | 1 | 0.0038 | 0.0044 | 0.0061 | 0.0084 | 0.0120 | 0.0157 | 70% |
| Ca–Cl | 2.721 | 1 | 0.0039 | 0.0044 | 0.0063 | 0.0085 | 0.0122 | 0.0160 | 70% |
| Ca–Cl | 2.722 | 1 | 0.0040 | 0.0045 | 0.0065 | 0.0089 | 0.0127 | 0.0167 | 71% |
| Ca–Cl | 2.723 | 1 | 0.0039 | 0.0044 | 0.0063 | 0.0086 | 0.0123 | 0.0162 | 70% |
| Ca–Cl | 2.723 | 1 | 0.0039 | 0.0044 | 0.0063 | 0.0085 | 0.0122 | 0.0161 | 69% |
| Ca–Cl | 2.723 | 1 | 0.0040 | 0.0046 | 0.0065 | 0.0089 | 0.0128 | 0.0168 | 71% |
| Ca–Cl | 2.730 | 1 | 0.0039 | 0.0045 | 0.0064 | 0.0088 | 0.0126 | 0.0165 | 68% |
| Ca–Cl | 2.741 | 1 | 0.0042 | 0.0049 | 0.0071 | 0.0098 | 0.0141 | 0.0185 | 68% |
| Ca–Cl | 2.743 | 1 | 0.0042 | 0.0049 | 0.0072 | 0.0099 | 0.0142 | 0.0187 | 68% |
| Ca–Cl | 2.747 | 1 | 0.0042 | 0.0049 | 0.0072 | 0.0099 | 0.0143 | 0.0188 | 66% |
| Ca–Cl | 2.747 | 1 | 0.0042 | 0.0050 | 0.0072 | 0.0100 | 0.0145 | 0.0190 | 66% |
| Rb–Cl | 3.211 | 1 | 0.0055 | 0.0084 | 0.0146 | 0.0212 | 0.0313 | 0.0416 | 72% |
| Rb–Cl | 3.218 | 1 | 0.0055 | 0.0082 | 0.0142 | 0.0206 | 0.0304 | 0.0404 | 65% |
| Rb–Cl | 3.227 | 1 | 0.0057 | 0.0087 | 0.0152 | 0.0222 | 0.0328 | 0.0435 | 69% |
| Rb–Cl | 3.227 | 1 | 0.0055 | 0.0083 | 0.0144 | 0.0209 | 0.0310 | 0.0411 | 65% |
| Rb–Cl | 3.233 | 1 | 0.0055 | 0.0084 | 0.0146 | 0.0212 | 0.0313 | 0.0416 | 64% |
| Rb–Cl | 3.239 | 1 | 0.0056 | 0.0086 | 0.0150 | 0.0219 | 0.0323 | 0.0429 | 64% |
| Rb–Cl | 3.241 | 1 | 0.0057 | 0.0088 | 0.0154 | 0.0224 | 0.0332 | 0.0441 | 65% |
| Rb–Cl | 3.247 | 1 | 0.0057 | 0.0089 | 0.0156 | 0.0227 | 0.0336 | 0.0446 | 66% |
| Rb–Cl | 3.248 | 1 | 0.0059 | 0.0094 | 0.0165 | 0.0241 | 0.0358 | 0.0475 | 67% |
| Rb–Cl | 3.251 | 1 | 0.0058 | 0.0090 | 0.0156 | 0.0228 | 0.0338 | 0.0448 | 62% |
| Rb–Cl | 3.253 | 1 | 0.0058 | 0.0092 | 0.0161 | 0.0235 | 0.0349 | 0.0463 | 63% |
| Rb–Cl | 3.254 | 1 | 0.0060 | 0.0096 | 0.0170 | 0.0248 | 0.0367 | 0.0487 | 67% |
| Rb–Cl | 3.254 | 1 | 0.0059 | 0.0093 | 0.0164 | 0.0239 | 0.0355 | 0.0471 | 62% |
| Rb–Cl | 3.255 | 1 | 0.0057 | 0.0090 | 0.0158 | 0.0230 | 0.0341 | 0.0453 | 61% |
| Rb–Cl | 3.257 | 1 | 0.0058 | 0.0092 | 0.0162 | 0.0236 | 0.0350 | 0.0465 | 61% |
| Rb–Cl | 3.257 | 1 | 0.0060 | 0.0098 | 0.0173 | 0.0252 | 0.0374 | 0.0496 | 68% |
| Rb–Cl | 3.258 | 1 | 0.0061 | 0.0098 | 0.0174 | 0.0254 | 0.0376 | 0.0500 | 68% |
| Rb–Cl | 3.258 | 1 | 0.0059 | 0.0093 | 0.0164 | 0.0239 | 0.0354 | 0.0469 | 63% |
| Rb–Cl | 3.258 | 1 | 0.0061 | 0.0099 | 0.0175 | 0.0256 | 0.0380 | 0.0504 | 68% |
| Rb–Cl | 3.259 | 1 | 0.0062 | 0.0101 | 0.0179 | 0.0262 | 0.0388 | 0.0515 | 70% |
| Rb–Cl | 3.259 | 1 | 0.0061 | 0.0099 | 0.0175 | 0.0256 | 0.0379 | 0.0503 | 68% |
| Rb–Cl | 3.260 | 1 | 0.0059 | 0.0092 | 0.0161 | 0.0235 | 0.0348 | 0.0462 | 64% |
| Rb–Cl | 3.260 | 1 | 0.0059 | 0.0093 | 0.0164 | 0.0239 | 0.0354 | 0.0471 | 62% |
| Rb–Cl | 3.261 | 1 | 0.0058 | 0.0092 | 0.0162 | 0.0237 | 0.0351 | 0.0465 | 62% |
| Rb–Cl | 3.263 | 1 | 0.0059 | 0.0094 | 0.0165 | 0.0241 | 0.0358 | 0.0475 | 60% |
| Rb–Cl | 3.264 | 1 | 0.0062 | 0.0099 | 0.0176 | 0.0257 | 0.0381 | 0.0507 | 63% |
| Rb–Cl | 3.268 | 1 | 0.0062 | 0.0101 | 0.0179 | 0.0263 | 0.0389 | 0.0517 | 66% |
| Rb–Cl | 3.269 | 1 | 0.0059 | 0.0094 | 0.0165 | 0.0241 | 0.0358 | 0.0475 | 60% |
| Rb–Cl | 3.270 | 1 | 0.0059 | 0.0095 | 0.0167 | 0.0244 | 0.0362 | 0.0481 | 61% |
| Rb–Cl | 3.270 | 1 | 0.0062 | 0.0100 | 0.0178 | 0.0260 | 0.0386 | 0.0512 | 62% |
| Rb–Cl | 3.271 | 1 | 0.0063 | 0.0103 | 0.0183 | 0.0268 | 0.0398 | 0.0528 | 67% |
| Rb–Cl | 3.274 | 1 | 0.0062 | 0.0101 | 0.0179 | 0.0262 | 0.0388 | 0.0515 | 61% |
| Rb–Cl | 3.274 | 1 | 0.0062 | 0.0104 | 0.0185 | 0.0271 | 0.0402 | 0.0534 | 66% |
| Rb–Cl | 3.276 | 1 | 0.0059 | 0.0095 | 0.0168 | 0.0245 | 0.0364 | 0.0483 | 61% |
| Rb–Cl | 3.277 | 1 | 0.0061 | 0.0099 | 0.0175 | 0.0255 | 0.0379 | 0.0503 | 61% |
| Rb–Cl | 3.283 | 1 | 0.0060 | 0.0097 | 0.0172 | 0.0251 | 0.0372 | 0.0495 | 59% |
| Rb–Cl | 3.286 | 1 | 0.0062 | 0.0102 | 0.0180 | 0.0264 | 0.0392 | 0.0520 | 62% |
| Rb–Cl | 3.291 | 1 | 0.0063 | 0.0104 | 0.0185 | 0.0270 | 0.0401 | 0.0533 | 60% |
| Rb–Cl | 3.294 | 1 | 0.0062 | 0.0101 | 0.0180 | 0.0264 | 0.0391 | 0.0520 | 57% |
| Rb–Cl | 3.294 | 1 | 0.0065 | 0.0110 | 0.0197 | 0.0289 | 0.0430 | 0.0571 | 61% |
| Rb–Cl | 3.294 | 1 | 0.0066 | 0.0110 | 0.0197 | 0.0289 | 0.0430 | 0.0571 | 62% |
| Rb–Cl | 3.295 | 1 | 0.0065 | 0.0109 | 0.0196 | 0.0287 | 0.0426 | 0.0566 | 57% |
| Rb–Cl | 3.295 | 1 | 0.0066 | 0.0110 | 0.0198 | 0.0290 | 0.0431 | 0.0572 | 60% |
| Rb–Cl | 3.296 | 1 | 0.0066 | 0.0111 | 0.0200 | 0.0293 | 0.0435 | 0.0578 | 60% |
| Rb–Cl | 3.297 | 1 | 0.0065 | 0.0109 | 0.0194 | 0.0285 | 0.0423 | 0.0562 | 57% |
| Rb–Cl | 3.299 | 1 | 0.0063 | 0.0105 | 0.0187 | 0.0274 | 0.0407 | 0.0541 | 57% |
| Rb–Cl | 3.299 | 1 | 0.0066 | 0.0112 | 0.0200 | 0.0294 | 0.0436 | 0.0580 | 60% |
| Rb–Cl | 3.310 | 1 | 0.0068 | 0.0118 | 0.0212 | 0.0311 | 0.0462 | 0.0615 | 57% |
| Rb–Cl | 3.459 | 1 | 0.0089 | 0.0187 | 0.0351 | 0.0520 | 0.0775 | 0.1032 | 34% |
| Rb–Cl | 3.465 | 1 | 0.0095 | 0.0209 | 0.0395 | 0.0587 | 0.0875 | 0.1165 | 32% |
| Rb–Cl | 3.467 | 1 | 0.0092 | 0.0203 | 0.0382 | 0.0566 | 0.0845 | 0.1125 | 34% |
| Rb–Cl | 3.468 | 1 | 0.0086 | 0.0176 | 0.0329 | 0.0486 | 0.0725 | 0.0965 | 31% |
| Rb–Cl | 3.469 | 1 | 0.0088 | 0.0186 | 0.0349 | 0.0516 | 0.0770 | 0.1024 | 31% |
| Rb–Cl | 3.472 | 1 | 0.0091 | 0.0195 | 0.0367 | 0.0544 | 0.0812 | 0.1080 | 31% |
| Rb–Cl | 3.474 | 1 | 0.0093 | 0.0204 | 0.0385 | 0.0571 | 0.0851 | 0.1133 | 31% |
| Rb–Cl | 3.474 | 1 | 0.0096 | 0.0214 | 0.0404 | 0.0600 | 0.0895 | 0.1191 | 30% |
| Rb–Cl | 3.475 | 1 | 0.0091 | 0.0197 | 0.0371 | 0.0549 | 0.0819 | 0.1090 | 30% |
| Rb–Cl | 3.493 | 1 | 0.0091 | 0.0199 | 0.0375 | 0.0556 | 0.0829 | 0.1103 | 26% |
| Rb–Cl | 3.496 | 1 | 0.0094 | 0.0209 | 0.0394 | 0.0585 | 0.0873 | 0.1162 | 27% |
| Rb–Cl | 3.507 | 1 | 0.0094 | 0.0211 | 0.0399 | 0.0592 | 0.0883 | 0.1176 | 26% |
| Rb–Cl | 3.511 | 1 | 0.0099 | 0.0229 | 0.0435 | 0.0646 | 0.0965 | 0.1284 | 26% |
| Rb–Cl | 3.511 | 1 | 0.0092 | 0.0204 | 0.0386 | 0.0572 | 0.0853 | 0.1135 | 22% |
| Rb–Cl | 3.517 | 1 | 0.0097 | 0.0221 | 0.0419 | 0.0621 | 0.0928 | 0.1235 | 24% |
| Rb–Cl | 3.517 | 1 | 0.0101 | 0.0235 | 0.0446 | 0.0662 | 0.0989 | 0.1316 | 21% |
| Rb–Cl | 3.519 | 1 | 0.0099 | 0.0228 | 0.0432 | 0.0642 | 0.0958 | 0.1275 | 24% |
| Rb–Cl | 3.520 | 1 | 0.0100 | 0.0233 | 0.0442 | 0.0657 | 0.0980 | 0.1305 | 22% |
| Rb–Cl | 3.527 | 1 | 0.0097 | 0.0221 | 0.0419 | 0.0622 | 0.0929 | 0.1237 | 21% |
| Rb–Cl | 3.545 | 1 | 0.0105 | 0.0252 | 0.0481 | 0.0715 | 0.1069 | 0.1423 | 19% |
| Rb–Cl | 3.548 | 1 | 0.0105 | 0.0252 | 0.0480 | 0.0713 | 0.1065 | 0.1418 | 18% |
| Rb–Cl | 3.552 | 1 | 0.0103 | 0.0242 | 0.0461 | 0.0685 | 0.1023 | 0.1362 | 17% |
| Rb–Cl | 3.559 | 1 | 0.0096 | 0.0220 | 0.0416 | 0.0617 | 0.0922 | 0.1227 | 14% |
| Rb–Cl | 3.560 | 1 | 0.0095 | 0.0215 | 0.0406 | 0.0602 | 0.0899 | 0.1197 | 15% |
| Rb–Cl | 3.560 | 1 | 0.0105 | 0.0252 | 0.0481 | 0.0715 | 0.1068 | 0.1422 | 14% |
| Rb–Cl | 3.572 | 1 | 0.0112 | 0.0277 | 0.0530 | 0.0789 | 0.1178 | 0.1569 | 14% |
| Rb–Cl | 3.590 | 1 | 0.0096 | 0.0221 | 0.0419 | 0.0622 | 0.0929 | 0.1237 | 10% |
| Rb–Cl | 3.594 | 1 | 0.0103 | 0.0243 | 0.0462 | 0.0687 | 0.1026 | 0.1366 | 11% |
| Rb–Cl | 3.600 | 1 | 0.0104 | 0.0251 | 0.0478 | 0.0710 | 0.1061 | 0.1413 | 8% |
| Rb–Cl | 3.608 | 1 | 0.0104 | 0.0251 | 0.0479 | 0.0712 | 0.1064 | 0.1416 | 8% |
| Rb–Cl | 3.610 | 1 | 0.0104 | 0.0250 | 0.0476 | 0.0707 | 0.1056 | 0.1406 | 7% |
| Rb–Cl | 3.610 | 1 | 0.0101 | 0.0240 | 0.0456 | 0.0678 | 0.1012 | 0.1347 | 8% |
| Rb–Cl | 3.611 | 1 | 0.0099 | 0.0234 | 0.0446 | 0.0662 | 0.0988 | 0.1315 | 6% |
| Rb–Cl | 3.613 | 1 | 0.0111 | 0.0275 | 0.0527 | 0.0784 | 0.1171 | 0.1559 | 5% |
| Rb–Cl | 3.621 | 1 | 0.0104 | 0.0250 | 0.0476 | 0.0707 | 0.1056 | 0.1407 | 5% |
| Rb–Cl | 3.626 | 1 | 0.0101 | 0.0241 | 0.0459 | 0.0681 | 0.1018 | 0.1355 | 6% |
| Rb–Cl | 3.628 | 1 | 0.0106 | 0.0257 | 0.0491 | 0.0729 | 0.1089 | 0.1451 | 6% |
| Rb–Cl | 3.631 | 1 | 0.0109 | 0.0271 | 0.0519 | 0.0772 | 0.1154 | 0.1537 | 5% |
| Rb–Cl | 3.634 | 1 | 0.0111 | 0.0281 | 0.0539 | 0.0802 | 0.1198 | 0.1596 | 3% |
| Rb–Cl | 3.665 | 1 | 0.0116 | 0.0303 | 0.0581 | 0.0865 | 0.1294 | 0.1723 | 0% |
| Rb–Cl | 3.672 | 1 | 0.0111 | 0.0282 | 0.0540 | 0.0804 | 0.1201 | 0.1600 | −2% |
| Rb–Cl | 3.679 | 1 | 0.0110 | 0.0278 | 0.0532 | 0.0792 | 0.1183 | 0.1575 | −2% |
| Rb–Cl | 3.679 | 1 | 0.0113 | 0.0292 | 0.0561 | 0.0835 | 0.1248 | 0.1662 | −2% |
| Rb–Cl | 3.691 | 1 | 0.0110 | 0.0275 | 0.0526 | 0.0783 | 0.1170 | 0.1557 | −2% |
| Rb–Cl | 3.698 | 1 | 0.0115 | 0.0300 | 0.0577 | 0.0859 | 0.1283 | 0.1709 | −5% |
| Rb–Cl | 3.749 | 1 | 0.0119 | 0.0319 | 0.0614 | 0.0914 | 0.1367 | 0.1821 | −8% |
| Rb–Cl | 3.760 | 1 | 0.0125 | 0.0341 | 0.0658 | 0.0980 | 0.1466 | 0.1953 | −10% |
| Rb–Cl | 3.763 | 1 | 0.0125 | 0.0339 | 0.0654 | 0.0975 | 0.1458 | 0.1942 | −9% |
| Sr–Cl | 2.819 | 1 | 0.0031 | 0.0037 | 0.0054 | 0.0075 | 0.0108 | 0.0142 | 79% |
| Sr–Cl | 2.820 | 1 | 0.0031 | 0.0037 | 0.0054 | 0.0075 | 0.0109 | 0.0143 | 78% |
| Sr–Cl | 2.824 | 1 | 0.0031 | 0.0037 | 0.0055 | 0.0076 | 0.0109 | 0.0144 | 74% |
| Sr–Cl | 2.825 | 1 | 0.0032 | 0.0038 | 0.0056 | 0.0078 | 0.0113 | 0.0149 | 77% |
| Sr–Cl | 2.825 | 1 | 0.0032 | 0.0038 | 0.0057 | 0.0079 | 0.0114 | 0.0150 | 78% |
| Sr–Cl | 2.825 | 1 | 0.0032 | 0.0038 | 0.0055 | 0.0077 | 0.0111 | 0.0145 | 76% |
| Sr–Cl | 2.826 | 1 | 0.0032 | 0.0037 | 0.0055 | 0.0076 | 0.0110 | 0.0145 | 73% |
| Sr–Cl | 2.831 | 1 | 0.0032 | 0.0038 | 0.0056 | 0.0078 | 0.0113 | 0.0149 | 75% |
| Sr–Cl | 2.832 | 1 | 0.0032 | 0.0039 | 0.0057 | 0.0080 | 0.0116 | 0.0152 | 78% |
| Sr–Cl | 2.833 | 1 | 0.0032 | 0.0039 | 0.0058 | 0.0081 | 0.0117 | 0.0154 | 77% |
| Sr–Cl | 2.834 | 1 | 0.0033 | 0.0039 | 0.0058 | 0.0081 | 0.0118 | 0.0155 | 77% |
| Sr–Cl | 2.835 | 1 | 0.0033 | 0.0039 | 0.0058 | 0.0081 | 0.0118 | 0.0155 | 77% |
| Sr–Cl | 2.840 | 1 | 0.0033 | 0.0039 | 0.0059 | 0.0082 | 0.0119 | 0.0156 | 72% |
| Sr–Cl | 2.840 | 1 | 0.0033 | 0.0040 | 0.0060 | 0.0083 | 0.0120 | 0.0158 | 75% |
| Sr–Cl | 2.842 | 1 | 0.0033 | 0.0040 | 0.0060 | 0.0083 | 0.0120 | 0.0158 | 73% |
| Sr–Cl | 2.842 | 1 | 0.0033 | 0.0040 | 0.0060 | 0.0084 | 0.0121 | 0.0159 | 74% |
| Sr–Cl | 2.843 | 1 | 0.0033 | 0.0040 | 0.0059 | 0.0082 | 0.0119 | 0.0157 | 71% |
| Sr–Cl | 2.848 | 1 | 0.0033 | 0.0041 | 0.0061 | 0.0085 | 0.0124 | 0.0163 | 72% |
| Sr–Cl | 2.848 | 1 | 0.0034 | 0.0041 | 0.0061 | 0.0086 | 0.0124 | 0.0164 | 74% |
| Sr–Cl | 2.848 | 1 | 0.0034 | 0.0041 | 0.0061 | 0.0086 | 0.0124 | 0.0164 | 74% |
| Sr–Cl | 2.849 | 1 | 0.0034 | 0.0041 | 0.0062 | 0.0087 | 0.0126 | 0.0166 | 75% |
| Sr–Cl | 2.850 | 1 | 0.0033 | 0.0040 | 0.0061 | 0.0085 | 0.0123 | 0.0162 | 72% |
| Sr–Cl | 2.853 | 1 | 0.0034 | 0.0041 | 0.0062 | 0.0087 | 0.0126 | 0.0166 | 71% |
| Sr–Cl | 2.856 | 1 | 0.0034 | 0.0042 | 0.0064 | 0.0089 | 0.0130 | 0.0171 | 75% |
| Cd–Cl | 2.585 | 1 | 0.0031 | 0.0038 | 0.0057 | 0.0080 | 0.0116 | 0.0153 | 75% |
| Cd–Cl | 2.587 | 1 | 0.0031 | 0.0038 | 0.0058 | 0.0081 | 0.0117 | 0.0155 | 74% |
| Cd–Cl | 2.590 | 1 | 0.0031 | 0.0039 | 0.0059 | 0.0082 | 0.0119 | 0.0157 | 74% |
| Cd–Cl | 2.594 | 1 | 0.0032 | 0.0039 | 0.0060 | 0.0084 | 0.0122 | 0.0161 | 73% |
| Cd–Cl | 2.599 | 1 | 0.0032 | 0.0040 | 0.0061 | 0.0086 | 0.0125 | 0.0165 | 71% |
| Cd–Cl | 2.605 | 1 | 0.0032 | 0.0040 | 0.0062 | 0.0087 | 0.0127 | 0.0167 | 72% |
| Cd–Cl | 2.606 | 1 | 0.0033 | 0.0041 | 0.0063 | 0.0089 | 0.0130 | 0.0171 | 71% |
| Cd–Cl | 2.609 | 1 | 0.0033 | 0.0041 | 0.0064 | 0.0089 | 0.0130 | 0.0171 | 69% |
| Cd–Cl | 2.610 | 1 | 0.0033 | 0.0041 | 0.0064 | 0.0090 | 0.0131 | 0.0173 | 71% |
| Cd–Cl | 2.611 | 1 | 0.0033 | 0.0042 | 0.0064 | 0.0091 | 0.0132 | 0.0174 | 69% |
| Cd–Cl | 2.612 | 1 | 0.0033 | 0.0041 | 0.0064 | 0.0090 | 0.0131 | 0.0173 | 71% |
| Cd–Cl | 2.613 | 1 | 0.0033 | 0.0042 | 0.0065 | 0.0091 | 0.0133 | 0.0176 | 70% |
| Cd–Cl | 2.618 | 1 | 0.0033 | 0.0043 | 0.0066 | 0.0093 | 0.0136 | 0.0179 | 69% |
| Cd–Cl | 2.624 | 1 | 0.0034 | 0.0044 | 0.0069 | 0.0097 | 0.0141 | 0.0187 | 68% |
| Cd–Cl | 2.626 | 1 | 0.0034 | 0.0045 | 0.0070 | 0.0100 | 0.0145 | 0.0192 | 67% |
| Cd–Cl | 2.629 | 1 | 0.0034 | 0.0045 | 0.0070 | 0.0099 | 0.0145 | 0.0191 | 68% |
| Cd–Cl | 2.629 | 1 | 0.0034 | 0.0045 | 0.0070 | 0.0099 | 0.0144 | 0.0191 | 67% |
| Cd–Cl | 2.631 | 1 | 0.0034 | 0.0045 | 0.0071 | 0.0100 | 0.0146 | 0.0193 | 68% |
| Cd–Cl | 2.632 | 1 | 0.0035 | 0.0045 | 0.0071 | 0.0101 | 0.0147 | 0.0194 | 66% |
| Cd–Cl | 2.641 | 1 | 0.0035 | 0.0047 | 0.0074 | 0.0105 | 0.0154 | 0.0203 | 67% |
| Cd–Cl | 2.642 | 1 | 0.0035 | 0.0046 | 0.0074 | 0.0105 | 0.0153 | 0.0202 | 64% |
| Cd–Cl | 2.644 | 1 | 0.0035 | 0.0047 | 0.0075 | 0.0106 | 0.0156 | 0.0205 | 65% |
| Cd–Cl | 2.653 | 1 | 0.0037 | 0.0050 | 0.0080 | 0.0114 | 0.0167 | 0.0220 | 64% |
| Cd–Cl | 2.659 | 1 | 0.0037 | 0.0050 | 0.0081 | 0.0116 | 0.0169 | 0.0224 | 62% |

Where a shell is narrow, a measurement sees its thermal σ² and the static variance of its lengths added together. By kind, and split at any gap of over 0.2 Å, these are:

| Pair | Contacts in the primitive cell | Mean length (Å) | Static variance (Å²) | Thermal σ² at 20 K (Å²) | At 300 K | Range of lengths (Å) | Range of σ² at 300 K |
| --- | --- | --- | --- | --- | --- | --- | --- |
| Ca–Cl | 24 | 2.713 | 0.0004 | 0.0038 | 0.0084 | 2.685 to 2.747 | 0.0075 to 0.0100 |
| Rb–Cl | 96 | 3.420 | 0.0276 | 0.0081 | 0.0470 | 3.211 to 3.763 | 0.0206 to 0.0980 |
| Sr–Cl | 24 | 2.837 | 0.0001 | 0.0033 | 0.0082 | 2.819 to 2.856 | 0.0075 to 0.0089 |
| Cd–Cl | 24 | 2.619 | 0.0004 | 0.0033 | 0.0095 | 2.585 to 2.659 | 0.0080 to 0.0116 |

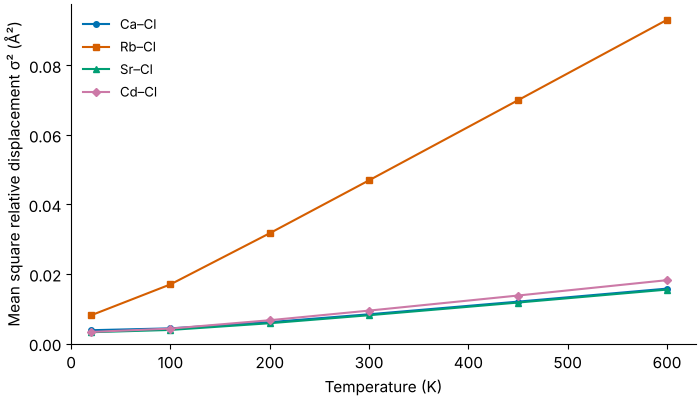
The mean σ² of each kind of near contact in ordering F1-1. A stiff bond has a small value that rises slowly.

#### Pair distribution

Every pair within 13.5 Å adds a Gaussian of variance σ² at its distance. With ρᵢⱼ(r) the pairs of two elements per Å and per atom, each counted from both of its atoms, ρ the atoms per Å³ and w an element's weight, G(r) = Σ wᵢ·wⱼ·ρᵢⱼ(r)/(⟨w⟩²·r) − 4πr·ρ. Here ρ = 1/29.444. For X-rays w is taken as the atomic number, and for neutrons it is the natural element's scattering length in pymatgen's table. At 300 K, in 1/Å²:

| r (Å) | X-rays | neutrons |
| --- | --- | --- |
| 1.20 | −0.51 | −0.51 |
| 1.30 | −0.55 | −0.55 |
| 1.40 | −0.60 | −0.60 |
| 1.50 | −0.64 | −0.64 |
| 1.60 | −0.68 | −0.68 |
| 1.70 | −0.73 | −0.73 |
| 1.80 | −0.77 | −0.77 |
| 1.90 | −0.81 | −0.81 |
| 2.00 | −0.85 | −0.85 |
| 2.10 | −0.90 | −0.90 |
| 2.20 | −0.94 | −0.94 |
| 2.30 | −0.97 | −0.98 |
| 2.40 | −0.87 | −0.94 |
| 2.50 | −0.15 | −0.57 |
| 2.60 | 0.94 | 0.19 |
| 2.70 | 1.12 | 0.66 |
| 2.80 | 0.79 | 0.63 |
| 2.90 | 0.03 | −0.05 |
| 3.00 | −0.59 | −0.63 |
| 3.10 | −0.34 | −0.38 |
| 3.20 | 0.14 | 0.10 |
| 3.30 | 0.31 | 0.32 |
| 3.40 | 0.14 | 0.33 |
| 3.50 | −0.05 | 0.55 |
| 3.60 | −0.04 | 1.14 |
| 3.70 | 0.04 | 1.75 |
| 3.80 | 0.02 | 1.93 |
| 3.90 | −0.09 | 1.60 |
| 4.00 | −0.14 | 1.02 |
| 4.10 | −0.01 | 0.46 |
| 4.20 | 0.25 | 0.06 |
| 4.30 | 0.45 | −0.20 |
| 4.40 | 0.49 | −0.39 |
| 4.50 | 0.36 | −0.55 |
| 4.60 | 0.12 | −0.74 |
| 4.70 | −0.15 | −0.93 |
| 4.80 | −0.36 | −1.09 |
| 4.90 | −0.42 | −1.17 |
| 5.00 | −0.26 | −1.10 |
| 5.10 | 0.25 | −0.81 |
| 5.20 | 0.96 | −0.39 |
| 5.30 | 1.29 | −0.07 |
| 5.40 | 0.97 | −0.01 |
| 5.50 | 0.38 | −0.13 |
| 5.60 | −0.08 | −0.24 |
| 5.70 | −0.45 | −0.34 |
| 5.80 | −0.74 | −0.44 |
| 5.90 | −0.78 | −0.31 |
| 6.00 | −0.53 | 0.10 |
| 6.10 | −0.09 | 0.63 |
| 6.20 | 0.33 | 1.07 |
| 6.30 | 0.56 | 1.27 |
| 6.40 | 0.49 | 1.19 |
| 6.50 | 0.19 | 0.86 |
| 6.60 | −0.22 | 0.42 |
| 6.70 | −0.62 | −0.05 |
| 6.80 | −0.94 | −0.46 |
| 6.90 | −1.11 | −0.72 |
| 7.00 | −1.10 | −0.78 |
| 7.10 | −0.87 | −0.60 |
| 7.20 | −0.43 | −0.19 |
| 7.30 | 0.15 | 0.31 |
| 7.40 | 0.60 | 0.73 |
| 7.50 | 0.71 | 0.94 |
| 7.60 | 0.48 | 0.95 |
| 7.70 | 0.20 | 0.85 |
| 7.80 | 0.10 | 0.72 |
| 7.90 | 0.09 | 0.48 |
| 8.00 | 0.01 | 0.08 |

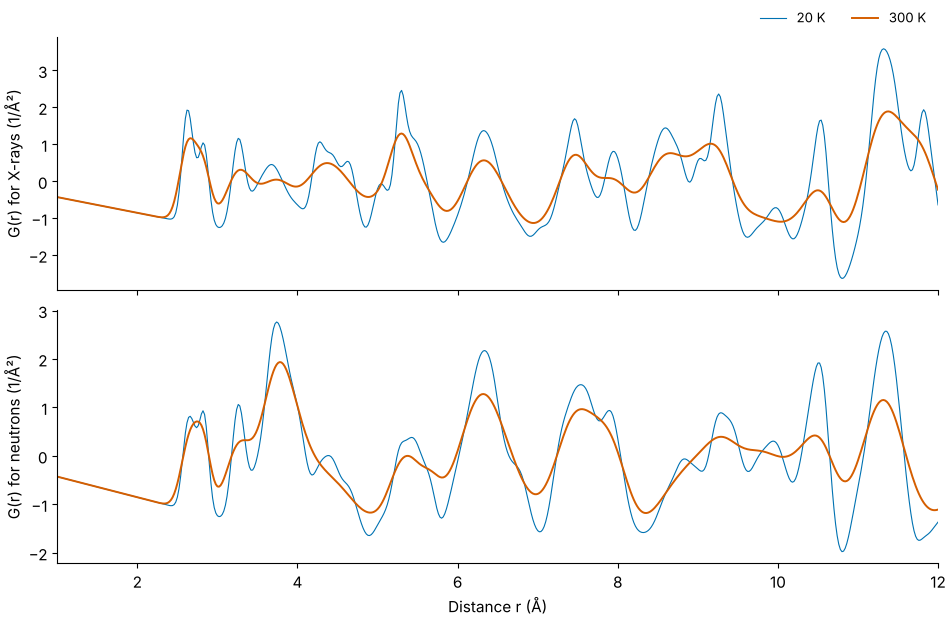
The reduced pair distribution function of ordering F1-1 at 20 and 300 K, weighted for X-rays and for neutrons. The peaks' widths come from harmonic vibration alone, with no instrument's blur.

#### Kinetic energies and isotopes

An atom's kinetic energy K is half of its share of every mode's energy, and its mean force constant is its mass times its mean square angular frequency. K exceeds the classical 3kT/2 by an amount that, when hot, goes as the force constant over the mass, so among one element's sites the stiffest draws the heavy isotopes most. Modes too soft to count elsewhere are given their classical energy here. For a nominal isotope one unit heavier than the element's mean mass m, whether or not it has one, ln β = (K/kT − 3/2)/(m + 1), to first order in the mass. For the first site below at 300 K that is (40.536/25.852 − 1.5)/(35.45 + 1) = 1.87×10⁻³. Between two phases at equilibrium the difference of their 1000 ln β is the vibrational part of the fractionation, per thousand. In the heaviest elements the nucleus's size matters more.

| Element | Atoms | Nearest neighbour (Å) | K at 20 K (meV) | K at 300 K | K at 600 K | Force constant (N/m) | 1000 ln β at 300 K | At 600 K |
| --- | --- | --- | --- | --- | --- | --- | --- | --- |
| Cl | 1 | 2.704 | 12.781 | 40.536 | 78.447 | 50 | 1.87 | 0.47 |
| Cl | 1 | 2.610 | 13.002 | 40.540 | 78.448 | 50 | 1.87 | 0.47 |
| Cl | 1 | 2.609 | 12.758 | 40.496 | 78.426 | 49 | 1.82 | 0.46 |
| Cl | 1 | 2.700 | 13.218 | 40.635 | 78.498 | 53 | 1.97 | 0.50 |
| Cl | 1 | 2.641 | 12.698 | 40.460 | 78.407 | 48 | 1.79 | 0.45 |
| Cl | 1 | 2.587 | 13.646 | 40.714 | 78.537 | 55 | 2.05 | 0.52 |
| Cl | 1 | 2.685 | 12.949 | 40.610 | 78.485 | 52 | 1.94 | 0.49 |
| Cl | 1 | 2.585 | 13.496 | 40.689 | 78.524 | 55 | 2.03 | 0.51 |
| Cl | 1 | 2.611 | 12.783 | 40.502 | 78.429 | 49 | 1.83 | 0.46 |
| Cl | 1 | 2.716 | 12.639 | 40.482 | 78.419 | 49 | 1.81 | 0.46 |
| Cl | 1 | 2.697 | 13.281 | 40.646 | 78.503 | 53 | 1.98 | 0.50 |
| Cl | 1 | 2.659 | 12.576 | 40.383 | 78.367 | 46 | 1.70 | 0.43 |
| Cl | 1 | 2.632 | 12.816 | 40.465 | 78.409 | 48 | 1.79 | 0.45 |
| Cl | 1 | 2.715 | 12.575 | 40.476 | 78.416 | 49 | 1.80 | 0.46 |
| Cl | 1 | 2.707 | 12.753 | 40.518 | 78.438 | 50 | 1.85 | 0.47 |
| Cl | 1 | 2.590 | 13.328 | 40.641 | 78.500 | 53 | 1.98 | 0.50 |
| Cl | 1 | 2.626 | 12.896 | 40.477 | 78.416 | 48 | 1.80 | 0.46 |
| Cl | 1 | 2.689 | 13.074 | 40.619 | 78.489 | 53 | 1.95 | 0.50 |
| Cl | 1 | 2.653 | 12.434 | 40.356 | 78.354 | 45 | 1.67 | 0.42 |
| Cl | 1 | 2.629 | 13.144 | 40.544 | 78.450 | 50 | 1.87 | 0.47 |
| Cl | 1 | 2.712 | 12.797 | 40.501 | 78.429 | 49 | 1.83 | 0.46 |
| Cl | 1 | 2.599 | 13.026 | 40.554 | 78.455 | 51 | 1.88 | 0.48 |
| Cl | 1 | 2.605 | 13.183 | 40.599 | 78.478 | 52 | 1.93 | 0.49 |
| Cl | 1 | 2.689 | 12.908 | 40.594 | 78.477 | 52 | 1.93 | 0.49 |
| Cl | 1 | 2.644 | 12.533 | 40.430 | 78.392 | 47 | 1.75 | 0.44 |
| Cl | 1 | 2.606 | 12.813 | 40.510 | 78.433 | 49 | 1.84 | 0.47 |
| Cl | 1 | 2.629 | 12.715 | 40.455 | 78.404 | 48 | 1.78 | 0.45 |
| Cl | 1 | 2.612 | 13.235 | 40.598 | 78.477 | 52 | 1.93 | 0.49 |
| Cl | 1 | 2.691 | 12.673 | 40.547 | 78.453 | 51 | 1.88 | 0.48 |
| Cl | 1 | 2.631 | 12.968 | 40.513 | 78.434 | 50 | 1.84 | 0.47 |
| Cl | 1 | 2.624 | 12.820 | 40.501 | 78.428 | 49 | 1.83 | 0.46 |
| Cl | 1 | 2.690 | 13.060 | 40.617 | 78.489 | 53 | 1.95 | 0.49 |
| Cl | 1 | 2.618 | 12.702 | 40.480 | 78.417 | 49 | 1.81 | 0.46 |
| Cl | 1 | 2.613 | 12.762 | 40.501 | 78.428 | 49 | 1.83 | 0.46 |
| Cl | 1 | 2.594 | 13.259 | 40.622 | 78.490 | 53 | 1.96 | 0.50 |
| Cl | 1 | 2.642 | 12.612 | 40.441 | 78.397 | 47 | 1.76 | 0.45 |
| Ca | 1 | 2.685 | 18.725 | 42.127 | 79.260 | 109 | 3.15 | 0.80 |
| Ca | 1 | 2.700 | 18.009 | 41.845 | 79.114 | 100 | 2.89 | 0.73 |
| Ca | 1 | 2.697 | 18.028 | 41.856 | 79.120 | 100 | 2.90 | 0.74 |
| Ca | 1 | 2.689 | 18.690 | 42.111 | 79.252 | 108 | 3.14 | 0.80 |
| Rb | 1 | 3.253 | 6.353 | 39.167 | 77.751 | 26 | 0.17 | 0.04 |
| Rb | 1 | 3.233 | 6.504 | 39.186 | 77.761 | 28 | 0.18 | 0.05 |
| Rb | 1 | 3.211 | 6.491 | 39.187 | 77.761 | 28 | 0.18 | 0.05 |
| Rb | 1 | 3.241 | 6.315 | 39.169 | 77.752 | 27 | 0.17 | 0.04 |
| Rb | 1 | 3.218 | 6.486 | 39.189 | 77.762 | 28 | 0.18 | 0.05 |
| Rb | 1 | 3.251 | 6.377 | 39.171 | 77.753 | 27 | 0.18 | 0.04 |
| Rb | 1 | 3.239 | 6.520 | 39.192 | 77.764 | 28 | 0.19 | 0.05 |
| Rb | 1 | 3.227 | 6.605 | 39.197 | 77.766 | 28 | 0.19 | 0.05 |
| Rb | 1 | 3.227 | 6.450 | 39.181 | 77.758 | 27 | 0.18 | 0.05 |
| Rb | 1 | 3.258 | 6.389 | 39.174 | 77.754 | 27 | 0.18 | 0.04 |
| Rb | 1 | 3.255 | 6.316 | 39.163 | 77.749 | 26 | 0.17 | 0.04 |
| Rb | 1 | 3.257 | 6.453 | 39.182 | 77.759 | 28 | 0.18 | 0.05 |
| Sr | 1 | 2.819 | 12.041 | 40.278 | 78.314 | 106 | 0.65 | 0.17 |
| Sr | 1 | 2.820 | 12.020 | 40.273 | 78.311 | 105 | 0.65 | 0.16 |
| Sr | 1 | 2.825 | 11.989 | 40.256 | 78.303 | 104 | 0.65 | 0.16 |
| Sr | 1 | 2.825 | 12.025 | 40.265 | 78.307 | 105 | 0.65 | 0.16 |
| Cd | 1 | 2.587 | 9.766 | 39.785 | 78.064 | 91 | 0.34 | 0.09 |
| Cd | 1 | 2.585 | 9.731 | 39.777 | 78.060 | 90 | 0.34 | 0.09 |
| Cd | 1 | 2.609 | 9.755 | 39.776 | 78.059 | 90 | 0.34 | 0.09 |
| Cd | 1 | 2.599 | 9.747 | 39.776 | 78.059 | 90 | 0.34 | 0.09 |

### Ordering F1-149

The phonons are the learned potential's, from a supercell of 240 atoms and a mesh of 8×6×6 wave vectors. Distances are those of its static structure, with no thermal expansion.

#### Near contacts

Each row is a set of contacts that symmetry makes equal, in the first shell of its two elements. Two elements are listed if their shortest distance is within 1.25 times the larger of their nearest-neighbour distances. A shell ends at the widest gap in their distances that begins within 1.35 times the shortest. σ² is in Å². The last column is the share of the two atoms' separate motion at 300 K that their moving together removes.

| Pair | Length (Å) | In the primitive cell | σ² at 20 K | σ² at 100 K | σ² at 200 K | σ² at 300 K | σ² at 450 K | σ² at 600 K | Correlation |
| --- | --- | --- | --- | --- | --- | --- | --- | --- | --- |
| Ca–Cl | 2.671 | 1 | 0.0035 | 0.0039 | 0.0053 | 0.0071 | 0.0100 | 0.0131 | 77% |
| Ca–Cl | 2.674 | 1 | 0.0035 | 0.0039 | 0.0053 | 0.0072 | 0.0102 | 0.0133 | 79% |
| Ca–Cl | 2.681 | 1 | 0.0036 | 0.0040 | 0.0055 | 0.0074 | 0.0105 | 0.0137 | 75% |
| Ca–Cl | 2.682 | 1 | 0.0036 | 0.0040 | 0.0055 | 0.0074 | 0.0105 | 0.0137 | 79% |
| Ca–Cl | 2.686 | 1 | 0.0036 | 0.0040 | 0.0056 | 0.0075 | 0.0107 | 0.0140 | 74% |
| Ca–Cl | 2.686 | 1 | 0.0036 | 0.0040 | 0.0055 | 0.0074 | 0.0106 | 0.0138 | 76% |
| Ca–Cl | 2.689 | 1 | 0.0036 | 0.0041 | 0.0056 | 0.0076 | 0.0108 | 0.0141 | 77% |
| Ca–Cl | 2.690 | 1 | 0.0036 | 0.0041 | 0.0056 | 0.0075 | 0.0107 | 0.0140 | 76% |
| Ca–Cl | 2.691 | 1 | 0.0037 | 0.0041 | 0.0057 | 0.0077 | 0.0110 | 0.0144 | 78% |
| Ca–Cl | 2.692 | 1 | 0.0036 | 0.0041 | 0.0057 | 0.0077 | 0.0109 | 0.0143 | 78% |
| Ca–Cl | 2.695 | 1 | 0.0037 | 0.0041 | 0.0057 | 0.0077 | 0.0110 | 0.0143 | 75% |
| Ca–Cl | 2.696 | 1 | 0.0037 | 0.0042 | 0.0058 | 0.0079 | 0.0112 | 0.0147 | 74% |
| Ca–Cl | 2.699 | 1 | 0.0037 | 0.0042 | 0.0058 | 0.0079 | 0.0112 | 0.0147 | 72% |
| Ca–Cl | 2.703 | 1 | 0.0037 | 0.0042 | 0.0059 | 0.0080 | 0.0115 | 0.0150 | 74% |
| Ca–Cl | 2.705 | 1 | 0.0038 | 0.0043 | 0.0060 | 0.0082 | 0.0117 | 0.0153 | 73% |
| Ca–Cl | 2.721 | 1 | 0.0039 | 0.0044 | 0.0062 | 0.0085 | 0.0122 | 0.0160 | 69% |
| Ca–Cl | 2.723 | 1 | 0.0039 | 0.0045 | 0.0063 | 0.0086 | 0.0124 | 0.0162 | 70% |
| Ca–Cl | 2.727 | 1 | 0.0040 | 0.0046 | 0.0066 | 0.0091 | 0.0130 | 0.0171 | 72% |
| Ca–Cl | 2.735 | 1 | 0.0040 | 0.0046 | 0.0065 | 0.0090 | 0.0129 | 0.0169 | 69% |
| Ca–Cl | 2.740 | 1 | 0.0041 | 0.0048 | 0.0069 | 0.0095 | 0.0137 | 0.0180 | 72% |
| Ca–Cl | 2.751 | 1 | 0.0043 | 0.0050 | 0.0074 | 0.0103 | 0.0148 | 0.0195 | 68% |
| Ca–Cl | 2.754 | 1 | 0.0043 | 0.0051 | 0.0075 | 0.0103 | 0.0149 | 0.0196 | 66% |
| Ca–Cl | 2.757 | 1 | 0.0043 | 0.0051 | 0.0076 | 0.0105 | 0.0151 | 0.0199 | 67% |
| Ca–Cl | 2.772 | 1 | 0.0044 | 0.0053 | 0.0079 | 0.0110 | 0.0159 | 0.0210 | 65% |
| Rb–Cl | 3.198 | 1 | 0.0055 | 0.0082 | 0.0141 | 0.0205 | 0.0304 | 0.0403 | 75% |
| Rb–Cl | 3.202 | 1 | 0.0055 | 0.0082 | 0.0142 | 0.0207 | 0.0306 | 0.0405 | 74% |
| Rb–Cl | 3.210 | 1 | 0.0054 | 0.0080 | 0.0137 | 0.0199 | 0.0294 | 0.0390 | 67% |
| Rb–Cl | 3.211 | 1 | 0.0054 | 0.0080 | 0.0138 | 0.0200 | 0.0296 | 0.0393 | 71% |
| Rb–Cl | 3.219 | 1 | 0.0054 | 0.0081 | 0.0139 | 0.0202 | 0.0298 | 0.0396 | 64% |
| Rb–Cl | 3.230 | 1 | 0.0055 | 0.0084 | 0.0146 | 0.0212 | 0.0314 | 0.0417 | 66% |
| Rb–Cl | 3.230 | 1 | 0.0056 | 0.0085 | 0.0148 | 0.0216 | 0.0319 | 0.0424 | 65% |
| Rb–Cl | 3.232 | 1 | 0.0057 | 0.0088 | 0.0154 | 0.0225 | 0.0333 | 0.0441 | 68% |
| Rb–Cl | 3.244 | 1 | 0.0058 | 0.0090 | 0.0158 | 0.0231 | 0.0342 | 0.0454 | 65% |
| Rb–Cl | 3.245 | 1 | 0.0060 | 0.0096 | 0.0168 | 0.0246 | 0.0365 | 0.0484 | 71% |
| Rb–Cl | 3.247 | 1 | 0.0060 | 0.0095 | 0.0167 | 0.0244 | 0.0362 | 0.0480 | 69% |
| Rb–Cl | 3.248 | 1 | 0.0057 | 0.0089 | 0.0155 | 0.0227 | 0.0335 | 0.0445 | 62% |
| Rb–Cl | 3.248 | 1 | 0.0058 | 0.0089 | 0.0155 | 0.0226 | 0.0335 | 0.0445 | 62% |
| Rb–Cl | 3.250 | 1 | 0.0057 | 0.0089 | 0.0156 | 0.0227 | 0.0336 | 0.0445 | 67% |
| Rb–Cl | 3.250 | 1 | 0.0060 | 0.0096 | 0.0169 | 0.0246 | 0.0365 | 0.0484 | 68% |
| Rb–Cl | 3.250 | 1 | 0.0059 | 0.0093 | 0.0162 | 0.0237 | 0.0351 | 0.0466 | 62% |
| Rb–Cl | 3.250 | 1 | 0.0058 | 0.0090 | 0.0158 | 0.0231 | 0.0342 | 0.0454 | 63% |
| Rb–Cl | 3.252 | 1 | 0.0059 | 0.0096 | 0.0168 | 0.0246 | 0.0364 | 0.0484 | 68% |
| Rb–Cl | 3.254 | 1 | 0.0058 | 0.0091 | 0.0159 | 0.0232 | 0.0344 | 0.0456 | 64% |
| Rb–Cl | 3.257 | 1 | 0.0060 | 0.0096 | 0.0169 | 0.0247 | 0.0366 | 0.0486 | 66% |
| Rb–Cl | 3.257 | 1 | 0.0059 | 0.0096 | 0.0169 | 0.0246 | 0.0365 | 0.0485 | 66% |
| Rb–Cl | 3.261 | 1 | 0.0059 | 0.0094 | 0.0166 | 0.0243 | 0.0360 | 0.0477 | 63% |
| Rb–Cl | 3.261 | 1 | 0.0059 | 0.0094 | 0.0164 | 0.0240 | 0.0355 | 0.0472 | 60% |
| Rb–Cl | 3.262 | 1 | 0.0061 | 0.0099 | 0.0176 | 0.0257 | 0.0381 | 0.0506 | 67% |
| Rb–Cl | 3.262 | 1 | 0.0059 | 0.0094 | 0.0165 | 0.0241 | 0.0356 | 0.0473 | 60% |
| Rb–Cl | 3.262 | 1 | 0.0061 | 0.0097 | 0.0171 | 0.0250 | 0.0370 | 0.0492 | 62% |
| Rb–Cl | 3.264 | 1 | 0.0060 | 0.0096 | 0.0170 | 0.0248 | 0.0368 | 0.0489 | 66% |
| Rb–Cl | 3.268 | 1 | 0.0061 | 0.0098 | 0.0174 | 0.0254 | 0.0377 | 0.0500 | 62% |
| Rb–Cl | 3.269 | 1 | 0.0061 | 0.0098 | 0.0174 | 0.0255 | 0.0378 | 0.0501 | 64% |
| Rb–Cl | 3.269 | 1 | 0.0058 | 0.0092 | 0.0161 | 0.0235 | 0.0349 | 0.0463 | 62% |
| Rb–Cl | 3.270 | 1 | 0.0063 | 0.0103 | 0.0184 | 0.0269 | 0.0400 | 0.0531 | 64% |
| Rb–Cl | 3.273 | 1 | 0.0061 | 0.0099 | 0.0175 | 0.0256 | 0.0380 | 0.0505 | 64% |
| Rb–Cl | 3.274 | 1 | 0.0059 | 0.0094 | 0.0166 | 0.0242 | 0.0359 | 0.0476 | 59% |
| Rb–Cl | 3.275 | 1 | 0.0063 | 0.0104 | 0.0185 | 0.0271 | 0.0402 | 0.0534 | 67% |
| Rb–Cl | 3.276 | 1 | 0.0063 | 0.0103 | 0.0182 | 0.0267 | 0.0396 | 0.0526 | 59% |
| Rb–Cl | 3.281 | 1 | 0.0063 | 0.0103 | 0.0184 | 0.0269 | 0.0399 | 0.0530 | 63% |
| Rb–Cl | 3.288 | 1 | 0.0065 | 0.0111 | 0.0199 | 0.0292 | 0.0433 | 0.0576 | 68% |
| Rb–Cl | 3.293 | 1 | 0.0066 | 0.0112 | 0.0201 | 0.0295 | 0.0438 | 0.0582 | 62% |
| Rb–Cl | 3.297 | 1 | 0.0063 | 0.0108 | 0.0193 | 0.0283 | 0.0421 | 0.0559 | 61% |
| Rb–Cl | 3.302 | 1 | 0.0064 | 0.0109 | 0.0195 | 0.0287 | 0.0425 | 0.0565 | 60% |
| Rb–Cl | 3.309 | 1 | 0.0067 | 0.0115 | 0.0207 | 0.0304 | 0.0451 | 0.0600 | 62% |
| Rb–Cl | 3.311 | 1 | 0.0064 | 0.0108 | 0.0194 | 0.0285 | 0.0422 | 0.0561 | 57% |
| Rb–Cl | 3.322 | 1 | 0.0066 | 0.0113 | 0.0203 | 0.0298 | 0.0442 | 0.0588 | 59% |
| Rb–Cl | 3.325 | 1 | 0.0071 | 0.0127 | 0.0231 | 0.0339 | 0.0504 | 0.0670 | 55% |
| Rb–Cl | 3.328 | 1 | 0.0070 | 0.0126 | 0.0229 | 0.0338 | 0.0502 | 0.0667 | 62% |
| Rb–Cl | 3.328 | 1 | 0.0065 | 0.0112 | 0.0200 | 0.0294 | 0.0437 | 0.0580 | 53% |
| Rb–Cl | 3.351 | 1 | 0.0074 | 0.0135 | 0.0247 | 0.0364 | 0.0541 | 0.0719 | 51% |
| Rb–Cl | 3.362 | 1 | 0.0077 | 0.0144 | 0.0266 | 0.0392 | 0.0583 | 0.0775 | 57% |
| Rb–Cl | 3.416 | 1 | 0.0083 | 0.0167 | 0.0310 | 0.0458 | 0.0683 | 0.0908 | 42% |
| Rb–Cl | 3.419 | 1 | 0.0086 | 0.0177 | 0.0331 | 0.0490 | 0.0730 | 0.0971 | 45% |
| Rb–Cl | 3.421 | 1 | 0.0083 | 0.0167 | 0.0311 | 0.0460 | 0.0685 | 0.0912 | 43% |
| Rb–Cl | 3.434 | 1 | 0.0079 | 0.0153 | 0.0284 | 0.0419 | 0.0624 | 0.0829 | 36% |
| Rb–Cl | 3.443 | 1 | 0.0077 | 0.0149 | 0.0275 | 0.0406 | 0.0604 | 0.0803 | 34% |
| Rb–Cl | 3.446 | 1 | 0.0076 | 0.0147 | 0.0272 | 0.0401 | 0.0597 | 0.0793 | 33% |
| Rb–Cl | 3.448 | 1 | 0.0084 | 0.0175 | 0.0326 | 0.0483 | 0.0720 | 0.0958 | 36% |
| Rb–Cl | 3.458 | 1 | 0.0091 | 0.0196 | 0.0369 | 0.0547 | 0.0816 | 0.1086 | 37% |
| Rb–Cl | 3.460 | 1 | 0.0085 | 0.0179 | 0.0335 | 0.0496 | 0.0739 | 0.0983 | 36% |
| Rb–Cl | 3.469 | 1 | 0.0086 | 0.0184 | 0.0345 | 0.0511 | 0.0762 | 0.1013 | 34% |
| Rb–Cl | 3.479 | 1 | 0.0086 | 0.0179 | 0.0335 | 0.0495 | 0.0739 | 0.0983 | 29% |
| Rb–Cl | 3.481 | 1 | 0.0082 | 0.0171 | 0.0319 | 0.0471 | 0.0702 | 0.0934 | 27% |
| Rb–Cl | 3.485 | 1 | 0.0095 | 0.0209 | 0.0394 | 0.0585 | 0.0873 | 0.1161 | 31% |
| Rb–Cl | 3.486 | 1 | 0.0097 | 0.0220 | 0.0417 | 0.0618 | 0.0923 | 0.1229 | 30% |
| Rb–Cl | 3.492 | 1 | 0.0099 | 0.0224 | 0.0424 | 0.0629 | 0.0939 | 0.1249 | 32% |
| Rb–Cl | 3.496 | 1 | 0.0104 | 0.0247 | 0.0470 | 0.0698 | 0.1043 | 0.1388 | 28% |
| Rb–Cl | 3.500 | 1 | 0.0092 | 0.0202 | 0.0380 | 0.0563 | 0.0841 | 0.1119 | 26% |
| Rb–Cl | 3.510 | 1 | 0.0107 | 0.0259 | 0.0495 | 0.0736 | 0.1099 | 0.1463 | 25% |
| Rb–Cl | 3.511 | 1 | 0.0108 | 0.0264 | 0.0503 | 0.0748 | 0.1118 | 0.1489 | 26% |
| Rb–Cl | 3.514 | 1 | 0.0086 | 0.0184 | 0.0345 | 0.0511 | 0.0762 | 0.1013 | 22% |
| Rb–Cl | 3.515 | 1 | 0.0091 | 0.0198 | 0.0373 | 0.0553 | 0.0825 | 0.1098 | 23% |
| Rb–Cl | 3.534 | 1 | 0.0101 | 0.0238 | 0.0452 | 0.0671 | 0.1003 | 0.1335 | 21% |
| Rb–Cl | 3.550 | 1 | 0.0112 | 0.0282 | 0.0541 | 0.0804 | 0.1202 | 0.1601 | 17% |
| Rb–Cl | 3.553 | 1 | 0.0099 | 0.0233 | 0.0442 | 0.0657 | 0.0980 | 0.1305 | 17% |
| Rb–Cl | 3.553 | 1 | 0.0091 | 0.0202 | 0.0381 | 0.0565 | 0.0843 | 0.1121 | 19% |
| Rb–Cl | 3.559 | 1 | 0.0093 | 0.0208 | 0.0392 | 0.0582 | 0.0868 | 0.1155 | 16% |
| Rb–Cl | 3.583 | 1 | 0.0105 | 0.0252 | 0.0480 | 0.0714 | 0.1066 | 0.1420 | 12% |
| Rb–Cl | 3.589 | 1 | 0.0106 | 0.0265 | 0.0507 | 0.0754 | 0.1126 | 0.1500 | 12% |
| Rb–Cl | 3.595 | 1 | 0.0119 | 0.0309 | 0.0594 | 0.0884 | 0.1322 | 0.1761 | 8% |
| Rb–Cl | 3.597 | 1 | 0.0120 | 0.0315 | 0.0607 | 0.0904 | 0.1352 | 0.1801 | 8% |
| Rb–Cl | 3.603 | 1 | 0.0119 | 0.0312 | 0.0601 | 0.0895 | 0.1338 | 0.1782 | 7% |
| Rb–Cl | 3.604 | 1 | 0.0104 | 0.0248 | 0.0472 | 0.0701 | 0.1047 | 0.1394 | 9% |
| Rb–Cl | 3.630 | 1 | 0.0115 | 0.0297 | 0.0570 | 0.0848 | 0.1267 | 0.1688 | 5% |
| Rb–Cl | 3.642 | 1 | 0.0107 | 0.0271 | 0.0519 | 0.0772 | 0.1153 | 0.1535 | 3% |
| Rb–Cl | 3.664 | 1 | 0.0107 | 0.0266 | 0.0509 | 0.0757 | 0.1131 | 0.1506 | 4% |
| Rb–Cl | 3.667 | 1 | 0.0114 | 0.0292 | 0.0561 | 0.0835 | 0.1247 | 0.1661 | 3% |
| Rb–Cl | 3.667 | 1 | 0.0107 | 0.0268 | 0.0513 | 0.0762 | 0.1139 | 0.1517 | 5% |
| Rb–Cl | 3.671 | 1 | 0.0121 | 0.0322 | 0.0620 | 0.0924 | 0.1382 | 0.1840 | 2% |
| Rb–Cl | 3.674 | 1 | 0.0124 | 0.0331 | 0.0639 | 0.0952 | 0.1424 | 0.1896 | −2% |
| Rb–Cl | 3.684 | 1 | 0.0112 | 0.0289 | 0.0554 | 0.0825 | 0.1233 | 0.1641 | 1% |
| Rb–Cl | 3.688 | 1 | 0.0143 | 0.0414 | 0.0804 | 0.1199 | 0.1794 | 0.2390 | −5% |
| Rb–Cl | 3.730 | 1 | 0.0122 | 0.0328 | 0.0633 | 0.0943 | 0.1409 | 0.1877 | −6% |
| Rb–Cl | 3.760 | 1 | 0.0127 | 0.0348 | 0.0673 | 0.1003 | 0.1501 | 0.1999 | −6% |
| Rb–Cl | 3.779 | 1 | 0.0134 | 0.0381 | 0.0739 | 0.1102 | 0.1648 | 0.2195 | −13% |
| Rb–Cl | 3.801 | 1 | 0.0132 | 0.0372 | 0.0720 | 0.1073 | 0.1605 | 0.2138 | −12% |
| Rb–Cl | 3.808 | 1 | 0.0138 | 0.0400 | 0.0776 | 0.1158 | 0.1732 | 0.2307 | −13% |
| Rb–Cl | 3.830 | 1 | 0.0141 | 0.0410 | 0.0797 | 0.1189 | 0.1779 | 0.2370 | −16% |
| Rb–Cl | 3.853 | 1 | 0.0113 | 0.0317 | 0.0610 | 0.0908 | 0.1358 | 0.1809 | −11% |
| Rb–Cl | 3.898 | 1 | 0.0132 | 0.0380 | 0.0736 | 0.1098 | 0.1642 | 0.2187 | −17% |
| Rb–Cl | 3.962 | 1 | 0.0118 | 0.0338 | 0.0653 | 0.0972 | 0.1454 | 0.1937 | −15% |
| Rb–Cl | 3.985 | 1 | 0.0129 | 0.0384 | 0.0745 | 0.1111 | 0.1662 | 0.2214 | −20% |
| Rb–Cl | 4.027 | 1 | 0.0116 | 0.0326 | 0.0629 | 0.0936 | 0.1400 | 0.1864 | −12% |
| Rb–Cl | 4.047 | 1 | 0.0111 | 0.0304 | 0.0586 | 0.0872 | 0.1303 | 0.1735 | −11% |
| Sr–Cl | 2.807 | 1 | 0.0031 | 0.0036 | 0.0052 | 0.0072 | 0.0103 | 0.0136 | 82% |
| Sr–Cl | 2.810 | 1 | 0.0031 | 0.0036 | 0.0052 | 0.0071 | 0.0102 | 0.0134 | 77% |
| Sr–Cl | 2.812 | 1 | 0.0031 | 0.0037 | 0.0053 | 0.0074 | 0.0107 | 0.0140 | 81% |
| Sr–Cl | 2.816 | 1 | 0.0031 | 0.0036 | 0.0053 | 0.0073 | 0.0105 | 0.0139 | 77% |
| Sr–Cl | 2.819 | 1 | 0.0031 | 0.0036 | 0.0053 | 0.0073 | 0.0105 | 0.0138 | 76% |
| Sr–Cl | 2.819 | 1 | 0.0031 | 0.0037 | 0.0054 | 0.0074 | 0.0107 | 0.0140 | 77% |
| Sr–Cl | 2.820 | 1 | 0.0031 | 0.0037 | 0.0054 | 0.0074 | 0.0107 | 0.0141 | 74% |
| Sr–Cl | 2.820 | 1 | 0.0031 | 0.0037 | 0.0054 | 0.0075 | 0.0108 | 0.0142 | 81% |
| Sr–Cl | 2.827 | 1 | 0.0032 | 0.0038 | 0.0056 | 0.0077 | 0.0112 | 0.0147 | 78% |
| Sr–Cl | 2.836 | 1 | 0.0033 | 0.0039 | 0.0058 | 0.0081 | 0.0117 | 0.0154 | 73% |
| Sr–Cl | 2.836 | 1 | 0.0033 | 0.0040 | 0.0059 | 0.0082 | 0.0119 | 0.0157 | 78% |
| Sr–Cl | 2.837 | 1 | 0.0033 | 0.0039 | 0.0059 | 0.0082 | 0.0119 | 0.0156 | 79% |
| Sr–Cl | 2.838 | 1 | 0.0033 | 0.0040 | 0.0059 | 0.0083 | 0.0120 | 0.0158 | 77% |
| Sr–Cl | 2.839 | 1 | 0.0032 | 0.0039 | 0.0057 | 0.0080 | 0.0115 | 0.0152 | 72% |
| Sr–Cl | 2.841 | 1 | 0.0033 | 0.0040 | 0.0059 | 0.0083 | 0.0120 | 0.0158 | 77% |
| Sr–Cl | 2.841 | 1 | 0.0033 | 0.0039 | 0.0059 | 0.0082 | 0.0118 | 0.0156 | 76% |
| Sr–Cl | 2.843 | 1 | 0.0033 | 0.0040 | 0.0059 | 0.0082 | 0.0119 | 0.0157 | 74% |
| Sr–Cl | 2.844 | 1 | 0.0033 | 0.0040 | 0.0061 | 0.0085 | 0.0123 | 0.0162 | 75% |
| Sr–Cl | 2.849 | 1 | 0.0033 | 0.0041 | 0.0062 | 0.0086 | 0.0125 | 0.0164 | 74% |
| Sr–Cl | 2.850 | 1 | 0.0034 | 0.0041 | 0.0062 | 0.0086 | 0.0125 | 0.0164 | 75% |
| Sr–Cl | 2.857 | 1 | 0.0034 | 0.0042 | 0.0064 | 0.0090 | 0.0131 | 0.0173 | 76% |
| Sr–Cl | 2.859 | 1 | 0.0034 | 0.0041 | 0.0063 | 0.0088 | 0.0127 | 0.0167 | 70% |
| Sr–Cl | 2.861 | 1 | 0.0034 | 0.0042 | 0.0064 | 0.0089 | 0.0130 | 0.0171 | 72% |
| Sr–Cl | 2.868 | 1 | 0.0035 | 0.0044 | 0.0067 | 0.0094 | 0.0136 | 0.0180 | 76% |
| Cd–Cl | 2.578 | 1 | 0.0031 | 0.0038 | 0.0057 | 0.0079 | 0.0115 | 0.0151 | 73% |
| Cd–Cl | 2.590 | 1 | 0.0032 | 0.0039 | 0.0059 | 0.0083 | 0.0121 | 0.0159 | 76% |
| Cd–Cl | 2.593 | 1 | 0.0032 | 0.0039 | 0.0059 | 0.0083 | 0.0121 | 0.0159 | 76% |
| Cd–Cl | 2.598 | 1 | 0.0032 | 0.0040 | 0.0062 | 0.0087 | 0.0127 | 0.0167 | 74% |
| Cd–Cl | 2.600 | 1 | 0.0032 | 0.0040 | 0.0062 | 0.0087 | 0.0126 | 0.0166 | 71% |
| Cd–Cl | 2.603 | 1 | 0.0033 | 0.0042 | 0.0064 | 0.0090 | 0.0132 | 0.0174 | 69% |
| Cd–Cl | 2.604 | 1 | 0.0033 | 0.0042 | 0.0065 | 0.0091 | 0.0132 | 0.0174 | 72% |
| Cd–Cl | 2.606 | 1 | 0.0033 | 0.0041 | 0.0064 | 0.0090 | 0.0131 | 0.0173 | 71% |
| Cd–Cl | 2.606 | 1 | 0.0032 | 0.0041 | 0.0064 | 0.0089 | 0.0130 | 0.0172 | 70% |
| Cd–Cl | 2.607 | 1 | 0.0032 | 0.0041 | 0.0063 | 0.0088 | 0.0129 | 0.0169 | 75% |
| Cd–Cl | 2.621 | 1 | 0.0034 | 0.0044 | 0.0069 | 0.0097 | 0.0142 | 0.0187 | 69% |
| Cd–Cl | 2.623 | 1 | 0.0035 | 0.0045 | 0.0071 | 0.0101 | 0.0147 | 0.0194 | 69% |
| Cd–Cl | 2.623 | 1 | 0.0036 | 0.0049 | 0.0078 | 0.0111 | 0.0162 | 0.0214 | 67% |
| Cd–Cl | 2.631 | 1 | 0.0035 | 0.0046 | 0.0073 | 0.0103 | 0.0150 | 0.0199 | 69% |
| Cd–Cl | 2.636 | 1 | 0.0036 | 0.0048 | 0.0076 | 0.0108 | 0.0158 | 0.0209 | 68% |
| Cd–Cl | 2.639 | 1 | 0.0035 | 0.0047 | 0.0075 | 0.0106 | 0.0155 | 0.0205 | 67% |
| Cd–Cl | 2.641 | 1 | 0.0036 | 0.0048 | 0.0077 | 0.0109 | 0.0160 | 0.0212 | 67% |
| Cd–Cl | 2.646 | 1 | 0.0036 | 0.0048 | 0.0076 | 0.0109 | 0.0159 | 0.0210 | 66% |
| Cd–Cl | 2.657 | 1 | 0.0037 | 0.0051 | 0.0083 | 0.0118 | 0.0173 | 0.0229 | 65% |
| Cd–Cl | 2.661 | 1 | 0.0040 | 0.0057 | 0.0095 | 0.0136 | 0.0200 | 0.0265 | 58% |
| Cd–Cl | 2.664 | 1 | 0.0040 | 0.0057 | 0.0094 | 0.0135 | 0.0198 | 0.0262 | 59% |
| Cd–Cl | 2.666 | 1 | 0.0040 | 0.0058 | 0.0096 | 0.0138 | 0.0203 | 0.0269 | 58% |
| Cd–Cl | 2.668 | 1 | 0.0039 | 0.0056 | 0.0093 | 0.0134 | 0.0197 | 0.0261 | 62% |
| Cd–Cl | 2.684 | 1 | 0.0042 | 0.0061 | 0.0102 | 0.0147 | 0.0216 | 0.0286 | 56% |

Where a shell is narrow, a measurement sees its thermal σ² and the static variance of its lengths added together. By kind, and split at any gap of over 0.2 Å, these are:

| Pair | Contacts in the primitive cell | Mean length (Å) | Static variance (Å²) | Thermal σ² at 20 K (Å²) | At 300 K | Range of lengths (Å) | Range of σ² at 300 K |
| --- | --- | --- | --- | --- | --- | --- | --- |
| Ca–Cl | 24 | 2.709 | 0.0008 | 0.0038 | 0.0084 | 2.671 to 2.772 | 0.0071 to 0.0110 |
| Rb–Cl | 101 | 3.450 | 0.0453 | 0.0084 | 0.0514 | 3.198 to 4.047 | 0.0199 to 0.1199 |
| Sr–Cl | 24 | 2.835 | 0.0003 | 0.0033 | 0.0081 | 2.807 to 2.868 | 0.0071 to 0.0094 |
| Cd–Cl | 24 | 2.627 | 0.0008 | 0.0035 | 0.0105 | 2.578 to 2.684 | 0.0079 to 0.0147 |

#### Pair distribution

Every pair within 13.5 Å adds a Gaussian of variance σ² at its distance. With ρᵢⱼ(r) the pairs of two elements per Å and per atom, each counted from both of its atoms, ρ the atoms per Å³ and w an element's weight, G(r) = Σ wᵢ·wⱼ·ρᵢⱼ(r)/(⟨w⟩²·r) − 4πr·ρ. Here ρ = 1/29.438. For X-rays w is taken as the atomic number, and for neutrons it is the natural element's scattering length in pymatgen's table. At 300 K, in 1/Å²:

| r (Å) | X-rays | neutrons |
| --- | --- | --- |
| 1.20 | −0.51 | −0.51 |
| 1.30 | −0.55 | −0.55 |
| 1.40 | −0.60 | −0.60 |
| 1.50 | −0.64 | −0.64 |
| 1.60 | −0.68 | −0.68 |
| 1.70 | −0.73 | −0.73 |
| 1.80 | −0.77 | −0.77 |
| 1.90 | −0.81 | −0.81 |
| 2.00 | −0.85 | −0.85 |
| 2.10 | −0.90 | −0.90 |
| 2.20 | −0.94 | −0.94 |
| 2.30 | −0.97 | −0.98 |
| 2.40 | −0.87 | −0.94 |
| 2.50 | −0.19 | −0.58 |
| 2.60 | 0.87 | 0.17 |
| 2.70 | 1.14 | 0.68 |
| 2.80 | 0.85 | 0.65 |
| 2.90 | 0.04 | −0.05 |
| 3.00 | −0.58 | −0.62 |
| 3.10 | −0.33 | −0.36 |
| 3.20 | 0.15 | 0.11 |
| 3.30 | 0.31 | 0.32 |
| 3.40 | 0.14 | 0.34 |
| 3.50 | −0.04 | 0.56 |
| 3.60 | −0.05 | 1.14 |
| 3.70 | 0.02 | 1.73 |
| 3.80 | 0.01 | 1.92 |
| 3.90 | −0.07 | 1.60 |
| 4.00 | −0.08 | 1.02 |
| 4.10 | 0.05 | 0.47 |
| 4.20 | 0.27 | 0.05 |
| 4.30 | 0.43 | −0.23 |
| 4.40 | 0.45 | −0.42 |
| 4.50 | 0.32 | −0.59 |
| 4.60 | 0.11 | −0.75 |
| 4.70 | −0.13 | −0.92 |
| 4.80 | −0.31 | −1.06 |
| 4.90 | −0.36 | −1.13 |
| 5.00 | −0.21 | −1.07 |
| 5.10 | 0.26 | −0.81 |
| 5.20 | 0.89 | −0.42 |
| 5.30 | 1.17 | −0.09 |
| 5.40 | 0.85 | −0.02 |
| 5.50 | 0.32 | −0.13 |
| 5.60 | −0.09 | −0.21 |
| 5.70 | −0.41 | −0.28 |
| 5.80 | −0.65 | −0.36 |
| 5.90 | −0.67 | −0.23 |
| 6.00 | −0.44 | 0.14 |
| 6.10 | −0.05 | 0.60 |
| 6.20 | 0.31 | 0.98 |
| 6.30 | 0.48 | 1.16 |
| 6.40 | 0.40 | 1.09 |
| 6.50 | 0.12 | 0.81 |
| 6.60 | −0.26 | 0.41 |
| 6.70 | −0.62 | −0.03 |
| 6.80 | −0.92 | −0.41 |
| 6.90 | −1.08 | −0.65 |
| 7.00 | −1.07 | −0.71 |
| 7.10 | −0.86 | −0.54 |
| 7.20 | −0.44 | −0.18 |
| 7.30 | 0.11 | 0.27 |
| 7.40 | 0.55 | 0.65 |
| 7.50 | 0.66 | 0.85 |
| 7.60 | 0.46 | 0.87 |
| 7.70 | 0.22 | 0.80 |
| 7.80 | 0.12 | 0.70 |
| 7.90 | 0.08 | 0.49 |
| 8.00 | −0.01 | 0.10 |

#### Kinetic energies and isotopes

An atom's kinetic energy K is half of its share of every mode's energy, and its mean force constant is its mass times its mean square angular frequency. K exceeds the classical 3kT/2 by an amount that, when hot, goes as the force constant over the mass, so among one element's sites the stiffest draws the heavy isotopes most. Modes too soft to count elsewhere are given their classical energy here. For a nominal isotope one unit heavier than the element's mean mass m, whether or not it has one, ln β = (K/kT − 3/2)/(m + 1), to first order in the mass. For the first site below at 300 K that is (40.603/25.852 − 1.5)/(35.45 + 1) = 1.94×10⁻³. Between two phases at equilibrium the difference of their 1000 ln β is the vibrational part of the fractionation, per thousand. In the heaviest elements the nucleus's size matters more.

| Element | Atoms | Nearest neighbour (Å) | K at 20 K (meV) | K at 300 K | K at 600 K | Force constant (N/m) | 1000 ln β at 300 K | At 600 K |
| --- | --- | --- | --- | --- | --- | --- | --- | --- |
| Cl | 1 | 2.578 | 13.077 | 40.603 | 78.481 | 52 | 1.94 | 0.49 |
| Cl | 1 | 2.604 | 13.190 | 40.569 | 78.463 | 51 | 1.90 | 0.48 |
| Cl | 1 | 2.623 | 13.101 | 40.505 | 78.429 | 49 | 1.83 | 0.46 |
| Cl | 1 | 2.606 | 12.660 | 40.479 | 78.417 | 49 | 1.81 | 0.46 |
| Cl | 1 | 2.661 | 12.414 | 40.300 | 78.325 | 43 | 1.62 | 0.41 |
| Cl | 1 | 2.623 | 12.980 | 40.463 | 78.408 | 48 | 1.79 | 0.45 |
| Cl | 1 | 2.686 | 12.785 | 40.551 | 78.455 | 51 | 1.88 | 0.48 |
| Cl | 1 | 2.598 | 13.287 | 40.605 | 78.481 | 52 | 1.94 | 0.49 |
| Cl | 1 | 2.671 | 13.042 | 40.678 | 78.520 | 54 | 2.02 | 0.51 |
| Cl | 1 | 2.636 | 12.696 | 40.385 | 78.368 | 46 | 1.71 | 0.43 |
| Cl | 1 | 2.681 | 12.754 | 40.584 | 78.472 | 52 | 1.92 | 0.49 |
| Cl | 1 | 2.692 | 13.415 | 40.688 | 78.524 | 55 | 2.03 | 0.51 |
| Cl | 1 | 2.721 | 12.458 | 40.444 | 78.399 | 48 | 1.77 | 0.45 |
| Cl | 1 | 2.689 | 13.110 | 40.633 | 78.497 | 53 | 1.97 | 0.50 |
| Cl | 1 | 2.621 | 12.634 | 40.436 | 78.395 | 47 | 1.76 | 0.45 |
| Cl | 1 | 2.686 | 12.627 | 40.569 | 78.465 | 51 | 1.90 | 0.48 |
| Cl | 1 | 2.696 | 12.929 | 40.609 | 78.485 | 52 | 1.94 | 0.49 |
| Cl | 1 | 2.691 | 12.787 | 40.568 | 78.464 | 51 | 1.90 | 0.48 |
| Cl | 1 | 2.646 | 12.778 | 40.477 | 78.416 | 49 | 1.80 | 0.46 |
| Cl | 1 | 2.593 | 13.436 | 40.650 | 78.504 | 54 | 1.99 | 0.50 |
| Cl | 1 | 2.695 | 12.632 | 40.545 | 78.452 | 51 | 1.88 | 0.48 |
| Cl | 1 | 2.641 | 12.556 | 40.395 | 78.374 | 46 | 1.72 | 0.43 |
| Cl | 1 | 2.603 | 12.790 | 40.486 | 78.421 | 49 | 1.81 | 0.46 |
| Cl | 1 | 2.590 | 13.461 | 40.654 | 78.506 | 54 | 1.99 | 0.50 |
| Cl | 1 | 2.705 | 12.572 | 40.473 | 78.415 | 48 | 1.80 | 0.46 |
| Cl | 1 | 2.607 | 12.906 | 40.545 | 78.451 | 51 | 1.87 | 0.47 |
| Cl | 1 | 2.600 | 12.774 | 40.502 | 78.429 | 49 | 1.83 | 0.46 |
| Cl | 1 | 2.690 | 12.944 | 40.614 | 78.487 | 53 | 1.95 | 0.49 |
| Cl | 1 | 2.723 | 12.328 | 40.425 | 78.390 | 47 | 1.75 | 0.44 |
| Cl | 1 | 2.674 | 13.133 | 40.647 | 78.504 | 54 | 1.98 | 0.50 |
| Cl | 1 | 2.664 | 12.433 | 40.320 | 78.335 | 44 | 1.64 | 0.41 |
| Cl | 1 | 2.682 | 13.504 | 40.721 | 78.541 | 56 | 2.06 | 0.52 |
| Cl | 1 | 2.657 | 12.531 | 40.362 | 78.357 | 45 | 1.68 | 0.42 |
| Cl | 1 | 2.606 | 13.073 | 40.565 | 78.461 | 51 | 1.90 | 0.48 |
| Cl | 1 | 2.639 | 12.903 | 40.477 | 78.415 | 48 | 1.80 | 0.46 |
| Cl | 1 | 2.631 | 13.022 | 40.513 | 78.434 | 50 | 1.84 | 0.47 |
| Ca | 1 | 2.674 | 18.467 | 42.039 | 79.215 | 106 | 3.07 | 0.78 |
| Ca | 1 | 2.671 | 18.753 | 42.134 | 79.264 | 109 | 3.16 | 0.80 |
| Ca | 1 | 2.682 | 18.731 | 42.140 | 79.267 | 109 | 3.17 | 0.81 |
| Ca | 1 | 2.696 | 17.965 | 41.837 | 79.110 | 99 | 2.88 | 0.73 |
| Rb | 1 | 3.247 | 6.182 | 39.147 | 77.741 | 25 | 0.17 | 0.04 |
| Rb | 1 | 3.230 | 6.354 | 39.173 | 77.754 | 27 | 0.18 | 0.04 |
| Rb | 1 | 3.250 | 6.656 | 39.206 | 77.771 | 29 | 0.19 | 0.05 |
| Rb | 1 | 3.219 | 6.469 | 39.181 | 77.758 | 27 | 0.18 | 0.05 |
| Rb | 1 | 3.230 | 6.435 | 39.182 | 77.759 | 27 | 0.18 | 0.05 |
| Rb | 1 | 3.202 | 6.615 | 39.209 | 77.772 | 29 | 0.19 | 0.05 |
| Rb | 1 | 3.198 | 6.523 | 39.197 | 77.766 | 29 | 0.19 | 0.05 |
| Rb | 1 | 3.250 | 6.258 | 39.155 | 77.745 | 26 | 0.17 | 0.04 |
| Rb | 1 | 3.248 | 6.460 | 39.181 | 77.758 | 27 | 0.18 | 0.05 |
| Rb | 1 | 3.232 | 6.745 | 39.217 | 77.776 | 30 | 0.20 | 0.05 |
| Rb | 1 | 3.210 | 6.342 | 39.169 | 77.752 | 27 | 0.17 | 0.04 |
| Rb | 1 | 3.211 | 6.306 | 39.169 | 77.752 | 27 | 0.17 | 0.04 |
| Sr | 1 | 2.810 | 12.112 | 40.312 | 78.332 | 108 | 0.67 | 0.17 |
| Sr | 1 | 2.807 | 11.921 | 40.257 | 78.303 | 104 | 0.65 | 0.16 |
| Sr | 1 | 2.816 | 12.040 | 40.285 | 78.318 | 106 | 0.66 | 0.17 |
| Sr | 1 | 2.812 | 12.093 | 40.292 | 78.321 | 107 | 0.66 | 0.17 |
| Cd | 1 | 2.590 | 9.637 | 39.755 | 78.049 | 88 | 0.33 | 0.08 |
| Cd | 1 | 2.604 | 9.395 | 39.689 | 78.015 | 82 | 0.31 | 0.08 |
| Cd | 1 | 2.578 | 9.611 | 39.747 | 78.044 | 87 | 0.33 | 0.08 |
| Cd | 1 | 2.593 | 9.690 | 39.762 | 78.052 | 89 | 0.34 | 0.08 |

### Ordering F1-1201

The phonons are the learned potential's, from a supercell of 240 atoms and a mesh of 8×6×6 wave vectors. Distances are those of its static structure, with no thermal expansion.

#### Near contacts

Each row is a set of contacts that symmetry makes equal, in the first shell of its two elements. Two elements are listed if their shortest distance is within 1.25 times the larger of their nearest-neighbour distances. A shell ends at the widest gap in their distances that begins within 1.35 times the shortest. σ² is in Å². The last column is the share of the two atoms' separate motion at 300 K that their moving together removes.

| Pair | Length (Å) | In the primitive cell | σ² at 20 K | σ² at 100 K | σ² at 200 K | σ² at 300 K | σ² at 450 K | σ² at 600 K | Correlation |
| --- | --- | --- | --- | --- | --- | --- | --- | --- | --- |
| Ca–Cl | 2.676 | 1 | 0.0036 | 0.0040 | 0.0055 | 0.0074 | 0.0106 | 0.0138 | 81% |
| Ca–Cl | 2.679 | 1 | 0.0036 | 0.0040 | 0.0054 | 0.0073 | 0.0103 | 0.0135 | 78% |
| Ca–Cl | 2.684 | 1 | 0.0036 | 0.0041 | 0.0056 | 0.0076 | 0.0108 | 0.0142 | 75% |
| Ca–Cl | 2.690 | 1 | 0.0036 | 0.0041 | 0.0056 | 0.0076 | 0.0108 | 0.0141 | 77% |
| Ca–Cl | 2.690 | 1 | 0.0037 | 0.0041 | 0.0056 | 0.0076 | 0.0109 | 0.0142 | 77% |
| Ca–Cl | 2.693 | 1 | 0.0037 | 0.0042 | 0.0058 | 0.0079 | 0.0112 | 0.0147 | 74% |
| Ca–Cl | 2.700 | 1 | 0.0037 | 0.0042 | 0.0058 | 0.0079 | 0.0113 | 0.0148 | 76% |
| Ca–Cl | 2.704 | 1 | 0.0038 | 0.0043 | 0.0060 | 0.0082 | 0.0118 | 0.0154 | 73% |
| Ca–Cl | 2.706 | 1 | 0.0038 | 0.0043 | 0.0061 | 0.0083 | 0.0118 | 0.0155 | 77% |
| Ca–Cl | 2.714 | 1 | 0.0038 | 0.0044 | 0.0061 | 0.0084 | 0.0120 | 0.0157 | 73% |
| Ca–Cl | 2.716 | 1 | 0.0039 | 0.0045 | 0.0065 | 0.0089 | 0.0127 | 0.0167 | 76% |
| Ca–Cl | 2.718 | 1 | 0.0039 | 0.0044 | 0.0063 | 0.0086 | 0.0123 | 0.0161 | 73% |
| Ca–Cl | 2.719 | 1 | 0.0039 | 0.0044 | 0.0063 | 0.0086 | 0.0123 | 0.0161 | 75% |
| Ca–Cl | 2.720 | 1 | 0.0040 | 0.0045 | 0.0064 | 0.0087 | 0.0125 | 0.0164 | 74% |
| Ca–Cl | 2.721 | 1 | 0.0039 | 0.0046 | 0.0066 | 0.0090 | 0.0129 | 0.0170 | 71% |
| Ca–Cl | 2.725 | 1 | 0.0040 | 0.0046 | 0.0065 | 0.0090 | 0.0129 | 0.0169 | 72% |
| Ca–Cl | 2.731 | 1 | 0.0040 | 0.0046 | 0.0067 | 0.0092 | 0.0132 | 0.0173 | 72% |
| Ca–Cl | 2.732 | 1 | 0.0041 | 0.0047 | 0.0068 | 0.0094 | 0.0136 | 0.0178 | 71% |
| Ca–Cl | 2.735 | 1 | 0.0042 | 0.0049 | 0.0071 | 0.0098 | 0.0141 | 0.0185 | 74% |
| Ca–Cl | 2.740 | 1 | 0.0042 | 0.0049 | 0.0072 | 0.0100 | 0.0144 | 0.0189 | 74% |
| Ca–Cl | 2.759 | 1 | 0.0043 | 0.0050 | 0.0074 | 0.0103 | 0.0149 | 0.0195 | 69% |
| Ca–Cl | 2.763 | 1 | 0.0043 | 0.0052 | 0.0077 | 0.0107 | 0.0154 | 0.0203 | 67% |
| Ca–Cl | 2.769 | 1 | 0.0044 | 0.0053 | 0.0079 | 0.0110 | 0.0159 | 0.0209 | 64% |
| Ca–Cl | 2.773 | 1 | 0.0044 | 0.0053 | 0.0080 | 0.0111 | 0.0161 | 0.0211 | 64% |
| Rb–Cl | 3.179 | 1 | 0.0052 | 0.0076 | 0.0130 | 0.0189 | 0.0279 | 0.0370 | 75% |
| Rb–Cl | 3.179 | 1 | 0.0050 | 0.0072 | 0.0121 | 0.0175 | 0.0258 | 0.0342 | 66% |
| Rb–Cl | 3.201 | 1 | 0.0054 | 0.0082 | 0.0141 | 0.0205 | 0.0303 | 0.0402 | 73% |
| Rb–Cl | 3.205 | 1 | 0.0053 | 0.0077 | 0.0131 | 0.0190 | 0.0280 | 0.0371 | 65% |
| Rb–Cl | 3.217 | 1 | 0.0055 | 0.0083 | 0.0144 | 0.0209 | 0.0309 | 0.0410 | 70% |
| Rb–Cl | 3.219 | 1 | 0.0054 | 0.0081 | 0.0140 | 0.0203 | 0.0300 | 0.0398 | 69% |
| Rb–Cl | 3.227 | 1 | 0.0055 | 0.0084 | 0.0146 | 0.0213 | 0.0314 | 0.0417 | 66% |
| Rb–Cl | 3.231 | 1 | 0.0056 | 0.0086 | 0.0149 | 0.0217 | 0.0321 | 0.0426 | 64% |
| Rb–Cl | 3.237 | 1 | 0.0056 | 0.0086 | 0.0148 | 0.0216 | 0.0320 | 0.0424 | 68% |
| Rb–Cl | 3.238 | 1 | 0.0057 | 0.0088 | 0.0153 | 0.0223 | 0.0329 | 0.0437 | 68% |
| Rb–Cl | 3.238 | 1 | 0.0056 | 0.0088 | 0.0153 | 0.0222 | 0.0329 | 0.0436 | 60% |
| Rb–Cl | 3.239 | 1 | 0.0058 | 0.0092 | 0.0161 | 0.0235 | 0.0347 | 0.0461 | 69% |
| Rb–Cl | 3.250 | 1 | 0.0058 | 0.0092 | 0.0162 | 0.0236 | 0.0349 | 0.0463 | 64% |
| Rb–Cl | 3.250 | 1 | 0.0061 | 0.0099 | 0.0175 | 0.0255 | 0.0379 | 0.0503 | 73% |
| Rb–Cl | 3.250 | 1 | 0.0060 | 0.0096 | 0.0170 | 0.0249 | 0.0369 | 0.0489 | 69% |
| Rb–Cl | 3.250 | 1 | 0.0057 | 0.0089 | 0.0155 | 0.0226 | 0.0334 | 0.0444 | 61% |
| Rb–Cl | 3.254 | 1 | 0.0060 | 0.0097 | 0.0170 | 0.0249 | 0.0369 | 0.0490 | 68% |
| Rb–Cl | 3.254 | 1 | 0.0059 | 0.0094 | 0.0165 | 0.0241 | 0.0357 | 0.0474 | 67% |
| Rb–Cl | 3.256 | 1 | 0.0059 | 0.0093 | 0.0164 | 0.0240 | 0.0355 | 0.0472 | 66% |
| Rb–Cl | 3.256 | 1 | 0.0060 | 0.0099 | 0.0175 | 0.0256 | 0.0379 | 0.0503 | 72% |
| Rb–Cl | 3.262 | 1 | 0.0059 | 0.0094 | 0.0166 | 0.0243 | 0.0359 | 0.0477 | 62% |
| Rb–Cl | 3.263 | 1 | 0.0061 | 0.0102 | 0.0181 | 0.0265 | 0.0394 | 0.0523 | 70% |
| Rb–Cl | 3.270 | 1 | 0.0063 | 0.0103 | 0.0183 | 0.0267 | 0.0396 | 0.0526 | 61% |
| Rb–Cl | 3.270 | 1 | 0.0060 | 0.0098 | 0.0173 | 0.0253 | 0.0375 | 0.0498 | 59% |
| Rb–Cl | 3.271 | 1 | 0.0061 | 0.0099 | 0.0176 | 0.0257 | 0.0381 | 0.0506 | 64% |
| Rb–Cl | 3.276 | 1 | 0.0063 | 0.0103 | 0.0183 | 0.0267 | 0.0397 | 0.0527 | 58% |
| Rb–Cl | 3.277 | 1 | 0.0061 | 0.0099 | 0.0176 | 0.0257 | 0.0381 | 0.0506 | 64% |
| Rb–Cl | 3.278 | 1 | 0.0061 | 0.0100 | 0.0177 | 0.0258 | 0.0383 | 0.0509 | 66% |
| Rb–Cl | 3.282 | 1 | 0.0061 | 0.0102 | 0.0181 | 0.0264 | 0.0392 | 0.0521 | 64% |
| Rb–Cl | 3.285 | 1 | 0.0061 | 0.0099 | 0.0176 | 0.0257 | 0.0381 | 0.0506 | 57% |
| Rb–Cl | 3.287 | 1 | 0.0063 | 0.0104 | 0.0184 | 0.0270 | 0.0400 | 0.0532 | 63% |
| Rb–Cl | 3.287 | 1 | 0.0065 | 0.0110 | 0.0197 | 0.0289 | 0.0429 | 0.0570 | 60% |
| Rb–Cl | 3.294 | 1 | 0.0064 | 0.0106 | 0.0189 | 0.0277 | 0.0411 | 0.0546 | 62% |
| Rb–Cl | 3.299 | 1 | 0.0064 | 0.0109 | 0.0196 | 0.0287 | 0.0426 | 0.0566 | 58% |
| Rb–Cl | 3.306 | 1 | 0.0067 | 0.0115 | 0.0207 | 0.0304 | 0.0452 | 0.0601 | 61% |
| Rb–Cl | 3.308 | 1 | 0.0067 | 0.0119 | 0.0214 | 0.0315 | 0.0467 | 0.0621 | 64% |
| Rb–Cl | 3.309 | 1 | 0.0067 | 0.0115 | 0.0207 | 0.0304 | 0.0452 | 0.0600 | 62% |
| Rb–Cl | 3.310 | 1 | 0.0066 | 0.0113 | 0.0204 | 0.0299 | 0.0444 | 0.0590 | 62% |
| Rb–Cl | 3.310 | 1 | 0.0067 | 0.0116 | 0.0209 | 0.0307 | 0.0456 | 0.0606 | 53% |
| Rb–Cl | 3.311 | 1 | 0.0066 | 0.0113 | 0.0204 | 0.0299 | 0.0444 | 0.0590 | 61% |
| Rb–Cl | 3.313 | 1 | 0.0065 | 0.0112 | 0.0200 | 0.0294 | 0.0436 | 0.0579 | 61% |
| Rb–Cl | 3.332 | 1 | 0.0064 | 0.0109 | 0.0196 | 0.0288 | 0.0427 | 0.0567 | 47% |
| Rb–Cl | 3.334 | 1 | 0.0067 | 0.0119 | 0.0215 | 0.0316 | 0.0469 | 0.0624 | 57% |
| Rb–Cl | 3.345 | 1 | 0.0076 | 0.0143 | 0.0262 | 0.0387 | 0.0576 | 0.0765 | 61% |
| Rb–Cl | 3.353 | 1 | 0.0077 | 0.0144 | 0.0265 | 0.0390 | 0.0581 | 0.0773 | 60% |
| Rb–Cl | 3.354 | 1 | 0.0071 | 0.0129 | 0.0236 | 0.0347 | 0.0516 | 0.0686 | 55% |
| Rb–Cl | 3.356 | 1 | 0.0070 | 0.0127 | 0.0230 | 0.0338 | 0.0503 | 0.0669 | 52% |
| Rb–Cl | 3.367 | 1 | 0.0074 | 0.0142 | 0.0260 | 0.0383 | 0.0571 | 0.0759 | 55% |
| Rb–Cl | 3.370 | 1 | 0.0077 | 0.0148 | 0.0273 | 0.0403 | 0.0599 | 0.0797 | 56% |
| Rb–Cl | 3.372 | 1 | 0.0069 | 0.0126 | 0.0230 | 0.0338 | 0.0503 | 0.0669 | 43% |
| Rb–Cl | 3.399 | 1 | 0.0077 | 0.0149 | 0.0276 | 0.0407 | 0.0606 | 0.0805 | 46% |
| Rb–Cl | 3.399 | 1 | 0.0071 | 0.0135 | 0.0247 | 0.0363 | 0.0541 | 0.0719 | 38% |
| Rb–Cl | 3.404 | 1 | 0.0078 | 0.0150 | 0.0277 | 0.0409 | 0.0609 | 0.0809 | 45% |
| Rb–Cl | 3.421 | 1 | 0.0074 | 0.0145 | 0.0267 | 0.0394 | 0.0587 | 0.0780 | 31% |
| Rb–Cl | 3.424 | 1 | 0.0075 | 0.0143 | 0.0264 | 0.0389 | 0.0579 | 0.0770 | 34% |
| Rb–Cl | 3.426 | 1 | 0.0088 | 0.0186 | 0.0348 | 0.0515 | 0.0768 | 0.1023 | 42% |
| Rb–Cl | 3.426 | 1 | 0.0083 | 0.0170 | 0.0316 | 0.0467 | 0.0696 | 0.0926 | 38% |
| Rb–Cl | 3.432 | 1 | 0.0079 | 0.0157 | 0.0291 | 0.0431 | 0.0641 | 0.0853 | 43% |
| Rb–Cl | 3.434 | 1 | 0.0083 | 0.0172 | 0.0321 | 0.0476 | 0.0709 | 0.0943 | 38% |
| Rb–Cl | 3.437 | 1 | 0.0084 | 0.0173 | 0.0323 | 0.0478 | 0.0713 | 0.0949 | 41% |
| Rb–Cl | 3.445 | 1 | 0.0092 | 0.0200 | 0.0377 | 0.0559 | 0.0834 | 0.1110 | 45% |
| Rb–Cl | 3.446 | 1 | 0.0093 | 0.0205 | 0.0386 | 0.0572 | 0.0854 | 0.1137 | 44% |
| Rb–Cl | 3.449 | 1 | 0.0102 | 0.0239 | 0.0454 | 0.0675 | 0.1008 | 0.1341 | 36% |
| Rb–Cl | 3.461 | 1 | 0.0096 | 0.0214 | 0.0404 | 0.0600 | 0.0895 | 0.1191 | 34% |
| Rb–Cl | 3.464 | 1 | 0.0086 | 0.0181 | 0.0338 | 0.0500 | 0.0746 | 0.0993 | 40% |
| Rb–Cl | 3.466 | 1 | 0.0091 | 0.0194 | 0.0365 | 0.0541 | 0.0806 | 0.1073 | 34% |
| Rb–Cl | 3.466 | 1 | 0.0079 | 0.0156 | 0.0290 | 0.0428 | 0.0637 | 0.0848 | 29% |
| Rb–Cl | 3.499 | 1 | 0.0093 | 0.0206 | 0.0389 | 0.0577 | 0.0861 | 0.1145 | 30% |
| Rb–Cl | 3.501 | 1 | 0.0083 | 0.0174 | 0.0326 | 0.0482 | 0.0719 | 0.0956 | 25% |
| Rb–Cl | 3.505 | 1 | 0.0098 | 0.0225 | 0.0426 | 0.0633 | 0.0945 | 0.1257 | 25% |
| Rb–Cl | 3.506 | 1 | 0.0087 | 0.0191 | 0.0358 | 0.0531 | 0.0791 | 0.1053 | 30% |
| Rb–Cl | 3.507 | 1 | 0.0106 | 0.0257 | 0.0490 | 0.0728 | 0.1088 | 0.1448 | 24% |
| Rb–Cl | 3.546 | 1 | 0.0115 | 0.0298 | 0.0572 | 0.0852 | 0.1273 | 0.1696 | 20% |
| Rb–Cl | 3.554 | 1 | 0.0122 | 0.0320 | 0.0616 | 0.0918 | 0.1373 | 0.1828 | 16% |
| Rb–Cl | 3.562 | 1 | 0.0113 | 0.0290 | 0.0557 | 0.0829 | 0.1239 | 0.1650 | 16% |
| Rb–Cl | 3.575 | 1 | 0.0093 | 0.0212 | 0.0401 | 0.0595 | 0.0887 | 0.1181 | 15% |
| Rb–Cl | 3.575 | 1 | 0.0108 | 0.0264 | 0.0505 | 0.0751 | 0.1122 | 0.1493 | 9% |
| Rb–Cl | 3.611 | 1 | 0.0154 | 0.0467 | 0.0910 | 0.1358 | 0.2033 | 0.2709 | 0% |
| Rb–Cl | 3.617 | 1 | 0.0101 | 0.0245 | 0.0467 | 0.0695 | 0.1037 | 0.1381 | 15% |
| Rb–Cl | 3.623 | 1 | 0.0102 | 0.0248 | 0.0473 | 0.0703 | 0.1050 | 0.1398 | 18% |
| Rb–Cl | 3.641 | 1 | 0.0110 | 0.0276 | 0.0528 | 0.0786 | 0.1174 | 0.1564 | 9% |
| Rb–Cl | 3.668 | 1 | 0.0106 | 0.0268 | 0.0513 | 0.0763 | 0.1140 | 0.1518 | 1% |
| Rb–Cl | 3.676 | 1 | 0.0100 | 0.0248 | 0.0474 | 0.0704 | 0.1051 | 0.1400 | 6% |
| Rb–Cl | 3.688 | 1 | 0.0119 | 0.0324 | 0.0624 | 0.0930 | 0.1390 | 0.1851 | −1% |
| Rb–Cl | 3.689 | 1 | 0.0127 | 0.0345 | 0.0667 | 0.0993 | 0.1486 | 0.1979 | −3% |
| Rb–Cl | 3.689 | 1 | 0.0100 | 0.0261 | 0.0499 | 0.0742 | 0.1108 | 0.1476 | 8% |
| Rb–Cl | 3.702 | 1 | 0.0116 | 0.0302 | 0.0580 | 0.0863 | 0.1290 | 0.1717 | 0% |
| Rb–Cl | 3.728 | 1 | 0.0105 | 0.0277 | 0.0531 | 0.0790 | 0.1180 | 0.1571 | −2% |
| Rb–Cl | 3.760 | 1 | 0.0143 | 0.0415 | 0.0807 | 0.1204 | 0.1802 | 0.2400 | −13% |
| Rb–Cl | 3.818 | 1 | 0.0156 | 0.0483 | 0.0942 | 0.1406 | 0.2104 | 0.2803 | −19% |
| Rb–Cl | 3.825 | 1 | 0.0131 | 0.0367 | 0.0711 | 0.1059 | 0.1584 | 0.2110 | −11% |
| Rb–Cl | 3.826 | 1 | 0.0222 | 0.0790 | 0.1557 | 0.2329 | 0.3488 | 0.4649 | −34% |
| Rb–Cl | 3.838 | 1 | 0.0127 | 0.0350 | 0.0676 | 0.1007 | 0.1506 | 0.2006 | −10% |
| Rb–Cl | 3.859 | 1 | 0.0169 | 0.0543 | 0.1062 | 0.1586 | 0.2374 | 0.3164 | −23% |
| Rb–Cl | 3.865 | 1 | 0.0139 | 0.0419 | 0.0814 | 0.1215 | 0.1818 | 0.2422 | −14% |
| Sr–Cl | 2.786 | 1 | 0.0030 | 0.0034 | 0.0049 | 0.0067 | 0.0096 | 0.0125 | 83% |
| Sr–Cl | 2.793 | 1 | 0.0030 | 0.0034 | 0.0049 | 0.0068 | 0.0097 | 0.0128 | 83% |
| Sr–Cl | 2.794 | 1 | 0.0030 | 0.0035 | 0.0050 | 0.0068 | 0.0098 | 0.0129 | 83% |
| Sr–Cl | 2.798 | 1 | 0.0031 | 0.0035 | 0.0051 | 0.0070 | 0.0100 | 0.0132 | 82% |
| Sr–Cl | 2.800 | 1 | 0.0030 | 0.0035 | 0.0050 | 0.0068 | 0.0098 | 0.0129 | 81% |
| Sr–Cl | 2.804 | 1 | 0.0031 | 0.0036 | 0.0051 | 0.0071 | 0.0102 | 0.0134 | 83% |
| Sr–Cl | 2.807 | 1 | 0.0031 | 0.0036 | 0.0052 | 0.0071 | 0.0102 | 0.0135 | 82% |
| Sr–Cl | 2.808 | 1 | 0.0030 | 0.0035 | 0.0051 | 0.0071 | 0.0102 | 0.0133 | 80% |
| Sr–Cl | 2.812 | 1 | 0.0031 | 0.0036 | 0.0053 | 0.0073 | 0.0105 | 0.0138 | 80% |
| Sr–Cl | 2.830 | 1 | 0.0032 | 0.0038 | 0.0056 | 0.0078 | 0.0112 | 0.0148 | 75% |
| Sr–Cl | 2.833 | 1 | 0.0032 | 0.0038 | 0.0056 | 0.0078 | 0.0112 | 0.0148 | 79% |
| Sr–Cl | 2.836 | 1 | 0.0032 | 0.0038 | 0.0057 | 0.0079 | 0.0114 | 0.0151 | 76% |
| Sr–Cl | 2.837 | 1 | 0.0033 | 0.0039 | 0.0057 | 0.0080 | 0.0115 | 0.0152 | 76% |
| Sr–Cl | 2.838 | 1 | 0.0033 | 0.0039 | 0.0058 | 0.0081 | 0.0117 | 0.0154 | 79% |
| Sr–Cl | 2.844 | 1 | 0.0033 | 0.0039 | 0.0059 | 0.0082 | 0.0118 | 0.0156 | 79% |
| Sr–Cl | 2.846 | 1 | 0.0033 | 0.0040 | 0.0060 | 0.0083 | 0.0121 | 0.0159 | 74% |
| Sr–Cl | 2.846 | 1 | 0.0033 | 0.0040 | 0.0060 | 0.0083 | 0.0120 | 0.0159 | 77% |
| Sr–Cl | 2.846 | 1 | 0.0032 | 0.0040 | 0.0060 | 0.0084 | 0.0121 | 0.0159 | 77% |
| Sr–Cl | 2.848 | 1 | 0.0033 | 0.0040 | 0.0060 | 0.0084 | 0.0121 | 0.0160 | 79% |
| Sr–Cl | 2.854 | 1 | 0.0033 | 0.0041 | 0.0062 | 0.0086 | 0.0125 | 0.0165 | 77% |
| Sr–Cl | 2.857 | 1 | 0.0034 | 0.0041 | 0.0062 | 0.0087 | 0.0126 | 0.0165 | 71% |
| Sr–Cl | 2.860 | 1 | 0.0034 | 0.0041 | 0.0063 | 0.0088 | 0.0127 | 0.0168 | 71% |
| Sr–Cl | 2.866 | 1 | 0.0034 | 0.0042 | 0.0063 | 0.0088 | 0.0128 | 0.0169 | 70% |
| Sr–Cl | 2.879 | 1 | 0.0035 | 0.0044 | 0.0067 | 0.0095 | 0.0138 | 0.0182 | 69% |
| Cd–Cl | 2.546 | 1 | 0.0029 | 0.0035 | 0.0051 | 0.0071 | 0.0102 | 0.0134 | 79% |
| Cd–Cl | 2.549 | 1 | 0.0029 | 0.0035 | 0.0052 | 0.0072 | 0.0104 | 0.0137 | 78% |
| Cd–Cl | 2.566 | 1 | 0.0030 | 0.0036 | 0.0054 | 0.0075 | 0.0109 | 0.0143 | 76% |
| Cd–Cl | 2.571 | 1 | 0.0030 | 0.0037 | 0.0055 | 0.0076 | 0.0110 | 0.0145 | 75% |
| Cd–Cl | 2.595 | 1 | 0.0033 | 0.0041 | 0.0063 | 0.0088 | 0.0128 | 0.0169 | 73% |
| Cd–Cl | 2.597 | 1 | 0.0032 | 0.0041 | 0.0063 | 0.0089 | 0.0129 | 0.0170 | 71% |
| Cd–Cl | 2.602 | 1 | 0.0033 | 0.0042 | 0.0064 | 0.0091 | 0.0132 | 0.0174 | 75% |
| Cd–Cl | 2.602 | 1 | 0.0032 | 0.0042 | 0.0064 | 0.0091 | 0.0132 | 0.0174 | 70% |
| Cd–Cl | 2.609 | 1 | 0.0033 | 0.0042 | 0.0066 | 0.0093 | 0.0135 | 0.0178 | 68% |
| Cd–Cl | 2.613 | 1 | 0.0034 | 0.0044 | 0.0068 | 0.0096 | 0.0140 | 0.0185 | 67% |
| Cd–Cl | 2.621 | 1 | 0.0036 | 0.0049 | 0.0080 | 0.0113 | 0.0166 | 0.0219 | 65% |
| Cd–Cl | 2.623 | 1 | 0.0034 | 0.0045 | 0.0070 | 0.0099 | 0.0145 | 0.0191 | 73% |
| Cd–Cl | 2.624 | 1 | 0.0038 | 0.0051 | 0.0083 | 0.0118 | 0.0174 | 0.0230 | 67% |
| Cd–Cl | 2.636 | 1 | 0.0035 | 0.0047 | 0.0075 | 0.0106 | 0.0156 | 0.0206 | 71% |
| Cd–Cl | 2.652 | 1 | 0.0037 | 0.0051 | 0.0082 | 0.0117 | 0.0171 | 0.0226 | 64% |
| Cd–Cl | 2.654 | 1 | 0.0037 | 0.0050 | 0.0081 | 0.0115 | 0.0169 | 0.0223 | 69% |
| Cd–Cl | 2.657 | 1 | 0.0037 | 0.0051 | 0.0082 | 0.0117 | 0.0172 | 0.0228 | 66% |
| Cd–Cl | 2.662 | 1 | 0.0038 | 0.0053 | 0.0086 | 0.0123 | 0.0180 | 0.0238 | 66% |
| Cd–Cl | 2.673 | 1 | 0.0041 | 0.0060 | 0.0101 | 0.0145 | 0.0213 | 0.0282 | 65% |
| Cd–Cl | 2.675 | 1 | 0.0041 | 0.0060 | 0.0100 | 0.0144 | 0.0212 | 0.0280 | 62% |
| Cd–Cl | 2.679 | 1 | 0.0041 | 0.0060 | 0.0100 | 0.0144 | 0.0212 | 0.0281 | 56% |
| Cd–Cl | 2.680 | 1 | 0.0042 | 0.0063 | 0.0106 | 0.0152 | 0.0224 | 0.0297 | 64% |
| Cd–Cl | 2.688 | 1 | 0.0042 | 0.0063 | 0.0105 | 0.0152 | 0.0224 | 0.0296 | 61% |
| Cd–Cl | 2.721 | 1 | 0.0046 | 0.0073 | 0.0125 | 0.0182 | 0.0269 | 0.0357 | 49% |

Where a shell is narrow, a measurement sees its thermal σ² and the static variance of its lengths added together. By kind, and split at any gap of over 0.2 Å, these are:

| Pair | Contacts in the primitive cell | Mean length (Å) | Static variance (Å²) | Thermal σ² at 20 K (Å²) | At 300 K | Range of lengths (Å) | Range of σ² at 300 K |
| --- | --- | --- | --- | --- | --- | --- | --- |
| Ca–Cl | 24 | 2.719 | 0.0007 | 0.0039 | 0.0088 | 2.676 to 2.773 | 0.0073 to 0.0111 |
| Rb–Cl | 95 | 3.418 | 0.0329 | 0.0083 | 0.0502 | 3.179 to 3.865 | 0.0175 to 0.2329 |
| Sr–Cl | 24 | 2.830 | 0.0007 | 0.0032 | 0.0078 | 2.786 to 2.879 | 0.0067 to 0.0095 |
| Cd–Cl | 24 | 2.629 | 0.0021 | 0.0036 | 0.0111 | 2.546 to 2.721 | 0.0071 to 0.0182 |

#### Pair distribution

Every pair within 13.5 Å adds a Gaussian of variance σ² at its distance. With ρᵢⱼ(r) the pairs of two elements per Å and per atom, each counted from both of its atoms, ρ the atoms per Å³ and w an element's weight, G(r) = Σ wᵢ·wⱼ·ρᵢⱼ(r)/(⟨w⟩²·r) − 4πr·ρ. Here ρ = 1/29.423. For X-rays w is taken as the atomic number, and for neutrons it is the natural element's scattering length in pymatgen's table. At 300 K, in 1/Å²:

| r (Å) | X-rays | neutrons |
| --- | --- | --- |
| 1.20 | −0.51 | −0.51 |
| 1.30 | −0.56 | −0.56 |
| 1.40 | −0.60 | −0.60 |
| 1.50 | −0.64 | −0.64 |
| 1.60 | −0.68 | −0.68 |
| 1.70 | −0.73 | −0.73 |
| 1.80 | −0.77 | −0.77 |
| 1.90 | −0.81 | −0.81 |
| 2.00 | −0.85 | −0.85 |
| 2.10 | −0.90 | −0.90 |
| 2.20 | −0.94 | −0.94 |
| 2.30 | −0.97 | −0.98 |
| 2.40 | −0.84 | −0.93 |
| 2.50 | −0.16 | −0.57 |
| 2.60 | 0.74 | 0.08 |
| 2.70 | 1.10 | 0.66 |
| 2.80 | 0.96 | 0.74 |
| 2.90 | 0.05 | −0.06 |
| 3.00 | −0.58 | −0.62 |
| 3.10 | −0.32 | −0.36 |
| 3.20 | 0.15 | 0.11 |
| 3.30 | 0.33 | 0.35 |
| 3.40 | 0.18 | 0.40 |
| 3.50 | 0.00 | 0.64 |
| 3.60 | −0.04 | 1.18 |
| 3.70 | 0.01 | 1.73 |
| 3.80 | 0.01 | 1.89 |
| 3.90 | −0.04 | 1.57 |
| 4.00 | −0.03 | 0.99 |
| 4.10 | 0.10 | 0.43 |
| 4.20 | 0.26 | 0.00 |
| 4.30 | 0.35 | −0.31 |
| 4.40 | 0.36 | −0.52 |
| 4.50 | 0.28 | −0.68 |
| 4.60 | 0.14 | −0.80 |
| 4.70 | −0.04 | −0.91 |
| 4.80 | −0.19 | −0.99 |
| 4.90 | −0.26 | −1.02 |
| 5.00 | −0.15 | −0.95 |
| 5.10 | 0.22 | −0.76 |
| 5.20 | 0.71 | −0.48 |
| 5.30 | 0.90 | −0.24 |
| 5.40 | 0.61 | −0.12 |
| 5.50 | 0.18 | −0.11 |
| 5.60 | −0.13 | −0.12 |
| 5.70 | −0.32 | −0.15 |
| 5.80 | −0.44 | −0.17 |
| 5.90 | −0.40 | −0.01 |
| 6.00 | −0.19 | 0.30 |
| 6.10 | 0.08 | 0.64 |
| 6.20 | 0.28 | 0.88 |
| 6.30 | 0.31 | 0.94 |
| 6.40 | 0.18 | 0.84 |
| 6.50 | −0.05 | 0.63 |
| 6.60 | −0.33 | 0.34 |
| 6.70 | −0.60 | 0.02 |
| 6.80 | −0.83 | −0.29 |
| 6.90 | −0.98 | −0.51 |
| 7.00 | −1.00 | −0.57 |
| 7.10 | −0.82 | −0.44 |
| 7.20 | −0.42 | −0.15 |
| 7.30 | 0.13 | 0.21 |
| 7.40 | 0.58 | 0.51 |
| 7.50 | 0.67 | 0.64 |
| 7.60 | 0.42 | 0.62 |
| 7.70 | 0.12 | 0.57 |
| 7.80 | 0.02 | 0.54 |
| 7.90 | 0.05 | 0.45 |
| 8.00 | 0.02 | 0.18 |

#### Kinetic energies and isotopes

An atom's kinetic energy K is half of its share of every mode's energy, and its mean force constant is its mass times its mean square angular frequency. K exceeds the classical 3kT/2 by an amount that, when hot, goes as the force constant over the mass, so among one element's sites the stiffest draws the heavy isotopes most. Modes too soft to count elsewhere are given their classical energy here. For a nominal isotope one unit heavier than the element's mean mass m, whether or not it has one, ln β = (K/kT − 3/2)/(m + 1), to first order in the mass. For the first site below at 300 K that is (40.699/25.852 − 1.5)/(35.45 + 1) = 2.04×10⁻³. Between two phases at equilibrium the difference of their 1000 ln β is the vibrational part of the fractionation, per thousand. In the heaviest elements the nucleus's size matters more.

| Element | Atoms | Nearest neighbour (Å) | K at 20 K (meV) | K at 300 K | K at 600 K | Force constant (N/m) | 1000 ln β at 300 K | At 600 K |
| --- | --- | --- | --- | --- | --- | --- | --- | --- |
| Cl | 1 | 2.546 | 13.260 | 40.699 | 78.531 | 55 | 2.04 | 0.52 |
| Cl | 1 | 2.654 | 12.613 | 40.407 | 78.380 | 46 | 1.73 | 0.44 |
| Cl | 1 | 2.673 | 12.835 | 40.387 | 78.369 | 46 | 1.71 | 0.43 |
| Cl | 1 | 2.719 | 13.024 | 40.536 | 78.446 | 50 | 1.87 | 0.47 |
| Cl | 1 | 2.609 | 12.851 | 40.528 | 78.442 | 50 | 1.86 | 0.47 |
| Cl | 1 | 2.597 | 13.174 | 40.588 | 78.473 | 52 | 1.92 | 0.49 |
| Cl | 1 | 2.613 | 12.758 | 40.443 | 78.398 | 48 | 1.77 | 0.45 |
| Cl | 1 | 2.657 | 12.687 | 40.455 | 78.405 | 48 | 1.78 | 0.45 |
| Cl | 1 | 2.680 | 12.546 | 40.307 | 78.328 | 44 | 1.62 | 0.41 |
| Cl | 1 | 2.679 | 13.233 | 40.688 | 78.525 | 55 | 2.03 | 0.51 |
| Cl | 1 | 2.786 | 13.612 | 40.771 | 78.567 | 57 | 2.12 | 0.54 |
| Cl | 1 | 2.693 | 12.799 | 40.551 | 78.455 | 51 | 1.88 | 0.48 |
| Cl | 1 | 2.718 | 12.257 | 40.398 | 78.376 | 46 | 1.72 | 0.43 |
| Cl | 1 | 2.690 | 12.369 | 40.484 | 78.421 | 49 | 1.81 | 0.46 |
| Cl | 1 | 2.690 | 12.830 | 40.550 | 78.454 | 51 | 1.88 | 0.48 |
| Cl | 1 | 2.676 | 13.223 | 40.629 | 78.494 | 53 | 1.96 | 0.50 |
| Cl | 1 | 2.595 | 13.157 | 40.551 | 78.453 | 51 | 1.88 | 0.48 |
| Cl | 1 | 2.571 | 13.469 | 40.699 | 78.530 | 55 | 2.04 | 0.52 |
| Cl | 1 | 2.704 | 12.635 | 40.463 | 78.409 | 48 | 1.79 | 0.45 |
| Cl | 1 | 2.602 | 13.202 | 40.552 | 78.454 | 51 | 1.88 | 0.48 |
| Cl | 1 | 2.700 | 12.491 | 40.460 | 78.408 | 48 | 1.78 | 0.45 |
| Cl | 1 | 2.807 | 12.471 | 40.555 | 78.457 | 51 | 1.89 | 0.48 |
| Cl | 1 | 2.566 | 13.422 | 40.682 | 78.521 | 54 | 2.02 | 0.51 |
| Cl | 1 | 2.830 | 12.210 | 40.429 | 78.392 | 47 | 1.75 | 0.44 |
| Cl | 1 | 2.684 | 12.845 | 40.571 | 78.465 | 51 | 1.90 | 0.48 |
| Cl | 1 | 2.793 | 13.246 | 40.715 | 78.538 | 55 | 2.06 | 0.52 |
| Cl | 1 | 2.636 | 12.643 | 40.391 | 78.371 | 46 | 1.71 | 0.43 |
| Cl | 1 | 2.624 | 12.515 | 40.336 | 78.343 | 44 | 1.65 | 0.42 |
| Cl | 1 | 2.652 | 12.445 | 40.334 | 78.342 | 44 | 1.65 | 0.42 |
| Cl | 1 | 2.798 | 13.280 | 40.677 | 78.519 | 54 | 2.02 | 0.51 |
| Cl | 1 | 2.621 | 12.764 | 40.416 | 78.384 | 47 | 1.74 | 0.44 |
| Cl | 1 | 2.706 | 12.994 | 40.529 | 78.442 | 50 | 1.86 | 0.47 |
| Cl | 1 | 2.623 | 13.121 | 40.555 | 78.456 | 51 | 1.89 | 0.48 |
| Cl | 1 | 2.662 | 12.465 | 40.366 | 78.359 | 45 | 1.68 | 0.43 |
| Cl | 1 | 2.602 | 12.897 | 40.525 | 78.441 | 50 | 1.85 | 0.47 |
| Cl | 1 | 2.549 | 13.172 | 40.660 | 78.510 | 54 | 2.00 | 0.51 |
| Ca | 1 | 2.690 | 17.926 | 41.843 | 79.113 | 99 | 2.89 | 0.73 |
| Ca | 1 | 2.679 | 18.336 | 41.986 | 79.187 | 104 | 3.02 | 0.77 |
| Ca | 1 | 2.684 | 18.099 | 41.872 | 79.128 | 100 | 2.91 | 0.74 |
| Ca | 1 | 2.676 | 18.141 | 41.887 | 79.135 | 101 | 2.93 | 0.74 |
| Rb | 1 | 3.219 | 6.415 | 39.179 | 77.757 | 27 | 0.18 | 0.05 |
| Rb | 1 | 3.179 | 6.619 | 39.211 | 77.773 | 29 | 0.19 | 0.05 |
| Rb | 1 | 3.205 | 6.222 | 39.152 | 77.744 | 25 | 0.17 | 0.04 |
| Rb | 1 | 3.227 | 6.689 | 39.212 | 77.773 | 30 | 0.19 | 0.05 |
| Rb | 1 | 3.256 | 6.029 | 39.129 | 77.732 | 24 | 0.16 | 0.04 |
| Rb | 1 | 3.231 | 6.463 | 39.185 | 77.760 | 28 | 0.18 | 0.05 |
| Rb | 1 | 3.238 | 6.732 | 39.216 | 77.776 | 30 | 0.20 | 0.05 |
| Rb | 1 | 3.250 | 6.129 | 39.140 | 77.738 | 25 | 0.16 | 0.04 |
| Rb | 1 | 3.250 | 6.745 | 39.213 | 77.774 | 30 | 0.19 | 0.05 |
| Rb | 1 | 3.179 | 6.479 | 39.188 | 77.762 | 28 | 0.18 | 0.05 |
| Rb | 1 | 3.201 | 6.637 | 39.214 | 77.775 | 30 | 0.20 | 0.05 |
| Rb | 1 | 3.237 | 6.201 | 39.153 | 77.744 | 25 | 0.17 | 0.04 |
| Sr | 1 | 2.794 | 11.930 | 40.288 | 78.319 | 106 | 0.66 | 0.17 |
| Sr | 1 | 2.786 | 12.211 | 40.347 | 78.349 | 111 | 0.68 | 0.17 |
| Sr | 1 | 2.800 | 12.175 | 40.350 | 78.351 | 111 | 0.69 | 0.17 |
| Sr | 1 | 2.793 | 12.134 | 40.334 | 78.343 | 110 | 0.68 | 0.17 |
| Cd | 1 | 2.571 | 9.636 | 39.755 | 78.049 | 88 | 0.33 | 0.08 |
| Cd | 1 | 2.566 | 9.603 | 39.751 | 78.046 | 88 | 0.33 | 0.08 |
| Cd | 1 | 2.546 | 9.451 | 39.745 | 78.044 | 87 | 0.33 | 0.08 |
| Cd | 1 | 2.595 | 9.467 | 39.706 | 78.023 | 83 | 0.32 | 0.08 |

### Ordering F1-2302

The phonons are the learned potential's, from a supercell of 240 atoms and a mesh of 8×6×6 wave vectors. Distances are those of its static structure, with no thermal expansion.

#### Near contacts

Each row is a set of contacts that symmetry makes equal, in the first shell of its two elements. Two elements are listed if their shortest distance is within 1.25 times the larger of their nearest-neighbour distances. A shell ends at the widest gap in their distances that begins within 1.35 times the shortest. σ² is in Å². The last column is the share of the two atoms' separate motion at 300 K that their moving together removes.

| Pair | Length (Å) | In the primitive cell | σ² at 20 K | σ² at 100 K | σ² at 200 K | σ² at 300 K | σ² at 450 K | σ² at 600 K | Correlation |
| --- | --- | --- | --- | --- | --- | --- | --- | --- | --- |
| Ca–Cl | 2.660 | 1 | 0.0034 | 0.0038 | 0.0051 | 0.0068 | 0.0097 | 0.0126 | 80% |
| Ca–Cl | 2.674 | 1 | 0.0035 | 0.0039 | 0.0053 | 0.0072 | 0.0102 | 0.0133 | 78% |
| Ca–Cl | 2.676 | 1 | 0.0035 | 0.0040 | 0.0054 | 0.0073 | 0.0103 | 0.0135 | 76% |
| Ca–Cl | 2.683 | 1 | 0.0036 | 0.0040 | 0.0055 | 0.0074 | 0.0106 | 0.0138 | 78% |
| Ca–Cl | 2.685 | 1 | 0.0036 | 0.0041 | 0.0056 | 0.0075 | 0.0107 | 0.0140 | 74% |
| Ca–Cl | 2.687 | 1 | 0.0037 | 0.0041 | 0.0057 | 0.0077 | 0.0110 | 0.0144 | 77% |
| Ca–Cl | 2.696 | 1 | 0.0037 | 0.0042 | 0.0058 | 0.0079 | 0.0113 | 0.0147 | 76% |
| Ca–Cl | 2.699 | 1 | 0.0037 | 0.0043 | 0.0060 | 0.0081 | 0.0116 | 0.0152 | 75% |
| Ca–Cl | 2.705 | 1 | 0.0038 | 0.0043 | 0.0060 | 0.0081 | 0.0116 | 0.0152 | 76% |
| Ca–Cl | 2.712 | 1 | 0.0039 | 0.0044 | 0.0062 | 0.0085 | 0.0122 | 0.0159 | 71% |
| Ca–Cl | 2.715 | 1 | 0.0038 | 0.0044 | 0.0061 | 0.0084 | 0.0120 | 0.0157 | 71% |
| Ca–Cl | 2.719 | 1 | 0.0039 | 0.0044 | 0.0062 | 0.0085 | 0.0122 | 0.0160 | 71% |
| Ca–Cl | 2.721 | 1 | 0.0039 | 0.0045 | 0.0064 | 0.0088 | 0.0127 | 0.0166 | 72% |
| Ca–Cl | 2.725 | 1 | 0.0041 | 0.0047 | 0.0068 | 0.0094 | 0.0135 | 0.0177 | 71% |
| Ca–Cl | 2.736 | 1 | 0.0040 | 0.0047 | 0.0068 | 0.0094 | 0.0134 | 0.0177 | 68% |
| Ca–Cl | 2.741 | 1 | 0.0042 | 0.0049 | 0.0072 | 0.0100 | 0.0143 | 0.0189 | 70% |
| Ca–Cl | 2.742 | 1 | 0.0042 | 0.0049 | 0.0071 | 0.0098 | 0.0141 | 0.0185 | 68% |
| Ca–Cl | 2.743 | 1 | 0.0042 | 0.0049 | 0.0071 | 0.0098 | 0.0142 | 0.0186 | 70% |
| Ca–Cl | 2.746 | 1 | 0.0042 | 0.0049 | 0.0072 | 0.0099 | 0.0143 | 0.0189 | 70% |
| Ca–Cl | 2.748 | 1 | 0.0042 | 0.0049 | 0.0071 | 0.0099 | 0.0142 | 0.0187 | 70% |
| Ca–Cl | 2.748 | 1 | 0.0042 | 0.0049 | 0.0072 | 0.0100 | 0.0144 | 0.0189 | 68% |
| Ca–Cl | 2.753 | 1 | 0.0043 | 0.0052 | 0.0077 | 0.0107 | 0.0154 | 0.0203 | 70% |
| Ca–Cl | 2.755 | 1 | 0.0043 | 0.0051 | 0.0076 | 0.0105 | 0.0152 | 0.0200 | 69% |
| Ca–Cl | 2.759 | 1 | 0.0044 | 0.0052 | 0.0078 | 0.0108 | 0.0156 | 0.0205 | 69% |
| Rb–Cl | 3.187 | 1 | 0.0051 | 0.0075 | 0.0128 | 0.0186 | 0.0274 | 0.0363 | 70% |
| Rb–Cl | 3.190 | 1 | 0.0052 | 0.0076 | 0.0129 | 0.0187 | 0.0277 | 0.0367 | 67% |
| Rb–Cl | 3.193 | 1 | 0.0052 | 0.0076 | 0.0130 | 0.0188 | 0.0277 | 0.0368 | 65% |
| Rb–Cl | 3.205 | 1 | 0.0054 | 0.0080 | 0.0137 | 0.0198 | 0.0293 | 0.0389 | 69% |
| Rb–Cl | 3.218 | 1 | 0.0054 | 0.0081 | 0.0140 | 0.0204 | 0.0301 | 0.0399 | 67% |
| Rb–Cl | 3.225 | 1 | 0.0057 | 0.0087 | 0.0152 | 0.0222 | 0.0328 | 0.0435 | 72% |
| Rb–Cl | 3.226 | 1 | 0.0058 | 0.0094 | 0.0165 | 0.0242 | 0.0358 | 0.0475 | 75% |
| Rb–Cl | 3.227 | 1 | 0.0058 | 0.0092 | 0.0162 | 0.0237 | 0.0351 | 0.0466 | 76% |
| Rb–Cl | 3.227 | 1 | 0.0057 | 0.0088 | 0.0154 | 0.0225 | 0.0332 | 0.0441 | 70% |
| Rb–Cl | 3.230 | 1 | 0.0059 | 0.0094 | 0.0165 | 0.0241 | 0.0357 | 0.0474 | 75% |
| Rb–Cl | 3.231 | 1 | 0.0057 | 0.0090 | 0.0157 | 0.0228 | 0.0338 | 0.0449 | 72% |
| Rb–Cl | 3.242 | 1 | 0.0057 | 0.0089 | 0.0155 | 0.0225 | 0.0333 | 0.0443 | 68% |
| Rb–Cl | 3.246 | 1 | 0.0058 | 0.0090 | 0.0158 | 0.0230 | 0.0341 | 0.0453 | 63% |
| Rb–Cl | 3.247 | 1 | 0.0059 | 0.0095 | 0.0168 | 0.0245 | 0.0364 | 0.0483 | 69% |
| Rb–Cl | 3.247 | 1 | 0.0056 | 0.0087 | 0.0152 | 0.0222 | 0.0328 | 0.0435 | 64% |
| Rb–Cl | 3.248 | 1 | 0.0057 | 0.0087 | 0.0152 | 0.0221 | 0.0327 | 0.0435 | 63% |
| Rb–Cl | 3.249 | 1 | 0.0060 | 0.0096 | 0.0170 | 0.0249 | 0.0369 | 0.0489 | 68% |
| Rb–Cl | 3.252 | 1 | 0.0057 | 0.0089 | 0.0156 | 0.0227 | 0.0336 | 0.0446 | 62% |
| Rb–Cl | 3.253 | 1 | 0.0060 | 0.0096 | 0.0169 | 0.0246 | 0.0365 | 0.0484 | 66% |
| Rb–Cl | 3.257 | 1 | 0.0062 | 0.0100 | 0.0178 | 0.0260 | 0.0386 | 0.0512 | 71% |
| Rb–Cl | 3.260 | 1 | 0.0061 | 0.0101 | 0.0179 | 0.0262 | 0.0388 | 0.0516 | 71% |
| Rb–Cl | 3.263 | 1 | 0.0060 | 0.0097 | 0.0172 | 0.0251 | 0.0372 | 0.0494 | 64% |
| Rb–Cl | 3.266 | 1 | 0.0062 | 0.0101 | 0.0179 | 0.0262 | 0.0389 | 0.0517 | 72% |
| Rb–Cl | 3.268 | 1 | 0.0063 | 0.0105 | 0.0186 | 0.0273 | 0.0405 | 0.0537 | 69% |
| Rb–Cl | 3.275 | 1 | 0.0061 | 0.0099 | 0.0174 | 0.0255 | 0.0378 | 0.0502 | 62% |
| Rb–Cl | 3.277 | 1 | 0.0061 | 0.0100 | 0.0177 | 0.0259 | 0.0384 | 0.0509 | 63% |
| Rb–Cl | 3.277 | 1 | 0.0060 | 0.0098 | 0.0173 | 0.0253 | 0.0375 | 0.0498 | 62% |
| Rb–Cl | 3.283 | 1 | 0.0062 | 0.0105 | 0.0188 | 0.0276 | 0.0409 | 0.0543 | 63% |
| Rb–Cl | 3.284 | 1 | 0.0064 | 0.0106 | 0.0189 | 0.0277 | 0.0411 | 0.0546 | 63% |
| Rb–Cl | 3.286 | 1 | 0.0063 | 0.0104 | 0.0185 | 0.0271 | 0.0402 | 0.0533 | 60% |
| Rb–Cl | 3.286 | 1 | 0.0065 | 0.0110 | 0.0198 | 0.0291 | 0.0431 | 0.0573 | 68% |
| Rb–Cl | 3.287 | 1 | 0.0064 | 0.0105 | 0.0188 | 0.0275 | 0.0408 | 0.0542 | 58% |
| Rb–Cl | 3.288 | 1 | 0.0065 | 0.0108 | 0.0194 | 0.0284 | 0.0422 | 0.0561 | 59% |
| Rb–Cl | 3.297 | 1 | 0.0063 | 0.0107 | 0.0191 | 0.0281 | 0.0416 | 0.0553 | 60% |
| Rb–Cl | 3.297 | 1 | 0.0065 | 0.0110 | 0.0197 | 0.0289 | 0.0429 | 0.0570 | 63% |
| Rb–Cl | 3.299 | 1 | 0.0066 | 0.0115 | 0.0207 | 0.0305 | 0.0452 | 0.0601 | 64% |
| Rb–Cl | 3.300 | 1 | 0.0062 | 0.0103 | 0.0183 | 0.0268 | 0.0398 | 0.0529 | 58% |
| Rb–Cl | 3.303 | 1 | 0.0067 | 0.0114 | 0.0205 | 0.0301 | 0.0447 | 0.0594 | 62% |
| Rb–Cl | 3.308 | 1 | 0.0064 | 0.0109 | 0.0195 | 0.0286 | 0.0425 | 0.0564 | 55% |
| Rb–Cl | 3.308 | 1 | 0.0065 | 0.0113 | 0.0204 | 0.0299 | 0.0445 | 0.0591 | 62% |
| Rb–Cl | 3.308 | 1 | 0.0067 | 0.0116 | 0.0209 | 0.0307 | 0.0456 | 0.0606 | 64% |
| Rb–Cl | 3.319 | 1 | 0.0070 | 0.0125 | 0.0228 | 0.0335 | 0.0498 | 0.0662 | 60% |
| Rb–Cl | 3.321 | 1 | 0.0070 | 0.0125 | 0.0228 | 0.0335 | 0.0498 | 0.0662 | 61% |
| Rb–Cl | 3.321 | 1 | 0.0068 | 0.0120 | 0.0216 | 0.0318 | 0.0472 | 0.0627 | 56% |
| Rb–Cl | 3.333 | 1 | 0.0074 | 0.0135 | 0.0248 | 0.0365 | 0.0543 | 0.0721 | 63% |
| Rb–Cl | 3.344 | 1 | 0.0068 | 0.0121 | 0.0219 | 0.0322 | 0.0478 | 0.0635 | 54% |
| Rb–Cl | 3.347 | 1 | 0.0069 | 0.0123 | 0.0223 | 0.0328 | 0.0488 | 0.0648 | 52% |
| Rb–Cl | 3.354 | 1 | 0.0070 | 0.0128 | 0.0232 | 0.0342 | 0.0508 | 0.0675 | 53% |
| Rb–Cl | 3.375 | 1 | 0.0069 | 0.0126 | 0.0228 | 0.0336 | 0.0499 | 0.0663 | 43% |
| Rb–Cl | 3.393 | 1 | 0.0072 | 0.0139 | 0.0256 | 0.0377 | 0.0562 | 0.0747 | 40% |
| Rb–Cl | 3.412 | 1 | 0.0082 | 0.0163 | 0.0302 | 0.0446 | 0.0665 | 0.0884 | 42% |
| Rb–Cl | 3.417 | 1 | 0.0085 | 0.0175 | 0.0327 | 0.0484 | 0.0722 | 0.0960 | 44% |
| Rb–Cl | 3.423 | 1 | 0.0085 | 0.0178 | 0.0333 | 0.0493 | 0.0734 | 0.0977 | 43% |
| Rb–Cl | 3.425 | 1 | 0.0080 | 0.0164 | 0.0305 | 0.0450 | 0.0671 | 0.0893 | 37% |
| Rb–Cl | 3.432 | 1 | 0.0077 | 0.0151 | 0.0279 | 0.0411 | 0.0612 | 0.0814 | 34% |
| Rb–Cl | 3.439 | 1 | 0.0087 | 0.0182 | 0.0340 | 0.0504 | 0.0751 | 0.1000 | 40% |
| Rb–Cl | 3.439 | 1 | 0.0085 | 0.0176 | 0.0328 | 0.0486 | 0.0724 | 0.0964 | 40% |
| Rb–Cl | 3.449 | 1 | 0.0083 | 0.0167 | 0.0311 | 0.0460 | 0.0685 | 0.0912 | 37% |
| Rb–Cl | 3.451 | 1 | 0.0076 | 0.0149 | 0.0276 | 0.0407 | 0.0606 | 0.0806 | 31% |
| Rb–Cl | 3.458 | 1 | 0.0082 | 0.0170 | 0.0317 | 0.0469 | 0.0700 | 0.0931 | 33% |
| Rb–Cl | 3.479 | 1 | 0.0093 | 0.0206 | 0.0389 | 0.0576 | 0.0860 | 0.1145 | 31% |
| Rb–Cl | 3.481 | 1 | 0.0090 | 0.0194 | 0.0364 | 0.0539 | 0.0804 | 0.1070 | 33% |
| Rb–Cl | 3.485 | 1 | 0.0084 | 0.0178 | 0.0333 | 0.0494 | 0.0736 | 0.0979 | 26% |
| Rb–Cl | 3.491 | 1 | 0.0089 | 0.0194 | 0.0364 | 0.0540 | 0.0805 | 0.1071 | 26% |
| Rb–Cl | 3.501 | 1 | 0.0091 | 0.0198 | 0.0372 | 0.0551 | 0.0822 | 0.1094 | 25% |
| Rb–Cl | 3.508 | 1 | 0.0085 | 0.0182 | 0.0340 | 0.0503 | 0.0751 | 0.0999 | 23% |
| Rb–Cl | 3.508 | 1 | 0.0114 | 0.0289 | 0.0555 | 0.0826 | 0.1234 | 0.1644 | 23% |
| Rb–Cl | 3.520 | 1 | 0.0092 | 0.0202 | 0.0381 | 0.0565 | 0.0843 | 0.1122 | 22% |
| Rb–Cl | 3.546 | 1 | 0.0152 | 0.0457 | 0.0891 | 0.1330 | 0.1990 | 0.2651 | 15% |
| Rb–Cl | 3.549 | 1 | 0.0098 | 0.0228 | 0.0433 | 0.0643 | 0.0961 | 0.1279 | 19% |
| Rb–Cl | 3.579 | 1 | 0.0117 | 0.0302 | 0.0580 | 0.0863 | 0.1290 | 0.1718 | 9% |
| Rb–Cl | 3.584 | 1 | 0.0121 | 0.0321 | 0.0619 | 0.0921 | 0.1377 | 0.1834 | 8% |
| Rb–Cl | 3.586 | 1 | 0.0140 | 0.0402 | 0.0781 | 0.1165 | 0.1742 | 0.2321 | 11% |
| Rb–Cl | 3.589 | 1 | 0.0100 | 0.0236 | 0.0449 | 0.0667 | 0.0997 | 0.1327 | 12% |
| Rb–Cl | 3.602 | 1 | 0.0100 | 0.0240 | 0.0456 | 0.0677 | 0.1011 | 0.1346 | 9% |
| Rb–Cl | 3.603 | 1 | 0.0121 | 0.0320 | 0.0617 | 0.0919 | 0.1374 | 0.1830 | 9% |
| Rb–Cl | 3.618 | 1 | 0.0143 | 0.0419 | 0.0814 | 0.1215 | 0.1818 | 0.2422 | 5% |
| Rb–Cl | 3.621 | 1 | 0.0099 | 0.0236 | 0.0448 | 0.0666 | 0.0995 | 0.1324 | 9% |
| Rb–Cl | 3.623 | 1 | 0.0103 | 0.0248 | 0.0473 | 0.0702 | 0.1049 | 0.1396 | 7% |
| Rb–Cl | 3.627 | 1 | 0.0120 | 0.0317 | 0.0610 | 0.0908 | 0.1358 | 0.1809 | 2% |
| Rb–Cl | 3.639 | 1 | 0.0105 | 0.0261 | 0.0500 | 0.0743 | 0.1109 | 0.1477 | 10% |
| Rb–Cl | 3.662 | 1 | 0.0138 | 0.0396 | 0.0769 | 0.1146 | 0.1715 | 0.2284 | −2% |
| Rb–Cl | 3.663 | 1 | 0.0122 | 0.0329 | 0.0635 | 0.0946 | 0.1415 | 0.1884 | 4% |
| Rb–Cl | 3.665 | 1 | 0.0133 | 0.0376 | 0.0728 | 0.1086 | 0.1624 | 0.2164 | −3% |
| Rb–Cl | 3.674 | 1 | 0.0112 | 0.0287 | 0.0551 | 0.0820 | 0.1226 | 0.1633 | 1% |
| Rb–Cl | 3.685 | 1 | 0.0121 | 0.0339 | 0.0654 | 0.0975 | 0.1458 | 0.1942 | −4% |
| Rb–Cl | 3.689 | 1 | 0.0112 | 0.0286 | 0.0547 | 0.0815 | 0.1217 | 0.1621 | −2% |
| Rb–Cl | 3.691 | 1 | 0.0112 | 0.0289 | 0.0554 | 0.0824 | 0.1232 | 0.1640 | −4% |
| Rb–Cl | 3.703 | 1 | 0.0127 | 0.0350 | 0.0677 | 0.1008 | 0.1508 | 0.2008 | −7% |
| Rb–Cl | 3.713 | 1 | 0.0147 | 0.0436 | 0.0848 | 0.1266 | 0.1894 | 0.2523 | −8% |
| Rb–Cl | 3.765 | 1 | 0.0166 | 0.0522 | 0.1020 | 0.1523 | 0.2279 | 0.3037 | −16% |
| Rb–Cl | 3.771 | 1 | 0.0198 | 0.0683 | 0.1342 | 0.2007 | 0.3006 | 0.4006 | −24% |
| Rb–Cl | 3.824 | 1 | 0.0198 | 0.0676 | 0.1328 | 0.1985 | 0.2974 | 0.3963 | −28% |
| Rb–Cl | 3.863 | 1 | 0.0125 | 0.0353 | 0.0682 | 0.1016 | 0.1520 | 0.2025 | −16% |
| Rb–Cl | 3.885 | 1 | 0.0112 | 0.0313 | 0.0603 | 0.0898 | 0.1343 | 0.1788 | −10% |
| Rb–Cl | 3.965 | 1 | 0.0117 | 0.0333 | 0.0644 | 0.0959 | 0.1434 | 0.1910 | −15% |
| Rb–Cl | 3.984 | 1 | 0.0219 | 0.0780 | 0.1537 | 0.2298 | 0.3443 | 0.4589 | −34% |
| Rb–Cl | 3.988 | 1 | 0.0202 | 0.0698 | 0.1372 | 0.2051 | 0.3072 | 0.4095 | −35% |
| Rb–Cl | 3.996 | 1 | 0.0122 | 0.0360 | 0.0696 | 0.1038 | 0.1552 | 0.2068 | −14% |
| Rb–Cl | 4.002 | 1 | 0.0115 | 0.0319 | 0.0614 | 0.0914 | 0.1367 | 0.1821 | −9% |
| Rb–Cl | 4.031 | 1 | 0.0129 | 0.0385 | 0.0746 | 0.1112 | 0.1664 | 0.2217 | −18% |
| Sr–Cl | 2.797 | 1 | 0.0030 | 0.0035 | 0.0050 | 0.0068 | 0.0098 | 0.0129 | 81% |
| Sr–Cl | 2.799 | 1 | 0.0030 | 0.0035 | 0.0050 | 0.0069 | 0.0100 | 0.0131 | 82% |
| Sr–Cl | 2.799 | 1 | 0.0031 | 0.0036 | 0.0052 | 0.0071 | 0.0103 | 0.0135 | 83% |
| Sr–Cl | 2.804 | 1 | 0.0031 | 0.0036 | 0.0052 | 0.0071 | 0.0102 | 0.0135 | 80% |
| Sr–Cl | 2.805 | 1 | 0.0030 | 0.0035 | 0.0051 | 0.0070 | 0.0101 | 0.0133 | 79% |
| Sr–Cl | 2.810 | 1 | 0.0031 | 0.0036 | 0.0052 | 0.0072 | 0.0104 | 0.0137 | 81% |
| Sr–Cl | 2.811 | 1 | 0.0031 | 0.0036 | 0.0052 | 0.0072 | 0.0104 | 0.0137 | 77% |
| Sr–Cl | 2.813 | 1 | 0.0031 | 0.0036 | 0.0053 | 0.0073 | 0.0105 | 0.0138 | 79% |
| Sr–Cl | 2.815 | 1 | 0.0031 | 0.0036 | 0.0053 | 0.0073 | 0.0105 | 0.0138 | 79% |
| Sr–Cl | 2.815 | 1 | 0.0031 | 0.0036 | 0.0053 | 0.0074 | 0.0106 | 0.0140 | 78% |
| Sr–Cl | 2.817 | 1 | 0.0031 | 0.0037 | 0.0054 | 0.0074 | 0.0107 | 0.0140 | 78% |
| Sr–Cl | 2.829 | 1 | 0.0032 | 0.0038 | 0.0056 | 0.0077 | 0.0111 | 0.0147 | 74% |
| Sr–Cl | 2.830 | 1 | 0.0032 | 0.0039 | 0.0058 | 0.0081 | 0.0117 | 0.0154 | 79% |
| Sr–Cl | 2.834 | 1 | 0.0032 | 0.0039 | 0.0058 | 0.0080 | 0.0116 | 0.0152 | 80% |
| Sr–Cl | 2.835 | 1 | 0.0033 | 0.0039 | 0.0057 | 0.0080 | 0.0115 | 0.0151 | 76% |
| Sr–Cl | 2.835 | 1 | 0.0032 | 0.0039 | 0.0057 | 0.0080 | 0.0115 | 0.0152 | 75% |
| Sr–Cl | 2.837 | 1 | 0.0033 | 0.0040 | 0.0059 | 0.0083 | 0.0119 | 0.0157 | 74% |
| Sr–Cl | 2.839 | 1 | 0.0032 | 0.0039 | 0.0059 | 0.0082 | 0.0118 | 0.0156 | 75% |
| Sr–Cl | 2.844 | 1 | 0.0033 | 0.0040 | 0.0059 | 0.0083 | 0.0120 | 0.0157 | 72% |
| Sr–Cl | 2.844 | 1 | 0.0033 | 0.0040 | 0.0060 | 0.0083 | 0.0121 | 0.0159 | 76% |
| Sr–Cl | 2.845 | 1 | 0.0033 | 0.0040 | 0.0061 | 0.0085 | 0.0122 | 0.0161 | 72% |
| Sr–Cl | 2.851 | 1 | 0.0033 | 0.0040 | 0.0061 | 0.0085 | 0.0123 | 0.0162 | 74% |
| Sr–Cl | 2.856 | 1 | 0.0034 | 0.0041 | 0.0062 | 0.0087 | 0.0126 | 0.0166 | 72% |
| Sr–Cl | 2.857 | 1 | 0.0034 | 0.0042 | 0.0063 | 0.0088 | 0.0128 | 0.0169 | 77% |
| Cd–Cl | 2.549 | 1 | 0.0029 | 0.0035 | 0.0051 | 0.0071 | 0.0102 | 0.0134 | 79% |
| Cd–Cl | 2.556 | 1 | 0.0029 | 0.0036 | 0.0053 | 0.0074 | 0.0106 | 0.0140 | 77% |
| Cd–Cl | 2.585 | 1 | 0.0031 | 0.0039 | 0.0058 | 0.0082 | 0.0118 | 0.0156 | 74% |
| Cd–Cl | 2.588 | 1 | 0.0032 | 0.0039 | 0.0060 | 0.0084 | 0.0122 | 0.0161 | 73% |
| Cd–Cl | 2.588 | 1 | 0.0032 | 0.0040 | 0.0060 | 0.0085 | 0.0123 | 0.0162 | 73% |
| Cd–Cl | 2.589 | 1 | 0.0032 | 0.0039 | 0.0060 | 0.0084 | 0.0122 | 0.0161 | 75% |
| Cd–Cl | 2.597 | 1 | 0.0032 | 0.0039 | 0.0060 | 0.0084 | 0.0122 | 0.0161 | 73% |
| Cd–Cl | 2.600 | 1 | 0.0032 | 0.0041 | 0.0063 | 0.0089 | 0.0129 | 0.0170 | 72% |
| Cd–Cl | 2.607 | 1 | 0.0033 | 0.0042 | 0.0065 | 0.0091 | 0.0133 | 0.0175 | 69% |
| Cd–Cl | 2.618 | 1 | 0.0036 | 0.0048 | 0.0077 | 0.0110 | 0.0161 | 0.0213 | 65% |
| Cd–Cl | 2.619 | 1 | 0.0034 | 0.0045 | 0.0071 | 0.0100 | 0.0146 | 0.0193 | 69% |
| Cd–Cl | 2.620 | 1 | 0.0034 | 0.0044 | 0.0069 | 0.0098 | 0.0143 | 0.0189 | 69% |
| Cd–Cl | 2.622 | 1 | 0.0034 | 0.0045 | 0.0071 | 0.0100 | 0.0147 | 0.0194 | 68% |
| Cd–Cl | 2.625 | 1 | 0.0034 | 0.0044 | 0.0069 | 0.0098 | 0.0143 | 0.0188 | 68% |
| Cd–Cl | 2.642 | 1 | 0.0036 | 0.0049 | 0.0079 | 0.0112 | 0.0164 | 0.0217 | 66% |
| Cd–Cl | 2.642 | 1 | 0.0036 | 0.0047 | 0.0076 | 0.0107 | 0.0157 | 0.0208 | 68% |
| Cd–Cl | 2.646 | 1 | 0.0036 | 0.0049 | 0.0079 | 0.0112 | 0.0164 | 0.0217 | 65% |
| Cd–Cl | 2.656 | 1 | 0.0037 | 0.0051 | 0.0082 | 0.0117 | 0.0171 | 0.0226 | 66% |
| Cd–Cl | 2.672 | 1 | 0.0039 | 0.0054 | 0.0089 | 0.0127 | 0.0186 | 0.0246 | 64% |
| Cd–Cl | 2.675 | 1 | 0.0039 | 0.0056 | 0.0092 | 0.0132 | 0.0193 | 0.0256 | 61% |
| Cd–Cl | 2.677 | 1 | 0.0043 | 0.0065 | 0.0109 | 0.0158 | 0.0233 | 0.0309 | 58% |
| Cd–Cl | 2.687 | 1 | 0.0041 | 0.0059 | 0.0098 | 0.0141 | 0.0207 | 0.0274 | 59% |
| Cd–Cl | 2.710 | 1 | 0.0045 | 0.0070 | 0.0119 | 0.0173 | 0.0256 | 0.0339 | 51% |
| Cd–Cl | 2.737 | 1 | 0.0047 | 0.0079 | 0.0138 | 0.0200 | 0.0297 | 0.0394 | 46% |

Where a shell is narrow, a measurement sees its thermal σ² and the static variance of its lengths added together. By kind, and split at any gap of over 0.2 Å, these are:

| Pair | Contacts in the primitive cell | Mean length (Å) | Static variance (Å²) | Thermal σ² at 20 K (Å²) | At 300 K | Range of lengths (Å) | Range of σ² at 300 K |
| --- | --- | --- | --- | --- | --- | --- | --- |
| Ca–Cl | 24 | 2.718 | 0.0008 | 0.0039 | 0.0089 | 2.660 to 2.759 | 0.0068 to 0.0108 |
| Rb–Cl | 101 | 3.456 | 0.0488 | 0.0089 | 0.0581 | 3.187 to 4.031 | 0.0186 to 0.2298 |
| Sr–Cl | 24 | 2.826 | 0.0003 | 0.0032 | 0.0078 | 2.797 to 2.857 | 0.0068 to 0.0088 |
| Cd–Cl | 24 | 2.629 | 0.0021 | 0.0035 | 0.0110 | 2.549 to 2.737 | 0.0071 to 0.0200 |

#### Pair distribution

Every pair within 13.5 Å adds a Gaussian of variance σ² at its distance. With ρᵢⱼ(r) the pairs of two elements per Å and per atom, each counted from both of its atoms, ρ the atoms per Å³ and w an element's weight, G(r) = Σ wᵢ·wⱼ·ρᵢⱼ(r)/(⟨w⟩²·r) − 4πr·ρ. Here ρ = 1/29.455. For X-rays w is taken as the atomic number, and for neutrons it is the natural element's scattering length in pymatgen's table. At 300 K, in 1/Å²:

| r (Å) | X-rays | neutrons |
| --- | --- | --- |
| 1.20 | −0.51 | −0.51 |
| 1.30 | −0.55 | −0.55 |
| 1.40 | −0.60 | −0.60 |
| 1.50 | −0.64 | −0.64 |
| 1.60 | −0.68 | −0.68 |
| 1.70 | −0.73 | −0.73 |
| 1.80 | −0.77 | −0.77 |
| 1.90 | −0.81 | −0.81 |
| 2.00 | −0.85 | −0.85 |
| 2.10 | −0.90 | −0.90 |
| 2.20 | −0.94 | −0.94 |
| 2.30 | −0.97 | −0.97 |
| 2.40 | −0.85 | −0.93 |
| 2.50 | −0.16 | −0.57 |
| 2.60 | 0.78 | 0.11 |
| 2.70 | 1.12 | 0.68 |
| 2.80 | 0.98 | 0.77 |
| 2.90 | 0.04 | −0.06 |
| 3.00 | −0.60 | −0.64 |
| 3.10 | −0.32 | −0.36 |
| 3.20 | 0.14 | 0.10 |
| 3.30 | 0.30 | 0.32 |
| 3.40 | 0.14 | 0.35 |
| 3.50 | −0.04 | 0.58 |
| 3.60 | −0.06 | 1.15 |
| 3.70 | 0.01 | 1.74 |
| 3.80 | 0.01 | 1.93 |
| 3.90 | −0.06 | 1.61 |
| 4.00 | −0.09 | 1.02 |
| 4.10 | 0.03 | 0.43 |
| 4.20 | 0.25 | 0.00 |
| 4.30 | 0.42 | −0.28 |
| 4.40 | 0.46 | −0.46 |
| 4.50 | 0.35 | −0.60 |
| 4.60 | 0.14 | −0.75 |
| 4.70 | −0.09 | −0.90 |
| 4.80 | −0.27 | −1.02 |
| 4.90 | −0.34 | −1.09 |
| 5.00 | −0.21 | −1.03 |
| 5.10 | 0.20 | −0.80 |
| 5.20 | 0.76 | −0.48 |
| 5.30 | 1.02 | −0.20 |
| 5.40 | 0.75 | −0.08 |
| 5.50 | 0.29 | −0.08 |
| 5.60 | −0.06 | −0.11 |
| 5.70 | −0.36 | −0.22 |
| 5.80 | −0.59 | −0.31 |
| 5.90 | −0.61 | −0.17 |
| 6.00 | −0.38 | 0.20 |
| 6.10 | 0.00 | 0.64 |
| 6.20 | 0.33 | 0.99 |
| 6.30 | 0.47 | 1.12 |
| 6.40 | 0.36 | 1.02 |
| 6.50 | 0.06 | 0.73 |
| 6.60 | −0.30 | 0.35 |
| 6.70 | −0.64 | −0.04 |
| 6.80 | −0.89 | −0.38 |
| 6.90 | −1.04 | −0.59 |
| 7.00 | −1.03 | −0.62 |
| 7.10 | −0.84 | −0.46 |
| 7.20 | −0.42 | −0.14 |
| 7.30 | 0.13 | 0.26 |
| 7.40 | 0.58 | 0.57 |
| 7.50 | 0.67 | 0.72 |
| 7.60 | 0.44 | 0.71 |
| 7.70 | 0.17 | 0.65 |
| 7.80 | 0.07 | 0.60 |
| 7.90 | 0.07 | 0.47 |
| 8.00 | 0.01 | 0.15 |

#### Kinetic energies and isotopes

An atom's kinetic energy K is half of its share of every mode's energy, and its mean force constant is its mass times its mean square angular frequency. K exceeds the classical 3kT/2 by an amount that, when hot, goes as the force constant over the mass, so among one element's sites the stiffest draws the heavy isotopes most. Modes too soft to count elsewhere are given their classical energy here. For a nominal isotope one unit heavier than the element's mean mass m, whether or not it has one, ln β = (K/kT − 3/2)/(m + 1), to first order in the mass. For the first site below at 300 K that is (40.584/25.852 − 1.5)/(35.45 + 1) = 1.92×10⁻³. Between two phases at equilibrium the difference of their 1000 ln β is the vibrational part of the fractionation, per thousand. In the heaviest elements the nucleus's size matters more.

| Element | Atoms | Nearest neighbour (Å) | K at 20 K (meV) | K at 300 K | K at 600 K | Force constant (N/m) | 1000 ln β at 300 K | At 600 K |
| --- | --- | --- | --- | --- | --- | --- | --- | --- |
| Cl | 1 | 2.588 | 12.982 | 40.584 | 78.471 | 52 | 1.92 | 0.49 |
| Cl | 1 | 2.687 | 12.252 | 40.285 | 78.317 | 43 | 1.60 | 0.40 |
| Cl | 1 | 2.585 | 13.531 | 40.678 | 78.518 | 54 | 2.02 | 0.51 |
| Cl | 1 | 2.549 | 13.641 | 40.744 | 78.553 | 56 | 2.09 | 0.53 |
| Cl | 1 | 2.675 | 12.481 | 40.371 | 78.361 | 45 | 1.69 | 0.43 |
| Cl | 1 | 2.620 | 12.872 | 40.483 | 78.418 | 49 | 1.81 | 0.46 |
| Cl | 1 | 2.677 | 12.303 | 40.250 | 78.299 | 42 | 1.56 | 0.39 |
| Cl | 1 | 2.625 | 13.258 | 40.603 | 78.480 | 52 | 1.94 | 0.49 |
| Cl | 1 | 2.600 | 12.579 | 40.457 | 78.406 | 48 | 1.78 | 0.45 |
| Cl | 1 | 2.805 | 12.731 | 40.608 | 78.484 | 52 | 1.94 | 0.49 |
| Cl | 1 | 2.687 | 13.074 | 40.600 | 78.479 | 52 | 1.93 | 0.49 |
| Cl | 1 | 2.685 | 12.790 | 40.540 | 78.449 | 50 | 1.87 | 0.47 |
| Cl | 1 | 2.712 | 12.117 | 40.412 | 78.384 | 47 | 1.73 | 0.44 |
| Cl | 1 | 2.797 | 12.822 | 40.650 | 78.505 | 54 | 1.99 | 0.50 |
| Cl | 1 | 2.642 | 12.397 | 40.349 | 78.350 | 45 | 1.67 | 0.42 |
| Cl | 1 | 2.660 | 13.165 | 40.702 | 78.533 | 55 | 2.04 | 0.52 |
| Cl | 1 | 2.715 | 12.815 | 40.517 | 78.437 | 50 | 1.85 | 0.47 |
| Cl | 1 | 2.589 | 13.380 | 40.624 | 78.491 | 53 | 1.96 | 0.50 |
| Cl | 1 | 2.719 | 12.777 | 40.499 | 78.428 | 49 | 1.83 | 0.46 |
| Cl | 1 | 2.799 | 13.532 | 40.710 | 78.535 | 55 | 2.05 | 0.52 |
| Cl | 1 | 2.646 | 12.633 | 40.409 | 78.381 | 47 | 1.73 | 0.44 |
| Cl | 1 | 2.683 | 12.578 | 40.581 | 78.471 | 52 | 1.91 | 0.49 |
| Cl | 1 | 2.622 | 13.200 | 40.544 | 78.449 | 50 | 1.87 | 0.47 |
| Cl | 1 | 2.813 | 12.422 | 40.495 | 78.426 | 49 | 1.82 | 0.46 |
| Cl | 1 | 2.676 | 12.866 | 40.626 | 78.494 | 53 | 1.96 | 0.50 |
| Cl | 1 | 2.674 | 12.965 | 40.655 | 78.508 | 54 | 1.99 | 0.51 |
| Cl | 1 | 2.656 | 12.587 | 40.376 | 78.364 | 46 | 1.70 | 0.43 |
| Cl | 1 | 2.597 | 13.091 | 40.600 | 78.479 | 52 | 1.93 | 0.49 |
| Cl | 1 | 2.618 | 12.435 | 40.316 | 78.333 | 44 | 1.63 | 0.41 |
| Cl | 1 | 2.696 | 13.112 | 40.609 | 78.484 | 52 | 1.94 | 0.49 |
| Cl | 1 | 2.607 | 12.703 | 40.506 | 78.432 | 49 | 1.83 | 0.46 |
| Cl | 1 | 2.556 | 13.344 | 40.697 | 78.529 | 55 | 2.04 | 0.52 |
| Cl | 1 | 2.642 | 13.417 | 40.554 | 78.454 | 51 | 1.88 | 0.48 |
| Cl | 1 | 2.672 | 12.562 | 40.370 | 78.360 | 45 | 1.69 | 0.43 |
| Cl | 1 | 2.619 | 12.771 | 40.465 | 78.409 | 48 | 1.79 | 0.45 |
| Cl | 1 | 2.588 | 12.894 | 40.546 | 78.451 | 51 | 1.88 | 0.48 |
| Ca | 1 | 2.687 | 18.064 | 41.879 | 79.132 | 101 | 2.92 | 0.74 |
| Ca | 1 | 2.676 | 17.957 | 41.830 | 79.107 | 99 | 2.87 | 0.73 |
| Ca | 1 | 2.660 | 18.245 | 41.931 | 79.159 | 102 | 2.97 | 0.75 |
| Ca | 1 | 2.674 | 18.422 | 42.013 | 79.201 | 105 | 3.05 | 0.77 |
| Rb | 1 | 3.247 | 6.325 | 39.161 | 77.748 | 26 | 0.17 | 0.04 |
| Rb | 1 | 3.187 | 6.578 | 39.205 | 77.770 | 29 | 0.19 | 0.05 |
| Rb | 1 | 3.193 | 6.572 | 39.196 | 77.766 | 28 | 0.19 | 0.05 |
| Rb | 1 | 3.249 | 6.531 | 39.188 | 77.761 | 28 | 0.18 | 0.05 |
| Rb | 1 | 3.263 | 6.206 | 39.148 | 77.741 | 25 | 0.17 | 0.04 |
| Rb | 1 | 3.190 | 6.524 | 39.201 | 77.768 | 29 | 0.19 | 0.05 |
| Rb | 1 | 3.225 | 6.369 | 39.190 | 77.763 | 28 | 0.18 | 0.05 |
| Rb | 1 | 3.242 | 6.151 | 39.148 | 77.742 | 25 | 0.17 | 0.04 |
| Rb | 1 | 3.246 | 6.517 | 39.194 | 77.765 | 28 | 0.19 | 0.05 |
| Rb | 1 | 3.205 | 6.170 | 39.147 | 77.741 | 25 | 0.17 | 0.04 |
| Rb | 1 | 3.248 | 6.310 | 39.162 | 77.749 | 26 | 0.17 | 0.04 |
| Rb | 1 | 3.218 | 6.693 | 39.213 | 77.774 | 30 | 0.19 | 0.05 |
| Sr | 1 | 2.797 | 12.265 | 40.371 | 78.362 | 112 | 0.70 | 0.18 |
| Sr | 1 | 2.799 | 12.129 | 40.327 | 78.339 | 109 | 0.68 | 0.17 |
| Sr | 1 | 2.811 | 12.352 | 40.385 | 78.369 | 113 | 0.70 | 0.18 |
| Sr | 1 | 2.799 | 12.069 | 40.289 | 78.319 | 106 | 0.66 | 0.17 |
| Cd | 1 | 2.549 | 9.411 | 39.734 | 78.038 | 86 | 0.33 | 0.08 |
| Cd | 1 | 2.585 | 9.521 | 39.742 | 78.042 | 87 | 0.33 | 0.08 |
| Cd | 1 | 2.607 | 9.590 | 39.735 | 78.038 | 86 | 0.33 | 0.08 |
| Cd | 1 | 2.588 | 9.569 | 39.751 | 78.047 | 88 | 0.33 | 0.08 |

### Limits

As a test, six supercells were drawn from the harmonic phonons' own distribution of displacements, with zero-point motion. This is the rms force that the harmonic constants miss in them, as a share of the whole, at the first of 100, 300 and 600 K where it passes 40%. A large share need not shift an element's mean frequency much.

| T (K) | All atoms of ordering F1-1 | Cl | Ca | Rb | Sr | Cd |
| --- | --- | --- | --- | --- | --- | --- |
| 300 | 37% | 36% | 31% | 51% | 26% | 34% |
| 600 | 52% | 51% | 36% | 67% | 37% | 50% |

| T (K) | All atoms of ordering F1-149 | Cl | Ca | Rb | Sr | Cd |
| --- | --- | --- | --- | --- | --- | --- |
| 300 | 44% | 43% | 29% | 59% | 29% | 46% |

| T (K) | All atoms of ordering F1-1201 | Cl | Ca | Sr | Rb | Cd |
| --- | --- | --- | --- | --- | --- | --- |
| 300 | 52% | 50% | 31% | 30% | 73% | 45% |

| T (K) | All atoms of ordering F1-2302 | Cl | Cd | Sr | Ca | Rb |
| --- | --- | --- | --- | --- | --- | --- |
| 300 | 57% | 56% | 38% | 33% | 30% | 76% |

The motion is harmonic, so the peaks are symmetric. These values have no error bar of their own. With the force constants interpolated between the supercell's own wave vectors, ordering F1-1201 has imaginary modes down to 0.23i THz, which are left out of any sum that meets them. At q = (−1/19, 2/19, −5/19) in the conventional cell's reciprocal axes, interpolation gives 0.23i THz, and a supercell that holds that wave vector gives 0.38 THz. So that mode is an artefact of the interpolation. In ordering F1-1 52% of the rms force at 600 K isn't harmonic, so its values at that temperature and above are rough. For Rb in ordering F1-1 51% of the rms force isn't harmonic at 300 K, so that element's motion is rough from there. In ordering F1-149 44% of the rms force at 300 K isn't harmonic, so its values at that temperature and above are rough. In ordering F1-1201 52% of the rms force at 300 K isn't harmonic, so its values at that temperature and above are rough. In ordering F1-2302 57% of the rms force at 300 K isn't harmonic, so its values at that temperature and above are rough. No separate long-range electric term is added to the phonons, so the splitting of longitudinal from transverse optical modes is missing at Γ and rough near it. The Rb–Cl shell has no clear end, as the next distance after 3.763 Å is 3.989 Å. Neutrons are strongly absorbed by natural Cd, and that absorption is left out.

Further known sources of error: the form of the fit or interpolation.

## Optical properties of Rb3SrCaCdCl9 in polymorph F1

Values are weighted means over 3 orderings of this polymorph, ordering F1-1 (P1) (37%), ordering F1-149 (P1) (36%) and ordering F1-1201 (P1) (23%), which together stand for 96% of its weight at 300 K. Each one's share includes the orderings that it stands for, which have no DFT of their own.

### Ordering F1-1 (P1)

#### Set-up

The cell has 60 atoms, and these vectors in Å, which fix the axes x, y and z and all fractional coordinates: a₁ = (10.5819, 0.0026, -0.0023); a₂ = (5.1398, 11.8741, 0.0144); a₃ = (0.4184, 4.7222, 14.2061). The ground state is that of r²SCAN+rVV10 in VASP, at 600 eV on a 2×2×2 mesh, with 488 valence electrons.

```
       N       E                     dE             d eps       ncg     rms          rms(c)
DAV:   1    -0.742140551122E+03   -0.74214E+03   -0.11396E+01  5445   0.922E+00    0.203E+01
DAV:   2    -0.742233894216E+03   -0.93343E-01   -0.12633E+00  7890   0.319E+00    0.283E+01
DAV:   3    -0.742234977297E+03   -0.10831E-02   -0.92563E-02  8865   0.834E-01    0.261E+01
DAV:   4    -0.742219363282E+03    0.15614E-01   -0.11621E-01  7800   0.786E-01    0.721E+00
DAV:   5    -0.742229435173E+03   -0.10072E-01   -0.12204E-01  8370   0.678E-01    0.130E+01
DAV:   6    -0.742224559382E+03    0.48758E-02   -0.27539E-02  6525   0.449E-01    0.715E+00
DAV:   7    -0.742227814203E+03   -0.32548E-02   -0.41586E-02  7665   0.320E-01    0.704E+00
DAV:   8    -0.742225161748E+03    0.26525E-02   -0.79133E-03  6900   0.233E-01    0.332E+00
DAV:   9    -0.742224782173E+03    0.37957E-03   -0.77711E-03  7725   0.146E-01    0.197E+00
DAV:  10    -0.742224810513E+03   -0.28340E-04   -0.12946E-03  7620   0.872E-02    0.936E-01
DAV:  11    -0.742224794957E+03    0.15556E-04   -0.24335E-04  6375   0.362E-02    0.489E-01
DAV:  12    -0.742224800395E+03   -0.54386E-05   -0.30815E-05  4575   0.196E-02
   1 F= -.74222480E+03 E0= -.74222480E+03  d E =-.731736E-15
```

Its density was then held while many empty bands were found on other meshes. ε₂ is the sum of the squared dipoles of all the vertical transitions at each energy, integrated by tetrahedra, and ε₁ follows from it by the Kramers–Kronig relation. This treats electrons and holes as independent, so it has no excitons, no local fields and no transitions that need a phonon. These are the optical run's main settings.

```
ENCUT = 600
NBANDS = 728
ISMEAR = -5
SIGMA = 0.03
METAGGA = R2SCAN
LUSE_VDW = True
BPARAM = 11.95
CPARAM = 0.0093
ICHARG = 11
LOPTICS = True
OMEGAMAX = 120
NEDOS = 12001
CSHIFT = 1e-06
```

#### Convergence

On the 2×2×2 mesh VASP's real part begins with the static tensor:

```
  frequency dependent      REAL DIELECTRIC FUNCTION (independent particle, no local field effects) density-density
     E(ev)        X           Y           Z          XY          YZ          ZX
    0.000000    2.846949    2.850884    2.846596   -0.000577    0.000898    0.003128
```

On the 3×2×2 mesh VASP's real part begins with the static tensor:

```
  frequency dependent      REAL DIELECTRIC FUNCTION (independent particle, no local field effects) density-density
     E(ev)        X           Y           Z          XY          YZ          ZX
    0.000000    2.858765    2.861321    2.856971    0.000305    0.000570    0.002998
```

| Mesh | Distinct points | Bands | Complete to (eV) | Least direct gap (eV) | ε₁(0) along x | Along y | Along z | Mean |
| --- | --- | --- | --- | --- | --- | --- | --- | --- |
| 2×2×2 | 8 | 780 | 25.28 | 5.165 | 2.847 | 2.851 | 2.847 | 2.848 |
| 3×2×2 | 8 | 780 | 25.28 | 5.165 | 2.859 | 2.861 | 2.857 | 2.859 |

A run is complete up to its top band's lowest level, measured from the valence top. VASP rounds the number of bands up to suit its processors, so two meshes can have unlike numbers. The finer mesh is the one used from here on. As a check, the static limit was also summed directly from the dipoles at the mesh's points, as ε = 1 + (8π e²/V) Σ w r²/ΔE, where r² is the squared dipole as a mean over x, y and z, with e² = 14.400 eV Å, V = 1784.04 Å³ and w each point's weight with its spins. That gives 2.848, against 2.859 from VASP. Up to 23 eV, where both runs are complete, this sum is 2.775 on the coarser mesh and 2.775 on the finer. The table shows how this sum and the oscillator strengths build up with the transitions' energy.

| Up to (eV) | ε₁(0) so far | Electrons' worth of strength |
| --- | --- | --- |
| 6 | 1.063 | 2.67 |
| 7 | 1.109 | 5.27 |
| 8 | 1.416 | 27.44 |
| 9 | 1.680 | 52.29 |
| 10 | 1.886 | 76.27 |
| 11 | 2.049 | 99.36 |
| 12 | 2.178 | 121.41 |
| 13 | 2.280 | 142.03 |
| 14 | 2.368 | 162.76 |
| 16 | 2.490 | 198.06 |
| 18 | 2.608 | 242.03 |
| 20 | 2.705 | 286.79 |
| 22 | 2.751 | 312.98 |
| 24 | 2.788 | 337.81 |
| 26 | 2.810 | 355.32 |
| 28 | 2.829 | 373.79 |
| 30 | 2.840 | 384.90 |
| all | 2.848 | 396.93 |

A complete set of bands would give about the cell's 488 electrons, so 91 are missing, all in transitions above 25.28 eV. One electron's strength at the energy ΔE adds (4π e² ħ²/mV)/ΔE² = 0.77 eV²/ΔE² to the static permittivity. So the permittivity here is too low, by at most 91 × 0.77/25.28² = 0.11, and by less as far as those transitions lie higher.

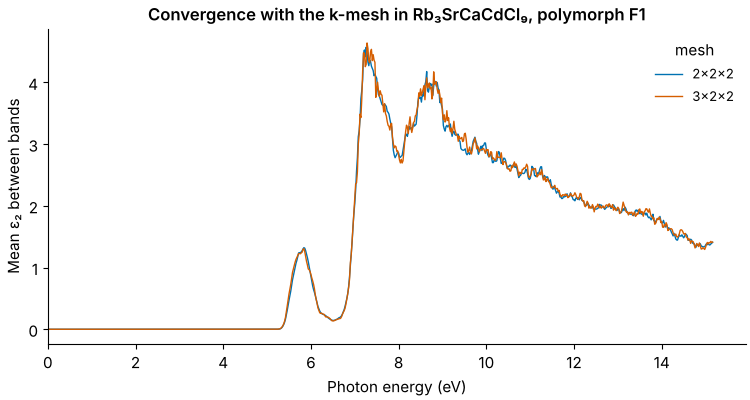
Ordering F1-1 (P1). The mean ε₂ of transitions between bands on each k-mesh, as calculated, with no shift and no further smoothing.

#### The gap

The band edges were sought on the finer mesh and in a further run at the held density, at Γ and at the band edges' own points. These are VASP's levels in eV round the gap, where the edges and the least direct gap lie.

```
 k-point     2 :       0.3333    0.5000    0.0000
  band No.  band energies     occupation
    243      -0.4140      2.00000
    244      -0.4014      2.00000
    245       5.0608      0.00000
    246       5.1233      0.00000
 k-point     1 :       0.0000    0.0000    0.0000
  band No.  band energies     occupation
    243      -0.4363      2.00000
    244      -0.4193      2.00000
    245       4.7461      0.00000
    246       5.0231      0.00000
```

So r²SCAN+rVV10 has the valence top at (0.333, 0.5, 0) and the conduction bottom at Γ, and its gap is 4.7461 − (-0.4014) = 5.147 eV. The least direct gap is 5.165 eV, at Γ.

A semilocal functional tends to make gaps too narrow, so the levels were calculated again in the hybrid HSE06. A gap needs fewer k-points than a spectrum does. It was run at 500 eV on a 2×2×1 mesh, with the band edges' own points added at no weight where the mesh lacks them. r²SCAN was run first with the same settings and no rVV10, to give the starting orbitals and a gap to compare with.

```
 k-point     4 :       0.5000    0.5000    0.0000
  band No.  band energies     occupation
    243      -0.3904      2.00000
    244      -0.3803      2.00000
    245       5.1430      0.00000
    246       5.1948      0.00000
 k-point     1 :       0.0000    0.0000    0.0000
  band No.  band energies     occupation
    243      -0.4240      2.00000
    244      -0.4076      2.00000
    245       4.8006      0.00000
    246       5.0504      0.00000
```

Its gap is 4.8006 − (-0.3803) = 5.181 eV, and its least direct gap among these few points 5.208 eV. The hybrid then took these settings and cycles.

```
ENCUT = 500
NBANDS = 288
GGA = PE
LHFCALC = True
HFSCREEN = 0.20787
PRECFOCK = Fast
```

```
       N       E                     dE             d eps       ncg     rms          rms(c)
DAV:   1    -0.323125681597E+03   -0.32313E+03   -0.58409E+00  4128   0.827E+00    0.215E+01
DAV:   2    -0.323181343500E+03   -0.55662E-01   -0.36167E-01  4768   0.169E+00    0.180E+01
DAV:   3    -0.323179179531E+03    0.21640E-02   -0.38686E-02  4784   0.433E-01    0.148E+01
DAV:   4    -0.323177541127E+03    0.16384E-02   -0.80365E-03  3248   0.209E-01    0.112E+01
DAV:   5    -0.323176898459E+03    0.64267E-03   -0.18977E-03  2224   0.154E-01    0.841E+00
DAV:   6    -0.323176701765E+03    0.19669E-03   -0.14918E-03  2160   0.200E-01    0.632E+00
DAV:   7    -0.323176709156E+03   -0.73902E-05   -0.15381E-03  1984   0.167E-01
   1 F= -.32317671E+03 E0= -.32317671E+03  d E =-.417782E-34
```

These are its levels at every point that was run.

```
 k-point     1 :       0.0000    0.0000    0.0000
  band No.  band energies     occupation
    243      -1.0001      2.00000
    244      -0.9719      2.00000
    245       4.9845      0.00000
    246       5.3386      0.00000
 k-point     2 :       0.5000    0.0000    0.0000
  band No.  band energies     occupation
    243      -0.9551      2.00000
    244      -0.9489      2.00000
    245       5.4088      0.00000
    246       5.4975      0.00000
 k-point     3 :       0.0000    0.5000    0.0000
  band No.  band energies     occupation
    243      -0.9694      2.00000
    244      -0.9606      2.00000
    245       5.2615      0.00000
    246       5.2969      0.00000
 k-point     4 :       0.5000    0.5000    0.0000
  band No.  band energies     occupation
    243      -0.9541      2.00000
    244      -0.9365      2.00000
    245       5.4028      0.00000
    246       5.4840      0.00000
 k-point     5 :       0.3333    0.5000    0.0000
  band No.  band energies     occupation
    243      -0.9661      2.00000
    244      -0.9526      2.00000
    245       5.3488      0.00000
    246       5.4401      0.00000
```

The valence top lies at (0.5, 0.5, 0) and the conduction bottom at Γ, so the gap is 4.9845 − (-0.9365) = 5.921 eV. Among these points the least direct gap is 5.956 eV, at Γ. At the same settings the hybrid thus changes the gap by +0.740 eV. Those settings, with no rVV10, a lower cutoff and fewer points, take the gap from r²SCAN+rVV10's 5.147 to 5.181 eV, which no error bar here covers. Against the gap of the spectrum's own bands, HSE06's lies 5.9210 − 5.1475 = 0.7735 eV higher. Moving all their empty levels up by that puts their least direct gap at 5.165 + 0.774 = 5.94 eV.

For an error bar both were run again on a 1×1×1 mesh. First r²SCAN, then HSE06:

```
 k-point     2 :       0.3333    0.5000    0.0000
  band No.  band energies     occupation
    243      -0.4041      2.00000
    244      -0.3913      2.00000
    245       5.0937      0.00000
    246       5.1501      0.00000
 k-point     1 :       0.0000    0.0000    0.0000
  band No.  band energies     occupation
    243      -0.4263      2.00000
    244      -0.4111      2.00000
    245       4.7993      0.00000
    246       5.0484      0.00000
```

```
 k-point     2 :       0.3333    0.5000    0.0000
  band No.  band energies     occupation
    243      -0.9656      2.00000
    244      -0.9517      2.00000
    245       5.3481      0.00000
    246       5.4394      0.00000
 k-point     1 :       0.0000    0.0000    0.0000
  band No.  band energies     occupation
    243      -1.0032      2.00000
    244      -0.9758      2.00000
    245       4.9876      0.00000
    246       5.3401      0.00000
```

Here the gaps are 4.7993 − (-0.3913) = 5.191 eV and 4.9876 − (-0.9517) = 5.939 eV, so the hybrid's change is +0.749 eV. HSE06's gaps on the two meshes differ by |5.9210 − 5.9393| = 0.0183 eV.

Heavy atoms' orbitals make up part of the band edges, so r²SCAN was also run with spinors and spin–orbit coupling, self-consistently on a 2×1×1 mesh with the band edges' own points added. These are the edges without the coupling, and then with it, where each level holds one electron.

```
 k-point     2 :       0.5000    0.0000    0.0000
  band No.  band energies     occupation
    243      -0.7312      2.00000
    244      -0.7215      2.00000
    245       4.8143      0.00000
    246       4.8741      0.00000
 k-point     1 :       0.0000    0.0000    0.0000
  band No.  band energies     occupation
    243      -0.7606      2.00000
    244      -0.7442      2.00000
    245       4.4637      0.00000
    246       4.7134      0.00000
```

```
 k-point     2 :       0.5000    0.0000    0.0000
  band No.  band energies     occupation
    485      -0.7196      1.00000
    486      -0.7196      1.00000
    487      -0.7096      1.00000
    488      -0.7096      1.00000
    489       4.8148      0.00000
    490       4.8148      0.00000
    491       4.8744      0.00000
    492       4.8744      0.00000
 k-point     1 :       0.0000    0.0000    0.0000
  band No.  band energies     occupation
    485      -0.7514      1.00000
    486      -0.7514      1.00000
    487      -0.7375      1.00000
    488      -0.7375      1.00000
    489       4.4640      0.00000
    490       4.4640      0.00000
    491       4.7138      0.00000
    492       4.7138      0.00000
```

The gap goes from 4.4637 − (-0.7215) = 5.185 eV to 4.4640 − (-0.7096) = 5.174 eV, a change of -0.012 eV. Added to HSE06's gap, that gives 5.91 eV. The spectrum below leaves the coupling out.

#### Which transitions are allowed

A transition's oscillator strength along an axis is f = ΔE |r|² / (ħ²/2m), with r the dipole between its two states, read from VASP's file WAVEDER. It is added up over degenerate levels, for one spin. ħ²/2m is 3.810 eV Å². Here and below, physical constants are CODATA's. V1 is the highest filled band and C1 the lowest empty one. Here a transition counts as allowed if f reaches 0.05 along some axis, as forbidden if it stays under 0.001, and as weak in between. These are the lowest at the points of the further run, among those from at most the 11 highest filled bands to at most the 7 lowest empty ones, with r²SCAN+rVV10's own energies.

At Γ:

| ΔE (eV) | From | To | r² along x, y, z (Å²) | f along x | f along y | f along z | Kind |
| --- | --- | --- | --- | --- | --- | --- | --- |
| 5.165 | V1 (Cl p 90%) | C1 (Cd s 54%, Cl s 16% and Cl p 11%) | 0.0000, 0.0013, 0.0026 | 0.0000 | 0.0018 | 0.0035 | weak |
| 5.182 | V2 (Cl p 93%) | C1 (Cd s 54%, Cl s 16% and Cl p 11%) | 0.0000, 0.0000, 0.0004 | 0.0000 | 0.0000 | 0.0005 | forbidden |
| 5.203 | V3 (Cl p 90%) | C1 (Cd s 54%, Cl s 16% and Cl p 11%) | 0.0005, 0.0008, 0.0014 | 0.0007 | 0.0010 | 0.0018 | weak |
| 5.217 | V4 (Cl p 95%) | C1 (Cd s 54%, Cl s 16% and Cl p 11%) | 0.0003, 0.0001, 0.0014 | 0.0004 | 0.0002 | 0.0019 | weak |
| 5.220 | V5 (Cl p 93%) | C1 (Cd s 54%, Cl s 16% and Cl p 11%) | 0.0019, 0.0054, 0.0008 | 0.0026 | 0.0075 | 0.0012 | weak |
| 5.238 | V6 (Cl p 93%) | C1 (Cd s 54%, Cl s 16% and Cl p 11%) | 0.0001, 0.0000, 0.0012 | 0.0001 | 0.0000 | 0.0016 | weak |
| 5.247 | V7 (Cl p 90%) | C1 (Cd s 54%, Cl s 16% and Cl p 11%) | 0.0148, 0.0002, 0.0001 | 0.0204 | 0.0002 | 0.0001 | weak |
| 5.257 | V8 (Cl p 94%) | C1 (Cd s 54%, Cl s 16% and Cl p 11%) | 0.0080, 0.0189, 0.0000 | 0.0111 | 0.0261 | 0.0000 | weak |
| 5.278 | V9 (Cl p 95%) | C1 (Cd s 54%, Cl s 16% and Cl p 11%) | 0.2395, 0.0038, 0.1976 | 0.3318 | 0.0053 | 0.2738 | allowed |
| 5.286 | V10 (Cl p 92%) | C1 (Cd s 54%, Cl s 16% and Cl p 11%) | 0.1465, 0.0107, 0.0007 | 0.2033 | 0.0148 | 0.0010 | allowed |
| 5.292 | V11 (Cl p 95%) | C1 (Cd s 54%, Cl s 16% and Cl p 11%) | 0.0737, 0.1254, 0.3925 | 0.1023 | 0.1742 | 0.5451 | allowed |
| 5.442 | V1 (Cl p 90%) | C2 (Cd s 61%, Cl p 15% and Sr d 10%) | 0.0001, 0.0005, 0.0026 | 0.0002 | 0.0007 | 0.0037 | weak |

At (0.333, 0.5, 0):

| ΔE (eV) | From | To | r² along x, y, z (Å²) | f along x | f along y | f along z | Kind |
| --- | --- | --- | --- | --- | --- | --- | --- |
| 5.462 | V1 (Cl p 90%) | C1 (Cd s 60% and Cl p 16%) | 0.0011, 0.0014, 0.0051 | 0.0016 | 0.0021 | 0.0073 | weak |
| 5.475 | V2 (Cl p 89%) | C1 (Cd s 60% and Cl p 16%) | 0.0098, 0.0026, 0.0067 | 0.0140 | 0.0037 | 0.0097 | weak |
| 5.488 | V3 (Cl p 88%) | C1 (Cd s 60% and Cl p 16%) | 0.0235, 0.0211, 0.0077 | 0.0338 | 0.0303 | 0.0111 | weak |
| 5.507 | V4 (Cl p 89%) | C1 (Cd s 60% and Cl p 16%) | 0.0007, 0.0066, 0.0285 | 0.0010 | 0.0096 | 0.0413 | weak |
| 5.516 | V5 (Cl p 89%) | C1 (Cd s 60% and Cl p 16%) | 0.0029, 0.0001, 0.0025 | 0.0042 | 0.0001 | 0.0037 | weak |
| 5.525 | V1 (Cl p 90%) | C2 (Cd s 62% and Cl p 16%) | 0.0019, 0.0007, 0.0026 | 0.0028 | 0.0011 | 0.0037 | weak |
| 5.528 | V6 (Cl p 91%) | C1 (Cd s 60% and Cl p 16%) | 0.0098, 0.0100, 0.0008 | 0.0142 | 0.0144 | 0.0011 | weak |
| 5.537 | V2 (Cl p 89%) | C2 (Cd s 62% and Cl p 16%) | 0.0012, 0.0001, 0.0113 | 0.0017 | 0.0002 | 0.0164 | weak |
| 5.538 | V7 (Cl p 90%) | C1 (Cd s 60% and Cl p 16%) | 0.0010, 0.0029, 0.0011 | 0.0014 | 0.0041 | 0.0016 | weak |
| 5.550 | V3 (Cl p 88%) | C2 (Cd s 62% and Cl p 16%) | 0.0023, 0.0007, 0.0061 | 0.0033 | 0.0010 | 0.0089 | weak |
| 5.558 | V8 (Cl p 95%) | C1 (Cd s 60% and Cl p 16%) | 0.0096, 0.0170, 0.0009 | 0.0140 | 0.0249 | 0.0013 | weak |
| 5.570 | V4 (Cl p 89%) | C2 (Cd s 62% and Cl p 16%) | 0.0006, 0.0019, 0.0015 | 0.0008 | 0.0028 | 0.0023 | weak |

The lowest transition, at Γ, goes from Cl p 90% to Cd s 54%, Cl s 16% and Cl p 11%. It is weak, with f = 0.003 along z. The lowest allowed one at the points listed lies 0.113 eV higher, at Γ.

#### The spectrum

These are rows of VASP's imaginary part, every 0.1 eV and then every 0.5, on the 3×2×2 mesh, from just under the gap, before any shift.

```
  frequency dependent IMAGINARY DIELECTRIC FUNCTION (independent particle, no local field effects) density-density
     E(ev)      X         Y         Z        XY        YZ        ZX
    4.900000    0.000000    0.000000    0.000000    0.000000    0.000000    0.000000
    5.000000    0.000000    0.000000    0.000000    0.000000    0.000000    0.000000
    5.100000    0.000000    0.000000    0.000000    0.000000    0.000000    0.000000
    5.200000    0.000305    0.000124    0.000123   -0.000041    0.000003   -0.000030
    5.300000    0.012658    0.007882    0.009316   -0.001709    0.000718   -0.002546
    5.400000    0.141156    0.109777    0.140042   -0.007584    0.000271   -0.015019
    5.500000    0.597252    0.534060    0.589088   -0.003919    0.004973   -0.032293
    5.600000    1.074443    0.865528    0.989808    0.033756   -0.024240    0.015474
    5.700000    1.229157    1.152301    1.183987    0.021221    0.038168    0.057256
    5.800000    1.200045    1.157789    1.384588   -0.080381   -0.001784    0.064671
    5.900000    1.114956    0.891379    1.271762   -0.112907   -0.051184    0.010415
    6.000000    0.799046    0.943974    0.908511    0.008890   -0.095482   -0.057815
    6.100000    0.489445    0.632165    0.497750    0.046984    0.025913   -0.007136
    6.200000    0.289919    0.301134    0.206692    0.026610   -0.010868   -0.016854
    6.300000    0.230644    0.298009    0.208645    0.020113   -0.023388    0.010070
    6.400000    0.195537    0.207482    0.184419    0.024720   -0.029346   -0.000172
    6.500000    0.162222    0.108550    0.133390   -0.016401    0.000699    0.011562
    6.600000    0.136588    0.161172    0.183327   -0.004004    0.001732   -0.007011
    6.700000    0.201881    0.165726    0.251248    0.004235   -0.042386   -0.010199
    6.800000    0.365270    0.401508    0.442489    0.016517   -0.036178    0.037921
    6.900000    1.098725    1.268765    1.028542   -0.010142   -0.097751    0.051769
    7.000000    2.059595    2.122435    2.079991   -0.066690   -0.154810   -0.105153
    7.100000    3.331939    3.096009    3.017539   -0.141406    0.120345   -0.119648
    7.200000    4.541988    4.352976    4.509085    0.110884    0.171856    0.060805
    7.300000    4.487375    4.243236    4.775103   -0.430786   -0.044976   -0.007903
    7.400000    4.464850    4.289068    3.908279   -0.020982    0.140832    0.016415
    7.500000    3.648489    4.240734    4.023482    0.090871    0.247443   -0.251429
    7.600000    4.184185    3.806513    3.410254    0.186225    0.060483   -0.231218
    7.700000    3.367683    3.552074    3.557283    0.221375    0.061989    0.081709
    7.800000    3.035711    3.349516    3.225151    0.261971   -0.085848   -0.067112
    7.900000    2.825571    3.149711    2.784969   -0.011399   -0.043088   -0.041088
    8.000000    2.808137    2.688909    2.894169   -0.076122    0.025490   -0.021439
    8.100000    2.549146    2.745824    2.917229    0.025355   -0.121881   -0.064561
    8.200000    3.152631    3.283100    3.492458   -0.127138   -0.194875    0.030499
    8.300000    3.280972    3.206140    3.157898   -0.143100   -0.023040   -0.092649
    8.400000    3.533052    3.270732    3.568171    0.013000   -0.036064    0.063106
    8.500000    4.126339    3.734372    3.970849   -0.204531    0.073680   -0.136881
    8.600000    3.859430    3.683498    3.623439    0.037203    0.039423   -0.094907
    8.700000    4.089534    4.007767    4.085497   -0.096337    0.085119   -0.155577
    8.800000    4.397600    4.295334    4.461308    0.386049    0.054465   -0.320916
    8.900000    3.776789    4.055486    3.610857    0.376400   -0.139406   -0.053575
    9.000000    3.516955    3.540326    3.487579   -0.054891    0.041634   -0.073557
    9.100000    3.735791    3.316385    3.418154    0.264655    0.068190   -0.161721
    9.200000    3.231379    3.406089    3.182637   -0.026699    0.185700    0.038414
    9.300000    3.285740    3.268696    3.050699    0.157034    0.264163    0.066907
    9.400000    3.270783    3.083467    2.721641   -0.009600    0.287403   -0.069831
    9.500000    3.237221    3.077247    3.079970   -0.009317    0.160202    0.075692
    9.600000    2.878890    2.880729    2.897068    0.004836    0.156075    0.084637
    9.700000    2.992690    3.285319    2.885750   -0.087585    0.438876    0.157258
    9.800000    2.807201    3.157454    2.867817   -0.267507    0.290538    0.161691
    9.900000    2.878533    3.152803    2.885915    0.030888    0.069096    0.185544
   10.000000    2.743332    3.135069    3.012919   -0.056800    0.070329    0.195192
   10.100000    2.851611    2.940228    3.002835   -0.154733    0.122247    0.052331
   10.200000    2.653084    2.846400    2.925494   -0.163463    0.162372    0.048225
   10.300000    2.666997    2.905282    2.879875   -0.166138    0.156680    0.158910
   10.400000    2.534613    2.739241    2.868187   -0.040637    0.045638    0.176921
   10.500000    2.510722    2.668775    2.658188   -0.100482    0.135472    0.010448
   10.600000    2.629103    2.670666    2.453064    0.040136    0.019823   -0.036205
   10.700000    2.628039    2.752098    2.626355    0.040442    0.116173    0.095163
   10.800000    2.634256    2.571340    2.320699   -0.010780   -0.028531   -0.083562
   10.900000    2.687855    2.709407    2.637593    0.036880   -0.144583   -0.125624
   11.000000    2.525746    2.303626    2.475276    0.010407   -0.030010   -0.025466
   11.100000    2.665016    2.545814    2.690598   -0.008857   -0.088099   -0.113160
   11.200000    2.527706    2.369396    2.570466    0.015284   -0.093892   -0.118448
   11.300000    2.349151    2.296236    2.553684    0.087491   -0.005664   -0.113414
   11.400000    2.546931    2.345494    2.456857    0.081176   -0.017418   -0.216688
   11.500000    2.370186    2.213109    2.288992    0.002058   -0.090032   -0.167684
   11.600000    2.215622    2.349309    2.369168    0.102128    0.051062   -0.038597
   11.700000    2.128727    2.092022    2.182645   -0.015395   -0.109077   -0.031325
   11.800000    2.104374    2.142684    2.382789    0.005399   -0.050296   -0.051400
   11.900000    2.091382    2.160073    2.190205   -0.020458    0.093607    0.013851
   12.000000    2.230969    2.089372    2.249293   -0.050375    0.014808    0.043597
   12.100000    2.112509    2.072767    2.039481    0.009860   -0.142701    0.027648
   12.200000    2.083140    2.080537    1.986315    0.106393   -0.026598    0.003960
   12.300000    2.139626    1.975799    2.153509    0.012852   -0.045409    0.009292
   12.400000    2.002755    1.901994    2.014570   -0.057307    0.007044    0.061197
   12.500000    2.026600    1.995417    2.086404    0.102820    0.004366    0.186946
   12.600000    1.926395    1.990957    2.057433    0.050971    0.025622    0.064879
   12.700000    2.003461    1.988288    1.961152   -0.032217   -0.010409    0.016295
   12.800000    2.021368    2.010580    1.973626   -0.055139   -0.065177    0.089132
   12.900000    1.997910    1.845266    1.839547   -0.011822   -0.026743    0.020288
   13.000000    2.054234    1.991286    2.055321    0.041549   -0.066876    0.065506
   13.100000    2.002991    1.864800    1.985384    0.016318   -0.025458    0.054140
   13.200000    1.925879    1.829647    1.888784   -0.021142    0.011734   -0.015020
   13.300000    1.924059    1.941161    1.892682   -0.061439   -0.042177    0.079498
   13.400000    1.856660    1.818241    1.801459    0.037012    0.065856    0.031664
   13.500000    1.964728    1.908055    2.024976    0.060564    0.104362   -0.013935
   13.600000    1.892887    1.835209    2.026084    0.031255   -0.005272    0.114776
   13.700000    1.910056    1.725466    2.019516    0.077530   -0.079212   -0.018435
   13.800000    1.777147    1.784553    1.781928   -0.071593    0.021309   -0.049172
   13.900000    1.936152    1.785836    1.750391    0.006594    0.001267   -0.105620
   14.000000    1.921527    1.462697    1.842510   -0.033830   -0.035036    0.098042
   14.100000    1.793742    1.696531    1.708662   -0.076442   -0.004463    0.067137
   14.200000    1.600925    1.627901    1.683467   -0.022507   -0.037516    0.000410
   14.300000    1.460019    1.468786    1.582382   -0.084380    0.005133   -0.015474
   14.400000    1.509152    1.559141    1.509152   -0.063858    0.039147   -0.018404
   14.500000    1.528504    1.528729    1.595282   -0.075935    0.063534   -0.030565
   14.600000    1.527746    1.443410    1.373250   -0.096503    0.103603   -0.022545
   14.700000    1.483349    1.361344    1.434704    0.031486    0.039590   -0.004902
   14.800000    1.371971    1.402151    1.425143   -0.044397    0.020884    0.014186
   14.900000    1.295372    1.281877    1.308029   -0.064187    0.025843   -0.046431
   15.000000    1.326050    1.349970    1.314632    0.022713    0.029893   -0.015284
   15.100000    1.329601    1.437855    1.432238    0.036197   -0.032210    0.040948
   15.500000    1.486687    1.352191    1.410639    0.010091   -0.027186    0.017731
   16.000000    1.362861    1.272758    1.383152    0.004995   -0.065297    0.018775
   16.500000    1.748474    1.628047    1.721681   -0.024312   -0.170209   -0.064030
   17.000000    1.655382    1.701181    1.767190   -0.014965    0.022693    0.008619
   17.500000    1.466662    1.404381    1.406423   -0.007839    0.005819    0.015939
   18.000000    1.548712    1.608060    1.471088    0.079772    0.067544   -0.003286
   18.500000    1.556808    1.484204    1.669442   -0.138606    0.135252   -0.090103
   19.000000    1.779582    1.949413    1.825177   -0.026627    0.144474    0.086320
   19.500000    1.211537    1.223240    1.173467    0.048503   -0.027144    0.011727
   20.000000    1.042802    0.912892    1.048191   -0.015274   -0.009906    0.067040
   20.500000    0.993763    0.995600    0.999203   -0.029173    0.004359    0.000578
   21.000000    0.724365    0.627273    0.711966   -0.003558   -0.030382   -0.019048
   21.500000    0.588871    0.568320    0.597225    0.010198   -0.006394   -0.015378
   22.000000    0.629983    0.642348    0.619618    0.013439   -0.006962   -0.019746
   22.500000    1.142184    1.110669    1.179087   -0.023706    0.083685   -0.027796
   23.000000    0.451170    0.479028    0.469775    0.003950   -0.013934   -0.008040
   23.500000    0.490564    0.466001    0.526058    0.005433   -0.021836    0.007007
   24.000000    0.459156    0.440887    0.463906   -0.030643   -0.025849    0.001110
```

Every transition under 30 eV was moved up by the 0.774 eV that brings the gap to HSE06's, with its dipole kept, and ε₁ was found again. That takes the mean static permittivity from 2.86 to 2.73, with principal values from 2.73 to 2.73.

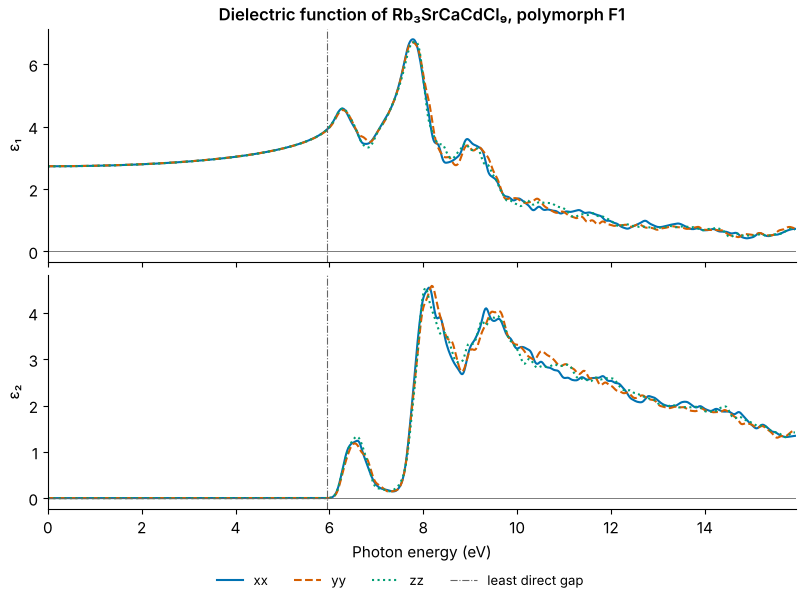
Ordering F1-1 (P1). The real (top) and imaginary (bottom) diagonal parts of the dielectric tensor from independent transitions in r²SCAN+rVV10, moved up by 0.77 eV to HSE06's gap, smoothed by 0.05 eV.

The table gives the tensor that results, in the axes above, each value as a mean over 0.02 eV. The complex index is n + ik = √ε, the absorption coefficient is α = 4πk/λ, and the reflectance face on is |(√ε − 1)/(√ε + 1)|². In the table n, k and α are those of the mean of the tensor's diagonal, and R is the mean over its three principal polarisations.

| Energy (eV) | ε₁ xx | ε₁ yy | ε₁ zz | ε₁ xy | ε₁ xz | ε₁ yz | ε₂ xx | ε₂ yy | ε₂ zz | ε₂ xy | ε₂ xz | ε₂ yz | n | k | α (1/µm) | R (%) |
| --- | --- | --- | --- | --- | --- | --- | --- | --- | --- | --- | --- | --- | --- | --- | --- | --- |
| 0.0 | 2.73 | 2.73 | 2.73 | 0.00 | 0.00 | 0.00 | 0.00 | 0.00 | 0.00 | 0.00 | 0.00 | 0.00 | 1.652 | 0.000 | 0.00 | 6.0 |
| 0.5 | 2.73 | 2.74 | 2.73 | 0.00 | 0.00 | 0.00 | 0.00 | 0.00 | 0.00 | 0.00 | 0.00 | 0.00 | 1.653 | 0.000 | 0.00 | 6.1 |
| 1.0 | 2.75 | 2.75 | 2.74 | 0.00 | 0.00 | 0.00 | 0.00 | 0.00 | 0.00 | 0.00 | 0.00 | 0.00 | 1.657 | 0.000 | 0.00 | 6.1 |
| 1.5 | 2.76 | 2.77 | 2.76 | 0.00 | 0.00 | 0.00 | 0.00 | 0.00 | 0.00 | 0.00 | 0.00 | 0.00 | 1.663 | 0.000 | 0.00 | 6.2 |
| 2.0 | 2.79 | 2.80 | 2.79 | 0.00 | 0.00 | 0.00 | 0.00 | 0.00 | 0.00 | 0.00 | 0.00 | 0.00 | 1.671 | 0.000 | 0.00 | 6.3 |
| 2.5 | 2.83 | 2.83 | 2.83 | 0.00 | 0.00 | 0.00 | 0.00 | 0.00 | 0.00 | 0.00 | 0.00 | 0.00 | 1.683 | 0.000 | 0.00 | 6.5 |
| 3.0 | 2.88 | 2.89 | 2.88 | 0.00 | 0.00 | 0.00 | 0.00 | 0.00 | 0.00 | 0.00 | 0.00 | 0.00 | 1.698 | 0.000 | 0.00 | 6.7 |
| 3.5 | 2.95 | 2.95 | 2.95 | 0.00 | 0.00 | 0.00 | 0.00 | 0.00 | 0.00 | 0.00 | 0.00 | 0.00 | 1.717 | 0.000 | 0.00 | 7.0 |
| 4.0 | 3.03 | 3.04 | 3.03 | 0.00 | 0.00 | 0.00 | 0.00 | 0.00 | 0.00 | 0.00 | 0.00 | 0.00 | 1.742 | 0.000 | 0.00 | 7.3 |
| 4.5 | 3.15 | 3.15 | 3.14 | 0.00 | 0.00 | 0.00 | 0.00 | 0.00 | 0.00 | 0.00 | 0.00 | 0.00 | 1.773 | 0.000 | 0.00 | 7.8 |
| 5.0 | 3.30 | 3.30 | 3.30 | 0.00 | 0.00 | 0.00 | 0.00 | 0.00 | 0.00 | 0.00 | 0.00 | 0.00 | 1.816 | 0.000 | 0.00 | 8.4 |
| 5.1 | 3.34 | 3.33 | 3.33 | 0.00 | 0.01 | 0.00 | 0.00 | 0.00 | 0.00 | 0.00 | 0.00 | 0.00 | 1.826 | 0.000 | 0.00 | 8.5 |
| 5.2 | 3.38 | 3.37 | 3.37 | 0.00 | 0.01 | 0.00 | 0.00 | 0.00 | 0.00 | 0.00 | 0.00 | 0.00 | 1.837 | 0.000 | 0.00 | 8.7 |
| 5.3 | 3.42 | 3.42 | 3.42 | 0.00 | 0.01 | 0.00 | 0.00 | 0.00 | 0.00 | 0.00 | 0.00 | 0.00 | 1.849 | 0.000 | 0.00 | 8.9 |
| 5.4 | 3.47 | 3.47 | 3.47 | 0.00 | 0.01 | 0.00 | 0.00 | 0.00 | 0.00 | 0.00 | 0.00 | 0.00 | 1.862 | 0.000 | 0.00 | 9.1 |
| 5.5 | 3.52 | 3.52 | 3.52 | 0.00 | 0.01 | 0.00 | 0.00 | 0.00 | 0.00 | 0.00 | 0.00 | 0.00 | 1.877 | 0.000 | 0.00 | 9.3 |
| 5.6 | 3.58 | 3.58 | 3.58 | 0.00 | 0.01 | 0.00 | 0.00 | 0.00 | 0.00 | 0.00 | 0.00 | 0.00 | 1.893 | 0.000 | 0.00 | 9.5 |
| 5.7 | 3.66 | 3.65 | 3.65 | 0.00 | 0.01 | 0.00 | 0.00 | 0.00 | 0.00 | 0.00 | 0.00 | 0.00 | 1.911 | 0.000 | 0.00 | 9.8 |
| 5.8 | 3.74 | 3.73 | 3.74 | 0.00 | 0.01 | 0.00 | 0.00 | 0.00 | 0.00 | 0.00 | 0.00 | 0.00 | 1.932 | 0.000 | 0.00 | 10.1 |
| 5.9 | 3.84 | 3.83 | 3.84 | 0.00 | 0.01 | 0.00 | 0.00 | 0.00 | 0.00 | 0.00 | 0.00 | 0.00 | 1.958 | 0.000 | 0.00 | 10.5 |
| 6.0 | 3.98 | 3.96 | 3.98 | 0.00 | 0.01 | -0.01 | 0.00 | 0.00 | 0.00 | 0.00 | 0.00 | 0.00 | 1.993 | 0.000 | 0.01 | 11.0 |
| 6.1 | 4.20 | 4.16 | 4.20 | 0.00 | 0.00 | -0.01 | 0.03 | 0.02 | 0.03 | 0.00 | -0.01 | 0.00 | 2.046 | 0.006 | 0.38 | 11.8 |
| 6.2 | 4.53 | 4.47 | 4.52 | 0.00 | 0.00 | -0.01 | 0.24 | 0.19 | 0.23 | -0.01 | -0.02 | 0.00 | 2.123 | 0.052 | 3.26 | 13.0 |
| 6.3 | 4.61 | 4.55 | 4.60 | 0.03 | 0.04 | -0.02 | 0.71 | 0.64 | 0.67 | 0.01 | -0.03 | -0.01 | 2.147 | 0.157 | 10.00 | 13.5 |
| 6.4 | 4.32 | 4.44 | 4.43 | 0.01 | 0.10 | 0.00 | 1.15 | 0.95 | 1.07 | 0.08 | 0.06 | 0.00 | 2.112 | 0.250 | 16.22 | 13.3 |
| 6.5 | 4.02 | 4.13 | 4.14 | -0.08 | 0.01 | -0.02 | 1.24 | 1.18 | 1.26 | 0.01 | 0.05 | 0.02 | 2.046 | 0.300 | 19.75 | 12.6 |
| 6.6 | 3.87 | 3.81 | 3.78 | -0.01 | -0.01 | -0.01 | 1.30 | 1.20 | 1.40 | -0.10 | 0.11 | 0.04 | 1.981 | 0.328 | 21.94 | 11.9 |
| 6.7 | 3.43 | 3.72 | 3.41 | 0.09 | -0.09 | -0.08 | 0.98 | 0.94 | 1.14 | -0.06 | -0.02 | -0.08 | 1.895 | 0.270 | 18.30 | 10.3 |
| 6.8 | 3.44 | 3.55 | 3.32 | 0.07 | 0.02 | 0.03 | 0.75 | 0.87 | 0.82 | 0.02 | -0.03 | -0.10 | 1.867 | 0.219 | 15.07 | 9.7 |
| 6.9 | 3.54 | 3.48 | 3.38 | 0.03 | 0.00 | 0.04 | 0.44 | 0.54 | 0.41 | 0.07 | -0.01 | 0.04 | 1.865 | 0.124 | 8.70 | 9.3 |
| 7.0 | 3.78 | 3.80 | 3.77 | -0.01 | 0.02 | 0.01 | 0.27 | 0.30 | 0.21 | 0.04 | -0.02 | -0.01 | 1.946 | 0.066 | 4.71 | 10.4 |
| 7.1 | 4.02 | 3.97 | 4.02 | -0.02 | 0.02 | 0.00 | 0.19 | 0.24 | 0.20 | 0.01 | 0.00 | -0.04 | 2.002 | 0.053 | 3.80 | 11.2 |
| 7.2 | 4.28 | 4.22 | 4.24 | -0.03 | 0.01 | 0.02 | 0.19 | 0.17 | 0.17 | 0.02 | 0.00 | -0.02 | 2.061 | 0.043 | 3.14 | 12.0 |
| 7.3 | 4.54 | 4.57 | 4.55 | -0.01 | 0.00 | 0.01 | 0.15 | 0.13 | 0.13 | -0.02 | 0.00 | 0.00 | 2.135 | 0.032 | 2.39 | 13.1 |
| 7.4 | 4.91 | 4.90 | 4.90 | 0.00 | 0.02 | -0.03 | 0.13 | 0.17 | 0.20 | 0.00 | -0.01 | -0.02 | 2.215 | 0.038 | 2.83 | 14.3 |
| 7.5 | 5.41 | 5.40 | 5.34 | 0.00 | 0.05 | 0.00 | 0.25 | 0.22 | 0.31 | 0.01 | 0.01 | -0.05 | 2.320 | 0.055 | 4.19 | 15.8 |
| 7.6 | 6.10 | 6.02 | 5.87 | -0.03 | 0.03 | -0.02 | 0.53 | 0.51 | 0.54 | 0.02 | 0.07 | -0.04 | 2.452 | 0.107 | 8.22 | 17.8 |
| 7.7 | 6.76 | 6.63 | 6.56 | -0.07 | -0.01 | 0.08 | 1.38 | 1.30 | 1.18 | 0.02 | 0.05 | -0.11 | 2.591 | 0.249 | 19.40 | 20.0 |
| 7.8 | 6.80 | 6.62 | 6.64 | -0.03 | 0.06 | 0.14 | 2.47 | 2.35 | 2.26 | -0.13 | -0.03 | -0.03 | 2.625 | 0.450 | 35.56 | 21.3 |
| 7.9 | 6.33 | 6.38 | 6.72 | -0.08 | 0.25 | -0.01 | 3.72 | 3.29 | 3.40 | -0.09 | 0.12 | 0.00 | 2.629 | 0.660 | 52.81 | 22.7 |
| 8.0 | 5.40 | 5.45 | 5.35 | -0.21 | -0.11 | 0.07 | 4.51 | 4.25 | 4.42 | -0.16 | 0.20 | 0.13 | 2.486 | 0.884 | 71.69 | 23.1 |
| 8.1 | 4.73 | 4.96 | 3.96 | 0.34 | -0.03 | 0.04 | 4.38 | 4.28 | 4.37 | -0.29 | 0.02 | 0.00 | 2.329 | 0.933 | 76.58 | 22.2 |
| 8.2 | 3.56 | 4.10 | 3.84 | 0.17 | -0.10 | 0.01 | 4.19 | 5.01 | 4.07 | 0.08 | 0.15 | 0.22 | 2.201 | 1.005 | 83.49 | 21.7 |
| 8.3 | 3.59 | 3.34 | 3.44 | 0.20 | -0.02 | -0.13 | 3.72 | 4.34 | 3.82 | 0.02 | -0.02 | 0.05 | 2.088 | 0.949 | 79.81 | 20.0 |
| 8.4 | 2.78 | 3.08 | 3.54 | 0.09 | 0.09 | -0.17 | 3.98 | 3.91 | 3.36 | 0.28 | -0.10 | -0.09 | 2.003 | 0.936 | 79.71 | 19.1 |
| 8.5 | 2.84 | 2.98 | 3.10 | -0.04 | -0.01 | -0.10 | 3.32 | 3.39 | 3.58 | 0.13 | 0.05 | -0.07 | 1.938 | 0.884 | 76.19 | 17.7 |
| 8.6 | 2.90 | 2.99 | 2.99 | -0.11 | 0.01 | 0.02 | 3.03 | 3.61 | 3.35 | 0.28 | -0.03 | 0.06 | 1.926 | 0.865 | 75.37 | 17.2 |
| 8.7 | 3.01 | 2.74 | 3.18 | -0.18 | -0.02 | 0.04 | 2.82 | 3.08 | 2.99 | -0.01 | 0.00 | -0.07 | 1.894 | 0.783 | 69.04 | 15.8 |
| 8.8 | 3.08 | 2.97 | 3.26 | -0.09 | 0.05 | -0.04 | 2.64 | 2.61 | 2.94 | -0.11 | -0.04 | 0.09 | 1.902 | 0.717 | 63.97 | 14.8 |
| 8.9 | 3.74 | 3.43 | 3.63 | -0.15 | 0.13 | -0.01 | 2.79 | 2.85 | 3.15 | -0.05 | 0.07 | -0.03 | 2.030 | 0.722 | 65.10 | 16.3 |
| 9.0 | 3.62 | 3.33 | 3.23 | 0.05 | 0.01 | -0.02 | 3.22 | 3.23 | 3.23 | -0.09 | 0.06 | -0.18 | 2.010 | 0.803 | 73.21 | 17.2 |
| 9.1 | 3.47 | 3.23 | 3.35 | 0.19 | -0.04 | 0.00 | 3.38 | 3.08 | 3.40 | -0.02 | -0.05 | -0.06 | 2.006 | 0.820 | 75.59 | 17.3 |
| 9.2 | 3.29 | 3.46 | 3.30 | 0.05 | -0.05 | 0.14 | 3.59 | 3.37 | 3.78 | -0.09 | 0.11 | -0.07 | 2.032 | 0.881 | 82.19 | 18.5 |
| 9.3 | 3.13 | 3.20 | 2.62 | 0.18 | -0.06 | 0.00 | 4.06 | 3.64 | 3.72 | -0.12 | -0.10 | -0.15 | 1.977 | 0.962 | 90.69 | 19.2 |
| 9.4 | 2.41 | 3.15 | 2.89 | 0.04 | 0.03 | 0.13 | 3.97 | 3.89 | 4.09 | 0.17 | 0.02 | -0.02 | 1.961 | 1.015 | 96.71 | 20.0 |
| 9.5 | 2.32 | 2.54 | 2.30 | 0.16 | 0.00 | 0.00 | 3.83 | 3.98 | 3.91 | 0.21 | -0.13 | 0.02 | 1.866 | 1.047 | 100.77 | 19.8 |
| 9.6 | 2.19 | 2.29 | 2.00 | -0.09 | 0.13 | 0.06 | 3.87 | 3.99 | 4.07 | 0.18 | -0.18 | -0.16 | 1.828 | 1.088 | 105.82 | 20.4 |
| 9.7 | 1.75 | 1.72 | 1.98 | -0.27 | 0.03 | 0.29 | 3.80 | 4.01 | 3.75 | 0.07 | -0.08 | 0.14 | 1.743 | 1.105 | 108.67 | 20.4 |
| 9.8 | 1.78 | 1.68 | 1.59 | -0.02 | 0.13 | 0.19 | 3.44 | 3.48 | 3.34 | 0.00 | 0.03 | 0.04 | 1.658 | 1.032 | 102.47 | 18.5 |
| 9.9 | 1.56 | 1.70 | 1.58 | -0.20 | 0.10 | 0.29 | 3.32 | 3.45 | 3.42 | 0.00 | 0.01 | 0.16 | 1.639 | 1.036 | 103.98 | 18.5 |
| 10.0 | 1.73 | 1.75 | 1.59 | -0.02 | 0.03 | 0.12 | 3.12 | 3.28 | 3.19 | -0.11 | -0.02 | 0.16 | 1.629 | 0.981 | 99.47 | 17.3 |
| 10.1 | 1.63 | 1.61 | 1.40 | -0.10 | 0.02 | 0.10 | 3.27 | 3.19 | 2.98 | 0.14 | -0.02 | 0.17 | 1.590 | 0.990 | 101.31 | 17.3 |
| 10.2 | 1.49 | 1.51 | 1.76 | -0.08 | 0.08 | -0.01 | 3.22 | 3.08 | 2.99 | 0.07 | -0.11 | 0.12 | 1.591 | 0.973 | 100.60 | 16.9 |
| 10.3 | 1.28 | 1.56 | 1.49 | -0.09 | 0.08 | 0.09 | 3.29 | 3.09 | 3.06 | 0.07 | 0.08 | 0.26 | 1.567 | 1.004 | 104.84 | 17.5 |
| 10.4 | 1.34 | 1.70 | 1.49 | -0.16 | 0.13 | 0.13 | 2.90 | 3.01 | 2.86 | -0.05 | 0.04 | 0.22 | 1.549 | 0.944 | 99.47 | 16.2 |
| 10.5 | 1.52 | 1.57 | 1.62 | -0.14 | 0.12 | -0.09 | 3.06 | 3.23 | 2.88 | -0.13 | 0.19 | 0.36 | 1.581 | 0.966 | 102.79 | 16.7 |
| 10.6 | 1.31 | 1.38 | 1.56 | 0.07 | 0.08 | -0.20 | 2.84 | 3.15 | 2.77 | -0.09 | 0.15 | 0.29 | 1.526 | 0.957 | 102.78 | 16.3 |
| 10.7 | 1.34 | 1.35 | 1.55 | -0.05 | -0.08 | -0.08 | 2.84 | 3.11 | 2.84 | 0.01 | 0.19 | 0.14 | 1.527 | 0.959 | 103.95 | 16.4 |
| 10.8 | 1.30 | 1.24 | 1.46 | -0.05 | -0.09 | -0.16 | 2.78 | 2.96 | 2.98 | -0.06 | 0.20 | 0.02 | 1.506 | 0.966 | 105.69 | 16.5 |
| 10.9 | 1.16 | 1.24 | 1.38 | -0.01 | -0.03 | -0.08 | 2.80 | 2.81 | 2.89 | -0.12 | 0.06 | 0.11 | 1.477 | 0.959 | 105.91 | 16.3 |
| 11.0 | 1.30 | 1.33 | 1.42 | 0.03 | 0.00 | -0.17 | 2.55 | 2.94 | 2.89 | -0.11 | 0.08 | 0.20 | 1.492 | 0.936 | 104.37 | 15.8 |
| 11.1 | 1.26 | 1.19 | 1.29 | 0.13 | 0.00 | -0.15 | 2.68 | 2.89 | 2.85 | -0.06 | 0.16 | 0.01 | 1.468 | 0.956 | 107.56 | 16.2 |
| 11.2 | 1.30 | 1.17 | 1.03 | 0.06 | -0.16 | -0.08 | 2.56 | 2.86 | 2.72 | 0.02 | 0.23 | 0.00 | 1.435 | 0.945 | 107.30 | 15.9 |
| 11.3 | 1.35 | 1.07 | 1.12 | 0.11 | -0.15 | -0.15 | 2.51 | 2.62 | 2.63 | -0.05 | 0.04 | 0.00 | 1.418 | 0.913 | 104.52 | 15.2 |
| 11.4 | 1.24 | 1.14 | 1.26 | 0.08 | -0.14 | -0.09 | 2.64 | 2.78 | 2.64 | -0.05 | -0.04 | 0.09 | 1.442 | 0.931 | 107.59 | 15.6 |
| 11.5 | 1.23 | 0.81 | 1.16 | 0.01 | -0.20 | -0.20 | 2.49 | 2.66 | 2.49 | 0.01 | 0.07 | 0.12 | 1.383 | 0.920 | 107.23 | 15.4 |
| 11.6 | 1.16 | 1.05 | 1.34 | 0.05 | -0.16 | -0.21 | 2.65 | 2.59 | 2.53 | -0.01 | -0.14 | -0.02 | 1.420 | 0.913 | 107.29 | 15.2 |
| 11.7 | 1.14 | 0.81 | 1.16 | 0.07 | -0.06 | -0.05 | 2.64 | 2.68 | 2.67 | 0.02 | -0.11 | -0.17 | 1.395 | 0.955 | 113.24 | 16.1 |
| 11.8 | 1.17 | 1.04 | 1.16 | 0.09 | -0.19 | -0.13 | 2.64 | 2.42 | 2.56 | 0.03 | -0.10 | -0.07 | 1.397 | 0.910 | 108.84 | 15.1 |
| 11.9 | 0.91 | 0.88 | 1.02 | 0.11 | -0.12 | -0.07 | 2.52 | 2.60 | 2.62 | 0.06 | -0.14 | -0.13 | 1.357 | 0.950 | 114.57 | 16.0 |
| 12.0 | 0.98 | 0.90 | 1.00 | 0.06 | -0.07 | -0.05 | 2.57 | 2.47 | 2.56 | 0.10 | -0.17 | -0.09 | 1.354 | 0.935 | 113.76 | 15.6 |
| 12.1 | 0.96 | 0.83 | 0.85 | 0.00 | -0.07 | -0.02 | 2.43 | 2.31 | 2.58 | 0.03 | -0.21 | -0.08 | 1.317 | 0.926 | 113.54 | 15.4 |
| 12.2 | 0.78 | 0.82 | 0.81 | -0.02 | -0.01 | 0.01 | 2.45 | 2.34 | 2.38 | 0.09 | -0.27 | -0.01 | 1.290 | 0.927 | 114.60 | 15.4 |
| 12.3 | 0.77 | 0.89 | 0.87 | -0.01 | 0.10 | 0.05 | 2.33 | 2.25 | 2.33 | 0.04 | -0.21 | -0.01 | 1.285 | 0.898 | 111.89 | 14.7 |
| 12.4 | 0.75 | 0.76 | 0.87 | -0.13 | 0.13 | -0.09 | 2.13 | 2.28 | 2.40 | 0.04 | -0.13 | -0.03 | 1.264 | 0.897 | 112.77 | 14.8 |
| 12.5 | 0.79 | 0.86 | 0.87 | -0.05 | 0.10 | 0.00 | 2.13 | 2.13 | 2.21 | 0.01 | -0.03 | -0.07 | 1.257 | 0.859 | 108.81 | 13.8 |
| 12.6 | 0.88 | 0.92 | 0.72 | -0.06 | 0.14 | 0.04 | 2.11 | 2.19 | 2.22 | -0.06 | -0.06 | -0.01 | 1.259 | 0.862 | 110.13 | 13.9 |
| 12.7 | 0.98 | 0.80 | 0.80 | -0.01 | 0.13 | -0.07 | 2.08 | 2.27 | 2.22 | -0.02 | 0.04 | 0.02 | 1.268 | 0.865 | 111.37 | 14.0 |
| 12.8 | 0.88 | 0.80 | 0.76 | 0.05 | 0.09 | -0.14 | 2.30 | 2.16 | 2.15 | -0.02 | 0.06 | -0.05 | 1.257 | 0.876 | 113.66 | 14.3 |
| 12.9 | 0.88 | 0.79 | 0.80 | 0.02 | 0.01 | 0.02 | 2.19 | 2.12 | 2.18 | -0.03 | 0.05 | -0.10 | 1.254 | 0.864 | 112.90 | 13.9 |
| 13.0 | 0.77 | 0.63 | 0.74 | -0.05 | 0.06 | 0.04 | 2.15 | 2.05 | 1.98 | 0.08 | 0.03 | 0.01 | 1.202 | 0.856 | 112.81 | 13.9 |
| 13.1 | 0.76 | 0.74 | 0.70 | -0.03 | 0.07 | -0.04 | 2.01 | 2.03 | 2.01 | 0.04 | 0.03 | -0.02 | 1.200 | 0.841 | 111.60 | 13.5 |
| 13.2 | 0.81 | 0.79 | 0.77 | 0.03 | 0.04 | -0.02 | 2.01 | 2.01 | 2.01 | -0.01 | 0.01 | -0.05 | 1.214 | 0.827 | 110.70 | 13.1 |
| 13.3 | 0.88 | 0.83 | 0.81 | -0.04 | -0.03 | -0.03 | 1.99 | 1.96 | 2.03 | 0.08 | 0.10 | -0.02 | 1.226 | 0.814 | 109.73 | 12.7 |
| 13.4 | 0.94 | 0.77 | 0.75 | -0.09 | 0.00 | -0.06 | 1.96 | 2.00 | 1.94 | 0.00 | 0.02 | -0.04 | 1.214 | 0.810 | 110.05 | 12.7 |
| 13.5 | 0.89 | 0.79 | 0.81 | -0.01 | 0.05 | -0.06 | 2.10 | 1.97 | 1.95 | -0.04 | 0.02 | -0.05 | 1.226 | 0.819 | 112.11 | 12.9 |
| 13.6 | 0.81 | 0.69 | 0.77 | 0.01 | -0.02 | 0.00 | 2.08 | 1.93 | 1.99 | -0.03 | 0.03 | -0.10 | 1.203 | 0.832 | 114.69 | 13.2 |
| 13.7 | 0.71 | 0.73 | 0.80 | -0.01 | 0.04 | 0.01 | 2.01 | 1.91 | 1.96 | -0.05 | 0.06 | -0.01 | 1.193 | 0.822 | 114.16 | 13.0 |
| 13.8 | 0.68 | 0.71 | 0.74 | -0.04 | -0.01 | 0.03 | 1.92 | 1.88 | 1.99 | -0.06 | 0.03 | -0.05 | 1.177 | 0.820 | 114.73 | 13.0 |
| 13.9 | 0.70 | 0.80 | 0.69 | 0.06 | -0.05 | 0.04 | 2.06 | 2.07 | 2.00 | 0.04 | 0.07 | -0.05 | 1.205 | 0.849 | 119.58 | 13.7 |
| 14.0 | 0.68 | 0.70 | 0.68 | -0.01 | 0.00 | -0.01 | 1.90 | 1.91 | 1.85 | -0.05 | 0.02 | -0.03 | 1.160 | 0.814 | 115.47 | 12.9 |
| 14.1 | 0.66 | 0.69 | 0.72 | 0.01 | -0.05 | 0.07 | 1.88 | 1.86 | 1.90 | -0.07 | 0.06 | -0.01 | 1.160 | 0.810 | 115.80 | 12.8 |
| 14.2 | 0.75 | 0.72 | 0.73 | -0.03 | -0.03 | 0.03 | 1.92 | 1.85 | 1.80 | 0.02 | 0.08 | -0.01 | 1.168 | 0.794 | 114.30 | 12.4 |
| 14.3 | 0.63 | 0.64 | 0.73 | -0.04 | -0.04 | -0.03 | 1.88 | 1.85 | 1.94 | -0.04 | -0.01 | 0.02 | 1.157 | 0.818 | 118.53 | 13.1 |
| 14.4 | 0.63 | 0.74 | 0.66 | -0.03 | -0.11 | 0.00 | 1.89 | 1.94 | 1.95 | 0.01 | 0.02 | 0.03 | 1.167 | 0.827 | 120.73 | 13.3 |
| 14.5 | 0.59 | 0.60 | 0.40 | -0.06 | -0.03 | 0.04 | 1.92 | 1.91 | 1.96 | 0.05 | 0.01 | -0.04 | 1.125 | 0.857 | 125.89 | 14.3 |
| 14.6 | 0.54 | 0.47 | 0.48 | -0.03 | -0.01 | 0.02 | 1.82 | 1.81 | 1.68 | -0.06 | -0.07 | 0.03 | 1.081 | 0.820 | 121.28 | 13.6 |
| 14.7 | 0.62 | 0.45 | 0.59 | 0.00 | 0.06 | -0.04 | 1.87 | 1.75 | 1.75 | -0.01 | 0.00 | -0.05 | 1.102 | 0.813 | 121.06 | 13.2 |
| 14.8 | 0.42 | 0.60 | 0.44 | -0.05 | -0.07 | 0.06 | 1.73 | 1.57 | 1.66 | 0.02 | 0.04 | 0.00 | 1.051 | 0.787 | 118.02 | 12.9 |
| 14.9 | 0.37 | 0.51 | 0.49 | 0.02 | -0.08 | 0.05 | 1.69 | 1.59 | 1.71 | -0.04 | -0.01 | 0.00 | 1.045 | 0.797 | 120.33 | 13.3 |
| 15.0 | 0.45 | 0.53 | 0.49 | -0.03 | -0.03 | 0.07 | 1.64 | 1.61 | 1.62 | -0.06 | -0.04 | 0.03 | 1.045 | 0.777 | 118.13 | 12.7 |
| 15.1 | 0.52 | 0.54 | 0.52 | 0.05 | -0.03 | 0.07 | 1.50 | 1.51 | 1.57 | -0.04 | -0.04 | 0.05 | 1.036 | 0.738 | 112.98 | 11.7 |
| 15.2 | 0.62 | 0.60 | 0.59 | 0.00 | -0.04 | 0.01 | 1.66 | 1.57 | 1.59 | -0.09 | -0.04 | 0.01 | 1.076 | 0.746 | 114.92 | 11.6 |
| 15.3 | 0.51 | 0.52 | 0.50 | 0.02 | 0.02 | 0.00 | 1.58 | 1.49 | 1.57 | -0.02 | -0.01 | 0.06 | 1.033 | 0.748 | 116.06 | 12.0 |
| 15.4 | 0.46 | 0.52 | 0.56 | 0.06 | 0.01 | -0.03 | 1.47 | 1.45 | 1.46 | -0.09 | -0.03 | 0.14 | 1.014 | 0.720 | 112.35 | 11.3 |
| 15.5 | 0.53 | 0.51 | 0.54 | 0.04 | 0.03 | -0.09 | 1.47 | 1.32 | 1.41 | 0.00 | 0.06 | 0.03 | 1.006 | 0.697 | 109.52 | 10.8 |
| 15.6 | 0.57 | 0.70 | 0.55 | 0.08 | 0.00 | -0.06 | 1.31 | 1.37 | 1.40 | -0.01 | 0.00 | -0.01 | 1.023 | 0.664 | 105.02 | 9.8 |
| 15.7 | 0.64 | 0.73 | 0.63 | 0.09 | -0.02 | -0.06 | 1.31 | 1.30 | 1.31 | -0.07 | -0.01 | -0.02 | 1.033 | 0.634 | 100.91 | 8.9 |
| 15.8 | 0.69 | 0.81 | 0.78 | 0.10 | 0.02 | -0.07 | 1.35 | 1.41 | 1.39 | 0.08 | 0.02 | 0.04 | 1.082 | 0.640 | 102.52 | 8.8 |
| 15.9 | 0.73 | 0.74 | 0.69 | 0.06 | -0.05 | -0.07 | 1.37 | 1.48 | 1.41 | 0.07 | -0.02 | -0.05 | 1.075 | 0.660 | 106.36 | 9.4 |
| 16.0 | 0.73 | 0.74 | 0.61 | 0.01 | -0.01 | -0.01 | 1.33 | 1.41 | 1.32 | 0.04 | -0.05 | -0.02 | 1.052 | 0.644 | 104.41 | 9.0 |
| 16.5 | 0.78 | 0.69 | 0.73 | 0.00 | 0.02 | -0.05 | 1.33 | 1.36 | 1.35 | 0.04 | 0.03 | -0.06 | 1.064 | 0.632 | 105.77 | 8.7 |
| 17.0 | 1.02 | 1.02 | 1.00 | 0.00 | -0.03 | -0.01 | 1.53 | 1.45 | 1.49 | 0.00 | 0.06 | -0.06 | 1.186 | 0.627 | 108.07 | 8.3 |
| 17.5 | 0.60 | 0.78 | 0.70 | 0.01 | -0.02 | 0.08 | 1.79 | 1.73 | 1.72 | 0.02 | -0.04 | -0.08 | 1.135 | 0.770 | 136.56 | 11.9 |
| 18.0 | 0.61 | 0.64 | 0.64 | -0.05 | 0.02 | 0.09 | 1.54 | 1.71 | 1.52 | 0.03 | -0.03 | 0.03 | 1.081 | 0.735 | 134.14 | 11.2 |
| 18.5 | 0.47 | 0.60 | 0.61 | -0.03 | -0.04 | 0.07 | 1.56 | 1.57 | 1.53 | 0.01 | -0.05 | -0.01 | 1.052 | 0.739 | 138.63 | 11.6 |
| 19.0 | 0.46 | 0.37 | 0.42 | -0.06 | -0.06 | 0.07 | 1.59 | 1.68 | 1.60 | 0.04 | -0.02 | -0.03 | 1.023 | 0.794 | 152.86 | 13.4 |
| 19.5 | 0.36 | 0.32 | 0.40 | -0.02 | 0.02 | -0.01 | 1.40 | 1.63 | 1.60 | -0.05 | -0.04 | 0.13 | 0.986 | 0.782 | 154.65 | 13.4 |
| 20.0 | -0.08 | -0.22 | -0.16 | 0.06 | 0.01 | -0.11 | 1.43 | 1.52 | 1.36 | 0.03 | 0.08 | 0.02 | 0.804 | 0.895 | 181.40 | 20.7 |
| 20.5 | -0.11 | -0.18 | -0.09 | -0.03 | 0.02 | -0.02 | 1.03 | 1.06 | 1.01 | -0.02 | -0.03 | -0.02 | 0.676 | 0.764 | 158.69 | 20.3 |
| 21.0 | 0.04 | -0.04 | 0.03 | -0.01 | 0.01 | -0.02 | 1.02 | 1.03 | 1.01 | 0.04 | 0.02 | -0.02 | 0.718 | 0.711 | 151.31 | 16.9 |
| 21.5 | -0.08 | -0.08 | -0.03 | 0.00 | 0.02 | -0.02 | 0.78 | 0.75 | 0.77 | -0.02 | 0.05 | -0.01 | 0.594 | 0.644 | 140.35 | 19.7 |
| 22.0 | 0.12 | 0.13 | 0.12 | 0.01 | 0.00 | 0.03 | 0.66 | 0.61 | 0.65 | -0.04 | 0.00 | -0.02 | 0.624 | 0.514 | 114.66 | 14.0 |
| 22.5 | 0.30 | 0.38 | 0.32 | 0.00 | -0.01 | 0.01 | 0.69 | 0.62 | 0.65 | 0.01 | 0.02 | -0.01 | 0.731 | 0.448 | 102.15 | 8.6 |
| 23.0 | 0.67 | 0.55 | 0.61 | 0.02 | -0.03 | 0.03 | 1.06 | 1.12 | 1.09 | 0.07 | 0.03 | 0.00 | 0.964 | 0.565 | 131.67 | 7.7 |
| 23.5 | -0.15 | -0.19 | -0.18 | 0.03 | 0.00 | -0.04 | 0.63 | 0.66 | 0.63 | -0.01 | -0.01 | -0.02 | 0.495 | 0.646 | 153.90 | 25.4 |
| 24.0 | 0.17 | 0.16 | 0.17 | 0.00 | 0.01 | 0.00 | 0.48 | 0.50 | 0.52 | 0.02 | -0.01 | -0.02 | 0.587 | 0.425 | 103.37 | 13.0 |
| 24.5 | 0.20 | 0.22 | 0.24 | -0.02 | 0.02 | -0.02 | 0.49 | 0.46 | 0.49 | 0.00 | 0.02 | -0.03 | 0.612 | 0.393 | 97.58 | 11.2 |
| 25.0 | 0.34 | 0.34 | 0.33 | -0.01 | 0.02 | 0.01 | 0.43 | 0.41 | 0.44 | -0.02 | 0.02 | -0.02 | 0.660 | 0.322 | 81.53 | 7.7 |

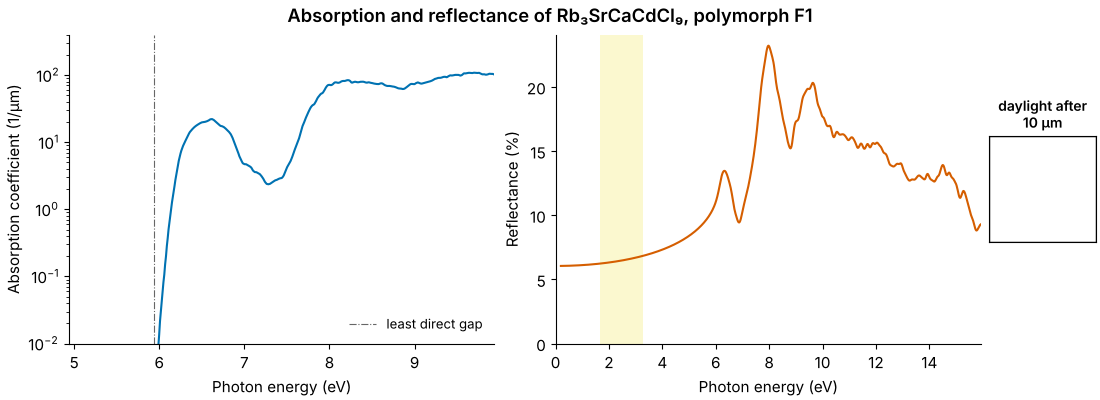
Ordering F1-1 (P1). The absorption coefficient of the mean permittivity (left), and the reflectance face on as a mean over polarisations, smoothed by 0.05 eV (middle), moved up by 0.77 eV to HSE06's gap. Yellow marks the visible range. The square is the colour of daylight after 10 µm of the crystal, with no loss to reflection.

Daylight that has passed 10 µm of the crystal has the CIELAB coordinates L* 100, a* 0, b* 0, which is colourless. With no shift it has L* 100, a* 0, b* 0, which is colourless. Daylight and the eye are the CIE's standards, D65 and the observer of 1931.

These are the most prominent peaks of the mean ε₂ between bands below 16 eV, after smoothing by 0.1 eV. The shares are those of the transitions within 0.25 eV of each, by the shells on which they start and end.

| Energy (eV) | ε₂ | Largest shares |
| --- | --- | --- |
| 6.56 | 1.17 | Cl p → Cd s 57% and Cl p → Cl p 16% |
| 8.12 | 4.32 | Cl p → Ca d 39%, Cl p → Sr d 17% and Cl p → Cd s 14% |
| 9.50 | 3.92 | Cl p → Ca d 30%, Cl p → Rb d 15% and Cl p → Sr d 13% |

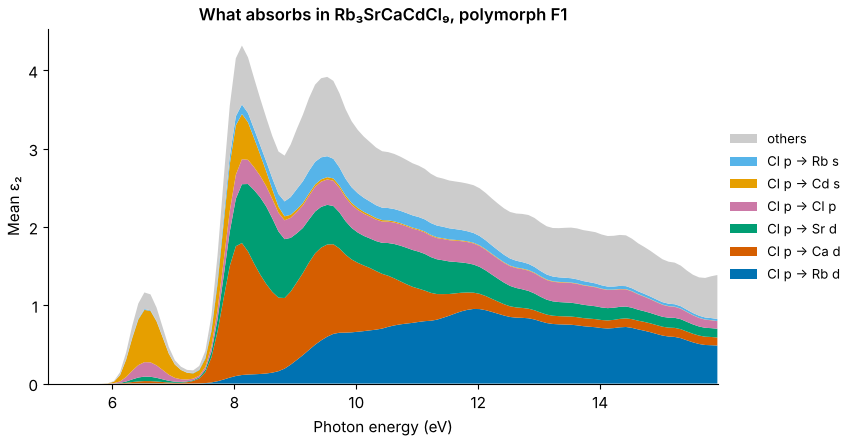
Ordering F1-1 (P1). The mean ε₂, moved up by 0.77 eV to HSE06's gap, smoothed by 0.1 eV and split by the shells on which its transitions start and end. The shares are those at the coarser mesh's points, by the states' weights in the atoms' spheres.

#### Energy loss and films

A fast electron loses energy in proportion to −Im(1/ε), which peaks at a plasmon, where ε₁ passes through zero. A peak at which ε₁ stays far from zero comes from transitions between bands, and the main plasmon can lie above the range shown. Local fields, which are left out, move such peaks, and transitions above 30 eV count here only by their static part. The curve is highest near the end of its range, and isn't reliable there, since local fields can damp such a rise strongly and the calculated bands are running out.

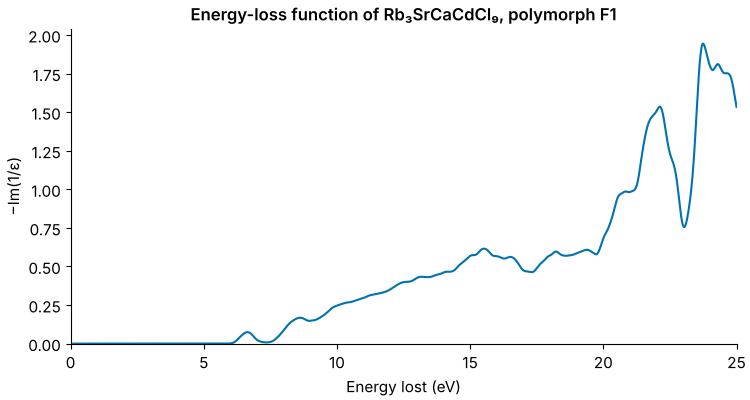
Ordering F1-1 (P1). The loss function of the mean permittivity, as fast electrons would see it at small angles, moved up by 0.77 eV to HSE06's gap, smoothed by 0.1 eV.

| Peak (eV) | −Im(1/ε) | ε₁ there | ε₂ there |
| --- | --- | --- | --- |
| 22.12 | 1.54 | 0.13 | 0.59 |
| 23.74 | 1.94 | 0.06 | 0.49 |

A free-standing film of thickness d passes the share |(1 − r²) e^(iδ) / (1 − r² e^(2iδ))|² of the light, with r = (√ε − 1)/(√ε + 1) and δ = 2π √ε d/λ. The table gives it in %, for the mean permittivity.

| Wavelength (nm) | 50 nm | 200 nm | 1000 nm |
| --- | --- | --- | --- |
| 193 | 34.8 | 2.4 | 0.0 |
| 248 | 81.8 | 98.0 | 75.4 |
| 355 | 75.7 | 98.7 | 80.9 |
| 405 | 77.5 | 81.9 | 78.3 |
| 486 | 81.1 | 79.3 | 98.7 |
| 589 | 85.1 | 95.2 | 83.1 |
| 656 | 87.2 | 99.9 | 97.8 |
| 1064 | 94.2 | 80.7 | 96.5 |
| 1550 | 97.1 | 79.2 | 95.5 |
| 2500 | 98.8 | 87.0 | 83.5 |

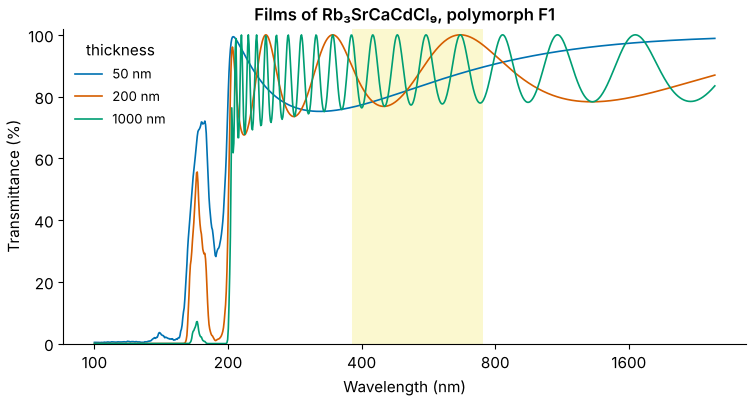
Ordering F1-1 (P1). The transmittance of free-standing films of fine grains, with their interference fringes, moved up by 0.77 eV to HSE06's gap. Yellow marks the visible range.

#### Refractive index

Under the gap the principal indices are the roots of the tensor's eigenvalues, and the birefringence is the greatest less the least. The lattice's part, which lowers the index in the infrared, is left out.

| Wavelength (nm) | Least | Middle | Greatest | Mean | Birefringence |
| --- | --- | --- | --- | --- | --- |
| 248 | 1.814 | 1.816 | 1.817 | 1.816 | 0.003 |
| 355 | 1.716 | 1.717 | 1.718 | 1.717 | 0.002 |
| 405 | 1.699 | 1.701 | 1.701 | 1.700 | 0.002 |
| 486 | 1.683 | 1.685 | 1.685 | 1.684 | 0.002 |
| 589 | 1.672 | 1.674 | 1.674 | 1.674 | 0.002 |
| 656 | 1.668 | 1.670 | 1.670 | 1.669 | 0.002 |
| 1064 | 1.657 | 1.659 | 1.659 | 1.659 | 0.002 |
| 1550 | 1.654 | 1.656 | 1.656 | 1.655 | 0.002 |
| 2500 | 1.652 | 1.654 | 1.654 | 1.653 | 0.002 |
| 5000 | 1.651 | 1.653 | 1.653 | 1.653 | 0.002 |

The Abbe number is (n₅₈₉ − 1)/(n₄₈₆ − n₆₅₆) = 0.6736/0.01507 = 45. Infrared phonons and excitons, which are missing, would both lower it.

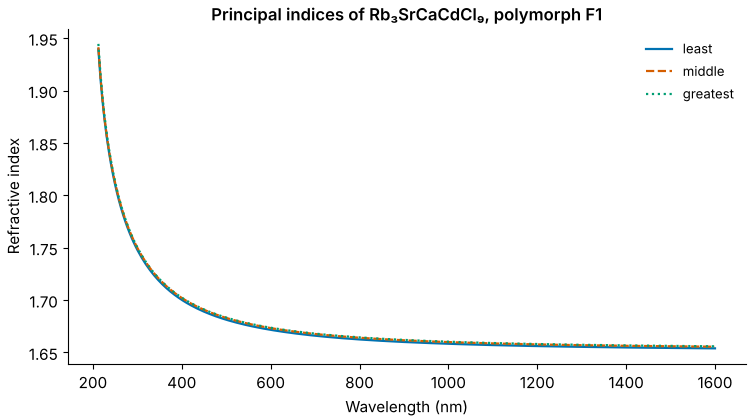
Ordering F1-1 (P1). The three principal refractive indices where the crystal doesn't absorb by direct transitions, moved up by 0.77 eV to HSE06's gap. The lattice's part is left out.

Up to 4.45 eV the mean permittivity fits Sellmeier's form n² = 1.5934 + 1.1370 λ²/(λ² − 0.02025), with λ in µm, and misses by 2.0e-04 as a root mean square. From it come the group index, n − λ dn/dλ, and the dispersion of the group velocity, λ³/(2πc²) d²n/dλ². The lattice's part, which turns the dispersion negative in the infrared, is left out.

| Wavelength (nm) | Index | Group index | Dispersion (fs²/mm) |
| --- | --- | --- | --- |
| 355 | 1.717 | 1.868 | 349 |
| 405 | 1.700 | 1.808 | 270 |
| 486 | 1.684 | 1.754 | 199 |
| 589 | 1.674 | 1.718 | 150 |
| 656 | 1.669 | 1.705 | 130 |
| 1064 | 1.659 | 1.671 | 73 |
| 1550 | 1.655 | 1.661 | 49 |
| 2500 | 1.654 | 1.656 | 30 |

#### Excitons

The gap is indirect, so this is the exciton between the two band edges, and not the one that light makes directly. The band structure's run gave the edges' curvatures along x, y and z, as inverse masses in units of the free electron's: -0.121, -0.031, 0.289 for holes and 1.869, 1.449, 1.522 for electrons. Their means are 0.046 and 1.613, so the reduced mass is μ = 1/(0.046 + 1.613) = 0.603. With the electronic permittivity ε = 2.73, the hydrogen model binds an exciton by 13.606 eV × μ/ε² = 1100 meV, at a radius of 0.529 Å × ε/μ = 2.4 Å. That radius is under 8 Å, the least at which the model is trusted here, so the number only says that the exciton is tightly bound.

#### Error bars

Each value was found again from the coarser mesh's spectrum, and with the gap raised by its own error bar. Its error bar is the root of the sum of the two changes' squares. That covers the sampling of the Brillouin zone alone, and not along a₂ and a₃, where both meshes have the same count. The last column has each value with r²SCAN+rVV10's own gap, and so shows how much it hangs on the functional. Neither covers excitons, local fields or the lattice's motion.

|  | Finer mesh | Coarser mesh | Gap raised by its error bar | ± | With no shift |
| --- | --- | --- | --- | --- | --- |
| Mean electronic permittivity after the shift | 2.730 | 2.720 | 2.727 | 0.010 | 2.859 |
| Least principal permittivity | 2.726 | 2.716 | 2.723 | 0.010 | 2.855 |
| Greatest principal permittivity | 2.733 | 2.723 | 2.730 | 0.010 | 2.862 |
| Mean index at 589 nm | 1.6736 | 1.6706 | 1.6727 | 0.0032 | 1.7183 |
| Birefringence at 589 nm without local fields | 0.0020 | 0.0022 | 0.0020 | 0.0002 | 0.0021 |
| Abbe number | 44.7 | 44.7 | 44.9 | 0.2 | 36.4 |
| Energy at which absorption first reaches 1 per µm (eV) | 6.139 | 6.145 | 6.157 | 0.019 | 5.372 |
| Absorption 0.5 eV above the least direct gap (1/µm) | 17.83 | 16.77 | 17.87 | 1.06 | 15.60 |
| Absorption 1 eV above the least direct gap (1/µm) | 6.30 | 6.68 | 6.35 | 0.38 | 5.54 |
| Reflectance at 589 nm (%) | 6.35 | 6.31 | 6.33 | 0.04 | 6.98 |

The error bar of HSE06's gaps is the 0.0183 eV between its two meshes, and covers the mesh alone.

### Ordering F1-149 (P1)

#### Set-up

The cell has 60 atoms, and these vectors in Å, which fix the axes x, y and z and all fractional coordinates: a₁ = (10.5748, 0.0057, -0.0067); a₂ = (5.1344, 11.8622, 0.0100); a₃ = (0.3822, 4.7150, 14.2262). The ground state is that of r²SCAN+rVV10 in VASP, at 600 eV on a 2×2×2 mesh, with 488 valence electrons.

```
       N       E                     dE             d eps       ncg     rms          rms(c)
DAV:   1    -0.742081058028E+03   -0.74208E+03   -0.11825E+01  5265   0.929E+00    0.170E+01
DAV:   2    -0.742194743528E+03   -0.11369E+00   -0.15532E+00  7920   0.334E+00    0.380E+01
DAV:   3    -0.742195281922E+03   -0.53839E-03   -0.96928E-02  8655   0.865E-01    0.370E+01
DAV:   4    -0.742225756555E+03   -0.30475E-01   -0.48132E-02  8040   0.505E-01    0.526E+01
DAV:   5    -0.742139023953E+03    0.86733E-01   -0.59358E-01  6750   0.205E+00    0.101E+01
DAV:   6    -0.742172992395E+03   -0.33968E-01   -0.36001E-01  7290   0.969E-01    0.806E+00
DAV:   7    -0.742172143623E+03    0.84877E-03   -0.27903E-02  8970   0.447E-01    0.956E+00
DAV:   8    -0.742166974516E+03    0.51691E-02   -0.94729E-03  6915   0.276E-01    0.790E+00
DAV:   9    -0.742165760101E+03    0.12144E-02   -0.17234E-02  7245   0.302E-01    0.442E+00
DAV:  10    -0.742165817172E+03   -0.57071E-04   -0.30655E-03  7305   0.138E-01    0.370E+00
DAV:  11    -0.742165777723E+03    0.39450E-04   -0.75454E-04  8640   0.622E-02    0.244E+00
DAV:  12    -0.742165660868E+03    0.11685E-03   -0.25759E-04  6120   0.327E-02    0.168E+00
DAV:  13    -0.742165570408E+03    0.90460E-04   -0.37009E-04  7455   0.360E-02    0.812E-01
DAV:  14    -0.742165524080E+03    0.46328E-04   -0.64928E-05  4335   0.253E-02    0.648E-01
DAV:  15    -0.742165486995E+03    0.37085E-04   -0.90396E-05  5655   0.270E-02    0.430E-01
DAV:  16    -0.742165478889E+03    0.81058E-05   -0.20810E-05  3270   0.201E-02
   1 F= -.74216548E+03 E0= -.74216548E+03  d E =-.862172E-35
```

Its density was then held while many empty bands were found on other meshes. ε₂ is the sum of the squared dipoles of all the vertical transitions at each energy, integrated by tetrahedra, and ε₁ follows from it by the Kramers–Kronig relation. This treats electrons and holes as independent, so it has no excitons, no local fields and no transitions that need a phonon. These are the optical run's main settings.

```
ENCUT = 600
NBANDS = 728
ISMEAR = -5
SIGMA = 0.03
METAGGA = R2SCAN
LUSE_VDW = True
BPARAM = 11.95
CPARAM = 0.0093
ICHARG = 11
LOPTICS = True
OMEGAMAX = 120
NEDOS = 12001
CSHIFT = 1e-06
```

#### Convergence

On the 2×2×2 mesh VASP's real part begins with the static tensor:

```
  frequency dependent      REAL DIELECTRIC FUNCTION (independent particle, no local field effects) density-density
     E(ev)        X           Y           Z          XY          YZ          ZX
    0.000000    2.853220    2.859869    2.860826   -0.000032    0.000345    0.003637
```

On the 3×2×2 mesh VASP's real part begins with the static tensor:

```
  frequency dependent      REAL DIELECTRIC FUNCTION (independent particle, no local field effects) density-density
     E(ev)        X           Y           Z          XY          YZ          ZX
    0.000000    2.868657    2.874476    2.875453    0.001103    0.000494    0.003333
```

| Mesh | Distinct points | Bands | Complete to (eV) | Least direct gap (eV) | ε₁(0) along x | Along y | Along z | Mean |
| --- | --- | --- | --- | --- | --- | --- | --- | --- |
| 2×2×2 | 8 | 780 | 25.19 | 4.653 | 2.853 | 2.860 | 2.861 | 2.858 |
| 3×2×2 | 8 | 780 | 25.19 | 4.653 | 2.869 | 2.874 | 2.876 | 2.873 |

A run is complete up to its top band's lowest level, measured from the valence top. VASP rounds the number of bands up to suit its processors, so two meshes can have unlike numbers. The finer mesh is the one used from here on. As a check, the static limit was also summed directly from the dipoles at the mesh's points, as ε = 1 + (8π e²/V) Σ w r²/ΔE, where r² is the squared dipole as a mean over x, y and z, with e² = 14.400 eV Å, V = 1783.49 Å³ and w each point's weight with its spins. That gives 2.857, against 2.873 from VASP. Up to 23 eV, where both runs are complete, this sum is 2.784 on the coarser mesh and 2.784 on the finer. The table shows how this sum and the oscillator strengths build up with the transitions' energy.

| Up to (eV) | ε₁(0) so far | Electrons' worth of strength |
| --- | --- | --- |
| 5 | 1.012 | 0.37 |
| 6 | 1.072 | 2.73 |
| 7 | 1.143 | 6.75 |
| 8 | 1.423 | 27.25 |
| 9 | 1.686 | 51.82 |
| 10 | 1.892 | 75.76 |
| 11 | 2.056 | 99.07 |
| 12 | 2.187 | 121.56 |
| 14 | 2.377 | 162.66 |
| 16 | 2.499 | 197.99 |
| 18 | 2.617 | 242.22 |
| 20 | 2.714 | 286.85 |
| 22 | 2.761 | 313.47 |
| 24 | 2.797 | 337.89 |
| 26 | 2.819 | 355.46 |
| 28 | 2.838 | 373.59 |
| 30 | 2.849 | 384.88 |
| all | 2.857 | 396.96 |

A complete set of bands would give about the cell's 488 electrons, so 91 are missing, all in transitions above 25.19 eV. One electron's strength at the energy ΔE adds (4π e² ħ²/mV)/ΔE² = 0.77 eV²/ΔE² to the static permittivity. So the permittivity here is too low, by at most 91 × 0.77/25.19² = 0.11, and by less as far as those transitions lie higher.

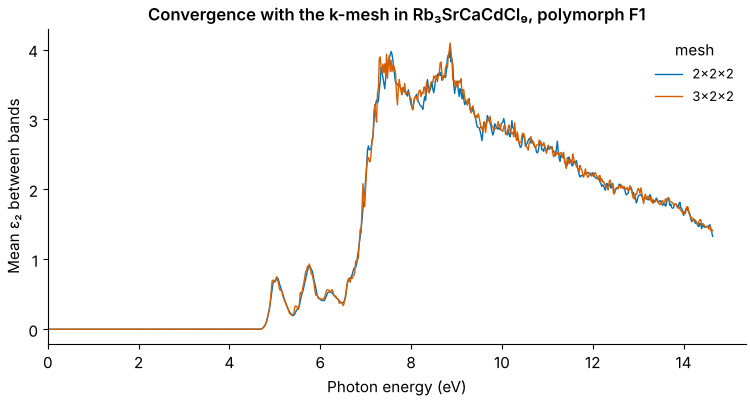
Ordering F1-149 (P1). The mean ε₂ of transitions between bands on each k-mesh, as calculated, with no shift and no further smoothing.

#### The gap

The band edges were sought on the finer mesh and in a further run at the held density, at Γ and at the band edges' own points. These are VASP's levels in eV round the gap, where the edges and the least direct gap lie.

```
 k-point     2 :       0.0000    0.5000    0.0000
  band No.  band energies     occupation
    243      -0.3941      2.00000
    244      -0.3364      2.00000
    245       4.3938      0.00000
    246       4.9780      0.00000
 k-point     1 :       0.0000    0.0000    0.0000
  band No.  band energies     occupation
    243      -0.4137      2.00000
    244      -0.3658      2.00000
    245       4.2872      0.00000
    246       5.0670      0.00000
```

So r²SCAN+rVV10 has the valence top at (0, 0.5, 0) and the conduction bottom at Γ, and its gap is 4.2872 − (-0.3364) = 4.624 eV. The least direct gap is 4.653 eV, at Γ.

A semilocal functional tends to make gaps too narrow, so the levels were calculated again in the hybrid HSE06. A gap needs fewer k-points than a spectrum does. It was run at 500 eV on a 2×2×1 mesh, with the band edges' own points added at no weight where the mesh lacks them. r²SCAN was run first with the same settings and no rVV10, to give the starting orbitals and a gap to compare with.

```
 k-point     2 :       0.5000    0.0000    0.0000
  band No.  band energies     occupation
    243      -0.3944      2.00000
    244      -0.3179      2.00000
    245       4.5733      0.00000
    246       5.2344      0.00000
 k-point     1 :       0.0000    0.0000    0.0000
  band No.  band energies     occupation
    243      -0.4009      2.00000
    244      -0.3529      2.00000
    245       4.3253      0.00000
    246       5.0942      0.00000
```

Its gap is 4.3253 − (-0.3179) = 4.643 eV, and its least direct gap among these few points 4.678 eV. The hybrid then took these settings and cycles.

```
ENCUT = 500
NBANDS = 272
GGA = PE
LHFCALC = True
HFSCREEN = 0.20787
PRECFOCK = Fast
```

```
       N       E                     dE             d eps       ncg     rms          rms(c)
DAV:   1    -0.323059407639E+03   -0.32306E+03   -0.59504E+00  3072   0.877E+00    0.217E+01
DAV:   2    -0.323117265489E+03   -0.57858E-01   -0.37283E-01  3456   0.187E+00    0.179E+01
DAV:   3    -0.323115257071E+03    0.20084E-02   -0.38731E-02  3584   0.485E-01    0.148E+01
DAV:   4    -0.323113535669E+03    0.17214E-02   -0.84009E-03  2400   0.223E-01    0.112E+01
DAV:   5    -0.323112869740E+03    0.66593E-03   -0.20707E-03  1504   0.165E-01    0.838E+00
DAV:   6    -0.323112665047E+03    0.20469E-03   -0.15266E-03  1472   0.208E-01    0.630E+00
DAV:   7    -0.323112669224E+03   -0.41776E-05   -0.15769E-03  1472   0.180E-01
   1 F= -.32311267E+03 E0= -.32311267E+03  d E =-.245824E-35
```

These are its levels at every point that was run.

```
 k-point     1 :       0.0000    0.0000    0.0000
  band No.  band energies     occupation
    243      -0.9758      2.00000
    244      -0.8942      2.00000
    245       4.5427      0.00000
    246       5.3853      0.00000
 k-point     2 :       0.5000    0.0000    0.0000
  band No.  band energies     occupation
    243      -0.9497      2.00000
    244      -0.8558      2.00000
    245       4.8236      0.00000
    246       5.5142      0.00000
 k-point     3 :       0.0000    0.5000    0.0000
  band No.  band energies     occupation
    243      -0.9628      2.00000
    244      -0.8745      2.00000
    245       4.6735      0.00000
    246       5.2593      0.00000
 k-point     4 :       0.5000    0.5000    0.0000
  band No.  band energies     occupation
    243      -0.9567      2.00000
    244      -0.8614      2.00000
    245       4.8226      0.00000
    246       5.5259      0.00000
```

The valence top lies at (0.5, 0, 0) and the conduction bottom at Γ, so the gap is 4.5427 − (-0.8558) = 5.399 eV. Among these points the least direct gap is 5.437 eV, at Γ. At the same settings the hybrid thus changes the gap by +0.755 eV. Those settings, with no rVV10, a lower cutoff and fewer points, take the gap from r²SCAN+rVV10's 4.624 to 4.643 eV, which no error bar here covers. Against the gap of the spectrum's own bands, HSE06's lies 5.3985 − 4.6236 = 0.7749 eV higher. Moving all their empty levels up by that puts their least direct gap at 4.653 + 0.775 = 5.43 eV.

For an error bar both were run again on a 1×1×1 mesh. First r²SCAN, then HSE06:

```
 k-point     2 :       0.0000    0.5000    0.0000
  band No.  band energies     occupation
    243      -0.3863      2.00000
    244      -0.3278      2.00000
    245       4.4174      0.00000
    246       5.0104      0.00000
 k-point     1 :       0.0000    0.0000    0.0000
  band No.  band energies     occupation
    243      -0.4026      2.00000
    244      -0.3595      2.00000
    245       4.3203      0.00000
    246       5.0908      0.00000
```

```
 k-point     2 :       0.0000    0.5000    0.0000
  band No.  band energies     occupation
    243      -0.9675      2.00000
    244      -0.8796      2.00000
    245       4.6711      0.00000
    246       5.2601      0.00000
 k-point     1 :       0.0000    0.0000    0.0000
  band No.  band energies     occupation
    243      -0.9795      2.00000
    244      -0.9011      2.00000
    245       4.5426      0.00000
    246       5.3860      0.00000
```

Here the gaps are 4.3203 − (-0.3278) = 4.648 eV and 4.5426 − (-0.8796) = 5.422 eV, so the hybrid's change is +0.774 eV. HSE06's gaps on the two meshes differ by |5.3985 − 5.4222| = 0.0237 eV.

Heavy atoms' orbitals make up part of the band edges, so r²SCAN was also run with spinors and spin–orbit coupling, self-consistently on a 2×1×1 mesh with the band edges' own points added. These are the edges without the coupling, and then with it, where each level holds one electron.

```
 k-point     2 :       0.5000    0.0000    0.0000
  band No.  band energies     occupation
    243      -0.7312      2.00000
    244      -0.6549      2.00000
    245       4.2361      0.00000
    246       4.8970      0.00000
 k-point     1 :       0.0000    0.0000    0.0000
  band No.  band energies     occupation
    243      -0.7376      2.00000
    244      -0.6899      2.00000
    245       3.9881      0.00000
    246       4.7568      0.00000
```

```
 k-point     2 :       0.5000    0.0000    0.0000
  band No.  band energies     occupation
    485      -0.7200      1.00000
    486      -0.7200      1.00000
    487      -0.6483      1.00000
    488      -0.6483      1.00000
    489       4.2364      0.00000
    490       4.2364      0.00000
    491       4.8969      0.00000
    492       4.8969      0.00000
 k-point     1 :       0.0000    0.0000    0.0000
  band No.  band energies     occupation
    485      -0.7242      1.00000
    486      -0.7242      1.00000
    487      -0.6833      1.00000
    488      -0.6833      1.00000
    489       3.9883      0.00000
    490       3.9883      0.00000
    491       4.7567      0.00000
    492       4.7567      0.00000
```

The gap goes from 3.9881 − (-0.6549) = 4.643 eV to 3.9883 − (-0.6483) = 4.637 eV, a change of -0.006 eV. Added to HSE06's gap, that gives 5.39 eV. The spectrum below leaves the coupling out.

#### Which transitions are allowed

A transition's oscillator strength along an axis is f = ΔE |r|² / (ħ²/2m), with r the dipole between its two states, read from VASP's file WAVEDER. It is added up over degenerate levels, for one spin. ħ²/2m is 3.810 eV Å². Here and below, physical constants are CODATA's. V1 is the highest filled band and C1 the lowest empty one. Here a transition counts as allowed if f reaches 0.05 along some axis, as forbidden if it stays under 0.001, and as weak in between. These are the lowest at the points of the further run, among those from at most the 11 highest filled bands to at most the 7 lowest empty ones, with r²SCAN+rVV10's own energies.

At Γ:

| ΔE (eV) | From | To | r² along x, y, z (Å²) | f along x | f along y | f along z | Kind |
| --- | --- | --- | --- | --- | --- | --- | --- |
| 4.653 | V1 (Cl p 83% and Cd d 14%) | C1 (Cd s 63%, Cl p 13% and Cl s 12%) | 0.0000, 0.0058, 0.0089 | 0.0001 | 0.0071 | 0.0109 | weak |
| 4.701 | V2 (Cl p 94%) | C1 (Cd s 63%, Cl p 13% and Cl s 12%) | 0.0009, 0.0019, 0.0013 | 0.0011 | 0.0024 | 0.0017 | weak |
| 4.711 | V3 (Cl p 90%) | C1 (Cd s 63%, Cl p 13% and Cl s 12%) | 0.0015, 0.0191, 0.0014 | 0.0019 | 0.0236 | 0.0018 | weak |
| 4.725 | V4 (Cl p 92%) | C1 (Cd s 63%, Cl p 13% and Cl s 12%) | 0.0001, 0.0110, 0.0304 | 0.0001 | 0.0136 | 0.0377 | weak |
| 4.742 | V5 (Cl p 93%) | C1 (Cd s 63%, Cl p 13% and Cl s 12%) | 0.0000, 0.0031, 0.0063 | 0.0000 | 0.0038 | 0.0079 | weak |
| 4.769 | V6 (Cl p 95%) | C1 (Cd s 63%, Cl p 13% and Cl s 12%) | 0.0002, 0.0123, 0.0000 | 0.0003 | 0.0154 | 0.0000 | weak |
| 4.782 | V7 (Cl p 93%) | C1 (Cd s 63%, Cl p 13% and Cl s 12%) | 0.0011, 0.0030, 0.0019 | 0.0014 | 0.0037 | 0.0024 | weak |
| 4.798 | V8 (Cl p 94%) | C1 (Cd s 63%, Cl p 13% and Cl s 12%) | 0.0692, 0.0844, 0.0025 | 0.0872 | 0.1063 | 0.0031 | allowed |
| 4.814 | V9 (Cl p 96%) | C1 (Cd s 63%, Cl p 13% and Cl s 12%) | 0.0138, 0.0002, 0.2918 | 0.0174 | 0.0003 | 0.3686 | allowed |
| 4.821 | V10 (Cl p 94%) | C1 (Cd s 63%, Cl p 13% and Cl s 12%) | 0.0588, 0.1548, 0.0254 | 0.0743 | 0.1959 | 0.0321 | allowed |
| 4.827 | V11 (Cl p 96%) | C1 (Cd s 63%, Cl p 13% and Cl s 12%) | 0.3413, 0.1005, 0.0122 | 0.4324 | 0.1273 | 0.0154 | allowed |
| 5.433 | V1 (Cl p 83% and Cd d 14%) | C2 (Cd s 62% and Cl p 17%) | 0.0000, 0.0009, 0.0530 | 0.0000 | 0.0013 | 0.0756 | allowed |

At (0, 0.5, 0):

| ΔE (eV) | From | To | r² along x, y, z (Å²) | f along x | f along y | f along z | Kind |
| --- | --- | --- | --- | --- | --- | --- | --- |
| 4.730 | V1 (Cl p 87% and Cd d 11%) | C1 (Cd s 65% and Cl p 15%) | 0.0000, 0.0075, 0.0098 | 0.0000 | 0.0093 | 0.0121 | weak |
| 4.788 | V2 (Cl p 96%) | C1 (Cd s 65% and Cl p 15%) | 0.0002, 0.0038, 0.0009 | 0.0003 | 0.0047 | 0.0012 | weak |
| 4.819 | V3 (Cl p 88%) | C1 (Cd s 65% and Cl p 15%) | 0.0002, 0.0252, 0.0957 | 0.0003 | 0.0318 | 0.1210 | allowed |
| 4.832 | V4 (Cl p 88%) | C1 (Cd s 65% and Cl p 15%) | 0.0001, 0.0125, 0.0146 | 0.0002 | 0.0158 | 0.0186 | weak |
| 4.859 | V5 (Cl p 93%) | C1 (Cd s 65% and Cl p 15%) | 0.0017, 0.0004, 0.0113 | 0.0022 | 0.0005 | 0.0144 | weak |
| 4.874 | V6 (Cl p 97%) | C1 (Cd s 65% and Cl p 15%) | 0.0051, 0.0039, 0.0028 | 0.0065 | 0.0050 | 0.0036 | weak |
| 4.902 | V7 (Cl p 92%) | C1 (Cd s 65% and Cl p 15%) | 0.0001, 0.0096, 0.0118 | 0.0002 | 0.0123 | 0.0152 | weak |
| 4.918 | V8 (Cl p 97%) | C1 (Cd s 65% and Cl p 15%) | 0.0308, 0.0000, 0.0031 | 0.0398 | 0.0000 | 0.0040 | weak |
| 4.928 | V9 (Cl p 96%) | C1 (Cd s 65% and Cl p 15%) | 0.0014, 0.0025, 0.0007 | 0.0018 | 0.0033 | 0.0009 | weak |
| 4.938 | V10 (Cl p 94%) | C1 (Cd s 65% and Cl p 15%) | 0.0141, 0.0040, 0.0029 | 0.0183 | 0.0052 | 0.0037 | weak |
| 4.953 | V11 (Cl p 91%) | C1 (Cd s 65% and Cl p 15%) | 0.0002, 0.0152, 0.0013 | 0.0003 | 0.0197 | 0.0017 | weak |
| 5.314 | V1 (Cl p 87% and Cd d 11%) | C2 (Cd s 60% and Cl p 17%) | 0.0002, 0.0068, 0.0264 | 0.0003 | 0.0095 | 0.0369 | weak |

The lowest transition, at Γ, goes from Cl p 83% and Cd d 14% to Cd s 63%, Cl p 13% and Cl s 12%. It is weak, with f = 0.011 along z. The lowest allowed one at the points listed lies 0.145 eV higher, at Γ.

#### The spectrum

These are rows of VASP's imaginary part, every 0.1 eV and then every 0.5, on the 3×2×2 mesh, from just under the gap, before any shift.

```
  frequency dependent IMAGINARY DIELECTRIC FUNCTION (independent particle, no local field effects) density-density
     E(ev)      X         Y         Z        XY        YZ        ZX
    4.400000    0.000000    0.000000    0.000000    0.000000    0.000000    0.000000
    4.500000    0.000000    0.000000    0.000000    0.000000    0.000000    0.000000
    4.600000    0.000000    0.000000    0.000000    0.000000    0.000000    0.000000
    4.700000    0.000169    0.006361    0.005388   -0.000164    0.005688   -0.000166
    4.800000    0.013842    0.111582    0.093487    0.004460    0.032825   -0.009714
    4.900000    0.285228    0.498834    0.431135   -0.007976    0.011733   -0.068990
    5.000000    0.853740    0.546357    0.648630    0.063279   -0.057500   -0.091419
    5.100000    0.522684    0.561899    0.636489    0.053302    0.031225    0.053716
    5.200000    0.249976    0.617557    0.429663   -0.096189   -0.016995    0.051513
    5.300000    0.226321    0.339562    0.276992   -0.068081   -0.080149    0.031524
    5.400000    0.165050    0.133674    0.338538   -0.012012   -0.063070    0.030826
    5.500000    0.289361    0.276321    0.332121   -0.058367   -0.049657    0.021485
    5.600000    0.604303    0.508444    0.483694    0.007010   -0.018324   -0.024825
    5.700000    0.896962    0.671757    0.949110   -0.039478   -0.063881    0.033923
    5.800000    0.714682    0.756217    0.745300   -0.044316   -0.019323   -0.069386
    5.900000    0.497198    0.471244    0.475929    0.024674   -0.041768    0.067132
    6.000000    0.368990    0.455358    0.512708    0.040268   -0.081605   -0.030471
    6.100000    0.335422    0.427193    0.574959    0.003039   -0.112952   -0.023491
    6.200000    0.443871    0.592094    0.708109    0.041970    0.049865   -0.030769
    6.300000    0.398885    0.530074    0.509139    0.034370    0.006874    0.043121
    6.400000    0.418111    0.455350    0.431058   -0.030432   -0.020492    0.065483
    6.500000    0.298548    0.339109    0.349435   -0.013725    0.035843   -0.009661
    6.600000    0.817210    0.629577    0.599576    0.034891    0.120268   -0.029205
    6.700000    0.634948    0.635603    0.885480   -0.017413   -0.100867    0.038063
    6.800000    0.530991    0.975072    1.299058   -0.009685   -0.075659    0.121805
    6.900000    1.037440    1.410270    1.694284    0.108360    0.004354   -0.057534
    7.000000    1.989532    2.352145    2.161789    0.211483    0.002900   -0.119197
    7.100000    2.719624    2.212766    2.190476   -0.252391    0.041702   -0.149296
    7.200000    3.066071    3.417511    2.754840   -0.023227    0.050626    0.271145
    7.300000    4.210975    3.803443    3.297393   -0.057749   -0.112860    0.361811
    7.400000    3.490570    3.299121    3.630451   -0.078781   -0.005444    0.078506
    7.500000    3.470865    4.044348    3.847219   -0.083042    0.040176    0.192943
    7.600000    4.007163    3.677509    3.455774   -0.122129    0.053845   -0.140438
    7.700000    3.243151    3.206697    3.229804    0.121934    0.188483   -0.058392
    7.800000    3.672186    3.267852    3.162957   -0.003711    0.106791    0.153977
    7.900000    3.638631    3.215386    3.226769   -0.017263   -0.185503   -0.109443
    8.000000    3.356143    3.172691    3.550849    0.240830    0.246703    0.009627
    8.100000    3.588060    3.045480    3.230774   -0.112322    0.217418    0.149888
    8.200000    3.883761    3.353371    3.178290   -0.135065   -0.015667    0.010383
    8.300000    3.611946    3.709283    3.188356   -0.013262    0.049393   -0.018672
    8.400000    3.483058    3.204538    3.304215   -0.042824   -0.075616    0.005524
    8.500000    4.103094    3.578323    3.323362   -0.051407   -0.095365   -0.210755
    8.600000    3.611259    3.589124    3.688033   -0.097519   -0.149264   -0.171736
    8.700000    3.820715    3.627164    3.611611    0.215120   -0.076384   -0.307228
    8.800000    3.614278    3.876415    3.643346    0.106337    0.137259   -0.034689
    8.900000    3.946726    3.882028    3.767682    0.212523    0.037200   -0.054770
    9.000000    3.251889    3.411146    3.764722   -0.221435    0.395330   -0.354952
    9.100000    3.431268    3.831880    3.764062    0.159506    0.209190   -0.036364
    9.200000    3.359739    3.353016    3.230870    0.000025    0.085288   -0.007796
    9.300000    3.170987    3.269000    3.117091   -0.027019   -0.014943   -0.162353
    9.400000    2.980862    3.097171    3.070532    0.121030   -0.034111    0.013123
    9.500000    2.742091    3.117492    3.112043    0.129589    0.021958    0.095280
    9.600000    2.646406    2.923071    3.009240   -0.140976    0.077766   -0.011341
    9.700000    2.825942    3.174181    3.063270   -0.006376    0.112668    0.099733
    9.800000    2.491262    3.062431    3.202644   -0.009684    0.144095    0.119391
    9.900000    2.726389    2.864630    3.024581    0.025708    0.096897    0.127565
   10.000000    2.682354    2.967648    2.798938    0.062871    0.083147    0.106254
   10.100000    2.544547    2.662300    3.130887   -0.006717    0.201217    0.008077
   10.200000    2.830834    2.792705    2.760394   -0.094562    0.102950    0.160965
   10.300000    2.695283    2.808989    2.827832   -0.025209    0.208478    0.129474
   10.400000    2.431294    2.797302    2.797282    0.007605    0.039289    0.117238
   10.500000    2.647622    2.838168    2.850694    0.128375    0.034235    0.030633
   10.600000    2.817306    2.672867    2.742273    0.095508    0.208986    0.107790
   10.700000    2.718308    2.722246    2.561460    0.057964    0.083702    0.142533
   10.800000    2.600557    2.576573    2.487385   -0.031945    0.124612   -0.007737
   10.900000    2.551062    2.699693    2.619509    0.006849    0.023007    0.093428
   11.000000    2.550623    2.445716    2.603337    0.043871   -0.050307   -0.106477
   11.100000    2.746975    2.568721    2.695351   -0.049688   -0.052737   -0.044068
   11.200000    2.541992    2.501135    2.403236    0.110167   -0.008175   -0.157117
   11.300000    2.795011    2.330467    2.414504    0.242394   -0.057713   -0.185716
   11.400000    2.401522    2.154970    2.446151   -0.020013   -0.066682   -0.089481
   11.500000    2.491832    2.335113    2.475746    0.060552    0.006032   -0.170492
   11.600000    2.482883    2.633046    2.333028    0.193394   -0.012181   -0.182073
   11.700000    2.188644    2.093993    2.259157   -0.045159   -0.063291   -0.141338
   11.800000    2.310402    2.044420    2.159617   -0.026013    0.004462   -0.006615
   11.900000    2.214485    2.042323    2.160487    0.070945    0.004375    0.069318
   12.000000    2.401606    2.068103    2.216579   -0.048559   -0.028584    0.105303
   12.100000    2.249087    2.211332    2.071891   -0.062066    0.002966    0.031022
   12.200000    2.172342    2.093633    2.125539   -0.027185   -0.090630   -0.031160
   12.300000    2.029445    1.957009    2.038217   -0.028067    0.001255    0.115620
   12.400000    2.074613    2.070755    2.020035    0.079724   -0.107091    0.035143
   12.500000    2.082114    1.880595    2.079909   -0.019052   -0.091779    0.147832
   12.600000    2.112232    2.042144    2.131910   -0.005842   -0.010085    0.003264
   12.700000    1.988748    2.021549    2.107250    0.006398   -0.018043   -0.011145
   12.800000    2.170602    1.912372    2.075332   -0.011629   -0.039279   -0.002943
   12.900000    1.802368    1.834247    1.968308   -0.008081   -0.052125    0.030916
   13.000000    2.130836    1.874618    2.082151    0.015878   -0.077249   -0.044895
   13.100000    1.928505    1.932641    1.856084   -0.043073    0.013731    0.031544
   13.200000    1.913022    1.841699    1.874809    0.020021    0.078227    0.024275
   13.300000    1.899210    2.020428    1.784854    0.099508    0.011795    0.045783
   13.400000    1.860204    1.878062    1.817069    0.037724    0.039089    0.045960
   13.500000    1.769065    1.759767    1.844143    0.046570   -0.079413    0.052547
   13.600000    1.877584    1.865711    1.883632    0.051135    0.010498    0.030076
   13.700000    1.800813    1.751480    1.916239   -0.031965   -0.002051   -0.049032
   13.800000    1.770085    1.731456    1.861346    0.021902   -0.011246    0.070011
   13.900000    1.781188    1.775119    1.733684    0.002078   -0.085279   -0.073201
   14.000000    1.708026    1.725779    1.640089   -0.037502   -0.004829    0.123579
   14.100000    1.803172    1.687023    1.695694    0.014449    0.049021   -0.064939
   14.200000    1.520943    1.471021    1.662526   -0.019791   -0.004683    0.016231
   14.300000    1.465589    1.420592    1.695053    0.015024   -0.021180    0.056277
   14.400000    1.485331    1.396265    1.500337   -0.029998    0.004260   -0.023301
   14.500000    1.463443    1.393985    1.454428    0.008314   -0.010694   -0.034037
   14.600000    1.358812    1.498988    1.354566   -0.037650    0.057421   -0.004405
   15.000000    1.437221    1.446636    1.340030   -0.038074   -0.013862    0.012231
   15.500000    1.438785    1.300642    1.347229   -0.032954   -0.023012   -0.009808
   16.000000    1.371964    1.308366    1.428140   -0.000147   -0.062879    0.079259
   16.500000    1.674459    1.551059    1.672124    0.010228   -0.142741   -0.020273
   17.000000    1.753085    1.696079    1.728152   -0.035297   -0.024763   -0.054912
   17.500000    1.540415    1.661561    1.541819   -0.064328    0.027931    0.022741
   18.000000    1.630126    1.671084    1.638344    0.004033    0.067125    0.040251
   18.500000    1.559550    1.535893    1.517971    0.023757    0.044452   -0.017785
   19.000000    1.881172    1.780317    1.534768    0.117982   -0.012522    0.065574
   19.500000    1.222715    1.342705    1.244440   -0.000290    0.019092    0.006445
   20.000000    0.952482    1.009185    1.026843    0.029563   -0.018478    0.020598
   20.500000    0.937699    0.909154    0.911920   -0.007878    0.012724    0.077978
   21.000000    0.655210    0.615348    0.675974   -0.010677   -0.016807   -0.003011
   21.500000    0.560810    0.573874    0.570626    0.000564   -0.025529   -0.020744
   22.000000    0.809057    0.837699    0.744871   -0.063532   -0.033174    0.041573
   22.500000    1.109681    1.082926    1.162559   -0.090709   -0.027802   -0.100331
   23.000000    0.547092    0.472283    0.543834    0.023582    0.001765    0.014681
   23.500000    0.479657    0.466915    0.500254   -0.014373   -0.040297   -0.007498
   24.000000    0.473998    0.424995    0.444037    0.010954   -0.020355    0.022073
```

Every transition under 30 eV was moved up by the 0.775 eV that brings the gap to HSE06's, with its dipole kept, and ε₁ was found again. That takes the mean static permittivity from 2.87 to 2.74, with principal values from 2.74 to 2.75.

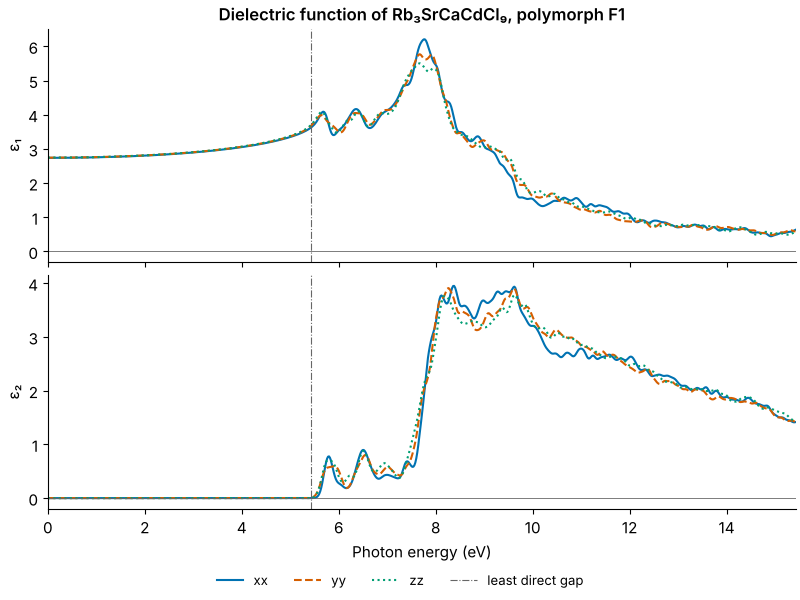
Ordering F1-149 (P1). The real (top) and imaginary (bottom) diagonal parts of the dielectric tensor from independent transitions in r²SCAN+rVV10, moved up by 0.77 eV to HSE06's gap, smoothed by 0.05 eV.

The table gives the tensor that results, in the axes above, each value as a mean over 0.02 eV. The complex index is n + ik = √ε, the absorption coefficient is α = 4πk/λ, and the reflectance face on is |(√ε − 1)/(√ε + 1)|². In the table n, k and α are those of the mean of the tensor's diagonal, and R is the mean over its three principal polarisations.

| Energy (eV) | ε₁ xx | ε₁ yy | ε₁ zz | ε₁ xy | ε₁ xz | ε₁ yz | ε₂ xx | ε₂ yy | ε₂ zz | ε₂ xy | ε₂ xz | ε₂ yz | n | k | α (1/µm) | R (%) |
| --- | --- | --- | --- | --- | --- | --- | --- | --- | --- | --- | --- | --- | --- | --- | --- | --- |
| 0.0 | 2.74 | 2.74 | 2.74 | 0.00 | 0.00 | 0.00 | 0.00 | 0.00 | 0.00 | 0.00 | 0.00 | 0.00 | 1.656 | 0.000 | 0.00 | 6.1 |
| 0.5 | 2.74 | 2.75 | 2.75 | 0.00 | 0.00 | 0.00 | 0.00 | 0.00 | 0.00 | 0.00 | 0.00 | 0.00 | 1.657 | 0.000 | 0.00 | 6.1 |
| 1.0 | 2.75 | 2.76 | 2.76 | 0.00 | 0.00 | 0.00 | 0.00 | 0.00 | 0.00 | 0.00 | 0.00 | 0.00 | 1.661 | 0.000 | 0.00 | 6.2 |
| 1.5 | 2.77 | 2.78 | 2.78 | 0.00 | 0.00 | 0.00 | 0.00 | 0.00 | 0.00 | 0.00 | 0.00 | 0.00 | 1.667 | 0.000 | 0.00 | 6.3 |
| 2.0 | 2.80 | 2.81 | 2.81 | 0.00 | 0.00 | 0.00 | 0.00 | 0.00 | 0.00 | 0.00 | 0.00 | 0.00 | 1.676 | 0.000 | 0.00 | 6.4 |
| 2.5 | 2.84 | 2.85 | 2.85 | 0.00 | 0.00 | 0.00 | 0.00 | 0.00 | 0.00 | 0.00 | 0.00 | 0.00 | 1.687 | 0.000 | 0.00 | 6.5 |
| 3.0 | 2.90 | 2.90 | 2.90 | 0.00 | 0.00 | 0.00 | 0.00 | 0.00 | 0.00 | 0.00 | 0.00 | 0.00 | 1.703 | 0.000 | 0.00 | 6.8 |
| 3.5 | 2.96 | 2.97 | 2.97 | 0.00 | 0.00 | 0.00 | 0.00 | 0.00 | 0.00 | 0.00 | 0.00 | 0.00 | 1.723 | 0.000 | 0.00 | 7.1 |
| 4.0 | 3.05 | 3.06 | 3.07 | 0.00 | 0.00 | 0.00 | 0.00 | 0.00 | 0.00 | 0.00 | 0.00 | 0.00 | 1.749 | 0.000 | 0.00 | 7.4 |
| 4.5 | 3.17 | 3.18 | 3.19 | 0.00 | 0.00 | 0.00 | 0.00 | 0.00 | 0.00 | 0.00 | 0.00 | 0.00 | 1.784 | 0.000 | 0.00 | 7.9 |
| 4.6 | 3.20 | 3.21 | 3.22 | 0.00 | 0.00 | 0.00 | 0.00 | 0.00 | 0.00 | 0.00 | 0.00 | 0.00 | 1.792 | 0.000 | 0.00 | 8.1 |
| 4.7 | 3.23 | 3.25 | 3.25 | 0.00 | 0.00 | 0.00 | 0.00 | 0.00 | 0.00 | 0.00 | 0.00 | 0.00 | 1.801 | 0.000 | 0.00 | 8.2 |
| 4.8 | 3.27 | 3.28 | 3.29 | 0.00 | 0.00 | 0.00 | 0.00 | 0.00 | 0.00 | 0.00 | 0.00 | 0.00 | 1.811 | 0.000 | 0.00 | 8.3 |
| 4.9 | 3.31 | 3.32 | 3.33 | 0.00 | 0.00 | 0.00 | 0.00 | 0.00 | 0.00 | 0.00 | 0.00 | 0.00 | 1.822 | 0.000 | 0.00 | 8.5 |
| 5.0 | 3.35 | 3.36 | 3.38 | 0.00 | 0.00 | 0.00 | 0.00 | 0.00 | 0.00 | 0.00 | 0.00 | 0.00 | 1.834 | 0.000 | 0.00 | 8.7 |
| 5.1 | 3.39 | 3.41 | 3.43 | 0.00 | 0.00 | 0.00 | 0.00 | 0.00 | 0.00 | 0.00 | 0.00 | 0.00 | 1.847 | 0.000 | 0.00 | 8.9 |
| 5.2 | 3.45 | 3.47 | 3.49 | 0.00 | 0.00 | 0.00 | 0.00 | 0.00 | 0.00 | 0.00 | 0.00 | 0.00 | 1.862 | 0.000 | 0.00 | 9.1 |
| 5.3 | 3.51 | 3.54 | 3.56 | 0.00 | 0.00 | 0.00 | 0.00 | 0.00 | 0.00 | 0.00 | 0.00 | 0.00 | 1.881 | 0.000 | 0.00 | 9.3 |
| 5.4 | 3.59 | 3.63 | 3.65 | 0.00 | 0.00 | 0.00 | 0.00 | 0.00 | 0.00 | 0.00 | 0.00 | 0.00 | 1.904 | 0.000 | 0.00 | 9.7 |
| 5.5 | 3.71 | 3.78 | 3.81 | 0.01 | -0.01 | 0.01 | 0.00 | 0.02 | 0.02 | 0.00 | 0.00 | 0.01 | 1.941 | 0.003 | 0.17 | 10.2 |
| 5.6 | 3.92 | 3.99 | 4.06 | 0.01 | -0.03 | -0.02 | 0.03 | 0.18 | 0.17 | 0.01 | -0.02 | 0.04 | 1.998 | 0.032 | 1.81 | 11.1 |
| 5.7 | 4.21 | 3.95 | 4.15 | 0.04 | -0.03 | -0.08 | 0.48 | 0.59 | 0.68 | 0.00 | -0.10 | 0.01 | 2.031 | 0.144 | 8.31 | 11.8 |
| 5.8 | 3.68 | 3.76 | 3.77 | 0.01 | 0.17 | 0.02 | 0.91 | 0.58 | 0.69 | 0.10 | -0.05 | -0.05 | 1.942 | 0.187 | 11.01 | 10.6 |
| 5.9 | 3.34 | 3.69 | 3.57 | -0.12 | 0.08 | -0.05 | 0.43 | 0.59 | 0.66 | 0.01 | 0.07 | 0.08 | 1.885 | 0.149 | 8.88 | 9.7 |
| 6.0 | 3.58 | 3.47 | 3.46 | -0.04 | -0.01 | -0.09 | 0.26 | 0.56 | 0.35 | -0.07 | 0.04 | -0.09 | 1.875 | 0.104 | 6.33 | 9.4 |
| 6.1 | 3.65 | 3.49 | 3.71 | 0.04 | 0.01 | -0.01 | 0.18 | 0.24 | 0.26 | -0.03 | 0.03 | -0.07 | 1.903 | 0.060 | 3.70 | 9.7 |
| 6.2 | 3.89 | 3.86 | 3.94 | 0.00 | -0.03 | -0.03 | 0.20 | 0.17 | 0.41 | -0.01 | 0.01 | -0.08 | 1.975 | 0.065 | 4.11 | 10.8 |
| 6.3 | 4.15 | 4.10 | 3.90 | 0.02 | -0.03 | 0.03 | 0.30 | 0.36 | 0.25 | -0.05 | -0.01 | -0.01 | 2.014 | 0.076 | 4.84 | 11.4 |
| 6.4 | 4.19 | 4.04 | 4.17 | -0.02 | 0.02 | 0.01 | 0.67 | 0.58 | 0.61 | -0.02 | -0.02 | -0.04 | 2.039 | 0.152 | 9.85 | 11.9 |
| 6.5 | 3.90 | 4.02 | 3.87 | 0.04 | -0.06 | -0.01 | 0.94 | 0.82 | 0.94 | -0.04 | -0.01 | -0.09 | 1.995 | 0.226 | 14.88 | 11.6 |
| 6.6 | 3.64 | 3.71 | 3.60 | 0.05 | 0.12 | 0.04 | 0.75 | 0.89 | 0.68 | -0.05 | -0.01 | -0.01 | 1.921 | 0.201 | 13.45 | 10.4 |
| 6.7 | 3.65 | 3.77 | 3.77 | 0.04 | 0.01 | 0.02 | 0.49 | 0.52 | 0.47 | 0.03 | 0.06 | -0.04 | 1.935 | 0.128 | 8.68 | 10.3 |
| 6.8 | 3.84 | 3.90 | 4.00 | 0.01 | -0.01 | 0.03 | 0.33 | 0.43 | 0.52 | 0.02 | -0.01 | -0.11 | 1.980 | 0.108 | 7.43 | 10.9 |
| 6.9 | 4.06 | 4.12 | 4.09 | 0.04 | -0.02 | 0.09 | 0.40 | 0.49 | 0.68 | 0.03 | -0.07 | -0.13 | 2.027 | 0.129 | 9.04 | 11.7 |
| 7.0 | 4.13 | 4.15 | 4.00 | 0.01 | 0.08 | 0.11 | 0.43 | 0.61 | 0.58 | 0.06 | 0.00 | 0.05 | 2.028 | 0.133 | 9.41 | 11.7 |
| 7.1 | 4.23 | 4.16 | 4.10 | -0.06 | 0.05 | 0.04 | 0.40 | 0.52 | 0.50 | -0.01 | 0.07 | 0.01 | 2.044 | 0.116 | 8.34 | 11.9 |
| 7.2 | 4.42 | 4.37 | 4.29 | 0.01 | -0.05 | 0.05 | 0.35 | 0.43 | 0.35 | -0.03 | 0.04 | -0.01 | 2.090 | 0.090 | 6.56 | 12.5 |
| 7.3 | 4.80 | 4.66 | 4.73 | -0.01 | 0.00 | 0.06 | 0.36 | 0.37 | 0.39 | -0.01 | -0.02 | 0.05 | 2.176 | 0.086 | 6.36 | 13.8 |
| 7.4 | 4.80 | 4.89 | 5.07 | -0.02 | 0.07 | -0.08 | 0.76 | 0.68 | 0.70 | 0.05 | -0.01 | 0.12 | 2.223 | 0.161 | 12.05 | 14.6 |
| 7.5 | 4.96 | 5.29 | 5.30 | -0.02 | 0.08 | -0.05 | 0.55 | 0.73 | 1.01 | -0.01 | 0.04 | -0.14 | 2.282 | 0.167 | 12.68 | 15.5 |
| 7.6 | 5.68 | 5.63 | 5.38 | 0.00 | -0.03 | 0.13 | 0.60 | 1.07 | 1.33 | -0.01 | 0.08 | 0.01 | 2.368 | 0.211 | 16.28 | 16.9 |
| 7.7 | 6.23 | 5.96 | 5.61 | -0.11 | -0.03 | 0.16 | 1.61 | 2.01 | 1.90 | 0.02 | 0.00 | 0.16 | 2.464 | 0.373 | 29.11 | 18.8 |
| 7.8 | 6.42 | 5.61 | 5.35 | -0.20 | 0.06 | -0.10 | 2.51 | 2.14 | 2.33 | 0.14 | 0.01 | -0.16 | 2.454 | 0.475 | 37.53 | 19.2 |
| 7.9 | 5.83 | 5.81 | 5.31 | 0.13 | 0.04 | 0.18 | 2.97 | 2.40 | 2.30 | -0.17 | -0.21 | 0.00 | 2.434 | 0.525 | 42.05 | 19.3 |
| 8.0 | 5.38 | 5.32 | 5.23 | 0.03 | 0.04 | 0.02 | 3.01 | 3.36 | 2.78 | -0.08 | 0.24 | 0.04 | 2.390 | 0.637 | 51.66 | 19.7 |
| 8.1 | 4.66 | 4.74 | 5.05 | 0.06 | -0.02 | 0.16 | 4.00 | 3.96 | 3.61 | 0.10 | 0.05 | -0.15 | 2.344 | 0.823 | 67.53 | 21.0 |
| 8.2 | 4.31 | 4.61 | 4.20 | 0.01 | 0.11 | 0.06 | 3.63 | 3.82 | 3.80 | -0.09 | 0.28 | -0.12 | 2.251 | 0.833 | 69.21 | 20.0 |
| 8.3 | 4.47 | 3.78 | 3.67 | 0.13 | -0.16 | 0.04 | 3.81 | 3.92 | 3.84 | 0.02 | 0.29 | 0.15 | 2.181 | 0.884 | 74.40 | 20.0 |
| 8.4 | 3.73 | 3.45 | 3.54 | 0.26 | -0.08 | 0.18 | 3.95 | 3.89 | 3.41 | 0.08 | 0.07 | 0.14 | 2.093 | 0.896 | 76.32 | 19.3 |
| 8.5 | 3.58 | 3.76 | 3.47 | -0.01 | -0.03 | 0.05 | 3.57 | 3.51 | 3.34 | 0.16 | -0.02 | 0.15 | 2.075 | 0.837 | 72.12 | 18.3 |
| 8.6 | 3.39 | 3.35 | 3.48 | -0.10 | -0.12 | -0.08 | 3.70 | 3.47 | 3.18 | -0.08 | -0.07 | 0.04 | 2.032 | 0.848 | 73.95 | 18.0 |
| 8.7 | 3.16 | 3.15 | 3.40 | 0.05 | -0.06 | 0.06 | 3.56 | 3.41 | 3.21 | -0.09 | -0.03 | -0.06 | 1.990 | 0.853 | 75.23 | 17.7 |
| 8.8 | 3.25 | 3.09 | 3.13 | -0.09 | -0.06 | 0.00 | 3.31 | 3.00 | 3.15 | 0.01 | 0.01 | 0.10 | 1.951 | 0.808 | 72.06 | 16.6 |
| 8.9 | 3.34 | 3.15 | 3.06 | -0.03 | -0.07 | -0.14 | 3.61 | 3.06 | 3.25 | -0.11 | 0.12 | 0.18 | 1.972 | 0.839 | 75.65 | 17.3 |
| 9.0 | 2.95 | 3.29 | 3.07 | 0.21 | -0.12 | -0.01 | 3.73 | 3.17 | 3.13 | 0.06 | -0.01 | 0.03 | 1.958 | 0.854 | 77.87 | 17.4 |
| 9.1 | 3.06 | 3.00 | 3.10 | -0.06 | -0.14 | -0.09 | 3.54 | 3.47 | 3.14 | -0.06 | 0.06 | -0.03 | 1.951 | 0.867 | 80.00 | 17.5 |
| 9.2 | 2.97 | 3.03 | 3.05 | 0.18 | -0.28 | -0.12 | 3.66 | 3.41 | 3.37 | 0.13 | -0.06 | -0.05 | 1.952 | 0.892 | 83.15 | 17.9 |
| 9.3 | 2.52 | 2.90 | 3.08 | 0.02 | -0.14 | 0.01 | 3.87 | 3.50 | 3.42 | 0.04 | -0.15 | -0.21 | 1.925 | 0.934 | 88.06 | 18.4 |
| 9.4 | 2.65 | 3.01 | 2.64 | 0.18 | -0.09 | 0.21 | 3.79 | 3.64 | 3.64 | 0.07 | -0.23 | -0.14 | 1.921 | 0.960 | 91.50 | 18.8 |
| 9.5 | 2.25 | 2.67 | 2.77 | -0.07 | 0.08 | 0.16 | 3.84 | 3.61 | 3.42 | 0.05 | -0.32 | 0.14 | 1.871 | 0.969 | 93.32 | 18.5 |
| 9.6 | 2.26 | 2.46 | 2.61 | -0.03 | -0.07 | -0.01 | 3.94 | 3.99 | 3.84 | -0.05 | -0.12 | 0.02 | 1.879 | 1.044 | 101.57 | 19.9 |
| 9.7 | 1.44 | 1.92 | 2.05 | -0.18 | 0.04 | 0.06 | 3.51 | 3.57 | 3.61 | 0.08 | -0.19 | -0.01 | 1.703 | 1.046 | 102.88 | 19.0 |
| 9.8 | 1.58 | 1.98 | 2.13 | 0.03 | 0.25 | 0.00 | 3.53 | 3.35 | 3.56 | -0.08 | -0.09 | 0.10 | 1.712 | 1.016 | 100.93 | 18.5 |
| 9.9 | 1.51 | 1.83 | 1.69 | 0.00 | 0.24 | -0.09 | 3.26 | 3.55 | 3.36 | 0.10 | 0.15 | 0.02 | 1.652 | 1.026 | 102.92 | 18.3 |
| 10.0 | 1.54 | 1.60 | 1.74 | 0.01 | 0.04 | 0.01 | 3.22 | 3.36 | 3.16 | 0.06 | 0.03 | 0.05 | 1.623 | 1.001 | 101.49 | 17.6 |
| 10.1 | 1.44 | 1.61 | 1.79 | 0.09 | 0.14 | 0.06 | 3.06 | 3.23 | 3.06 | 0.05 | -0.02 | 0.04 | 1.600 | 0.973 | 99.60 | 17.0 |
| 10.2 | 1.30 | 1.65 | 1.73 | -0.07 | 0.11 | 0.14 | 2.91 | 2.97 | 3.20 | 0.14 | -0.10 | 0.05 | 1.576 | 0.960 | 99.26 | 16.6 |
| 10.3 | 1.37 | 1.51 | 1.55 | -0.16 | 0.08 | 0.11 | 2.73 | 2.95 | 3.11 | 0.01 | 0.05 | -0.01 | 1.542 | 0.951 | 99.24 | 16.3 |
| 10.4 | 1.42 | 1.69 | 1.67 | -0.05 | 0.19 | 0.09 | 2.62 | 3.13 | 3.03 | -0.09 | -0.02 | 0.02 | 1.569 | 0.933 | 98.34 | 16.0 |
| 10.5 | 1.45 | 1.54 | 1.71 | 0.02 | 0.12 | 0.04 | 2.62 | 3.18 | 3.17 | -0.08 | 0.14 | 0.09 | 1.572 | 0.952 | 101.26 | 16.4 |
| 10.6 | 1.58 | 1.46 | 1.47 | 0.08 | 0.04 | -0.01 | 2.50 | 3.11 | 2.93 | 0.08 | 0.01 | 0.12 | 1.537 | 0.926 | 99.53 | 15.7 |
| 10.7 | 1.53 | 1.43 | 1.48 | -0.04 | 0.14 | -0.05 | 2.70 | 3.07 | 3.10 | -0.09 | 0.20 | 0.07 | 1.546 | 0.955 | 103.58 | 16.3 |
| 10.8 | 1.47 | 1.42 | 1.51 | -0.06 | 0.04 | 0.02 | 2.66 | 3.02 | 2.86 | -0.03 | 0.16 | 0.10 | 1.528 | 0.931 | 101.90 | 15.8 |
| 10.9 | 1.64 | 1.42 | 1.27 | 0.00 | 0.01 | -0.03 | 2.75 | 2.85 | 2.87 | -0.01 | 0.05 | 0.14 | 1.519 | 0.930 | 102.69 | 15.7 |
| 11.0 | 1.42 | 1.20 | 1.39 | -0.04 | -0.06 | -0.07 | 2.75 | 2.80 | 2.85 | -0.04 | 0.10 | 0.11 | 1.489 | 0.940 | 104.82 | 15.9 |
| 11.1 | 1.23 | 1.26 | 1.28 | 0.02 | -0.06 | -0.13 | 2.66 | 2.81 | 2.71 | -0.06 | 0.10 | 0.10 | 1.460 | 0.935 | 105.16 | 15.7 |
| 11.2 | 1.52 | 1.23 | 1.24 | 0.10 | -0.11 | -0.03 | 2.59 | 2.72 | 2.77 | 0.02 | 0.05 | 0.10 | 1.471 | 0.915 | 103.92 | 15.3 |
| 11.3 | 1.24 | 1.09 | 1.11 | -0.02 | -0.06 | -0.06 | 2.55 | 2.63 | 2.69 | 0.07 | 0.02 | 0.05 | 1.415 | 0.926 | 106.08 | 15.4 |
| 11.4 | 1.32 | 1.29 | 1.20 | -0.09 | -0.11 | -0.18 | 2.70 | 2.71 | 2.70 | -0.04 | 0.06 | 0.06 | 1.459 | 0.927 | 107.06 | 15.6 |
| 11.5 | 1.29 | 1.00 | 1.18 | -0.03 | -0.19 | -0.11 | 2.63 | 2.65 | 2.53 | -0.02 | -0.04 | 0.00 | 1.415 | 0.921 | 107.29 | 15.4 |
| 11.6 | 1.19 | 1.10 | 1.19 | -0.01 | -0.03 | -0.21 | 2.76 | 2.64 | 2.67 | -0.02 | 0.01 | 0.05 | 1.430 | 0.941 | 110.65 | 15.8 |
| 11.7 | 1.12 | 0.98 | 1.11 | 0.05 | -0.17 | -0.09 | 2.60 | 2.69 | 2.69 | -0.03 | 0.07 | -0.07 | 1.404 | 0.948 | 112.43 | 16.0 |
| 11.8 | 1.18 | 0.95 | 1.04 | 0.03 | -0.12 | -0.06 | 2.69 | 2.59 | 2.58 | -0.02 | -0.12 | -0.04 | 1.394 | 0.941 | 112.49 | 15.8 |
| 11.9 | 1.02 | 0.87 | 0.94 | 0.15 | -0.13 | -0.04 | 2.49 | 2.45 | 2.56 | 0.04 | -0.04 | 0.02 | 1.344 | 0.930 | 112.19 | 15.5 |
| 12.0 | 1.11 | 0.86 | 0.97 | 0.11 | -0.17 | -0.09 | 2.68 | 2.41 | 2.45 | 0.11 | -0.21 | -0.08 | 1.356 | 0.926 | 112.67 | 15.4 |
| 12.1 | 0.82 | 0.87 | 0.99 | -0.03 | -0.01 | -0.06 | 2.54 | 2.38 | 2.58 | 0.16 | -0.19 | -0.08 | 1.332 | 0.938 | 115.05 | 15.6 |
| 12.2 | 0.87 | 0.99 | 0.98 | 0.04 | 0.00 | 0.00 | 2.36 | 2.34 | 2.33 | 0.06 | -0.14 | 0.07 | 1.318 | 0.888 | 109.85 | 14.4 |
| 12.3 | 0.89 | 0.92 | 0.88 | 0.01 | 0.03 | -0.08 | 2.40 | 2.30 | 2.50 | 0.16 | -0.14 | -0.05 | 1.315 | 0.913 | 113.86 | 15.0 |
| 12.4 | 0.79 | 0.67 | 0.88 | -0.16 | 0.15 | -0.09 | 2.31 | 2.43 | 2.33 | 0.09 | -0.14 | -0.02 | 1.277 | 0.922 | 115.87 | 15.4 |
| 12.5 | 0.91 | 0.76 | 0.78 | -0.11 | 0.16 | 0.01 | 2.37 | 2.27 | 2.36 | 0.02 | -0.07 | -0.08 | 1.281 | 0.910 | 115.25 | 15.1 |
| 12.6 | 0.93 | 0.82 | 0.80 | -0.05 | 0.18 | -0.07 | 2.32 | 2.12 | 2.30 | 0.00 | 0.01 | -0.02 | 1.275 | 0.881 | 112.55 | 14.4 |
| 12.7 | 0.88 | 0.91 | 0.74 | -0.15 | 0.06 | -0.06 | 2.25 | 2.26 | 2.15 | -0.08 | 0.05 | -0.04 | 1.268 | 0.875 | 112.62 | 14.2 |
| 12.8 | 0.78 | 0.87 | 0.80 | -0.02 | 0.02 | 0.03 | 2.31 | 2.10 | 2.18 | -0.07 | 0.11 | 0.00 | 1.257 | 0.874 | 113.37 | 14.2 |
| 12.9 | 0.78 | 0.70 | 0.82 | 0.02 | 0.01 | -0.04 | 2.27 | 2.10 | 2.09 | -0.03 | 0.03 | 0.02 | 1.235 | 0.871 | 113.92 | 14.2 |
| 13.0 | 0.67 | 0.75 | 0.71 | 0.04 | 0.10 | -0.01 | 2.13 | 2.08 | 2.10 | -0.01 | 0.05 | -0.06 | 1.211 | 0.869 | 114.55 | 14.2 |
| 13.1 | 0.74 | 0.73 | 0.82 | -0.02 | 0.01 | -0.03 | 2.09 | 1.93 | 2.09 | -0.06 | 0.00 | 0.05 | 1.211 | 0.840 | 111.48 | 13.4 |
| 13.2 | 0.68 | 0.68 | 0.73 | -0.08 | 0.01 | 0.04 | 2.06 | 2.02 | 2.10 | -0.02 | 0.05 | 0.00 | 1.199 | 0.859 | 114.88 | 14.0 |
| 13.3 | 0.76 | 0.85 | 0.74 | 0.01 | -0.07 | -0.02 | 1.94 | 2.04 | 2.09 | -0.03 | 0.11 | -0.01 | 1.215 | 0.832 | 112.15 | 13.2 |
| 13.4 | 0.77 | 0.73 | 0.76 | -0.04 | 0.06 | -0.02 | 2.10 | 2.03 | 1.96 | 0.01 | 0.00 | -0.03 | 1.208 | 0.839 | 114.00 | 13.4 |
| 13.5 | 0.79 | 0.74 | 0.64 | -0.03 | 0.00 | 0.03 | 1.98 | 2.00 | 2.03 | -0.07 | 0.09 | -0.04 | 1.194 | 0.839 | 114.76 | 13.4 |
| 13.6 | 0.64 | 0.64 | 0.75 | -0.01 | -0.06 | 0.02 | 2.19 | 1.89 | 2.05 | 0.06 | -0.01 | -0.02 | 1.190 | 0.858 | 118.29 | 14.0 |
| 13.7 | 0.79 | 0.69 | 0.75 | -0.05 | -0.03 | -0.01 | 1.90 | 1.78 | 1.97 | -0.03 | -0.01 | -0.01 | 1.176 | 0.800 | 111.10 | 12.5 |
| 13.8 | 0.63 | 0.76 | 0.63 | 0.06 | 0.01 | 0.02 | 2.05 | 1.89 | 2.02 | -0.05 | 0.05 | -0.01 | 1.177 | 0.843 | 117.92 | 13.6 |
| 13.9 | 0.64 | 0.67 | 0.69 | 0.02 | 0.00 | -0.01 | 1.80 | 1.76 | 1.89 | 0.01 | -0.02 | 0.00 | 1.141 | 0.796 | 112.15 | 12.5 |
| 14.0 | 0.66 | 0.70 | 0.60 | -0.04 | 0.02 | -0.03 | 1.91 | 1.78 | 2.00 | -0.02 | 0.07 | 0.07 | 1.153 | 0.822 | 116.69 | 13.2 |
| 14.1 | 0.65 | 0.63 | 0.62 | -0.05 | 0.00 | -0.06 | 1.80 | 1.83 | 1.80 | 0.00 | 0.03 | -0.03 | 1.129 | 0.800 | 114.38 | 12.7 |
| 14.2 | 0.66 | 0.63 | 0.65 | -0.03 | -0.03 | -0.11 | 1.85 | 1.85 | 1.80 | 0.00 | 0.01 | -0.03 | 1.138 | 0.807 | 116.09 | 12.9 |
| 14.3 | 0.64 | 0.70 | 0.72 | -0.02 | -0.02 | 0.04 | 1.79 | 1.77 | 1.95 | -0.02 | 0.01 | -0.01 | 1.151 | 0.798 | 115.71 | 12.5 |
| 14.4 | 0.70 | 0.62 | 0.66 | -0.07 | -0.09 | -0.04 | 1.85 | 1.77 | 1.90 | -0.03 | 0.01 | -0.03 | 1.144 | 0.805 | 117.45 | 12.8 |
| 14.5 | 0.57 | 0.61 | 0.56 | 0.03 | -0.05 | -0.03 | 1.87 | 1.74 | 1.86 | -0.04 | -0.02 | -0.11 | 1.116 | 0.817 | 120.00 | 13.2 |
| 14.6 | 0.57 | 0.64 | 0.46 | 0.06 | -0.07 | 0.04 | 1.74 | 1.82 | 1.82 | 0.01 | 0.00 | -0.03 | 1.103 | 0.813 | 120.27 | 13.3 |
| 14.7 | 0.52 | 0.52 | 0.51 | 0.00 | 0.04 | 0.02 | 1.76 | 1.65 | 1.72 | 0.04 | -0.01 | -0.10 | 1.074 | 0.797 | 118.76 | 13.0 |
| 14.8 | 0.55 | 0.50 | 0.62 | 0.04 | -0.13 | 0.07 | 1.69 | 1.63 | 1.67 | -0.03 | 0.01 | 0.06 | 1.076 | 0.773 | 116.02 | 12.4 |
| 14.9 | 0.35 | 0.49 | 0.52 | 0.00 | 0.00 | -0.04 | 1.64 | 1.66 | 1.65 | 0.02 | -0.05 | 0.00 | 1.040 | 0.793 | 119.80 | 13.2 |
| 15.0 | 0.52 | 0.53 | 0.49 | -0.01 | 0.00 | 0.00 | 1.58 | 1.52 | 1.63 | -0.03 | 0.01 | -0.01 | 1.043 | 0.756 | 114.90 | 12.1 |
| 15.1 | 0.59 | 0.62 | 0.49 | -0.01 | -0.05 | 0.00 | 1.44 | 1.50 | 1.58 | 0.06 | 0.02 | 0.00 | 1.043 | 0.722 | 110.55 | 11.2 |
| 15.2 | 0.49 | 0.58 | 0.56 | -0.03 | -0.01 | 0.05 | 1.51 | 1.42 | 1.56 | -0.02 | -0.06 | 0.02 | 1.033 | 0.723 | 111.45 | 11.3 |
| 15.3 | 0.56 | 0.63 | 0.51 | -0.02 | 0.00 | 0.04 | 1.53 | 1.43 | 1.44 | 0.01 | -0.02 | 0.06 | 1.034 | 0.709 | 110.01 | 10.9 |
| 15.4 | 0.65 | 0.55 | 0.59 | -0.02 | -0.04 | -0.03 | 1.38 | 1.42 | 1.40 | -0.03 | -0.05 | 0.10 | 1.029 | 0.681 | 106.23 | 10.1 |
| 15.5 | 0.63 | 0.66 | 0.52 | 0.01 | 0.04 | -0.04 | 1.37 | 1.34 | 1.42 | -0.05 | 0.03 | 0.05 | 1.027 | 0.671 | 105.41 | 9.9 |
| 16.0 | 0.72 | 0.72 | 0.73 | 0.04 | 0.02 | -0.01 | 1.44 | 1.44 | 1.45 | 0.02 | 0.04 | -0.01 | 1.081 | 0.667 | 108.20 | 9.5 |
| 16.5 | 0.83 | 0.78 | 0.75 | -0.03 | 0.04 | 0.01 | 1.46 | 1.38 | 1.39 | 0.00 | -0.01 | -0.01 | 1.096 | 0.643 | 107.61 | 8.8 |
| 17.0 | 0.92 | 0.88 | 0.91 | -0.01 | 0.00 | -0.04 | 1.51 | 1.41 | 1.44 | -0.04 | 0.05 | -0.04 | 1.145 | 0.636 | 109.50 | 8.5 |
| 17.5 | 0.74 | 0.81 | 0.75 | -0.02 | -0.04 | 0.06 | 1.84 | 1.67 | 1.73 | 0.00 | 0.01 | -0.07 | 1.156 | 0.755 | 133.85 | 11.4 |
| 18.0 | 0.56 | 0.74 | 0.55 | -0.01 | 0.04 | 0.09 | 1.51 | 1.62 | 1.47 | 0.02 | 0.00 | 0.05 | 1.066 | 0.720 | 131.30 | 11.0 |
| 18.5 | 0.57 | 0.59 | 0.59 | 0.02 | -0.11 | 0.08 | 1.60 | 1.58 | 1.54 | 0.09 | -0.05 | 0.01 | 1.063 | 0.740 | 138.70 | 11.6 |
| 19.0 | 0.36 | 0.35 | 0.27 | -0.03 | -0.10 | 0.02 | 1.54 | 1.77 | 1.60 | 0.00 | 0.02 | -0.01 | 1.000 | 0.819 | 157.64 | 14.4 |
| 19.5 | 0.38 | 0.29 | 0.32 | 0.00 | 0.00 | -0.04 | 1.58 | 1.61 | 1.66 | -0.09 | 0.01 | 0.06 | 0.994 | 0.811 | 160.32 | 14.2 |
| 20.0 | -0.14 | -0.27 | -0.19 | 0.07 | 0.04 | -0.14 | 1.57 | 1.60 | 1.45 | -0.03 | 0.04 | -0.02 | 0.824 | 0.936 | 189.68 | 21.6 |
| 20.5 | -0.09 | -0.15 | -0.03 | 0.00 | -0.02 | -0.01 | 1.00 | 1.04 | 1.02 | -0.02 | 0.01 | 0.00 | 0.683 | 0.746 | 154.92 | 19.4 |
| 21.0 | 0.01 | -0.03 | 0.00 | -0.03 | 0.01 | 0.01 | 0.97 | 0.98 | 1.01 | 0.04 | 0.01 | -0.01 | 0.699 | 0.705 | 149.95 | 17.3 |
| 21.5 | -0.03 | -0.09 | -0.05 | -0.01 | -0.02 | -0.01 | 0.83 | 0.76 | 0.83 | 0.01 | 0.02 | -0.03 | 0.614 | 0.657 | 143.20 | 19.2 |
| 22.0 | 0.15 | 0.15 | 0.15 | 0.00 | -0.03 | -0.01 | 0.65 | 0.61 | 0.62 | -0.01 | 0.01 | -0.01 | 0.630 | 0.498 | 110.94 | 13.2 |
| 22.5 | 0.39 | 0.39 | 0.31 | 0.02 | 0.00 | 0.00 | 0.70 | 0.70 | 0.70 | 0.00 | 0.04 | -0.02 | 0.759 | 0.460 | 105.01 | 8.2 |
| 23.0 | 0.48 | 0.45 | 0.50 | -0.02 | -0.05 | -0.01 | 0.86 | 0.89 | 0.90 | -0.04 | 0.00 | -0.03 | 0.860 | 0.513 | 119.59 | 7.6 |
| 23.5 | -0.16 | -0.17 | -0.15 | 0.04 | 0.01 | 0.00 | 0.67 | 0.72 | 0.65 | -0.02 | 0.03 | 0.02 | 0.519 | 0.653 | 155.54 | 24.1 |
| 24.0 | 0.13 | 0.13 | 0.12 | 0.00 | 0.01 | -0.02 | 0.51 | 0.53 | 0.52 | -0.01 | -0.02 | 0.00 | 0.577 | 0.451 | 109.59 | 14.2 |
| 24.5 | 0.18 | 0.18 | 0.19 | 0.00 | 0.00 | 0.00 | 0.48 | 0.46 | 0.46 | 0.02 | 0.01 | -0.02 | 0.583 | 0.397 | 98.70 | 12.5 |
| 25.0 | 0.28 | 0.29 | 0.27 | 0.00 | 0.00 | 0.00 | 0.44 | 0.44 | 0.44 | 0.00 | 0.01 | -0.02 | 0.633 | 0.345 | 87.46 | 9.1 |

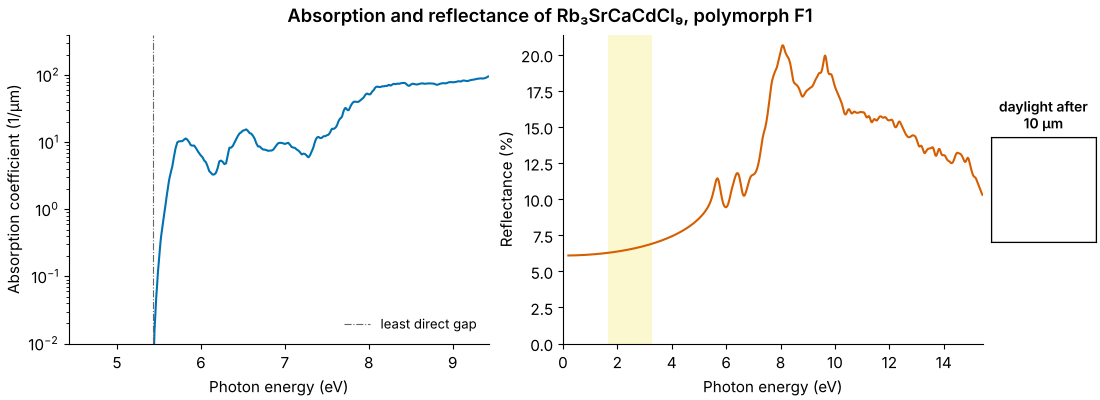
Ordering F1-149 (P1). The absorption coefficient of the mean permittivity (left), and the reflectance face on as a mean over polarisations, smoothed by 0.05 eV (middle), moved up by 0.77 eV to HSE06's gap. Yellow marks the visible range. The square is the colour of daylight after 10 µm of the crystal, with no loss to reflection.

Daylight that has passed 10 µm of the crystal has the CIELAB coordinates L* 100, a* 0, b* 0, which is colourless. With no shift it has L* 100, a* 0, b* 0, which is colourless. Daylight and the eye are the CIE's standards, D65 and the observer of 1931.

These are the most prominent peaks of the mean ε₂ between bands below 15 eV, after smoothing by 0.1 eV. The shares are those of the transitions within 0.25 eV of each, by the shells on which they start and end.

| Energy (eV) | ε₂ | Largest shares |
| --- | --- | --- |
| 5.82 | 0.60 | Cl p → Cd s 61%, Cl p → Cl p 15% and Cl p → Cl s 9% |
| 6.52 | 0.75 | Cl p → Cd s 58% and Cl p → Cl p 16% |
| 8.26 | 3.73 | Cl p → Ca d 43% and Cl p → Sr d 21% |
| 9.60 | 3.76 | Cl p → Ca d 28%, Cl p → Rb d 17% and Cl p → Sr d 14% |

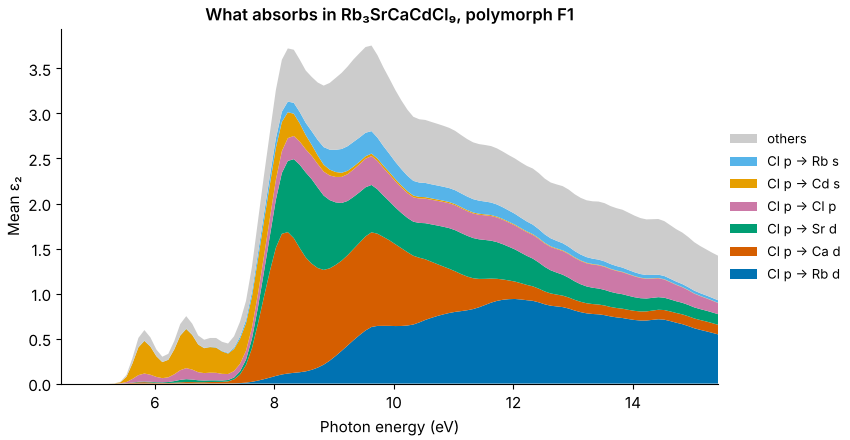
Ordering F1-149 (P1). The mean ε₂, moved up by 0.77 eV to HSE06's gap, smoothed by 0.1 eV and split by the shells on which its transitions start and end. The shares are those at the coarser mesh's points, by the states' weights in the atoms' spheres.

#### Energy loss and films

A fast electron loses energy in proportion to −Im(1/ε), which peaks at a plasmon, where ε₁ passes through zero. A peak at which ε₁ stays far from zero comes from transitions between bands, and the main plasmon can lie above the range shown. Local fields, which are left out, move such peaks, and transitions above 30 eV count here only by their static part. The curve is highest near the end of its range, and isn't reliable there, since local fields can damp such a rise strongly and the calculated bands are running out.

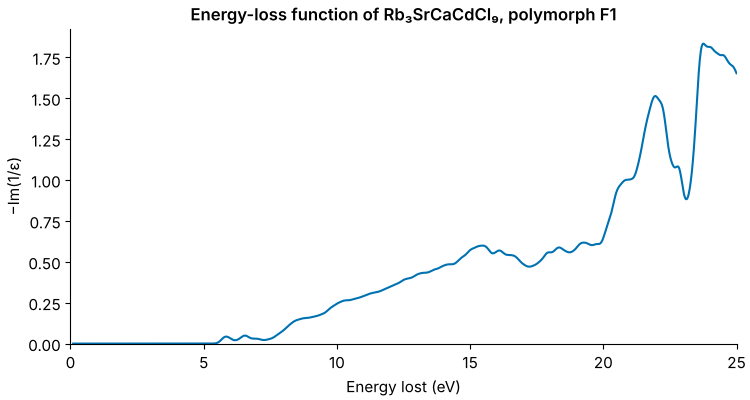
Ordering F1-149 (P1). The loss function of the mean permittivity, as fast electrons would see it at small angles, moved up by 0.77 eV to HSE06's gap, smoothed by 0.1 eV.

| Peak (eV) | −Im(1/ε) | ε₁ there | ε₂ there |
| --- | --- | --- | --- |
| 21.94 | 1.51 | 0.11 | 0.65 |

A free-standing film of thickness d passes the share |(1 − r²) e^(iδ) / (1 − r² e^(2iδ))|² of the light, with r = (√ε − 1)/(√ε + 1) and δ = 2π √ε d/λ. The table gives it in %, for the mean permittivity.

| Wavelength (nm) | 50 nm | 200 nm | 1000 nm |
| --- | --- | --- | --- |
| 193 | 49.9 | 8.1 | 0.0 |
| 248 | 81.9 | 99.3 | 86.3 |
| 355 | 75.4 | 98.9 | 82.8 |
| 405 | 77.3 | 82.0 | 77.3 |
| 486 | 80.9 | 79.0 | 99.3 |
| 589 | 84.9 | 95.0 | 83.7 |
| 656 | 87.0 | 99.9 | 97.2 |
| 1064 | 94.1 | 80.6 | 96.1 |
| 1550 | 97.1 | 79.1 | 95.2 |
| 2500 | 98.8 | 86.8 | 83.2 |

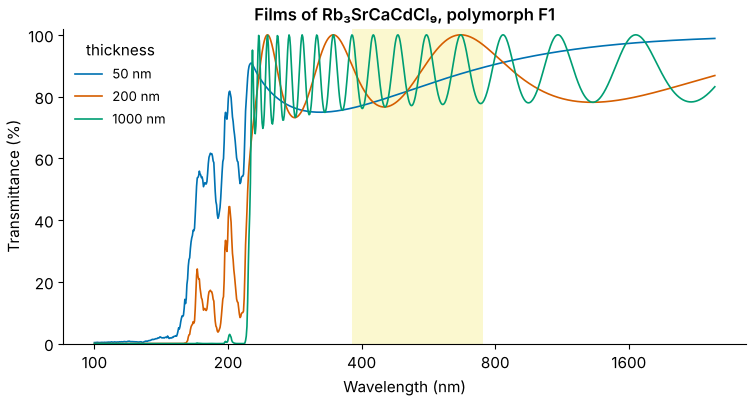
Ordering F1-149 (P1). The transmittance of free-standing films of fine grains, with their interference fringes, moved up by 0.77 eV to HSE06's gap. Yellow marks the visible range.

#### Refractive index

Under the gap the principal indices are the roots of the tensor's eigenvalues, and the birefringence is the greatest less the least. The lattice's part, which lowers the index in the infrared, is left out.

| Wavelength (nm) | Least | Middle | Greatest | Mean | Birefringence |
| --- | --- | --- | --- | --- | --- |
| 248 | 1.829 | 1.834 | 1.838 | 1.834 | 0.009 |
| 355 | 1.721 | 1.723 | 1.724 | 1.723 | 0.004 |
| 405 | 1.703 | 1.706 | 1.707 | 1.705 | 0.003 |
| 486 | 1.687 | 1.689 | 1.690 | 1.689 | 0.003 |
| 589 | 1.676 | 1.678 | 1.679 | 1.678 | 0.003 |
| 656 | 1.672 | 1.674 | 1.675 | 1.673 | 0.003 |
| 1064 | 1.661 | 1.663 | 1.663 | 1.662 | 0.003 |
| 1550 | 1.657 | 1.659 | 1.660 | 1.659 | 0.003 |
| 2500 | 1.656 | 1.657 | 1.658 | 1.657 | 0.003 |
| 5000 | 1.655 | 1.656 | 1.657 | 1.656 | 0.003 |

The Abbe number is (n₅₈₉ − 1)/(n₄₈₆ − n₆₅₆) = 0.6778/0.01556 = 44. Infrared phonons and excitons, which are missing, would both lower it.

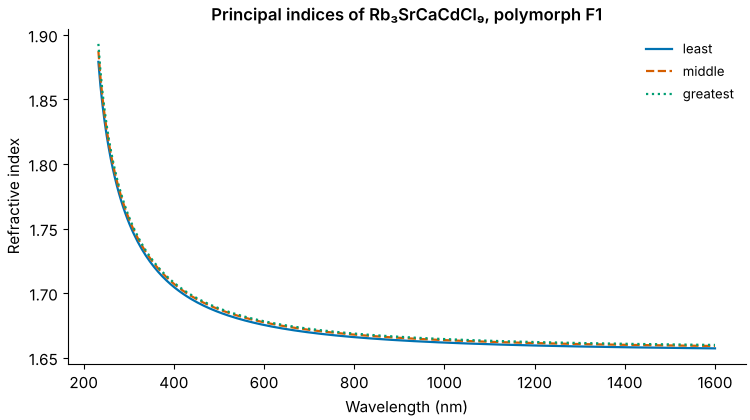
Ordering F1-149 (P1). The three principal refractive indices where the crystal doesn't absorb by direct transitions, moved up by 0.77 eV to HSE06's gap. The lattice's part is left out.

Up to 4.07 eV the mean permittivity fits Sellmeier's form n² = 1.6451 + 1.0968 λ²/(λ² − 0.02157), with λ in µm, and misses by 1.7e-04 as a root mean square. From it come the group index, n − λ dn/dλ, and the dispersion of the group velocity, λ³/(2πc²) d²n/dλ². The lattice's part, which turns the dispersion negative in the infrared, is left out.

| Wavelength (nm) | Index | Group index | Dispersion (fs²/mm) |
| --- | --- | --- | --- |
| 355 | 1.723 | 1.882 | 372 |
| 405 | 1.705 | 1.817 | 285 |
| 486 | 1.689 | 1.761 | 208 |
| 589 | 1.678 | 1.724 | 156 |
| 656 | 1.673 | 1.710 | 135 |
| 1064 | 1.662 | 1.675 | 76 |
| 1550 | 1.659 | 1.665 | 50 |
| 2500 | 1.657 | 1.659 | 31 |

#### Excitons

The gap is indirect, so this is the exciton between the two band edges, and not the one that light makes directly. The band structure's run gave the edges' curvatures along x, y and z, as inverse masses in units of the free electron's: 0.157, 0.157, 0.031 for holes and 1.543, 0.882, 0.955 for electrons. Their means are 0.115 and 1.127, so the reduced mass is μ = 1/(0.115 + 1.127) = 0.805. With the electronic permittivity ε = 2.74, the hydrogen model binds an exciton by 13.606 eV × μ/ε² = 1458 meV, at a radius of 0.529 Å × ε/μ = 1.8 Å. That radius is under 8 Å, the least at which the model is trusted here, so the number only says that the exciton is tightly bound.

#### Error bars

Each value was found again from the coarser mesh's spectrum, and with the gap raised by its own error bar. Its error bar is the root of the sum of the two changes' squares. That covers the sampling of the Brillouin zone alone, and not along a₂ and a₃, where both meshes have the same count. The last column has each value with r²SCAN+rVV10's own gap, and so shows how much it hangs on the functional. Neither covers excitons, local fields or the lattice's motion.

|  | Finer mesh | Coarser mesh | Gap raised by its error bar | ± | With no shift |
| --- | --- | --- | --- | --- | --- |
| Mean electronic permittivity after the shift | 2.742 | 2.729 | 2.738 | 0.014 | 2.873 |
| Least principal permittivity | 2.737 | 2.723 | 2.733 | 0.014 | 2.867 |
| Greatest principal permittivity | 2.746 | 2.732 | 2.742 | 0.014 | 2.877 |
| Mean index at 589 nm | 1.6778 | 1.6736 | 1.6765 | 0.0043 | 1.7234 |
| Birefringence at 589 nm without local fields | 0.0029 | 0.0031 | 0.0029 | 0.0002 | 0.0034 |
| Abbe number | 43.6 | 43.6 | 43.8 | 0.3 | 35.1 |
| Energy at which absorption first reaches 1 per µm (eV) | 5.571 | 5.564 | 5.595 | 0.025 | 4.804 |
| Absorption 0.5 eV above the least direct gap (1/µm) | 8.65 | 8.82 | 8.71 | 0.17 | 7.49 |
| Absorption 1 eV above the least direct gap (1/µm) | 11.55 | 10.39 | 11.60 | 1.17 | 10.10 |
| Reflectance at 589 nm (%) | 6.41 | 6.35 | 6.39 | 0.06 | 7.06 |

The error bar of HSE06's gaps is the 0.0237 eV between its two meshes, and covers the mesh alone.

### Ordering F1-1201 (P1)

#### Set-up

The cell has 60 atoms, and these vectors in Å, which fix the axes x, y and z and all fractional coordinates: a₁ = (10.5858, 0.0254, -0.0319); a₂ = (5.1310, 11.8294, 0.0043); a₃ = (0.3434, 4.7562, 14.2754). The ground state is that of r²SCAN+rVV10 in VASP, at 600 eV on a 2×2×2 mesh, with 488 valence electrons.

```
       N       E                     dE             d eps       ncg     rms          rms(c)
DAV:   1    -0.742083646374E+03   -0.74208E+03   -0.15836E-04  5790   0.357E-02    0.108E-01
DAV:   2    -0.742083647328E+03   -0.95307E-06   -0.10658E-05  3615   0.153E-02    0.102E-01
DAV:   3    -0.742083649470E+03   -0.21420E-05   -0.89853E-06  3255   0.140E-02    0.298E-02
DAV:   4    -0.742083650614E+03   -0.11442E-05   -0.57086E-06  3120   0.133E-02    0.140E-02
DAV:   5    -0.742083650251E+03    0.36292E-06   -0.32011E-06  3120   0.994E-03
   1 F= -.74208365E+03 E0= -.74208365E+03  d E =-.332713E-28
```

Its density was then held while many empty bands were found on other meshes. ε₂ is the sum of the squared dipoles of all the vertical transitions at each energy, broadened by Gaussians of 0.1 eV, since tetrahedra need too much memory in so large a cell. This treats electrons and holes as independent, so it has no excitons, no local fields and no transitions that need a phonon. These are the optical run's main settings.

```
ENCUT = 600
NBANDS = 728
ISMEAR = 0
SIGMA = 0.1
METAGGA = R2SCAN
LUSE_VDW = True
BPARAM = 11.95
CPARAM = 0.0093
ICHARG = 11
LOPTICS = True
OMEGAMAX = 120
NEDOS = 12001
CSHIFT = 1e-06
```

#### Convergence

On the 2×1×1 mesh VASP's real part begins with the static tensor:

```
  frequency dependent      REAL DIELECTRIC FUNCTION (independent particle, no local field effects) density-density
     E(ev)        X           Y           Z
    0.000000    2.860982    2.865218    2.870316
```

On the 3×2×2 mesh VASP's real part begins with the static tensor:

```
  frequency dependent      REAL DIELECTRIC FUNCTION (independent particle, no local field effects) density-density
     E(ev)        X           Y           Z
    0.000000    2.860795    2.858257    2.864346
```

| Mesh | Distinct points | Bands | Complete to (eV) | Least direct gap (eV) | ε₁(0) along x | Along y | Along z | Mean |
| --- | --- | --- | --- | --- | --- | --- | --- | --- |
| 2×1×1 | 2 | 750 | 24.3 | 4.442 | 2.861 | 2.865 | 2.870 | 2.865 |
| 3×2×2 | 8 | 780 | 25.18 | 4.442 | 2.861 | 2.858 | 2.864 | 2.861 |

A run is complete up to its top band's lowest level, measured from the valence top. VASP rounds the number of bands up to suit its processors, so two meshes can have unlike numbers. The finer mesh is the one used from here on. As a check, the static limit was also summed directly from the dipoles at the mesh's points, as ε = 1 + (8π e²/V) Σ w r²/ΔE, where r² is the squared dipole as a mean over x, y and z, with e² = 14.400 eV Å, V = 1784.89 Å³ and w each point's weight with its spins. That gives 2.861, against 2.861 from VASP. Up to 22 eV, where both runs are complete, this sum is 2.773 on the coarser mesh and 2.765 on the finer. The table shows how this sum and the oscillator strengths build up with the transitions' energy.

| Up to (eV) | ε₁(0) so far | Electrons' worth of strength |
| --- | --- | --- |
| 5 | 1.023 | 0.70 |
| 6 | 1.080 | 2.97 |
| 7 | 1.153 | 7.09 |
| 8 | 1.426 | 27.05 |
| 9 | 1.693 | 52.03 |
| 10 | 1.892 | 75.10 |
| 11 | 2.057 | 98.70 |
| 12 | 2.192 | 121.67 |
| 14 | 2.382 | 162.89 |
| 16 | 2.503 | 197.91 |
| 18 | 2.621 | 242.23 |
| 20 | 2.717 | 286.78 |
| 22 | 2.765 | 313.84 |
| 24 | 2.801 | 337.88 |
| 26 | 2.823 | 355.61 |
| 28 | 2.842 | 373.47 |
| 30 | 2.852 | 384.79 |
| all | 2.861 | 396.97 |

A complete set of bands would give about the cell's 488 electrons, so 91 are missing, all in transitions above 25.18 eV. One electron's strength at the energy ΔE adds (4π e² ħ²/mV)/ΔE² = 0.77 eV²/ΔE² to the static permittivity. So the permittivity here is too low, by at most 91 × 0.77/25.18² = 0.11, and by less as far as those transitions lie higher.

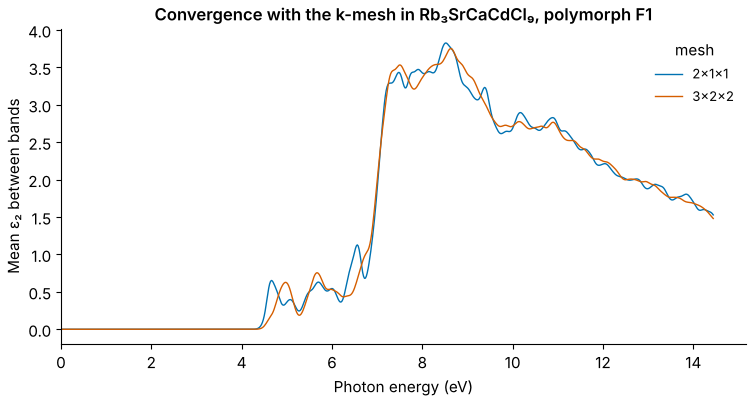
Ordering F1-1201 (P1). The mean ε₂ of transitions between bands on each k-mesh, as calculated, with no shift and no further smoothing.

#### The gap

The band edges were sought on the finer mesh and in a further run at the held density, at Γ and at the band edges' own points. These are VASP's levels in eV round the gap, where the edges and the least direct gap lie.

```
 k-point     2 :       0.0000    0.5000    0.0000
  band No.  band energies     occupation
    243      -0.3678      2.00000
    244      -0.3187      2.00000
    245       4.2752      0.00000
    246       4.8726      0.00000
 k-point     1 :       0.0000    0.0000    0.0000
  band No.  band energies     occupation
    243      -0.3707      2.00000
    244      -0.3320      2.00000
    245       4.1105      0.00000
    246       5.0136      0.00000
```

So r²SCAN+rVV10 has the valence top at (0, 0.5, 0) and the conduction bottom at Γ, and its gap is 4.1105 − (-0.3187) = 4.429 eV. The least direct gap is 4.442 eV, at Γ.

A semilocal functional tends to make gaps too narrow, so the levels were calculated again in the hybrid HSE06. A gap needs fewer k-points than a spectrum does. It was run at 500 eV on a 2×2×1 mesh, with the band edges' own points added at no weight where the mesh lacks them. r²SCAN was run first with the same settings and no rVV10, to give the starting orbitals and a gap to compare with.

```
 k-point     3 :       0.0000    0.5000    0.0000
  band No.  band energies     occupation
    243      -0.3566      2.00000
    244      -0.3075      2.00000
    245       4.3022      0.00000
    246       4.9012      0.00000
 k-point     1 :       0.0000    0.0000    0.0000
  band No.  band energies     occupation
    243      -0.3593      2.00000
    244      -0.3207      2.00000
    245       4.1445      0.00000
    246       5.0377      0.00000
```

Its gap is 4.1445 − (-0.3075) = 4.452 eV, and its least direct gap among these few points 4.465 eV. The hybrid then took these settings and cycles.

```
ENCUT = 500
NBANDS = 256
GGA = PE
LHFCALC = True
HFSCREEN = 0.20787
PRECFOCK = Fast
```

```
       N       E                     dE             d eps       ncg     rms          rms(c)
DAV:   1    -0.322966114310E+03   -0.32297E+03   -0.60799E+00  2672   0.932E+00    0.219E+01
DAV:   2    -0.323027643004E+03   -0.61529E-01   -0.39635E-01  3256   0.229E+00    0.179E+01
DAV:   3    -0.323026137179E+03    0.15058E-02   -0.40713E-02  2984   0.555E-01    0.147E+01
DAV:   4    -0.323024363454E+03    0.17737E-02   -0.91042E-03  1960   0.270E-01    0.111E+01
DAV:   5    -0.323023672393E+03    0.69106E-03   -0.24986E-03  1304   0.201E-01    0.833E+00
DAV:   6    -0.323023462656E+03    0.20974E-03   -0.16676E-03  1216   0.227E-01    0.626E+00
DAV:   7    -0.323023460752E+03    0.19042E-05   -0.16271E-03  1216   0.207E-01
   1 F= -.32302346E+03 E0= -.32302346E+03  d E =-.466286E-37
```

These are its levels at every point that was run.

```
 k-point     1 :       0.0000    0.0000    0.0000
  band No.  band energies     occupation
    243      -0.9167      2.00000
    244      -0.8481      2.00000
    245       4.3610      0.00000
    246       5.3432      0.00000
 k-point     2 :       0.5000    0.0000    0.0000
  band No.  band energies     occupation
    243      -0.9713      2.00000
    244      -0.9173      2.00000
    245       4.7983      0.00000
    246       5.2016      0.00000
 k-point     3 :       0.0000    0.5000    0.0000
  band No.  band energies     occupation
    243      -0.9211      2.00000
    244      -0.8418      2.00000
    245       4.5442      0.00000
    246       5.1723      0.00000
 k-point     4 :       0.5000    0.5000    0.0000
  band No.  band energies     occupation
    243      -0.9642      2.00000
    244      -0.8978      2.00000
    245       4.7960      0.00000
    246       5.1920      0.00000
```

The valence top lies at (0, 0.5, 0) and the conduction bottom at Γ, so the gap is 4.3610 − (-0.8418) = 5.203 eV. Among these points the least direct gap is 5.209 eV, at Γ. At the same settings the hybrid thus changes the gap by +0.751 eV. Those settings, with no rVV10, a lower cutoff and fewer points, take the gap from r²SCAN+rVV10's 4.429 to 4.452 eV, which no error bar here covers. Against the gap of the spectrum's own bands, HSE06's lies 5.2028 − 4.4292 = 0.7736 eV higher. Moving all their empty levels up by that puts their least direct gap at 4.442 + 0.774 = 5.22 eV.

For an error bar both were run again on a 1×1×1 mesh. First r²SCAN, then HSE06:

```
 k-point     2 :       0.0000    0.5000    0.0000
  band No.  band energies     occupation
    243      -0.3553      2.00000
    244      -0.3113      2.00000
    245       4.3002      0.00000
    246       4.9012      0.00000
 k-point     1 :       0.0000    0.0000    0.0000
  band No.  band energies     occupation
    243      -0.3588      2.00000
    244      -0.3251      2.00000
    245       4.1429      0.00000
    246       5.0376      0.00000
```

```
 k-point     2 :       0.0000    0.5000    0.0000
  band No.  band energies     occupation
    243      -0.9217      2.00000
    244      -0.8480      2.00000
    245       4.5415      0.00000
    246       5.1747      0.00000
 k-point     1 :       0.0000    0.0000    0.0000
  band No.  band energies     occupation
    243      -0.9181      2.00000
    244      -0.8550      2.00000
    245       4.3612      0.00000
    246       5.3460      0.00000
```

Here the gaps are 4.1429 − (-0.3113) = 4.454 eV and 4.3612 − (-0.8480) = 5.209 eV, so the hybrid's change is +0.755 eV. HSE06's gaps on the two meshes differ by |5.2028 − 5.2092| = 0.0064 eV.

Heavy atoms' orbitals make up part of the band edges, so r²SCAN was also run with spinors and spin–orbit coupling, self-consistently on a 2×1×1 mesh with the band edges' own points added. These are the edges without the coupling, and then with it, where each level holds one electron.

```
 k-point     3 :       0.0000    0.5000    0.0000
  band No.  band energies     occupation
    243      -0.6927      2.00000
    244      -0.6436      2.00000
    245       3.9659      0.00000
    246       4.5646      0.00000
 k-point     1 :       0.0000    0.0000    0.0000
  band No.  band energies     occupation
    243      -0.6954      2.00000
    244      -0.6566      2.00000
    245       3.8081      0.00000
    246       4.7009      0.00000
```

```
 k-point     3 :       0.0000    0.5000    0.0000
  band No.  band energies     occupation
    485      -0.6871      1.00000
    486      -0.6871      1.00000
    487      -0.6384      1.00000
    488      -0.6384      1.00000
    489       3.9662      0.00000
    490       3.9662      0.00000
    491       4.5648      0.00000
    492       4.5648      0.00000
 k-point     1 :       0.0000    0.0000    0.0000
  band No.  band energies     occupation
    485      -0.6861      1.00000
    486      -0.6861      1.00000
    487      -0.6498      1.00000
    488      -0.6498      1.00000
    489       3.8084      0.00000
    490       3.8084      0.00000
    491       4.7010      0.00000
    492       4.7010      0.00000
```

The gap goes from 3.8081 − (-0.6436) = 4.452 eV to 3.8084 − (-0.6384) = 4.447 eV, a change of -0.005 eV. Added to HSE06's gap, that gives 5.20 eV. The spectrum below leaves the coupling out.

#### Which transitions are allowed

A transition's oscillator strength along an axis is f = ΔE |r|² / (ħ²/2m), with r the dipole between its two states, read from VASP's file WAVEDER. It is added up over degenerate levels, for one spin. ħ²/2m is 3.810 eV Å². Here and below, physical constants are CODATA's. V1 is the highest filled band and C1 the lowest empty one. Here a transition counts as allowed if f reaches 0.05 along some axis, as forbidden if it stays under 0.001, and as weak in between. These are the lowest at the points of the further run, among those from at most the 11 highest filled bands to at most the 7 lowest empty ones, with r²SCAN+rVV10's own energies.

At Γ:

| ΔE (eV) | From | To | r² along x, y, z (Å²) | f along x | f along y | f along z | Kind |
| --- | --- | --- | --- | --- | --- | --- | --- |
| 4.442 | V1 (Cl p 80% and Cd d 18%) | C1 (Cd s 65%, Cl p 13% and Cl s 11%) | 0.0032, 0.0022, 0.0130 | 0.0037 | 0.0025 | 0.0151 | weak |
| 4.481 | V2 (Cl p 91%) | C1 (Cd s 65%, Cl p 13% and Cl s 11%) | 0.0000, 0.0153, 0.0000 | 0.0000 | 0.0180 | 0.0001 | weak |
| 4.514 | V3 (Cl p 90%) | C1 (Cd s 65%, Cl p 13% and Cl s 11%) | 0.0010, 0.0540, 0.0007 | 0.0012 | 0.0640 | 0.0008 | allowed |
| 4.539 | V4 (Cl p 93%) | C1 (Cd s 65%, Cl p 13% and Cl s 11%) | 0.0000, 0.0287, 0.0028 | 0.0000 | 0.0342 | 0.0033 | weak |
| 4.560 | V5 (Cl p 95%) | C1 (Cd s 65%, Cl p 13% and Cl s 11%) | 0.0007, 0.0044, 0.0001 | 0.0008 | 0.0053 | 0.0001 | weak |
| 4.574 | V6 (Cl p 94%) | C1 (Cd s 65%, Cl p 13% and Cl s 11%) | 0.0000, 0.0011, 0.0005 | 0.0000 | 0.0013 | 0.0006 | weak |
| 4.596 | V7 (Cl p 94%) | C1 (Cd s 65%, Cl p 13% and Cl s 11%) | 0.0146, 0.0123, 0.0050 | 0.0176 | 0.0149 | 0.0061 | weak |
| 4.602 | V8 (Cl p 95%) | C1 (Cd s 65%, Cl p 13% and Cl s 11%) | 0.0629, 0.0650, 0.0653 | 0.0760 | 0.0785 | 0.0789 | allowed |
| 4.619 | V9 (Cl p 93%) | C1 (Cd s 65%, Cl p 13% and Cl s 11%) | 0.0210, 0.0247, 0.0182 | 0.0254 | 0.0300 | 0.0220 | weak |
| 4.628 | V10 (Cl p 96%) | C1 (Cd s 65%, Cl p 13% and Cl s 11%) | 0.1954, 0.0094, 0.0456 | 0.2373 | 0.0115 | 0.0554 | allowed |
| 4.649 | V11 (Cl p 93%) | C1 (Cd s 65%, Cl p 13% and Cl s 11%) | 0.0164, 0.0032, 0.0172 | 0.0200 | 0.0039 | 0.0209 | weak |
| 5.346 | V1 (Cl p 80% and Cd d 18%) | C2 (Cd s 60%, Cl p 17% and Ca d 11%) | 0.0022, 0.0216, 0.0006 | 0.0030 | 0.0304 | 0.0009 | weak |

At (0, 0.5, 0):

| ΔE (eV) | From | To | r² along x, y, z (Å²) | f along x | f along y | f along z | Kind |
| --- | --- | --- | --- | --- | --- | --- | --- |
| 4.594 | V1 (Cl p 83% and Cd d 15%) | C1 (Cd s 67% and Cl p 17%) | 0.0024, 0.0207, 0.0172 | 0.0029 | 0.0250 | 0.0208 | weak |
| 4.643 | V2 (Cl p 93%) | C1 (Cd s 67% and Cl p 17%) | 0.0025, 0.0082, 0.0080 | 0.0030 | 0.0099 | 0.0097 | weak |
| 4.684 | V3 (Cl p 88%) | C1 (Cd s 67% and Cl p 17%) | 0.0006, 0.0209, 0.0048 | 0.0007 | 0.0257 | 0.0059 | weak |
| 4.717 | V4 (Cl p 93%) | C1 (Cd s 67% and Cl p 17%) | 0.0036, 0.0007, 0.0136 | 0.0044 | 0.0009 | 0.0168 | weak |
| 4.729 | V5 (Cl p 89%) | C1 (Cd s 67% and Cl p 17%) | 0.0000, 0.0095, 0.0044 | 0.0000 | 0.0118 | 0.0054 | weak |
| 4.746 | V6 (Cl p 93%) | C1 (Cd s 67% and Cl p 17%) | 0.0001, 0.0001, 0.0291 | 0.0001 | 0.0002 | 0.0363 | weak |
| 4.758 | V7 (Cl p 97%) | C1 (Cd s 67% and Cl p 17%) | 0.0045, 0.0000, 0.0046 | 0.0056 | 0.0000 | 0.0058 | weak |
| 4.784 | V8 (Cl p 93%) | C1 (Cd s 67% and Cl p 17%) | 0.0002, 0.0036, 0.0083 | 0.0003 | 0.0045 | 0.0104 | weak |
| 4.798 | V9+10 (Cl p 96%) | C1 (Cd s 67% and Cl p 17%) | 0.0246, 0.0012, 0.0014 | 0.0309 | 0.0015 | 0.0017 | weak |
| 4.817 | V11 (Cl p 94%) | C1 (Cd s 67% and Cl p 17%) | 0.0142, 0.0093, 0.0072 | 0.0179 | 0.0118 | 0.0091 | weak |
| 5.191 | V1 (Cl p 83% and Cd d 15%) | C2 (Cd s 59% and Cl p 16%) | 0.0005, 0.0000, 0.0005 | 0.0007 | 0.0000 | 0.0006 | forbidden |
| 5.240 | V2 (Cl p 93%) | C2 (Cd s 59% and Cl p 16%) | 0.0012, 0.0017, 0.0030 | 0.0016 | 0.0023 | 0.0042 | weak |

The lowest transition, at Γ, goes from Cl p 80% and Cd d 18% to Cd s 65%, Cl p 13% and Cl s 11%. It is weak, with f = 0.015 along z. The lowest allowed one at the points listed lies 0.072 eV higher, at Γ.

#### The spectrum

These are rows of VASP's imaginary part, every 0.1 eV and then every 0.5, on the 3×2×2 mesh, from just under the gap, before any shift.

```
  frequency dependent IMAGINARY DIELECTRIC FUNCTION (independent particle, no local field effects) density-density
     E(ev)      X         Y         Z
    4.200000    0.000003    0.000005    0.000012
    4.300000    0.000147    0.000484    0.000606
    4.400000    0.002062    0.011285    0.006102
    4.500000    0.026146    0.072634    0.029362
    4.600000    0.113799    0.188632    0.095720
    4.700000    0.207569    0.333444    0.178652
    4.800000    0.443686    0.481950    0.340151
    4.900000    0.682744    0.495217    0.564396
    5.000000    0.679461    0.541747    0.654949
    5.100000    0.434960    0.499332    0.484849
    5.200000    0.231029    0.294056    0.239241
    5.300000    0.212513    0.175896    0.188084
    5.400000    0.418373    0.252672    0.283243
    5.500000    0.720793    0.382091    0.424787
    5.600000    0.881681    0.563087    0.664754
    5.700000    0.776006    0.695190    0.756682
    5.800000    0.621096    0.595151    0.646245
    5.900000    0.692997    0.457368    0.455818
    6.000000    0.712921    0.461367    0.426701
    6.100000    0.476003    0.521860    0.505981
    6.200000    0.429635    0.444963    0.463296
    6.300000    0.498024    0.404292    0.413543
    6.400000    0.443304    0.483908    0.446646
    6.500000    0.466885    0.613625    0.579482
    6.600000    0.662135    0.791684    0.785265
    6.700000    0.783761    1.053642    1.004032
    6.800000    0.767928    1.079374    1.327148
    6.900000    1.270213    1.265436    1.585203
    7.000000    2.210131    1.743433    1.996332
    7.100000    2.837036    2.338634    2.577037
    7.200000    2.912872    3.180694    3.157944
    7.300000    3.040597    3.631477    3.559484
    7.400000    3.277117    3.485084    3.642941
    7.500000    3.491011    3.520551    3.581606
    7.600000    3.445472    3.480034    3.418014
    7.700000    3.266253    3.302430    3.389547
    7.800000    3.137399    3.071241    3.443529
    7.900000    3.300090    3.071389    3.412825
    8.000000    3.422553    3.354635    3.312001
    8.100000    3.446743    3.519802    3.393343
    8.200000    3.523806    3.586574    3.439561
    8.300000    3.522886    3.607172    3.472442
    8.400000    3.546098    3.645180    3.458619
    8.500000    3.659507    3.770369    3.460664
    8.600000    3.790932    3.833809    3.581220
    8.700000    3.779288    3.714899    3.601061
    8.800000    3.646663    3.664960    3.471743
    8.900000    3.470640    3.671406    3.435028
    9.000000    3.335089    3.529247    3.374868
    9.100000    3.325597    3.436816    3.313936
    9.200000    3.186606    3.358588    3.213710
    9.300000    3.019852    3.202026    3.106655
    9.400000    2.871099    3.005709    3.121635
    9.500000    2.784212    2.852851    2.979942
    9.600000    2.726072    2.806609    2.808475
    9.700000    2.649248    2.771553    2.719174
    9.800000    2.595170    2.825279    2.755420
    9.900000    2.592168    2.796891    2.758732
   10.000000    2.633254    2.801441    2.723483
   10.100000    2.690604    2.840889    2.768613
   10.200000    2.693486    2.777559    2.815479
   10.300000    2.698252    2.627039    2.803402
   10.400000    2.693810    2.557675    2.785337
   10.500000    2.683644    2.593070    2.803546
   10.600000    2.681265    2.633825    2.813508
   10.700000    2.720872    2.641329    2.740667
   10.800000    2.796891    2.660341    2.694047
   10.900000    2.847638    2.679202    2.772259
   11.000000    2.707945    2.595376    2.754273
   11.100000    2.578206    2.551272    2.609924
   11.200000    2.586531    2.484004    2.504281
   11.300000    2.588129    2.483726    2.517355
   11.400000    2.546039    2.458125    2.509868
   11.500000    2.498753    2.373981    2.431422
   11.600000    2.511629    2.333198    2.349622
   11.700000    2.424852    2.252441    2.301031
   11.800000    2.351394    2.225787    2.257167
   11.900000    2.320909    2.249138    2.247211
   12.000000    2.260557    2.237157    2.245523
   12.100000    2.259389    2.199175    2.233755
   12.200000    2.211679    2.156588    2.202805
   12.300000    2.141394    2.092264    2.139693
   12.400000    2.030313    2.015001    2.055916
   12.500000    1.986076    1.994637    2.015573
   12.600000    1.978059    1.993513    2.043418
   12.700000    2.008637    1.984686    2.011587
   12.800000    2.017810    1.948184    1.978534
   12.900000    1.994373    1.916147    2.009743
   13.000000    1.957079    1.920486    2.017863
   13.100000    1.958294    1.881108    1.962051
   13.200000    1.900209    1.856069    1.923611
   13.300000    1.852880    1.782527    1.859969
   13.400000    1.851349    1.734573    1.781777
   13.500000    1.799242    1.730318    1.770914
   13.600000    1.742219    1.751251    1.787973
   13.700000    1.738674    1.741270    1.775836
   13.800000    1.712764    1.691760    1.741422
   13.900000    1.692938    1.686938    1.704644
   14.000000    1.687886    1.696742    1.660471
   14.100000    1.683212    1.662644    1.636027
   14.200000    1.661783    1.627953    1.606448
   14.300000    1.591875    1.585268    1.557132
   14.400000    1.494192    1.515164    1.510007
   14.500000    1.434169    1.472899    1.439754
   15.000000    1.308000    1.374415    1.366231
   15.500000    1.358806    1.344224    1.312370
   16.000000    1.364134    1.345075    1.418216
   16.500000    1.627279    1.617378    1.600289
   17.000000    1.690344    1.692430    1.560604
   17.500000    1.477412    1.590324    1.544632
   18.000000    1.604087    1.675146    1.614525
   18.500000    1.561335    1.624578    1.572123
   19.000000    1.584017    1.688051    1.583615
   19.500000    1.209592    1.228130    1.229425
   20.000000    0.972267    0.958996    1.020804
   20.500000    0.902934    0.847490    0.904416
   21.000000    0.707840    0.675573    0.714087
   21.500000    0.607926    0.613042    0.587842
   22.000000    0.824022    0.818341    0.774204
   22.500000    0.861668    0.878923    0.838187
   23.000000    0.590215    0.556407    0.564956
   23.500000    0.502225    0.494458    0.504964
   24.000000    0.445229    0.431620    0.443097
```

Every transition under 30 eV was moved up by the 0.774 eV that brings the gap to HSE06's, with its dipole kept, and ε₁ was found again. That takes the mean static permittivity from 2.86 to 2.73, with principal values from 2.73 to 2.74.

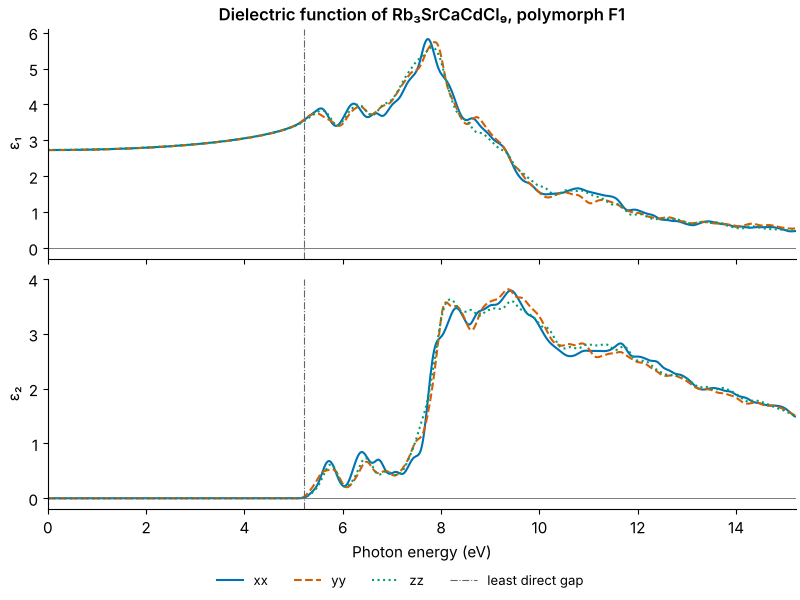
Ordering F1-1201 (P1). The real (top) and imaginary (bottom) diagonal parts of the dielectric tensor from independent transitions in r²SCAN+rVV10, moved up by 0.77 eV to HSE06's gap, smoothed by 0.05 eV.

The table gives the tensor that results, in the axes above, each value as a mean over 0.02 eV. The complex index is n + ik = √ε, the absorption coefficient is α = 4πk/λ, and the reflectance face on is |(√ε − 1)/(√ε + 1)|². In the table n, k and α are those of the mean of the tensor's diagonal, and R is the mean over its three principal polarisations.

| Energy (eV) | ε₁ xx | ε₁ yy | ε₁ zz | ε₁ xy | ε₁ xz | ε₁ yz | ε₂ xx | ε₂ yy | ε₂ zz | ε₂ xy | ε₂ xz | ε₂ yz | n | k | α (1/µm) | R (%) |
| --- | --- | --- | --- | --- | --- | --- | --- | --- | --- | --- | --- | --- | --- | --- | --- | --- |
| 0.0 | 2.73 | 2.73 | 2.73 | 0.00 | 0.00 | 0.00 | 0.00 | 0.00 | 0.00 | 0.00 | 0.00 | 0.00 | 1.652 | 0.000 | 0.00 | 6.1 |
| 0.5 | 2.73 | 2.73 | 2.74 | 0.00 | 0.00 | 0.00 | 0.00 | 0.00 | 0.00 | 0.00 | 0.00 | 0.00 | 1.654 | 0.000 | 0.00 | 6.1 |
| 1.0 | 2.75 | 2.74 | 2.75 | 0.00 | 0.00 | 0.00 | 0.00 | 0.00 | 0.00 | 0.00 | 0.00 | 0.00 | 1.657 | 0.000 | 0.00 | 6.1 |
| 1.5 | 2.77 | 2.76 | 2.77 | 0.00 | 0.00 | 0.00 | 0.00 | 0.00 | 0.00 | 0.00 | 0.00 | 0.00 | 1.663 | 0.000 | 0.00 | 6.2 |
| 2.0 | 2.80 | 2.79 | 2.80 | 0.00 | 0.00 | 0.00 | 0.00 | 0.00 | 0.00 | 0.00 | 0.00 | 0.00 | 1.672 | 0.000 | 0.00 | 6.3 |
| 2.5 | 2.84 | 2.83 | 2.84 | 0.00 | 0.00 | 0.00 | 0.00 | 0.00 | 0.00 | 0.00 | 0.00 | 0.00 | 1.684 | 0.000 | 0.00 | 6.5 |
| 3.0 | 2.89 | 2.89 | 2.89 | 0.00 | 0.00 | 0.00 | 0.00 | 0.00 | 0.00 | 0.00 | 0.00 | 0.00 | 1.700 | 0.000 | 0.00 | 6.7 |
| 3.5 | 2.96 | 2.96 | 2.96 | 0.00 | 0.00 | 0.00 | 0.00 | 0.00 | 0.00 | 0.00 | 0.00 | 0.00 | 1.721 | 0.000 | 0.00 | 7.0 |
| 4.0 | 3.06 | 3.05 | 3.06 | 0.00 | 0.00 | 0.00 | 0.00 | 0.00 | 0.00 | 0.00 | 0.00 | 0.00 | 1.748 | 0.000 | 0.00 | 7.4 |
| 4.3 | 3.13 | 3.12 | 3.13 | 0.00 | 0.00 | 0.00 | 0.00 | 0.00 | 0.00 | 0.00 | 0.00 | 0.00 | 1.768 | 0.000 | 0.00 | 7.7 |
| 4.4 | 3.16 | 3.15 | 3.15 | 0.00 | 0.00 | 0.00 | 0.00 | 0.00 | 0.00 | 0.00 | 0.00 | 0.00 | 1.776 | 0.000 | 0.00 | 7.8 |
| 4.5 | 3.19 | 3.18 | 3.18 | 0.00 | 0.00 | 0.00 | 0.00 | 0.00 | 0.00 | 0.00 | 0.00 | 0.00 | 1.784 | 0.000 | 0.00 | 7.9 |
| 4.6 | 3.22 | 3.21 | 3.21 | 0.00 | 0.00 | 0.00 | 0.00 | 0.00 | 0.00 | 0.00 | 0.00 | 0.00 | 1.793 | 0.000 | 0.00 | 8.1 |
| 4.7 | 3.26 | 3.25 | 3.25 | 0.00 | 0.00 | 0.00 | 0.00 | 0.00 | 0.00 | 0.00 | 0.00 | 0.00 | 1.803 | 0.000 | 0.00 | 8.2 |
| 4.8 | 3.30 | 3.29 | 3.29 | 0.00 | 0.00 | 0.00 | 0.00 | 0.00 | 0.00 | 0.00 | 0.00 | 0.00 | 1.814 | 0.000 | 0.00 | 8.4 |
| 4.9 | 3.34 | 3.34 | 3.33 | 0.01 | 0.00 | 0.00 | 0.00 | 0.00 | 0.00 | 0.00 | 0.00 | 0.00 | 1.826 | 0.000 | 0.00 | 8.5 |
| 5.0 | 3.39 | 3.39 | 3.38 | 0.01 | 0.00 | 0.00 | 0.00 | 0.00 | 0.00 | 0.00 | 0.00 | 0.00 | 1.841 | 0.000 | 0.00 | 8.8 |
| 5.1 | 3.46 | 3.46 | 3.44 | 0.01 | 0.01 | 0.00 | 0.00 | 0.00 | 0.00 | 0.00 | 0.00 | 0.00 | 1.858 | 0.000 | 0.00 | 9.0 |
| 5.2 | 3.54 | 3.56 | 3.52 | 0.01 | 0.01 | -0.01 | 0.00 | 0.00 | 0.00 | 0.00 | 0.00 | 0.00 | 1.882 | 0.000 | 0.00 | 9.4 |
| 5.3 | 3.66 | 3.67 | 3.62 | 0.01 | 0.00 | -0.01 | 0.05 | 0.10 | 0.04 | 0.00 | 0.01 | -0.01 | 1.911 | 0.017 | 0.91 | 9.8 |
| 5.4 | 3.75 | 3.74 | 3.71 | 0.02 | 0.00 | 0.00 | 0.14 | 0.22 | 0.12 | -0.01 | 0.00 | 0.00 | 1.932 | 0.041 | 2.23 | 10.1 |
| 5.5 | 3.87 | 3.76 | 3.81 | 0.05 | 0.01 | -0.04 | 0.25 | 0.38 | 0.22 | 0.03 | 0.00 | -0.02 | 1.955 | 0.072 | 4.01 | 10.5 |
| 5.6 | 3.90 | 3.66 | 3.85 | -0.01 | 0.00 | 0.02 | 0.52 | 0.50 | 0.40 | 0.09 | 0.02 | -0.08 | 1.954 | 0.122 | 6.92 | 10.6 |
| 5.7 | 3.68 | 3.59 | 3.74 | -0.08 | -0.01 | 0.08 | 0.71 | 0.51 | 0.60 | 0.05 | 0.01 | -0.01 | 1.922 | 0.158 | 9.13 | 10.2 |
| 5.8 | 3.42 | 3.51 | 3.50 | -0.11 | 0.00 | 0.03 | 0.62 | 0.54 | 0.63 | -0.04 | -0.01 | 0.04 | 1.872 | 0.160 | 9.39 | 9.5 |
| 5.9 | 3.39 | 3.39 | 3.38 | -0.01 | 0.00 | 0.00 | 0.37 | 0.45 | 0.41 | -0.11 | 0.00 | 0.02 | 1.843 | 0.111 | 6.65 | 8.9 |
| 6.0 | 3.59 | 3.44 | 3.53 | 0.06 | 0.00 | 0.00 | 0.20 | 0.24 | 0.21 | -0.05 | -0.01 | 0.00 | 1.877 | 0.058 | 3.53 | 9.3 |
| 6.1 | 3.88 | 3.67 | 3.76 | 0.04 | 0.02 | 0.01 | 0.25 | 0.18 | 0.21 | 0.01 | -0.02 | 0.00 | 1.942 | 0.055 | 3.39 | 10.3 |
| 6.2 | 4.05 | 3.84 | 3.91 | 0.01 | 0.04 | 0.02 | 0.50 | 0.29 | 0.32 | 0.01 | 0.02 | 0.01 | 1.985 | 0.093 | 5.83 | 11.0 |
| 6.3 | 3.98 | 3.93 | 4.02 | 0.01 | 0.02 | 0.01 | 0.78 | 0.42 | 0.48 | -0.01 | 0.05 | 0.03 | 1.999 | 0.140 | 8.95 | 11.3 |
| 6.4 | 3.75 | 3.94 | 3.96 | 0.01 | -0.03 | -0.03 | 0.87 | 0.61 | 0.71 | 0.00 | 0.05 | 0.03 | 1.979 | 0.185 | 12.00 | 11.2 |
| 6.5 | 3.62 | 3.77 | 3.77 | 0.01 | -0.04 | -0.04 | 0.73 | 0.69 | 0.74 | -0.01 | 0.01 | -0.02 | 1.938 | 0.187 | 12.29 | 10.5 |
| 6.6 | 3.72 | 3.70 | 3.67 | 0.02 | -0.02 | 0.00 | 0.62 | 0.55 | 0.60 | 0.00 | 0.00 | -0.02 | 1.929 | 0.152 | 10.17 | 10.3 |
| 6.7 | 3.78 | 3.83 | 3.79 | 0.01 | -0.03 | -0.01 | 0.73 | 0.45 | 0.43 | 0.01 | -0.01 | -0.01 | 1.954 | 0.136 | 9.26 | 10.6 |
| 6.8 | 3.64 | 3.96 | 3.99 | 0.00 | -0.02 | -0.01 | 0.65 | 0.48 | 0.45 | -0.01 | -0.03 | -0.03 | 1.970 | 0.133 | 9.17 | 10.8 |
| 6.9 | 3.78 | 3.99 | 4.04 | 0.01 | 0.01 | 0.00 | 0.45 | 0.52 | 0.51 | -0.02 | -0.05 | -0.03 | 1.988 | 0.123 | 8.62 | 11.1 |
| 7.0 | 4.00 | 4.08 | 4.12 | 0.02 | 0.04 | 0.01 | 0.45 | 0.42 | 0.44 | -0.02 | -0.02 | -0.04 | 2.020 | 0.108 | 7.69 | 11.5 |
| 7.1 | 4.10 | 4.32 | 4.32 | 0.04 | 0.04 | 0.03 | 0.50 | 0.42 | 0.42 | 0.00 | 0.02 | -0.03 | 2.064 | 0.107 | 7.73 | 12.2 |
| 7.2 | 4.27 | 4.53 | 4.57 | 0.03 | 0.03 | 0.04 | 0.42 | 0.52 | 0.46 | 0.02 | 0.03 | 0.00 | 2.115 | 0.111 | 8.08 | 12.9 |
| 7.3 | 4.58 | 4.72 | 4.83 | 0.02 | -0.01 | 0.00 | 0.51 | 0.65 | 0.63 | 0.01 | 0.06 | 0.01 | 2.175 | 0.138 | 10.20 | 13.9 |
| 7.4 | 4.75 | 4.91 | 5.01 | 0.03 | -0.06 | 0.02 | 0.71 | 0.86 | 0.84 | -0.01 | 0.01 | -0.03 | 2.219 | 0.181 | 13.57 | 14.6 |
| 7.5 | 4.89 | 4.94 | 5.21 | 0.07 | -0.03 | 0.03 | 0.78 | 1.08 | 1.09 | 0.04 | -0.05 | 0.03 | 2.250 | 0.218 | 16.60 | 15.2 |
| 7.6 | 5.35 | 5.11 | 5.32 | -0.01 | 0.06 | -0.01 | 0.83 | 1.09 | 1.40 | 0.08 | -0.04 | 0.00 | 2.306 | 0.240 | 18.52 | 16.1 |
| 7.7 | 5.88 | 5.48 | 5.46 | -0.06 | 0.08 | -0.02 | 1.52 | 1.39 | 1.67 | 0.03 | 0.09 | 0.00 | 2.389 | 0.319 | 24.91 | 17.5 |
| 7.8 | 5.74 | 5.68 | 5.62 | -0.03 | -0.09 | -0.03 | 2.42 | 1.88 | 2.14 | -0.05 | 0.17 | -0.06 | 2.424 | 0.443 | 34.99 | 18.7 |
| 7.9 | 5.16 | 5.78 | 5.54 | 0.04 | -0.23 | 0.03 | 2.89 | 2.53 | 2.73 | -0.02 | -0.02 | -0.07 | 2.411 | 0.563 | 45.09 | 19.3 |
| 8.0 | 4.84 | 5.41 | 5.22 | 0.03 | -0.13 | 0.06 | 2.92 | 3.37 | 3.29 | -0.01 | -0.20 | -0.06 | 2.369 | 0.674 | 54.67 | 19.7 |
| 8.1 | 4.69 | 4.60 | 4.66 | 0.09 | 0.09 | 0.07 | 3.11 | 3.63 | 3.60 | 0.02 | -0.24 | -0.03 | 2.285 | 0.754 | 61.90 | 19.6 |
| 8.2 | 4.45 | 4.22 | 4.19 | 0.05 | 0.21 | 0.08 | 3.35 | 3.47 | 3.65 | 0.11 | -0.03 | -0.05 | 2.215 | 0.788 | 65.49 | 19.2 |
| 8.3 | 4.04 | 3.95 | 3.81 | -0.03 | 0.08 | 0.14 | 3.51 | 3.53 | 3.54 | 0.12 | 0.09 | -0.03 | 2.147 | 0.821 | 69.08 | 18.8 |
| 8.4 | 3.69 | 3.62 | 3.67 | -0.09 | 0.00 | 0.16 | 3.41 | 3.43 | 3.40 | 0.09 | 0.04 | 0.05 | 2.081 | 0.820 | 69.85 | 18.1 |
| 8.5 | 3.53 | 3.44 | 3.57 | -0.11 | -0.01 | 0.12 | 3.21 | 3.24 | 3.40 | 0.03 | 0.00 | 0.11 | 2.040 | 0.805 | 69.31 | 17.5 |
| 8.6 | 3.62 | 3.49 | 3.42 | -0.10 | 0.02 | 0.09 | 3.15 | 3.03 | 3.46 | -0.01 | -0.03 | 0.14 | 2.033 | 0.790 | 68.86 | 17.2 |
| 8.7 | 3.59 | 3.68 | 3.22 | -0.10 | 0.06 | 0.03 | 3.36 | 3.14 | 3.37 | -0.02 | 0.01 | 0.18 | 2.036 | 0.807 | 71.20 | 17.5 |
| 8.8 | 3.38 | 3.59 | 3.22 | -0.11 | 0.02 | -0.06 | 3.43 | 3.42 | 3.32 | -0.05 | 0.06 | 0.18 | 2.024 | 0.837 | 74.62 | 17.8 |
| 8.9 | 3.27 | 3.38 | 3.14 | -0.10 | -0.02 | -0.15 | 3.46 | 3.53 | 3.42 | -0.13 | 0.02 | 0.13 | 2.004 | 0.866 | 78.08 | 18.0 |
| 9.0 | 3.12 | 3.21 | 3.00 | -0.01 | 0.00 | -0.21 | 3.54 | 3.59 | 3.44 | -0.16 | 0.01 | -0.01 | 1.976 | 0.891 | 81.31 | 18.1 |
| 9.1 | 2.97 | 3.05 | 2.87 | 0.05 | -0.02 | -0.10 | 3.52 | 3.62 | 3.48 | -0.14 | 0.03 | -0.15 | 1.947 | 0.909 | 83.85 | 18.1 |
| 9.2 | 2.91 | 2.94 | 2.75 | 0.10 | -0.04 | 0.02 | 3.57 | 3.67 | 3.44 | -0.09 | -0.03 | -0.10 | 1.929 | 0.924 | 86.12 | 18.2 |
| 9.3 | 2.77 | 2.76 | 2.71 | 0.05 | 0.04 | 0.04 | 3.70 | 3.80 | 3.49 | -0.04 | -0.04 | -0.07 | 1.914 | 0.957 | 90.18 | 18.6 |
| 9.4 | 2.50 | 2.46 | 2.54 | 0.05 | 0.06 | 0.09 | 3.81 | 3.83 | 3.61 | -0.10 | 0.05 | -0.05 | 1.872 | 1.002 | 95.48 | 19.1 |
| 9.5 | 2.18 | 2.26 | 2.27 | 0.13 | -0.05 | 0.10 | 3.75 | 3.68 | 3.58 | -0.10 | 0.08 | 0.05 | 1.807 | 1.015 | 97.74 | 18.9 |
| 9.6 | 1.97 | 2.17 | 2.15 | 0.18 | -0.10 | -0.01 | 3.60 | 3.67 | 3.44 | -0.05 | -0.03 | 0.09 | 1.766 | 1.011 | 98.37 | 18.6 |
| 9.7 | 1.84 | 1.94 | 2.05 | 0.19 | -0.03 | -0.05 | 3.42 | 3.63 | 3.43 | 0.05 | -0.09 | -0.01 | 1.724 | 1.013 | 99.60 | 18.4 |
| 9.8 | 1.82 | 1.80 | 1.92 | 0.12 | 0.02 | 0.02 | 3.33 | 3.51 | 3.35 | 0.11 | -0.07 | -0.07 | 1.690 | 1.004 | 99.77 | 18.0 |
| 9.9 | 1.67 | 1.69 | 1.82 | 0.08 | 0.03 | 0.10 | 3.30 | 3.42 | 3.30 | 0.12 | -0.06 | -0.03 | 1.656 | 1.009 | 101.22 | 17.9 |
| 10.0 | 1.54 | 1.55 | 1.71 | 0.01 | 0.05 | 0.09 | 3.14 | 3.33 | 3.17 | 0.13 | -0.08 | 0.06 | 1.610 | 0.997 | 101.08 | 17.5 |
| 10.1 | 1.49 | 1.42 | 1.71 | -0.02 | 0.10 | 0.00 | 2.98 | 3.15 | 3.12 | 0.07 | -0.06 | 0.07 | 1.580 | 0.976 | 99.93 | 17.0 |
| 10.2 | 1.50 | 1.40 | 1.57 | 0.00 | 0.13 | 0.02 | 2.85 | 2.96 | 3.10 | 0.05 | -0.02 | -0.03 | 1.552 | 0.957 | 98.92 | 16.4 |
| 10.3 | 1.52 | 1.47 | 1.47 | -0.01 | 0.15 | 0.09 | 2.77 | 2.83 | 2.93 | 0.06 | 0.05 | 0.01 | 1.533 | 0.928 | 96.89 | 15.8 |
| 10.4 | 1.52 | 1.52 | 1.51 | -0.03 | 0.10 | 0.09 | 2.71 | 2.79 | 2.77 | 0.03 | 0.09 | 0.06 | 1.527 | 0.903 | 95.16 | 15.2 |
| 10.5 | 1.55 | 1.56 | 1.60 | -0.01 | 0.08 | 0.07 | 2.63 | 2.78 | 2.72 | 0.00 | 0.09 | 0.10 | 1.533 | 0.884 | 94.09 | 14.8 |
| 10.6 | 1.60 | 1.53 | 1.62 | 0.02 | 0.07 | 0.02 | 2.59 | 2.83 | 2.76 | 0.01 | 0.11 | 0.11 | 1.539 | 0.886 | 95.15 | 14.9 |
| 10.7 | 1.65 | 1.49 | 1.58 | 0.02 | 0.06 | 0.01 | 2.60 | 2.79 | 2.75 | 0.03 | 0.15 | 0.09 | 1.534 | 0.884 | 95.86 | 14.8 |
| 10.8 | 1.67 | 1.48 | 1.60 | 0.00 | -0.01 | 0.00 | 2.65 | 2.81 | 2.72 | 0.03 | 0.17 | 0.11 | 1.539 | 0.886 | 97.00 | 14.9 |
| 10.9 | 1.62 | 1.37 | 1.60 | 0.00 | -0.04 | -0.03 | 2.70 | 2.84 | 2.79 | 0.02 | 0.16 | 0.12 | 1.532 | 0.905 | 100.00 | 15.3 |
| 11.0 | 1.57 | 1.25 | 1.52 | 0.01 | -0.10 | -0.06 | 2.69 | 2.74 | 2.81 | 0.02 | 0.15 | 0.11 | 1.508 | 0.911 | 101.60 | 15.3 |
| 11.1 | 1.54 | 1.25 | 1.46 | 0.02 | -0.14 | -0.10 | 2.69 | 2.59 | 2.79 | 0.03 | 0.11 | 0.09 | 1.493 | 0.901 | 101.37 | 15.1 |
| 11.2 | 1.50 | 1.34 | 1.43 | 0.01 | -0.15 | -0.11 | 2.69 | 2.57 | 2.79 | 0.04 | 0.06 | 0.04 | 1.493 | 0.899 | 102.02 | 15.0 |
| 11.3 | 1.47 | 1.34 | 1.37 | -0.01 | -0.14 | -0.09 | 2.68 | 2.60 | 2.81 | 0.05 | 0.02 | -0.01 | 1.488 | 0.907 | 103.84 | 15.1 |
| 11.4 | 1.46 | 1.32 | 1.27 | -0.03 | -0.13 | -0.06 | 2.69 | 2.64 | 2.81 | 0.01 | 0.01 | -0.02 | 1.479 | 0.917 | 106.01 | 15.4 |
| 11.5 | 1.43 | 1.26 | 1.19 | 0.01 | -0.13 | -0.03 | 2.74 | 2.64 | 2.71 | -0.01 | -0.02 | -0.02 | 1.464 | 0.921 | 107.32 | 15.4 |
| 11.6 | 1.35 | 1.22 | 1.24 | 0.04 | -0.12 | -0.02 | 2.82 | 2.67 | 2.71 | 0.01 | -0.04 | 0.01 | 1.463 | 0.935 | 109.87 | 15.7 |
| 11.7 | 1.15 | 1.09 | 1.13 | 0.04 | -0.12 | -0.04 | 2.83 | 2.66 | 2.78 | 0.04 | -0.07 | 0.01 | 1.433 | 0.963 | 114.16 | 16.3 |
| 11.8 | 1.03 | 1.04 | 0.97 | 0.03 | -0.09 | -0.03 | 2.66 | 2.58 | 2.73 | 0.04 | -0.10 | -0.02 | 1.389 | 0.957 | 114.45 | 16.1 |
| 11.9 | 1.08 | 0.99 | 0.91 | 0.04 | -0.06 | 0.02 | 2.58 | 2.54 | 2.57 | 0.05 | -0.10 | 0.00 | 1.367 | 0.937 | 112.96 | 15.6 |
| 12.0 | 1.06 | 0.98 | 0.96 | 0.02 | -0.05 | 0.00 | 2.59 | 2.48 | 2.50 | 0.10 | -0.10 | 0.05 | 1.362 | 0.926 | 112.66 | 15.4 |
| 12.1 | 1.00 | 0.95 | 0.94 | -0.01 | -0.04 | -0.04 | 2.57 | 2.48 | 2.51 | 0.09 | -0.12 | 0.03 | 1.354 | 0.932 | 114.28 | 15.5 |
| 12.2 | 0.95 | 0.87 | 0.86 | -0.04 | -0.01 | -0.04 | 2.53 | 2.43 | 2.50 | 0.10 | -0.13 | 0.02 | 1.330 | 0.934 | 115.53 | 15.6 |
| 12.3 | 0.93 | 0.86 | 0.81 | -0.06 | 0.04 | -0.05 | 2.50 | 2.37 | 2.41 | 0.05 | -0.13 | 0.01 | 1.312 | 0.925 | 115.27 | 15.4 |
| 12.4 | 0.84 | 0.82 | 0.81 | -0.02 | 0.08 | -0.03 | 2.50 | 2.31 | 2.33 | 0.03 | -0.10 | 0.00 | 1.293 | 0.921 | 115.79 | 15.3 |
| 12.5 | 0.78 | 0.84 | 0.81 | -0.02 | 0.08 | -0.04 | 2.39 | 2.24 | 2.29 | 0.08 | -0.08 | 0.01 | 1.275 | 0.904 | 114.58 | 14.9 |
| 12.6 | 0.79 | 0.87 | 0.82 | -0.08 | 0.10 | -0.04 | 2.35 | 2.23 | 2.25 | 0.09 | -0.06 | -0.01 | 1.275 | 0.893 | 114.00 | 14.6 |
| 12.7 | 0.75 | 0.84 | 0.83 | -0.12 | 0.12 | -0.03 | 2.30 | 2.25 | 2.25 | 0.03 | -0.02 | -0.01 | 1.267 | 0.895 | 115.24 | 14.7 |
| 12.8 | 0.76 | 0.78 | 0.80 | -0.09 | 0.09 | -0.02 | 2.26 | 2.23 | 2.24 | -0.02 | 0.02 | -0.01 | 1.256 | 0.893 | 115.80 | 14.7 |
| 12.9 | 0.71 | 0.75 | 0.76 | -0.06 | 0.07 | -0.01 | 2.25 | 2.19 | 2.23 | -0.02 | 0.02 | -0.01 | 1.241 | 0.896 | 117.13 | 14.8 |
| 13.0 | 0.67 | 0.71 | 0.71 | -0.05 | 0.07 | -0.01 | 2.19 | 2.14 | 2.19 | -0.01 | 0.04 | 0.01 | 1.219 | 0.890 | 117.31 | 14.7 |
| 13.1 | 0.63 | 0.69 | 0.68 | -0.06 | 0.04 | -0.01 | 2.11 | 2.07 | 2.12 | -0.02 | 0.04 | 0.03 | 1.198 | 0.877 | 116.47 | 14.5 |
| 13.2 | 0.66 | 0.71 | 0.69 | -0.04 | 0.03 | -0.04 | 2.01 | 2.00 | 2.04 | -0.02 | 0.05 | 0.03 | 1.186 | 0.851 | 113.86 | 13.8 |
| 13.3 | 0.71 | 0.74 | 0.74 | -0.05 | 0.01 | -0.04 | 1.98 | 2.00 | 2.02 | -0.04 | 0.05 | 0.00 | 1.196 | 0.836 | 112.74 | 13.4 |
| 13.4 | 0.75 | 0.73 | 0.72 | -0.02 | 0.01 | -0.05 | 1.99 | 1.99 | 2.04 | -0.06 | 0.04 | 0.01 | 1.197 | 0.839 | 113.90 | 13.4 |
| 13.5 | 0.74 | 0.70 | 0.69 | 0.03 | 0.01 | -0.07 | 2.02 | 1.98 | 2.00 | -0.04 | 0.03 | -0.02 | 1.190 | 0.840 | 114.87 | 13.5 |
| 13.6 | 0.70 | 0.68 | 0.72 | 0.03 | 0.01 | -0.04 | 2.01 | 1.93 | 1.98 | 0.00 | 0.03 | -0.06 | 1.182 | 0.835 | 115.04 | 13.4 |
| 13.7 | 0.67 | 0.70 | 0.71 | 0.00 | 0.00 | 0.01 | 1.98 | 1.92 | 2.02 | 0.02 | 0.04 | -0.04 | 1.179 | 0.837 | 116.25 | 13.4 |
| 13.8 | 0.66 | 0.66 | 0.63 | -0.01 | -0.01 | 0.02 | 1.95 | 1.90 | 2.00 | 0.01 | 0.03 | -0.01 | 1.164 | 0.839 | 117.42 | 13.6 |
| 13.9 | 0.62 | 0.65 | 0.60 | 0.00 | -0.01 | 0.00 | 1.95 | 1.87 | 1.96 | 0.01 | 0.02 | 0.02 | 1.151 | 0.837 | 117.97 | 13.6 |
| 14.0 | 0.59 | 0.61 | 0.56 | -0.01 | 0.01 | -0.03 | 1.88 | 1.85 | 1.91 | 0.03 | 0.02 | 0.01 | 1.130 | 0.831 | 117.92 | 13.5 |
| 14.1 | 0.61 | 0.61 | 0.54 | -0.04 | 0.00 | -0.02 | 1.85 | 1.77 | 1.84 | 0.02 | 0.04 | -0.02 | 1.117 | 0.815 | 116.48 | 13.2 |
| 14.2 | 0.58 | 0.65 | 0.57 | -0.02 | -0.02 | -0.01 | 1.84 | 1.72 | 1.76 | 0.00 | 0.05 | 0.01 | 1.112 | 0.798 | 114.86 | 12.7 |
| 14.3 | 0.56 | 0.69 | 0.62 | -0.02 | -0.04 | -0.04 | 1.78 | 1.73 | 1.78 | 0.02 | 0.03 | 0.00 | 1.117 | 0.790 | 114.47 | 12.5 |
| 14.4 | 0.59 | 0.67 | 0.59 | -0.05 | -0.03 | -0.04 | 1.74 | 1.76 | 1.79 | 0.01 | 0.02 | -0.03 | 1.114 | 0.791 | 115.48 | 12.6 |
| 14.5 | 0.58 | 0.62 | 0.56 | -0.04 | -0.03 | -0.01 | 1.73 | 1.73 | 1.77 | -0.03 | 0.01 | -0.04 | 1.102 | 0.791 | 116.18 | 12.6 |
| 14.6 | 0.58 | 0.64 | 0.54 | 0.00 | -0.03 | 0.00 | 1.70 | 1.68 | 1.73 | -0.02 | 0.02 | -0.01 | 1.093 | 0.780 | 115.43 | 12.4 |
| 14.7 | 0.59 | 0.65 | 0.52 | 0.01 | -0.04 | -0.02 | 1.69 | 1.69 | 1.70 | 0.02 | 0.01 | -0.01 | 1.091 | 0.777 | 115.72 | 12.3 |
| 14.8 | 0.58 | 0.61 | 0.52 | -0.03 | -0.05 | -0.02 | 1.69 | 1.69 | 1.65 | 0.02 | -0.01 | -0.03 | 1.082 | 0.776 | 116.40 | 12.4 |
| 14.9 | 0.54 | 0.58 | 0.52 | -0.04 | -0.03 | 0.00 | 1.68 | 1.65 | 1.63 | -0.01 | -0.03 | -0.03 | 1.070 | 0.773 | 116.80 | 12.4 |
| 15.0 | 0.49 | 0.56 | 0.50 | -0.02 | -0.01 | 0.02 | 1.64 | 1.62 | 1.59 | -0.02 | -0.03 | -0.01 | 1.053 | 0.768 | 116.73 | 12.3 |
| 15.1 | 0.46 | 0.54 | 0.50 | -0.01 | -0.02 | 0.02 | 1.57 | 1.57 | 1.55 | -0.02 | -0.01 | 0.00 | 1.034 | 0.755 | 115.58 | 12.1 |
| 15.2 | 0.48 | 0.55 | 0.49 | 0.00 | -0.03 | 0.00 | 1.48 | 1.50 | 1.49 | 0.00 | -0.03 | 0.03 | 1.019 | 0.731 | 112.58 | 11.6 |
| 15.5 | 0.58 | 0.61 | 0.56 | -0.02 | 0.03 | -0.04 | 1.38 | 1.41 | 1.35 | 0.02 | -0.01 | 0.00 | 1.020 | 0.677 | 106.29 | 10.1 |
| 16.0 | 0.77 | 0.74 | 0.70 | -0.03 | 0.00 | -0.03 | 1.36 | 1.38 | 1.38 | -0.01 | -0.02 | -0.01 | 1.072 | 0.641 | 104.01 | 8.9 |
| 16.5 | 0.81 | 0.78 | 0.85 | -0.04 | -0.02 | -0.02 | 1.36 | 1.35 | 1.40 | 0.00 | 0.03 | -0.04 | 1.096 | 0.623 | 104.20 | 8.3 |
| 17.0 | 0.95 | 0.99 | 0.89 | -0.02 | -0.01 | 0.01 | 1.50 | 1.49 | 1.54 | -0.07 | 0.03 | -0.06 | 1.167 | 0.647 | 111.56 | 8.7 |
| 17.5 | 0.74 | 0.82 | 0.67 | 0.03 | -0.03 | 0.03 | 1.69 | 1.66 | 1.62 | -0.03 | -0.04 | -0.03 | 1.132 | 0.733 | 130.04 | 10.9 |
| 18.0 | 0.52 | 0.58 | 0.57 | 0.02 | 0.03 | 0.06 | 1.61 | 1.62 | 1.50 | -0.01 | -0.01 | -0.03 | 1.057 | 0.747 | 136.22 | 11.7 |
| 18.5 | 0.58 | 0.57 | 0.57 | 0.04 | 0.00 | 0.05 | 1.55 | 1.68 | 1.57 | 0.00 | -0.02 | 0.02 | 1.065 | 0.750 | 140.68 | 11.8 |
| 19.0 | 0.42 | 0.43 | 0.44 | 0.01 | 0.01 | 0.01 | 1.55 | 1.58 | 1.58 | 0.04 | -0.03 | 0.05 | 1.015 | 0.774 | 149.03 | 12.9 |
| 19.5 | 0.28 | 0.25 | 0.24 | -0.02 | 0.02 | -0.04 | 1.60 | 1.56 | 1.57 | 0.03 | -0.02 | 0.06 | 0.962 | 0.818 | 161.76 | 14.8 |
| 20.0 | -0.07 | -0.14 | -0.06 | 0.00 | 0.01 | -0.05 | 1.54 | 1.52 | 1.50 | -0.02 | 0.01 | 0.00 | 0.847 | 0.899 | 182.22 | 19.7 |
| 20.5 | -0.09 | -0.12 | -0.07 | 0.01 | 0.00 | -0.02 | 1.04 | 1.06 | 1.07 | 0.01 | 0.00 | -0.02 | 0.695 | 0.760 | 157.81 | 19.4 |
| 21.0 | 0.01 | -0.04 | -0.02 | 0.00 | 0.00 | -0.01 | 0.99 | 0.98 | 1.01 | 0.01 | 0.02 | 0.00 | 0.697 | 0.711 | 151.30 | 17.6 |
| 21.5 | 0.00 | -0.01 | -0.02 | -0.01 | 0.00 | -0.03 | 0.80 | 0.77 | 0.82 | 0.02 | 0.01 | -0.02 | 0.628 | 0.636 | 138.56 | 17.8 |
| 22.0 | 0.14 | 0.17 | 0.12 | -0.02 | 0.00 | 0.01 | 0.65 | 0.66 | 0.65 | -0.01 | 0.00 | -0.03 | 0.636 | 0.515 | 114.73 | 13.5 |
| 22.5 | 0.37 | 0.35 | 0.35 | 0.00 | 0.00 | 0.02 | 0.76 | 0.80 | 0.75 | 0.00 | 0.02 | -0.04 | 0.776 | 0.497 | 113.39 | 8.7 |
| 23.0 | 0.25 | 0.27 | 0.31 | 0.05 | -0.02 | 0.01 | 0.85 | 0.80 | 0.81 | -0.01 | 0.02 | -0.01 | 0.756 | 0.543 | 126.68 | 10.5 |
| 23.5 | 0.04 | -0.01 | 0.02 | 0.01 | 0.02 | 0.01 | 0.70 | 0.70 | 0.75 | 0.00 | -0.04 | 0.00 | 0.605 | 0.592 | 140.97 | 17.3 |
| 24.0 | 0.12 | 0.14 | 0.15 | -0.01 | 0.01 | 0.00 | 0.53 | 0.53 | 0.55 | 0.00 | -0.01 | -0.01 | 0.587 | 0.456 | 110.90 | 13.9 |
| 24.5 | 0.20 | 0.20 | 0.21 | -0.01 | 0.01 | 0.01 | 0.48 | 0.47 | 0.48 | -0.01 | 0.01 | 0.00 | 0.604 | 0.397 | 98.52 | 11.5 |
| 25.0 | 0.28 | 0.30 | 0.30 | 0.01 | 0.00 | 0.01 | 0.43 | 0.43 | 0.46 | -0.01 | 0.02 | 0.00 | 0.641 | 0.346 | 87.64 | 8.9 |

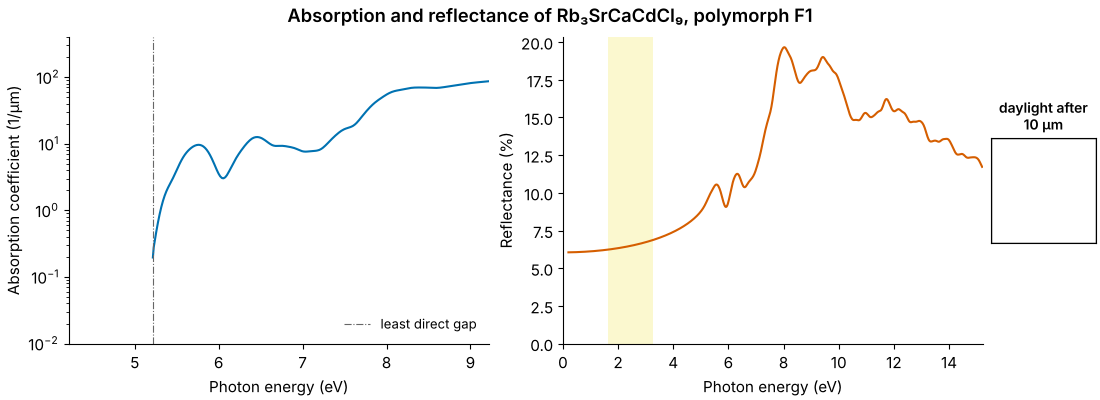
Ordering F1-1201 (P1). The absorption coefficient of the mean permittivity (left), and the reflectance face on as a mean over polarisations, smoothed by 0.05 eV (middle), moved up by 0.77 eV to HSE06's gap. Yellow marks the visible range. The square is the colour of daylight after 10 µm of the crystal, with no loss to reflection.

Daylight that has passed 10 µm of the crystal has the CIELAB coordinates L* 100, a* 0, b* 0, which is colourless. With no shift it has L* 100, a* 0, b* 0, which is colourless. Daylight and the eye are the CIE's standards, D65 and the observer of 1931.

These are the most prominent peaks of the mean ε₂ between bands below 15 eV, after smoothing by 0.1 eV. The shares are those of the transitions within 0.25 eV of each, by the shells on which they start and end.

| Energy (eV) | ε₂ | Largest shares |
| --- | --- | --- |
| 5.74 | 0.55 | Cl p → Cd s 61%, Cl p → Cl p 14% and Cl p → Cl s 9% |
| 6.46 | 0.68 | Cl p → Cd s 58% and Cl p → Cl p 17% |
| 9.40 | 3.69 | Cl p → Ca d 27%, Cl p → Sr d 18% and Cl p → Rb d 13% |

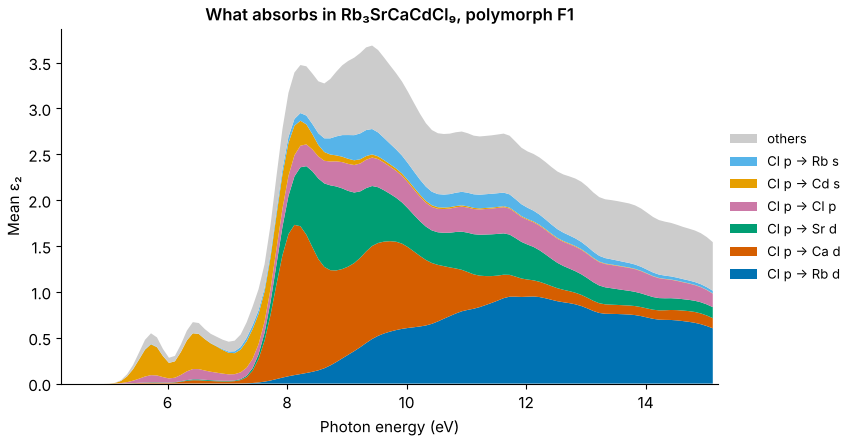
Ordering F1-1201 (P1). The mean ε₂, moved up by 0.77 eV to HSE06's gap, smoothed by 0.1 eV and split by the shells on which its transitions start and end. The shares are those at the coarser mesh's points, by the states' weights in the atoms' spheres.

#### Energy loss and films

A fast electron loses energy in proportion to −Im(1/ε), which peaks at a plasmon, where ε₁ passes through zero. A peak at which ε₁ stays far from zero comes from transitions between bands, and the main plasmon can lie above the range shown. Local fields, which are left out, move such peaks, and transitions above 30 eV count here only by their static part. The curve is highest near the end of its range, and isn't reliable there, since local fields can damp such a rise strongly and the calculated bands are running out.

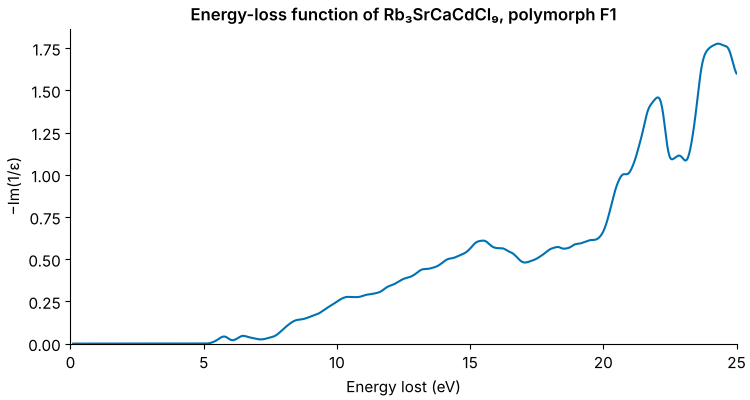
Ordering F1-1201 (P1). The loss function of the mean permittivity, as fast electrons would see it at small angles, moved up by 0.77 eV to HSE06's gap, smoothed by 0.1 eV.

| Peak (eV) | −Im(1/ε) | ε₁ there | ε₂ there |
| --- | --- | --- | --- |
| 22.04 | 1.46 | 0.15 | 0.65 |

A free-standing film of thickness d passes the share |(1 − r²) e^(iδ) / (1 − r² e^(2iδ))|² of the light, with r = (√ε − 1)/(√ε + 1) and δ = 2π √ε d/λ. The table gives it in %, for the mean permittivity.

| Wavelength (nm) | 50 nm | 200 nm | 1000 nm |
| --- | --- | --- | --- |
| 193 | 48.1 | 6.8 | 0.0 |
| 248 | 81.9 | 99.6 | 91.5 |
| 355 | 75.5 | 98.8 | 82.0 |
| 405 | 77.4 | 81.9 | 77.8 |
| 486 | 81.0 | 79.2 | 98.9 |
| 589 | 85.0 | 95.2 | 83.2 |
| 656 | 87.1 | 99.9 | 97.7 |
| 1064 | 94.2 | 80.7 | 96.5 |
| 1550 | 97.1 | 79.2 | 95.5 |
| 2500 | 98.8 | 86.9 | 83.5 |

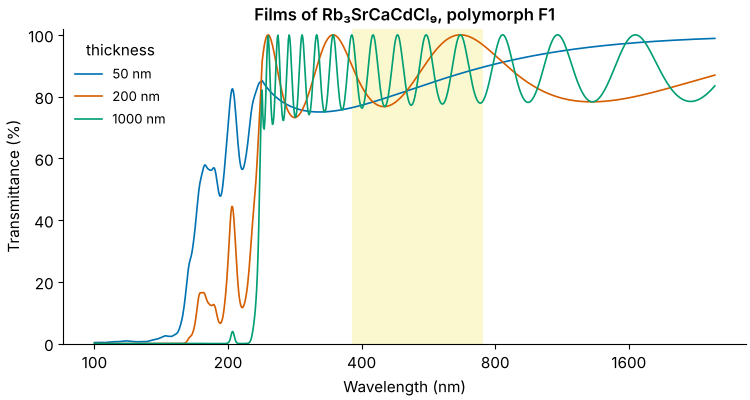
Ordering F1-1201 (P1). The transmittance of free-standing films of fine grains, with their interference fringes, moved up by 0.77 eV to HSE06's gap. Yellow marks the visible range.

#### Refractive index

Under the gap the principal indices are the roots of the tensor's eigenvalues, and the birefringence is the greatest less the least. The lattice's part, which lowers the index in the infrared, is left out.

| Wavelength (nm) | Least | Middle | Greatest | Mean | Birefringence |
| --- | --- | --- | --- | --- | --- |
| 248 | 1.838 | 1.840 | 1.843 | 1.841 | 0.005 |
| 355 | 1.719 | 1.720 | 1.722 | 1.720 | 0.003 |
| 405 | 1.701 | 1.703 | 1.704 | 1.702 | 0.003 |
| 486 | 1.684 | 1.686 | 1.687 | 1.686 | 0.003 |
| 589 | 1.673 | 1.675 | 1.676 | 1.675 | 0.003 |
| 656 | 1.669 | 1.670 | 1.672 | 1.670 | 0.003 |
| 1064 | 1.657 | 1.659 | 1.660 | 1.659 | 0.003 |
| 1550 | 1.654 | 1.655 | 1.657 | 1.655 | 0.003 |
| 2500 | 1.652 | 1.654 | 1.655 | 1.654 | 0.003 |
| 5000 | 1.651 | 1.653 | 1.654 | 1.653 | 0.003 |

The Abbe number is (n₅₈₉ − 1)/(n₄₈₆ − n₆₅₆) = 0.6746/0.01575 = 43. Infrared phonons and excitons, which are missing, would both lower it.

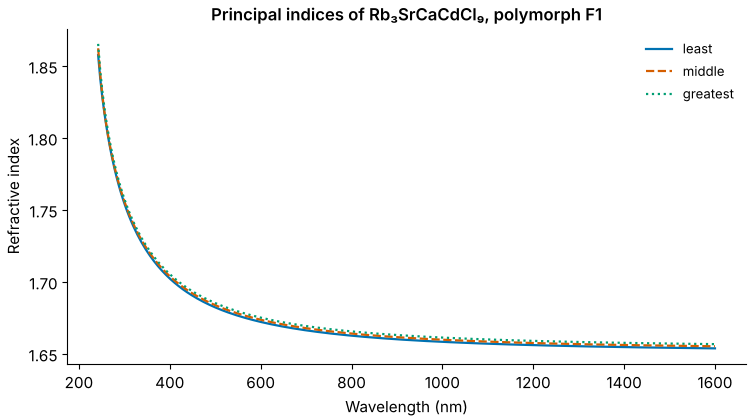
Ordering F1-1201 (P1). The three principal refractive indices where the crystal doesn't absorb by direct transitions, moved up by 0.77 eV to HSE06's gap. The lattice's part is left out.

Up to 3.91 eV the mean permittivity fits Sellmeier's form n² = 1.6653 + 1.0654 λ²/(λ² − 0.02233), with λ in µm, and misses by 1.5e-04 as a root mean square. From it come the group index, n − λ dn/dλ, and the dispersion of the group velocity, λ³/(2πc²) d²n/dλ². The lattice's part, which turns the dispersion negative in the infrared, is left out.

| Wavelength (nm) | Index | Group index | Dispersion (fs²/mm) |
| --- | --- | --- | --- |
| 355 | 1.720 | 1.883 | 384 |
| 405 | 1.703 | 1.817 | 292 |
| 486 | 1.686 | 1.759 | 212 |
| 589 | 1.675 | 1.721 | 158 |
| 656 | 1.670 | 1.707 | 137 |
| 1064 | 1.659 | 1.672 | 76 |
| 1550 | 1.656 | 1.662 | 51 |
| 2500 | 1.654 | 1.656 | 31 |

#### Excitons

The gap is indirect, so this is the exciton between the two band edges, and not the one that light makes directly. The band structure's run gave the edges' curvatures along x, y and z, as inverse masses in units of the free electron's: 0.514, 0.136, 0.084 for holes and 1.722, 1.113, 0.819 for electrons. Their means are 0.245 and 1.218, so the reduced mass is μ = 1/(0.245 + 1.218) = 0.684. With the electronic permittivity ε = 2.73, the hydrogen model binds an exciton by 13.606 eV × μ/ε² = 1248 meV, at a radius of 0.529 Å × ε/μ = 2.1 Å. That radius is under 8 Å, the least at which the model is trusted here, so the number only says that the exciton is tightly bound.

#### Error bars

Each value was found again from the coarser mesh's spectrum, and with the gap raised by its own error bar. Its error bar is the root of the sum of the two changes' squares. That covers the sampling of the Brillouin zone alone. The last column has each value with r²SCAN+rVV10's own gap, and so shows how much it hangs on the functional. Neither covers excitons, local fields or the lattice's motion.

|  | Finer mesh | Coarser mesh | Gap raised by its error bar | ± | With no shift |
| --- | --- | --- | --- | --- | --- |
| Mean electronic permittivity after the shift | 2.731 | 2.737 | 2.730 | 0.007 | 2.861 |
| Least principal permittivity | 2.726 | 2.728 | 2.725 | 0.003 | 2.856 |
| Greatest principal permittivity | 2.735 | 2.745 | 2.734 | 0.009 | 2.866 |
| Mean index at 589 nm | 1.6746 | 1.6769 | 1.6742 | 0.0023 | 1.7203 |
| Birefringence at 589 nm without local fields | 0.0030 | 0.0052 | 0.0030 | 0.0022 | 0.0031 |
| Abbe number | 42.8 | 42.2 | 42.9 | 0.7 | 34.3 |
| Energy at which absorption first reaches 1 per µm (eV) | 5.307 | 5.220 | 5.314 | 0.087 | 4.548 |
| Absorption 0.5 eV above the least direct gap (1/µm) | 9.34 | 5.04 | 9.37 | 4.30 | 8.03 |
| Absorption 1 eV above the least direct gap (1/µm) | 6.31 | 7.28 | 6.31 | 0.97 | 5.49 |
| Reflectance at 589 nm (%) | 6.36 | 6.39 | 6.36 | 0.03 | 7.01 |

The error bar of HSE06's gaps is the 0.0064 eV between its two meshes, and covers the mesh alone.

### Means over the orderings

The weights are scaled to add to one: 0.384, 0.376 and 0.240. The spread is the weighted standard deviation, and the error bar is the weighted mean of the orderings' own.

|  | F1-1 (P1) | F1-149 (P1) | F1-1201 (P1) | Weighted mean | Spread |
| --- | --- | --- | --- | --- | --- |
| Gap in r²SCAN+rVV10 (eV) | 5.15 | 4.62 | 4.43 | 4.78 | 0.30 |
| Least direct gap in r²SCAN+rVV10 (eV) | 5.17 | 4.65 | 4.44 | 4.80 | 0.30 |
| Gap in HSE06 (eV) | 5.92 | 5.40 | 5.20 | 5.55 ± 0.02 | 0.30 |
| Least direct gap after the shift (eV) | 5.94 | 5.43 | 5.22 | 5.57 ± 0.02 | 0.30 |
| Change of the gap by spin–orbit coupling (eV) | -0.01 | -0.01 | 0.00 | -0.01 | 0.00 |
| Gap in HSE06 with r²SCAN's spin–orbit change (eV) | 5.91 | 5.39 | 5.20 | 5.54 ± 0.02 | 0.30 |
| Mean electronic permittivity after the shift | 2.73 | 2.74 | 2.73 | 2.73 ± 0.01 | 0.01 |
| Most that the missing bands could add to it, by the sum rule | 0.11 | 0.11 | 0.11 | 0.11 | 0.00 |
| Least principal permittivity | 2.73 | 2.74 | 2.73 | 2.73 ± 0.01 | 0.01 |
| Greatest principal permittivity | 2.73 | 2.75 | 2.74 | 2.74 ± 0.01 | 0.01 |
| Mean permittivity with no shift | 2.86 | 2.87 | 2.86 | 2.86 | 0.01 |
| Mean index at 589 nm | 1.674 | 1.678 | 1.675 | 1.675 ± 0.003 | 0.002 |
| Birefringence at 589 nm without local fields | 0.002 | 0.003 | 0.003 | 0.003 ± 0.001 | 0.000 |
| Abbe number | 45 | 44 | 43 | 44 ± 1 | 1 |
| Energy at which absorption first reaches 1 per µm (eV) | 6.14 | 5.57 | 5.31 | 5.73 ± 0.04 | 0.34 |
| Absorption 0.5 eV above the least direct gap (1/µm) | 17.8 | 8.7 | 9.3 | 12.3 ± 1.5 | 4.3 |
| Absorption 1 eV above the least direct gap (1/µm) | 6.3 | 11.6 | 6.3 | 8.3 ± 0.8 | 2.5 |
| Exciton's radius in the hydrogen model (Å) | 2.4 | 1.8 | 2.1 | 2.1 | 0.3 |
| Reflectance at 589 nm (%) | 6.3 | 6.4 | 6.4 | 6.4 ± 0.1 | 0.0 |

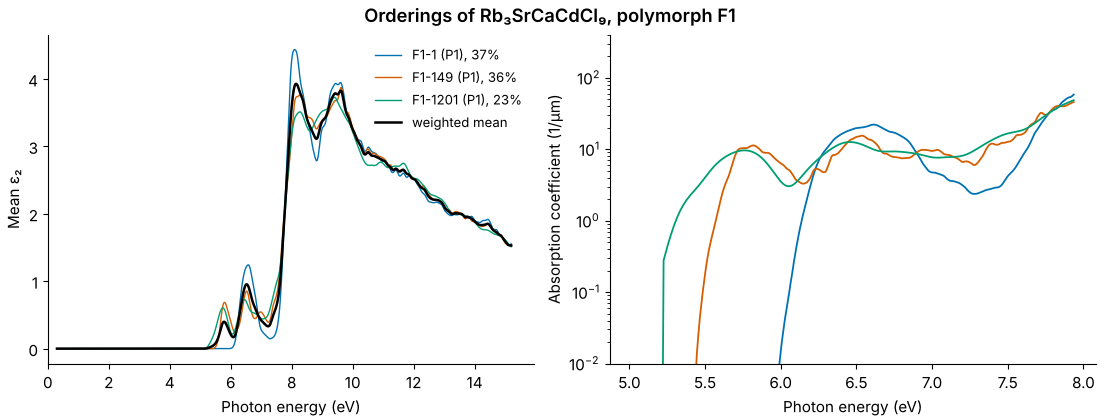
The mean ε₂ of each ordering, with the weight that it stands for at 300 K, and their weighted mean, smoothed by 0.05 eV (left), and each one's absorption near its edge (right). Any shift is each ordering's own.

### Limits

The shift rests on HSE06. Another hybrid can give another gap, which the error bars don't cover.

The exciton's radius is too small for the hydrogen model, so its binding is only a rough size.

Local fields differ between the axes, so they can change the birefringence by far more than its error bar here. A self-consistent response to a field includes them, and this spectrum doesn't.

Gaussians at a few k-points give the absorption just above the edge as separate bumps, and what they spill under the least direct gap is cut from ε₂ but kept in ε₁. So the onset and any thin film's efficiency are rough.



Further known sources of error: the limited number of empty bands; a numerical error that none of the above covers.

## Carrier masses

The bands are VASP's, in r²SCAN, with a Hubbard U where the polymorph has one.

### Carrier masses of Rb3SrCaCdCl9 (F1)

The values are means over the orderings F1-1 (37%) and F1-149 (36%), by the shares that they stand for at 300 K. The other 27% of the polymorph is left out, and may differ. Each is treated as a perfect crystal, so the scattering by disorder among them is left out.

### Ordering F1-1

#### The bands

The cell, in Å, is the one relaxed in r²SCAN+rVV10, with 60 atoms. Tensors below are in its Cartesian frame, directions in square brackets are the nearest short multiples of its vectors, within 8°, and k-points are fractions of its reciprocal vectors.

```
   10.5819     0.0026    -0.0023
    5.1398    11.8741     0.0144
    0.4184     4.7222    14.2061
```

The density was found in r²SCAN without spin–orbit coupling, in VASP, with plane waves to 500 eV on a 3×3×2 mesh. rVV10, which serves the forces, is left out. The density didn't settle in the first tries, of 13 and 56 steps, which the time below includes. The energy was then minimised directly in 27 steps, and the iterations shown are a restart from those orbitals.

VASP printed these iterations, with the energy, its change and the residuals:

```
       N       E                     dE             d eps       ncg     rms          rms(c)
DAV:   1    -0.757127586751E+03   -0.75713E+03   -0.53095E-05  4560   0.317E-02    0.200E-02
DAV:   2    -0.757127588942E+03   -0.21908E-05   -0.21766E-05  4050   0.251E-02    0.261E-02
DAV:   3    -0.757127590658E+03   -0.17165E-05   -0.13342E-05  3900   0.160E-02    0.388E-02
DAV:   4    -0.757127590946E+03   -0.28718E-06   -0.93121E-06  3900   0.162E-02    0.358E-02
DAV:   5    -0.757127591145E+03   -0.19967E-06   -0.75555E-06  3900   0.113E-02
   1 F= -.75712759E+03 E0= -.75712759E+03  d E =-.873959E-15
```

Transport needs the bands' slopes within a few kT of each edge, which a uniform mesh smooths over where a valley is narrow. So the levels were found on a 4×4×4 mesh, and its spacing was then halved, up to three times, wherever a band bends sharply near an edge. That gave 62 distinct k-points, 36 of them on the uniform mesh. 77 valence and 4 conduction bands come within 1.2 eV of the edges, and BoltzTraP2 fitted each by a Fourier series that reaches 105 Å in real space. The density, the levels and the fit took 15415 s on 60 CPUs (AMD EPYC).

These are the levels in eV that VASP returned at those k-points, beginning with the nearest to either edge. V1 is the highest valence level and C1 the lowest conduction level.

| k | V3 | V2 | V1 | C1 | C2 | C3 |
| --- | --- | --- | --- | --- | --- | --- |
| (0, 0, 0) | −0.4462 | −0.4243 | −0.4079 | 4.8005 | 5.0504 | 5.2054 |
| (0.5, 0.25, 0) | −0.4077 | −0.3962 | −0.3777 | 5.1296 | 5.2123 | 5.3801 |
| (0.5, 0.5, 0) | −0.4121 | −0.3906 | −0.3804 | 5.1430 | 5.1948 | 5.3815 |
| (0.5, 0.5, 0.25) | −0.4159 | −0.4009 | −0.3827 | 5.1760 | 5.2222 | 5.3524 |
| (0.5, 0.5, 0.5) | −0.4211 | −0.4119 | −0.3841 | 5.2490 | 5.2557 | 5.2979 |
| (0.5, 0, 0) | −0.4097 | −0.3945 | −0.3851 | 5.1511 | 5.2109 | 5.3584 |
| (0.5, 0.25, −0.25) | −0.4085 | −0.4011 | −0.3858 | 5.1645 | 5.2302 | 5.3570 |
| (0.5, 0.25, 0.25) | −0.4135 | −0.4051 | −0.3859 | 5.1733 | 5.2418 | 5.3399 |
| (0.5, 0, 0.25) | −0.4120 | −0.3997 | −0.3882 | 5.1806 | 5.2342 | 5.3350 |
| (0.5, 0, 0.5) | −0.4173 | −0.4009 | −0.3896 | 5.2416 | 5.2608 | 5.2989 |
| (0.5, 0.25, 0.5) | −0.4157 | −0.4080 | −0.3924 | 5.2437 | 5.2581 | 5.3013 |
| (0.25, 0.5, 0) | −0.4286 | −0.4062 | −0.3930 | 5.0556 | 5.1102 | 5.2568 |
| (0, 0.5, 0) | −0.4079 | −0.4030 | −0.3933 | 5.0007 | 5.0253 | 5.1484 |
| (0, 0, 0.125) | −0.4493 | −0.4244 | −0.4102 | 4.8173 | 5.0556 | 5.1904 |
| (0.25, −0.25, 0) | −0.4239 | −0.4113 | −0.3940 | 5.0619 | 5.1174 | 5.2439 |
| (0, 0.25, 0) | −0.4261 | −0.4157 | −0.3985 | 4.8877 | 5.0439 | 5.1729 |
| (0, 0.25, 0.25) | −0.4416 | −0.4204 | −0.3993 | 4.9028 | 5.0541 | 5.1663 |
| (0, 0.5, 0.25) | −0.4220 | −0.4124 | −0.4002 | 5.0169 | 5.0450 | 5.1389 |
| (0.25, 0.25, 0) | −0.4379 | −0.4124 | −0.4004 | 4.9542 | 5.1230 | 5.2857 |
| (0.25, 0.5, −0.25) | −0.4291 | −0.4171 | −0.4010 | 5.1027 | 5.1406 | 5.2259 |
| (0, 0.125, 0) | −0.4398 | −0.4226 | −0.4045 | 4.8248 | 5.0490 | 5.1941 |
| (0.25, −0.25, 0.25) | −0.4281 | −0.4200 | −0.4035 | 5.1009 | 5.1413 | 5.2169 |
| (0, 0.125, 0.125) | −0.4455 | −0.4216 | −0.4039 | 4.8294 | 5.0515 | 5.1931 |
| (0.125, 0.125, 0) | −0.4451 | −0.4221 | −0.4053 | 4.8434 | 5.0710 | 5.2273 |
| (0, 0.25, 0.5) | −0.4437 | −0.4301 | −0.4060 | 5.0040 | 5.0556 | 5.1294 |
| (0.25, 0, 0) | −0.4338 | −0.4165 | −0.4061 | 4.9559 | 5.1321 | 5.2784 |
| (0, 0.125, 0.25) | −0.4474 | −0.4251 | −0.4064 | 4.8646 | 5.0621 | 5.1698 |
| (0.125, 0.125, 0.125) | −0.4479 | −0.4225 | −0.4068 | 4.8539 | 5.0770 | 5.2194 |
| (0, 0.25, −0.25) | −0.4297 | −0.4214 | −0.4072 | 4.9612 | 5.0691 | 5.1210 |
| (0.125, 0, 0) | −0.4431 | −0.4216 | −0.4082 | 4.8437 | 5.0737 | 5.2260 |
| (0, 0.5, 0.5) | −0.4422 | −0.4121 | −0.4083 | 5.0521 | 5.0581 | 5.1199 |
| (0.25, 0.25, −0.25) | −0.4323 | −0.4178 | −0.4084 | 5.0196 | 5.1431 | 5.2352 |
| (0, 0.125, −0.125) | −0.4369 | −0.4249 | −0.4086 | 4.8510 | 5.0564 | 5.1738 |
| (0, 0.125, 0.375) | −0.4485 | −0.4322 | −0.4090 | 4.9232 | 5.0682 | 5.1403 |
| (0.125, 0.125, −0.125) | −0.4417 | −0.4234 | −0.4092 | 4.8648 | 5.0758 | 5.2095 |
| (0.125, 0, −0.125) | −0.4485 | −0.4209 | −0.4105 | 4.8542 | 5.0759 | 5.2196 |
| (0.125, 0, 0.125) | −0.4442 | −0.4236 | −0.4112 | 4.8651 | 5.0819 | 5.2065 |
| (0, 0.125, 0.5) | −0.4491 | −0.4363 | −0.4115 | 4.9863 | 5.0412 | 5.1324 |
| (0.125, 0.125, 0.25) | −0.4498 | −0.4261 | −0.4119 | 4.8946 | 5.0910 | 5.1891 |
| (0.25, 0.5, 0.25) | −0.4278 | −0.4178 | −0.4122 | 5.0651 | 5.1266 | 5.2462 |
| (0, 0.125, −0.25) | −0.4444 | −0.4268 | −0.4130 | 4.9012 | 5.0715 | 5.1363 |
| (0.25, 0.25, 0.25) | −0.4365 | −0.4196 | −0.4133 | 4.9916 | 5.1460 | 5.2580 |
| (0.25, 0, −0.25) | −0.4344 | −0.4236 | −0.4136 | 4.9917 | 5.1433 | 5.2592 |
| (0, 0.125, −0.375) | −0.4504 | −0.4328 | −0.4136 | 4.9626 | 5.0669 | 5.1102 |
| (0.25, −0.25, −0.25) | −0.4274 | −0.4203 | −0.4138 | 5.0734 | 5.1349 | 5.2360 |
| (0, 0, 0.25) | −0.4534 | −0.4274 | −0.4144 | 4.8639 | 5.0686 | 5.1558 |
| (0.125, 0, −0.25) | −0.4475 | −0.4259 | −0.4146 | 4.8945 | 5.0867 | 5.1896 |
| (0.125, 0.125, −0.25) | −0.4421 | −0.4270 | −0.4148 | 4.9126 | 5.0894 | 5.1735 |
| (0.125, 0.125, 0.375) | −0.4511 | −0.4334 | −0.4153 | 4.9561 | 5.0958 | 5.1589 |
| (0.25, 0, 0.25) | −0.4316 | −0.4221 | −0.4159 | 5.0224 | 5.1580 | 5.2238 |
| (0, 0, 0.375) | −0.4550 | −0.4344 | −0.4159 | 4.9292 | 5.0686 | 5.1251 |
| (0, 0, 0.5) | −0.4571 | −0.4379 | −0.4161 | 4.9806 | 5.0341 | 5.1336 |
| (0.125, 0, 0.25) | −0.4502 | −0.4275 | −0.4161 | 4.9131 | 5.0973 | 5.1700 |
| (0.25, 0.5, 0.5) | −0.4355 | −0.4242 | −0.4164 | 5.1328 | 5.1580 | 5.2092 |
| (0.125, 0.125, 0.5) | −0.4523 | −0.4375 | −0.4167 | 5.0143 | 5.0636 | 5.1552 |
| (0.125, 0, −0.375) | −0.4466 | −0.4348 | −0.4168 | 4.9555 | 5.0925 | 5.1560 |
| (0.125, 0.125, −0.375) | −0.4472 | −0.4344 | −0.4169 | 4.9750 | 5.0927 | 5.1398 |
| (0.125, 0, 0.5) | −0.4499 | −0.4378 | −0.4180 | 5.0142 | 5.0632 | 5.1554 |
| (0.125, 0, 0.375) | −0.4503 | −0.4349 | −0.4181 | 4.9759 | 5.0951 | 5.1421 |
| (0.25, −0.25, 0.5) | −0.4374 | −0.4245 | −0.4184 | 5.1334 | 5.1548 | 5.2079 |
| (0.25, 0.25, 0.5) | −0.4423 | −0.4275 | −0.4185 | 5.1023 | 5.1382 | 5.2115 |
| (0.25, 0, 0.5) | −0.4428 | −0.4272 | −0.4189 | 5.1014 | 5.1372 | 5.2122 |

BoltzTraP2 returned −0.3768 eV for the valence band's top and 4.8005 eV for the conduction band's bottom. Their difference is a gap of 5.177 eV, against 5.148 eV in the run that relaxed the cell, which had rVV10 and other settings. A semilocal gap is too narrow, and a hybrid functional widens it by mixing in exact exchange. In separate runs in our DFT code, the dielectric-dependent hybrid of r²SCAN made this state's gap 2.803 eV wider than r²SCAN did, so for transport the two sides were moved that much further apart. That matters only for carriers that heat excites across it, and leaves the masses as they are.

A series can swing between its points, so 40 further k-points beside the edges were calculated and kept out of the fit:

| k | V1 calculated | V1 fitted | C1 calculated | C1 fitted |
| --- | --- | --- | --- | --- |
| (0.007, −0.018, −0.011) | −0.4078 | −0.4078 | 4.8013 | 4.8014 |
| (−0.039, −0.013, 0.028) | −0.4081 | −0.4080 | 4.8051 | 4.8051 |
| (−0.024, 0.048, −0.071) | −0.4088 | −0.4087 | 4.8162 | 4.8161 |
| (−0.102, 0.088, 0.057) | −0.4063 | −0.4065 | 4.8526 | 4.8525 |
| (0.007, −0.018, 0.239) | −0.4146 | −0.4146 | 4.8630 | 4.8632 |
| (−0.039, −0.013, 0.278) | −0.4152 | −0.4152 | 4.8801 | 4.8790 |
| (−0.024, 0.048, 0.179) | −0.4097 | −0.4098 | 4.8335 | 4.8340 |
| (−0.102, 0.088, 0.307) | −0.4104 | −0.4121 | 4.9143 | 4.9157 |
| (0.007, 0.232, −0.011) | −0.3995 | −0.3996 | 4.8769 | 4.8766 |
| (−0.039, 0.237, 0.028) | −0.3990 | −0.3987 | 4.8918 | 4.8920 |
| (−0.024, 0.298, −0.071) | −0.3983 | −0.3985 | 4.9385 | 4.9400 |
| (−0.102, 0.338, 0.057) | −0.3984 | −0.3963 | 4.9835 | 4.9852 |
| (0.007, 0.232, 0.239) | −0.3999 | −0.3996 | 4.8912 | 4.8903 |
| (−0.039, 0.237, 0.278) | −0.4006 | −0.4017 | 4.9171 | 4.9196 |
| (−0.024, 0.298, 0.179) | −0.3972 | −0.3978 | 4.9208 | 4.9221 |
| (−0.102, 0.338, 0.307) | −0.4040 | −0.4083 | 5.0018 | 5.0101 |
| (0.257, 0.232, −0.011) | −0.4007 | −0.4004 | 4.9556 | 4.9554 |
| (0.211, 0.237, 0.028) | −0.4014 | −0.4023 | 4.9211 | 4.9208 |
| (0.226, 0.298, −0.071) | −0.3995 | −0.4005 | 4.9663 | 4.9658 |
| (0.148, 0.338, 0.057) | −0.3980 | −0.4001 | 4.9341 | 4.9338 |
| (−0.493, −0.018, −0.011) | −0.3850 | −0.3851 | 5.1503 | 5.1503 |
| (0.461, −0.013, 0.028) | −0.3858 | −0.3859 | 5.1466 | 5.1460 |
| (0.476, 0.048, −0.071) | −0.3846 | −0.3850 | 5.1423 | 5.1422 |
| (0.398, 0.088, 0.057) | −0.3903 | −0.3911 | 5.0884 | 5.0891 |
| (−0.493, 0.232, −0.011) | −0.3777 | −0.3778 | 5.1324 | 5.1325 |
| (0.461, 0.237, 0.028) | −0.3800 | −0.3803 | 5.1134 | 5.1133 |
| (0.476, 0.298, −0.071) | −0.3797 | −0.3799 | 5.1248 | 5.1228 |
| (0.398, 0.338, 0.057) | −0.3867 | −0.3868 | 5.0853 | 5.0849 |
| (−0.493, 0.482, −0.011) | −0.3804 | −0.3804 | 5.1430 | 5.1427 |
| (0.461, 0.487, 0.028) | −0.3816 | −0.3814 | 5.1385 | 5.1378 |
| (0.476, −0.452, −0.071) | −0.3802 | −0.3793 | 5.1454 | 5.1431 |
| (0.398, −0.412, 0.057) | −0.3837 | −0.3832 | 5.1337 | 5.1293 |
| (−0.493, 0.482, 0.239) | −0.3823 | −0.3819 | 5.1737 | 5.1733 |
| (0.461, 0.487, 0.278) | −0.3845 | −0.3858 | 5.1749 | 5.1782 |
| (0.476, −0.452, 0.179) | −0.3832 | −0.3838 | 5.1590 | 5.1550 |
| (0.398, −0.412, 0.307) | −0.3961 | −0.3966 | 5.1711 | 5.1747 |
| (−0.493, 0.482, 0.489) | −0.3842 | −0.3843 | 5.2485 | 5.2486 |
| (0.461, 0.487, −0.472) | −0.3853 | −0.3856 | 5.2431 | 5.2436 |
| (0.476, −0.452, 0.429) | −0.3855 | −0.3867 | 5.2274 | 5.2362 |
| (0.398, −0.412, −0.443) | −0.3961 | −0.3956 | 5.2264 | 5.2226 |

Over all the bands, weighted by how near each level is to its edge, the root mean square miss is 2.2 meV. The series overshoots the calculated edges by 1 meV at most.

#### Valleys and band edges

A valley is a minimum of a band's distance from the gap. Minima with a barrier of under 15 meV between them count as one valley, which is placed at a point of symmetry if it holds one, and its depth is that of its lowest point. These lie within 0.3 eV of their edge. Copies are those that symmetry makes, less any that are joined in that way, and more copies or bands hold more carriers at the same energy.

| Carriers | k | Depth (eV) | Copies | Bands |
| --- | --- | --- | --- | --- |
| holes | (0.5, 0.5, 0) | 0.000 | 1 | 2 |
| holes | (0.5, 0, 0) | 0.030 | 1 | 2 |
| holes | (0, 0.5, 0) | 0.031 | 1 | 1 |
| holes | (0.5, 0.5, 0.5) | 0.052 | 1 | 1 |
| holes | (0.5, 0.5, 0) | 0.067 | 1 | 1 |
| holes | (0.5, 0, 0) | 0.087 | 1 | 1 |
| holes | (0.5, 0.5, 0) | 0.096 | 1 | 1 |
| holes | (0.5, 0.5, 0.5) | 0.116 | 1 | 1 |
| holes | (0.5, 0, 0) | 0.129 | 1 | 1 |
| holes | (0.5, 0.5, 0) | 0.140 | 1 | 1 |
| electrons | (0, 0, 0) | 0.000 | 1 | 1 |
| electrons | (0, 0.5, 0) | 0.225 | 1 | 1 |
| electrons | (0, 0, 0.5) | 0.234 | 1 | 1 |

The highest valence band is 0.04 eV wide among the calculated points, and the lowest conduction band 0.45 eV.

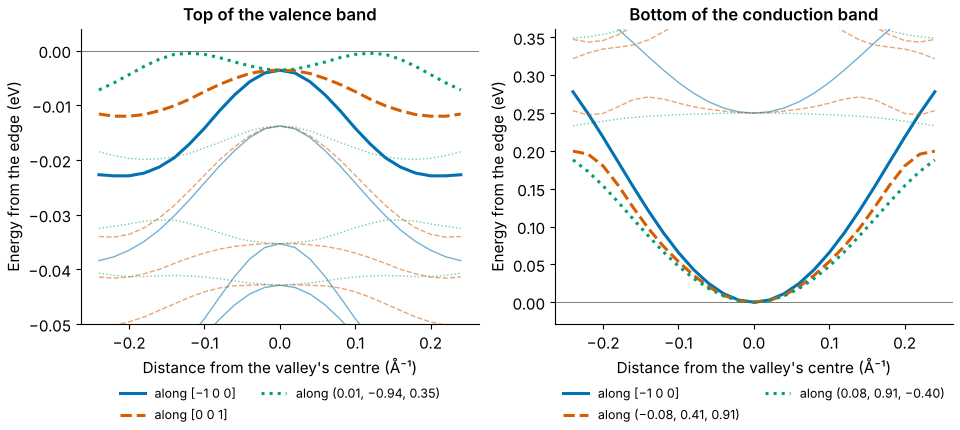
The interpolated bands of ordering F1-1 of Rb3SrCaCdCl9 (F1) near each edge, in r²SCAN, along the three principal axes of that side's conductivity. Thick lines are the band at the edge, and thin ones any of the next three that come into view. The two panels have their own scales.

The band at the holes' edge, in eV from that edge, through k = (0.5, 0.5, 0):

| Distance (Å⁻¹) | Along [−1 0 0] | Along [0 0 1] | Along (0.01, −0.94, 0.35) |
| --- | --- | --- | --- |
| −0.24 | −0.0227 | −0.0116 | −0.0072 |
| −0.22 | −0.0229 | −0.0120 | −0.0059 |
| −0.20 | −0.0229 | −0.0120 | −0.0044 |
| −0.18 | −0.0224 | −0.0117 | −0.0029 |
| −0.16 | −0.0213 | −0.0110 | −0.0016 |
| −0.14 | −0.0196 | −0.0101 | −0.0007 |
| −0.12 | −0.0171 | −0.0089 | −0.0005 |
| −0.10 | −0.0142 | −0.0075 | −0.0007 |
| −0.08 | −0.0110 | −0.0062 | −0.0013 |
| −0.06 | −0.0081 | −0.0051 | −0.0021 |
| −0.04 | −0.0057 | −0.0042 | −0.0028 |
| −0.02 | −0.0041 | −0.0037 | −0.0034 |
| 0.00 | −0.0036 | −0.0036 | −0.0036 |
| 0.02 | −0.0041 | −0.0037 | −0.0034 |
| 0.04 | −0.0057 | −0.0042 | −0.0028 |
| 0.06 | −0.0081 | −0.0051 | −0.0021 |
| 0.08 | −0.0110 | −0.0062 | −0.0013 |
| 0.10 | −0.0142 | −0.0075 | −0.0007 |
| 0.12 | −0.0171 | −0.0089 | −0.0005 |
| 0.14 | −0.0196 | −0.0101 | −0.0007 |
| 0.16 | −0.0213 | −0.0110 | −0.0016 |
| 0.18 | −0.0224 | −0.0117 | −0.0029 |
| 0.20 | −0.0229 | −0.0120 | −0.0044 |
| 0.22 | −0.0229 | −0.0120 | −0.0059 |
| 0.24 | −0.0227 | −0.0116 | −0.0072 |

Its rise is its mean move away from the gap at ±0.04 Å⁻¹, and a parabola has m/mₑ = 3.81 eV Å² × k² over that rise. These masses are the fitted series' at this one point, and the next section's average over all the warm carriers. A rise that is smaller than the fit's miss of 2.2 meV gives only a rough one.

| Along | Rise (meV) | Mass (mₑ) |
| --- | --- | --- |
| [−1 0 0] | 2.10 | 2.9 |
| [0 0 1] | 0.60 | 10 |
| (0.01, −0.94, 0.35) | −0.80 | bends towards the gap |

The band at the electrons' edge, in eV from that edge, through k = (0, 0, 0):

| Distance (Å⁻¹) | Along [−1 0 0] | Along (−0.08, 0.41, 0.91) | Along (0.08, 0.91, −0.40) |
| --- | --- | --- | --- |
| −0.24 | 0.2781 | 0.1997 | 0.1881 |
| −0.22 | 0.2494 | 0.1957 | 0.1728 |
| −0.20 | 0.2180 | 0.1801 | 0.1538 |
| −0.18 | 0.1853 | 0.1546 | 0.1323 |
| −0.16 | 0.1525 | 0.1251 | 0.1098 |
| −0.14 | 0.1210 | 0.0975 | 0.0876 |
| −0.12 | 0.0917 | 0.0739 | 0.0665 |
| −0.10 | 0.0656 | 0.0536 | 0.0476 |
| −0.08 | 0.0431 | 0.0356 | 0.0314 |
| −0.06 | 0.0248 | 0.0204 | 0.0182 |
| −0.04 | 0.0112 | 0.0090 | 0.0083 |
| −0.02 | 0.0028 | 0.0022 | 0.0021 |
| 0.00 | 0.0000 | 0.0000 | 0.0000 |
| 0.02 | 0.0028 | 0.0022 | 0.0021 |
| 0.04 | 0.0112 | 0.0090 | 0.0083 |
| 0.06 | 0.0248 | 0.0204 | 0.0182 |
| 0.08 | 0.0431 | 0.0356 | 0.0314 |
| 0.10 | 0.0656 | 0.0536 | 0.0476 |
| 0.12 | 0.0917 | 0.0739 | 0.0665 |
| 0.14 | 0.1210 | 0.0975 | 0.0876 |
| 0.16 | 0.1525 | 0.1251 | 0.1098 |
| 0.18 | 0.1853 | 0.1546 | 0.1323 |
| 0.20 | 0.2180 | 0.1801 | 0.1538 |
| 0.22 | 0.2494 | 0.1957 | 0.1728 |
| 0.24 | 0.2781 | 0.1997 | 0.1881 |

Its rises and masses are found in the same way.

| Along | Rise (meV) | Mass (mₑ) |
| --- | --- | --- |
| [−1 0 0] | 11.20 | 0.54 |
| (−0.08, 0.41, 0.91) | 9.00 | 0.68 |
| (0.08, 0.91, −0.40) | 8.30 | 0.73 |

#### Effective masses

The mass that counts for conduction averages over every valley and band that the carriers occupy. With one time τ between collisions, σ = ne²τ/m, so the calculated σ/τ and n give the tensor 1/m without any knowledge of τ.

For holes at 300 K, BoltzTraP2 returned these densities and conductivities, with σ/τ in 10¹⁶ S/(m s):

| Fermi level into the band (eV) | Holes per cm³ | xx | xy | xz | yy | yz | zz |
| --- | --- | --- | --- | --- | --- | --- | --- |
| −0.300 | 1.05×10¹⁶ | 0.0023 | 0.0000 | 0.0000 | 0.0005 | 0.0001 | 0.0008 |
| −0.280 | 2.28×10¹⁶ | 0.0050 | 0.0001 | 0.0001 | 0.0010 | 0.0003 | 0.0017 |
| −0.260 | 4.95×10¹⁶ | 0.0109 | 0.0002 | 0.0001 | 0.0021 | 0.0007 | 0.0037 |
| −0.240 | 1.07×10¹⁷ | 0.0237 | 0.0004 | 0.0003 | 0.0046 | 0.0014 | 0.0080 |
| −0.220 | 2.33×10¹⁷ | 0.0515 | 0.0009 | 0.0007 | 0.0101 | 0.0031 | 0.0174 |
| −0.200 | 5.04×10¹⁷ | 0.1115 | 0.0019 | 0.0014 | 0.0218 | 0.0068 | 0.0376 |
| −0.180 | 1.09×10¹⁸ | 0.2417 | 0.0041 | 0.0031 | 0.0473 | 0.0147 | 0.0815 |
| −0.160 | 2.37×10¹⁸ | 0.5235 | 0.0088 | 0.0067 | 0.1025 | 0.0319 | 0.1765 |
| −0.140 | 5.13×10¹⁸ | 1.1331 | 0.0190 | 0.0146 | 0.2219 | 0.0691 | 0.3821 |
| −0.120 | 1.11×10¹⁹ | 2.4484 | 0.0409 | 0.0316 | 0.4798 | 0.1493 | 0.8254 |
| −0.100 | 2.40×10¹⁹ | 5.2706 | 0.0877 | 0.0684 | 1.0340 | 0.3214 | 1.7765 |
| −0.080 | 5.16×10¹⁹ | 11.2568 | 0.1856 | 0.1473 | 2.2137 | 0.6865 | 3.7924 |

Between those rows, the 1.0×10¹⁷ holes per cm³ of a net doping of 10¹⁷ have this σ/τ, in the same unit:

```
    0.022112     0.000371     0.000285
    0.000371     0.004327     0.001349
    0.000285     0.001349     0.007455
```

Dividing by ne²/mₑ = 0.2818, also in that unit, gives 1/m in 1/mₑ:

```
    0.07847     0.00132     0.00101
    0.00132     0.01536     0.00479
    0.00101     0.00479     0.02645
```

Its principal masses are 13 along [1 0 0], over 30 along [0 0 1] and over 30 along (−0.01, 0.94, −0.35). The conductivity mass of grains side by side is their harmonic mean, 24.9 mₑ. The Fermi level lies 0.242 eV from the edge, inside the gap, where one parabolic band of free electrons would hold 2.17×10¹⁵ per cm³. The density-of-states mass is therefore (1.00×10¹⁷/2.17×10¹⁵)^(2/3) = 12.8 mₑ.

With four different tenths of the k-points left out of the fit, though never the two at the edges, the conductivity mass is 26.44, 25.19, 25.44 and 25.37. Its largest change, 1.5 mₑ, is taken as the error from the sampling.

For electrons at 300 K, BoltzTraP2 returned these densities and conductivities, with σ/τ in 10¹⁶ S/(m s):

| Fermi level into the band (eV) | Electrons per cm³ | xx | xy | xz | yy | yz | zz |
| --- | --- | --- | --- | --- | --- | --- | --- |
| −0.180 | 1.38×10¹⁶ | 0.0637 | −0.0010 | 0.0016 | 0.0441 | 0.0025 | 0.0489 |
| −0.160 | 2.99×10¹⁶ | 0.1380 | −0.0022 | 0.0035 | 0.0956 | 0.0054 | 0.1059 |
| −0.140 | 6.48×10¹⁶ | 0.2989 | −0.0048 | 0.0077 | 0.2070 | 0.0118 | 0.2294 |
| −0.120 | 1.40×10¹⁷ | 0.6468 | −0.0104 | 0.0166 | 0.4478 | 0.0255 | 0.4964 |
| −0.100 | 3.03×10¹⁷ | 1.3965 | −0.0224 | 0.0358 | 0.9668 | 0.0551 | 1.0717 |
| −0.080 | 6.51×10¹⁷ | 3.0020 | −0.0483 | 0.0770 | 2.0774 | 0.1186 | 2.3032 |
| −0.060 | 1.39×10¹⁸ | 6.3934 | −0.1030 | 0.1640 | 4.4211 | 0.2532 | 4.9023 |
| −0.040 | 2.91×10¹⁸ | 13.3656 | −0.2162 | 0.3429 | 9.2288 | 0.5320 | 10.2364 |
| −0.020 | 5.90×10¹⁸ | 27.0011 | −0.4396 | 0.6931 | 18.5915 | 1.0859 | 20.6308 |
| 0.000 | 1.14×10¹⁹ | 51.6060 | −0.8488 | 1.3255 | 35.3573 | 2.1212 | 39.2576 |
| +0.020 | 2.04×10¹⁹ | 91.5062 | −1.5244 | 2.3524 | 62.2037 | 3.9238 | 69.0984 |
| +0.040 | 3.38×10¹⁹ | 149.2890 | −2.5173 | 3.8411 | 100.3170 | 6.8785 | 111.5060 |
| +0.060 | 5.20×10¹⁹ | 225.2380 | −3.8260 | 5.7914 | 148.8570 | 11.4974 | 165.7790 |
| +0.080 | 7.52×10¹⁹ | 318.2470 | −5.4012 | 8.1308 | 205.2760 | 18.3401 | 229.7060 |

Between those rows, the 1.0×10¹⁷ electrons per cm³ of a net doping of 10¹⁷ have this σ/τ, in the same unit:

```
    0.4615    -0.0074     0.0118
   -0.0074     0.3196     0.0182
    0.0118     0.0182     0.3543
```

Dividing by ne²/mₑ = 0.2818, also in that unit, gives 1/m in 1/mₑ:

```
    1.638    -0.026     0.042
   -0.026     1.134     0.065
    0.042     0.065     1.257
```

Its principal masses are 0.61 along [1 0 0], 0.78 along (−0.08, 0.41, 0.91) and 0.91 along (0.08, 0.91, −0.40). The conductivity mass of grains side by side is their harmonic mean, 0.745 mₑ. The Fermi level lies 0.129 eV from the edge, inside the gap, where one parabolic band of free electrons would hold 1.72×10¹⁷ per cm³. The density-of-states mass is therefore (1.00×10¹⁷/1.72×10¹⁷)^(2/3) = 0.696 mₑ.

With four different tenths of the k-points left out of the fit, though never the two at the edges, the conductivity mass is 0.7399, 0.7444, 0.7478 and 0.7471. Its largest change, 0.0047 mₑ, is taken as the error from the sampling. BoltzTraP2's four fits and sums, for both carriers, took 27 s on 4 CPUs (AMD EPYC).

Hotter carriers reach further from the edge, where a band is no longer a parabola and other valleys begin:

| Carriers | T (K) | Lightest | Middle | Heaviest | Conductivity mass | Density-of-states mass |
| --- | --- | --- | --- | --- | --- | --- |
| holes | 300 | 12.7 | over 30 | over 30 | 24.9 | 12.8 |
| holes | 600 | 27.2 | over 30 | over 30 | over 30 | 12.6 |
| holes | 900 | over 30 | over 30 | over 30 | over 30 | 12.0 |
| electrons | 300 | 0.609 | 0.780 | 0.906 | 0.745 | 0.696 |
| electrons | 600 | 0.731 | 1.07 | 1.35 | 0.986 | 0.803 |
| electrons | 900 | 0.959 | 1.68 | 2.34 | 1.45 | 0.968 |

#### The undoped crystal

A band holds carriers as N = 2(m kT/2πħ²)^(3/2) levels at its edge would, with m the density-of-states mass above. Heat then excites nᵢ = √(N_c N_v) exp(−E_g/2kT) of each kind. The gap is 5.177 + 2.803 = 7.980 eV, with the correction from the dielectric-dependent hybrid of r²SCAN, and is kept at its value for atoms at rest. Hybrids differ in how much exact exchange they mix in, and so in the gap. In the calculation of this polymorph's optics, HSE06 widens it by 5.552 − 4.778 = 0.774 eV. That would multiply nᵢ at 300 K by exp((2.803 − 0.774) eV/2kT), which is about 1.1×10¹⁷, and shows how uncertain nᵢ is.

| T (K) | N_c (per cm³) | N_v (per cm³) | E_g/2kT | nᵢ (per cm³) | Fermi level above the valence top (eV) |
| --- | --- | --- | --- | --- | --- |
| 300 | 1.46×10¹⁹ | 1.16×10²¹ | 154.35 | 1.21×10⁻⁴⁷ | 4.047 |
| 600 | 5.11×10¹⁹ | 3.17×10²¹ | 77.17 | 1.23×10⁻¹³ | 4.097 |
| 900 | 1.24×10²⁰ | 5.42×10²¹ | 51.45 | 0.0372 | 4.137 |

#### The Hall effect

With one kind of carrier alone, a Hall measurement gives n/r in place of the carriers' density n. With one time between collisions, the factor r is 1 for a single parabolic band, and departs from it where bands are warped or where light and heavy carriers conduct together. The sums were taken on a mesh of 55×45×35. For each carrier, S is the sum of v²(−∂f/∂E) along an axis, in 1/mₑ, and A is that of the slopes times the band's curvature in the plane of two axes, in 1/mₑ². For a field along axis 3, r₃ = A₁₂/(S₁S₂), and likewise for the others. None is given where the carriers would have to move along an axis with a mass over 3, since they would hop. A time that changes with energy would raise r. The fit and these sums took 21 s on 16 CPUs (Intel Xeon @ 2.80GHz).

For electrons, axes 1, 2 and 3 lie along [−1 0 0], (−0.08, 0.41, 0.91) and (0.08, 0.91, −0.40).

| T (K) | Per cm³ | S₁ | S₂ | S₃ | A₂₃ | A₁₃ | A₁₂ | r₁ | r₂ | r₃ |
| --- | --- | --- | --- | --- | --- | --- | --- | --- | --- | --- |
| 300 | 10¹⁷ | 1.643 | 1.283 | 1.103 | 1.442 | 1.830 | 2.120 | 1.02 | 1.01 | 1.01 |
| 300 | 10¹⁹ | 1.621 | 1.258 | 1.076 | 1.382 | 1.762 | 2.050 | 1.02 | 1.01 | 1.01 |
| 300 | 10²⁰ | 1.468 | 1.082 | 0.8637 | 0.9934 | 1.294 | 1.595 | 1.06 | 1.02 | 1.00 |
| 600 | 10¹⁷ | 1.366 | 0.9346 | 0.7419 | 0.8749 | 1.141 | 1.370 | 1.26 | 1.13 | 1.07 |
| 600 | 10¹⁹ | 1.351 | 0.9156 | 0.7222 | 0.8442 | 1.104 | 1.330 | 1.28 | 1.13 | 1.07 |
| 600 | 10²⁰ | 1.231 | 0.7613 | 0.5655 | 0.6163 | 0.8228 | 1.016 | 1.43 | 1.18 | 1.08 |
| 900 | 10¹⁷ | 1.040 | 0.5962 | 0.4290 | 0.4701 | 0.6272 | 0.7570 | 1.84 | 1.41 | 1.22 |
| 900 | 10¹⁹ | 1.031 | 0.5863 | 0.4195 | 0.4574 | 0.6112 | 0.7384 | 1.86 | 1.42 | 1.22 |
| 900 | 10²⁰ | 0.9580 | 0.5073 | 0.3455 | 0.3604 | 0.4886 | 0.5931 | 2.06 | 1.48 | 1.22 |

### Ordering F1-149

#### The bands

The cell, in Å, is the one relaxed in r²SCAN+rVV10, with 60 atoms. Tensors below are in its Cartesian frame, directions in square brackets are the nearest short multiples of its vectors, within 8°, and k-points are fractions of its reciprocal vectors.

```
   10.5748     0.0057    -0.0067
    5.1344    11.8622     0.0100
    0.3822     4.7150    14.2262
```

The density was found in r²SCAN without spin–orbit coupling, in VASP, with plane waves to 500 eV on a 3×3×2 mesh. rVV10, which serves the forces, is left out.

VASP printed these iterations, with the energy, its change and the residuals:

```
       N       E                     dE             d eps       ncg     rms          rms(c)
DAV:   1    -0.757093464842E+03   -0.75709E+03   -0.12265E+01  7185   0.871E+00    0.641E+01
DAV:   2    -0.757019739430E+03    0.73725E-01   -0.11921E+00  9570   0.333E+00    0.119E+01
DAV:   3    -0.757069233420E+03   -0.49494E-01   -0.50876E-01 11505   0.101E+00    0.234E+01
DAV:   4    -0.757067005070E+03    0.22283E-02   -0.11736E-01  9300   0.496E-01    0.989E+00
DAV:   5    -0.757077269765E+03   -0.10265E-01   -0.47738E-02  9750   0.476E-01    0.224E+01
DAV:   6    -0.757065638797E+03    0.11631E-01   -0.21600E-02  9150   0.266E-01    0.110E+01
DAV:   7    -0.757065196001E+03    0.44280E-03   -0.10948E-02  7305   0.126E-01    0.538E+00
DAV:   8    -0.757064876594E+03    0.31941E-03   -0.39563E-03  7605   0.107E-01    0.180E+00
DAV:   9    -0.757064972566E+03   -0.95972E-04   -0.94448E-04  5790   0.808E-02    0.188E+00
DAV:  10    -0.757064907723E+03    0.64842E-04   -0.12331E-03  6045   0.738E-02    0.189E-01
DAV:  11    -0.757064933701E+03   -0.25978E-04   -0.22536E-04  4965   0.666E-02    0.703E-02
DAV:  12    -0.757064938181E+03   -0.44796E-05   -0.66434E-05  4275   0.364E-02
   1 F= -.75706494E+03 E0= -.75706494E+03  d E =-.173262E-17
```

Transport needs the bands' slopes within a few kT of each edge, which a uniform mesh smooths over where a valley is narrow. So the levels were found on a 4×4×4 mesh, and its spacing was then halved, up to three times, wherever a band bends sharply near an edge. That gave 43 distinct k-points, 36 of them on the uniform mesh. 75 valence and 3 conduction bands come within 1.2 eV of the edges, and BoltzTraP2 fitted each by a Fourier series that reaches 105 Å in real space. The density, the levels and the fit took 4881 s on 60 CPUs (AMD EPYC).

These are the levels in eV that VASP returned at those k-points, beginning with the nearest to either edge. V1 is the highest valence level and C1 the lowest conduction level.

| k | V3 | V2 | V1 | C1 | C2 | C3 |
| --- | --- | --- | --- | --- | --- | --- |
| (0.5, 0, 0) | −0.4041 | −0.3947 | −0.3185 | 4.5730 | 5.2339 | 5.3002 |
| (0, 0, 0) | −0.4118 | −0.4013 | −0.3535 | 4.3250 | 5.0938 | 5.1256 |
| (0.5, 0.25, 0.25) | −0.4056 | −0.3893 | −0.3200 | 4.5905 | 5.2078 | 5.2924 |
| (0.5, 0.5, 0.5) | −0.3981 | −0.3920 | −0.3211 | 4.6114 | 5.1702 | 5.2942 |
| (0, 0.5, 0) | −0.4135 | −0.3822 | −0.3247 | 4.4225 | 5.0133 | 5.1240 |
| (0.5, 0.25, 0) | −0.4051 | −0.3874 | −0.3249 | 4.5703 | 5.2446 | 5.3043 |
| (0.5, 0, 0.25) | −0.4045 | −0.3925 | −0.3256 | 4.5877 | 5.2160 | 5.2869 |
| (0.5, 0.5, 0.25) | −0.4003 | −0.3915 | −0.3256 | 4.5910 | 5.2097 | 5.2964 |
| (0, 0.5, 0.25) | −0.4140 | −0.3926 | −0.3260 | 4.4315 | 5.0122 | 5.1013 |
| (0.5, 0.25, 0.5) | −0.4018 | −0.3917 | −0.3271 | 4.6074 | 5.1804 | 5.2879 |
| (0.5, 0.5, 0) | −0.4054 | −0.3893 | −0.3280 | 4.5725 | 5.2427 | 5.3050 |
| (0, 0.5, 0.5) | −0.4191 | −0.3981 | −0.3286 | 4.4408 | 5.0108 | 5.0807 |
| (0, 0, 0.125) | −0.4112 | −0.4014 | −0.3523 | 4.3353 | 5.0693 | 5.1274 |
| (0.5, 0.25, −0.25) | −0.4038 | −0.3893 | −0.3299 | 4.5860 | 5.2194 | 5.2936 |
| (0.25, −0.25, 0) | −0.4160 | −0.3899 | −0.3301 | 4.4926 | 5.1158 | 5.2065 |
| (0.5, 0, 0.5) | −0.4025 | −0.3964 | −0.3301 | 4.6038 | 5.1899 | 5.2804 |
| (0.25, 0.5, −0.25) | −0.4141 | −0.3912 | −0.3303 | 4.5133 | 5.0987 | 5.1872 |
| (0.25, 0.5, 0.5) | −0.4252 | −0.3961 | −0.3307 | 4.5218 | 5.0849 | 5.1807 |
| (0.25, −0.25, −0.25) | −0.4186 | −0.3955 | −0.3307 | 4.5007 | 5.1121 | 5.1888 |
| (0, 0.125, 0) | −0.4107 | −0.4005 | −0.3467 | 4.3394 | 5.0794 | 5.1238 |
| (0.25, 0.5, 0.25) | −0.4175 | −0.3959 | −0.3341 | 4.4992 | 5.1143 | 5.1959 |
| (0.25, −0.25, 0.5) | −0.4295 | −0.3997 | −0.3342 | 4.5179 | 5.0943 | 5.1737 |
| (0.25, −0.25, 0.25) | −0.4234 | −0.3935 | −0.3344 | 4.5091 | 5.1029 | 5.1865 |
| (0.25, 0.5, 0) | −0.4139 | −0.3856 | −0.3349 | 4.4917 | 5.1228 | 5.2079 |
| (0, 0.25, −0.25) | −0.4140 | −0.3948 | −0.3350 | 4.4094 | 5.0004 | 5.1086 |
| (0, 0.25, 0) | −0.4122 | −0.3949 | −0.3351 | 4.3742 | 5.0479 | 5.1228 |
| (0, 0.125, 0.125) | −0.4088 | −0.4015 | −0.3487 | 4.3425 | 5.0691 | 5.1282 |
| (0.25, 0, 0.25) | −0.4199 | −0.4018 | −0.3361 | 4.4782 | 5.0956 | 5.2010 |
| (0.25, 0, 0) | −0.4212 | −0.4011 | −0.3368 | 4.4449 | 5.1571 | 5.2064 |
| (0.25, 0.25, 0.5) | −0.4228 | −0.4013 | −0.3378 | 4.5028 | 5.0546 | 5.2055 |
| (0, 0.25, 0.5) | −0.4084 | −0.4045 | −0.3380 | 4.4213 | 4.9799 | 5.1058 |
| (0.25, 0.25, 0.25) | −0.4205 | −0.3996 | −0.3387 | 4.4667 | 5.1139 | 5.2090 |
| (0, 0.25, 0.25) | −0.4083 | −0.4017 | −0.3389 | 4.3841 | 5.0337 | 5.1155 |
| (0.25, 0.25, −0.25) | −0.4152 | −0.3979 | −0.3417 | 4.4772 | 5.1035 | 5.2025 |
| (0.25, 0, 0.5) | −0.4221 | −0.4059 | −0.3426 | 4.4990 | 5.0618 | 5.2003 |
| (0.25, 0, −0.25) | −0.4290 | −0.4026 | −0.3432 | 4.4633 | 5.1228 | 5.2043 |
| (0.25, 0.25, 0) | −0.4134 | −0.3961 | −0.3432 | 4.4443 | 5.1628 | 5.2094 |
| (0.125, 0, 0) | −0.4153 | −0.4021 | −0.3483 | 4.3594 | 5.1114 | 5.1480 |
| (0.125, 0.125, 0.125) | −0.4093 | −0.4016 | −0.3494 | 4.3662 | 5.0937 | 5.1523 |
| (0, 0, 0.5) | −0.4093 | −0.4066 | −0.3503 | 4.4033 | 4.9503 | 5.1299 |
| (0.125, 0, −0.125) | −0.4158 | −0.4028 | −0.3504 | 4.3653 | 5.0963 | 5.1513 |
| (0.125, 0.125, 0) | −0.4111 | −0.4007 | −0.3505 | 4.3591 | 5.1131 | 5.1491 |
| (0, 0, 0.25) | −0.4106 | −0.4023 | −0.3506 | 4.3616 | 5.0176 | 5.1289 |

BoltzTraP2 returned −0.3185 eV for the valence band's top and 4.3250 eV for the conduction band's bottom. Their difference is a gap of 4.644 eV, against 4.624 eV in the run that relaxed the cell, which had rVV10 and other settings. A semilocal gap is too narrow, and a hybrid functional widens it by mixing in exact exchange. In separate runs in our DFT code, the dielectric-dependent hybrid of r²SCAN made this state's gap 2.838 eV wider than r²SCAN did, so for transport the two sides were moved that much further apart. That matters only for carriers that heat excites across it, and leaves the masses as they are.

A series can swing between its points, so 40 further k-points beside the edges were calculated and kept out of the fit:

| k | V1 calculated | V1 fitted | C1 calculated | C1 fitted |
| --- | --- | --- | --- | --- |
| (0.007, −0.018, −0.011) | −0.3533 | −0.3533 | 4.3255 | 4.3255 |
| (−0.039, −0.013, 0.028) | −0.3533 | −0.3532 | 4.3286 | 4.3286 |
| (−0.024, 0.048, −0.071) | −0.3501 | −0.3502 | 4.3349 | 4.3350 |
| (−0.102, 0.088, 0.057) | −0.3449 | −0.3448 | 4.3615 | 4.3616 |
| (0.007, −0.018, 0.239) | −0.3499 | −0.3500 | 4.3612 | 4.3613 |
| (−0.039, −0.013, 0.278) | −0.3510 | −0.3509 | 4.3706 | 4.3707 |
| (−0.024, 0.048, 0.179) | −0.3519 | −0.3518 | 4.3451 | 4.3452 |
| (−0.102, 0.088, 0.307) | −0.3476 | −0.3477 | 4.3947 | 4.3951 |
| (0.007, −0.018, 0.489) | −0.3501 | −0.3501 | 4.4036 | 4.4035 |
| (−0.039, −0.013, −0.472) | −0.3500 | −0.3499 | 4.4055 | 4.4053 |
| (−0.024, 0.048, 0.429) | −0.3500 | −0.3497 | 4.3989 | 4.3987 |
| (−0.102, 0.088, −0.443) | −0.3450 | −0.3450 | 4.4280 | 4.4271 |
| (0.007, 0.232, −0.011) | −0.3369 | −0.3369 | 4.3685 | 4.3686 |
| (−0.039, 0.237, 0.028) | −0.3347 | −0.3345 | 4.3774 | 4.3773 |
| (−0.024, 0.298, −0.071) | −0.3304 | −0.3303 | 4.3995 | 4.3995 |
| (−0.102, 0.338, 0.057) | −0.3278 | −0.3280 | 4.4264 | 4.4262 |
| (0.007, 0.232, 0.239) | −0.3407 | −0.3407 | 4.3780 | 4.3780 |
| (−0.039, 0.237, 0.278) | −0.3387 | −0.3387 | 4.3923 | 4.3924 |
| (−0.024, 0.298, 0.179) | −0.3330 | −0.3330 | 4.3928 | 4.3927 |
| (−0.102, 0.338, 0.307) | −0.3308 | −0.3308 | 4.4374 | 4.4375 |
| (0.007, 0.482, −0.011) | −0.3247 | −0.3248 | 4.4223 | 4.4223 |
| (−0.039, 0.487, 0.028) | −0.3250 | −0.3251 | 4.4251 | 4.4250 |
| (−0.024, −0.452, −0.071) | −0.3256 | −0.3259 | 4.4191 | 4.4190 |
| (−0.102, −0.412, 0.057) | −0.3300 | −0.3308 | 4.4254 | 4.4255 |
| (−0.493, −0.018, −0.011) | −0.3186 | −0.3186 | 4.5728 | 4.5728 |
| (0.461, −0.013, 0.028) | −0.3192 | −0.3192 | 4.5700 | 4.5699 |
| (0.476, 0.048, −0.071) | −0.3211 | −0.3212 | 4.5707 | 4.5707 |
| (0.398, 0.088, 0.057) | −0.3235 | −0.3242 | 4.5415 | 4.5417 |
| (−0.493, 0.232, −0.011) | −0.3246 | −0.3245 | 4.5712 | 4.5712 |
| (0.461, 0.237, 0.028) | −0.3248 | −0.3252 | 4.5620 | 4.5622 |
| (0.476, 0.298, −0.071) | −0.3285 | −0.3285 | 4.5673 | 4.5673 |
| (0.398, 0.338, 0.057) | −0.3309 | −0.3309 | 4.5414 | 4.5414 |
| (−0.493, 0.232, 0.239) | −0.3198 | −0.3199 | 4.5898 | 4.5898 |
| (0.461, 0.237, 0.278) | −0.3212 | −0.3213 | 4.5868 | 4.5868 |
| (0.476, 0.298, 0.179) | −0.3217 | −0.3222 | 4.5781 | 4.5783 |
| (0.398, 0.338, 0.307) | −0.3254 | −0.3258 | 4.5687 | 4.5687 |
| (−0.493, 0.482, 0.489) | −0.3211 | −0.3211 | 4.6113 | 4.6113 |
| (0.461, 0.487, −0.472) | −0.3217 | −0.3217 | 4.6083 | 4.6082 |
| (0.476, −0.452, 0.429) | −0.3231 | −0.3231 | 4.6077 | 4.6076 |
| (0.398, −0.412, −0.443) | −0.3242 | −0.3240 | 4.5946 | 4.5942 |

Over all the bands, weighted by how near each level is to its edge, the root mean square miss is 1.8 meV. The series doesn't overshoot the calculated edges.

#### Valleys and band edges

A valley is a minimum of a band's distance from the gap. Minima with a barrier of under 15 meV between them count as one valley, which is placed at a point of symmetry if it holds one, and its depth is that of its lowest point. These lie within 0.3 eV of their edge. Copies are those that symmetry makes, less any that are joined in that way, and more copies or bands hold more carriers at the same energy.

| Carriers | k | Depth (eV) | Copies | Bands |
| --- | --- | --- | --- | --- |
| holes | (0.5, 0, 0) | 0.000 | 1 | 1 |
| holes | (0, 0.5, 0) | 0.064 | 1 | 1 |
| holes | (0.5, 0.5, 0.5) | 0.080 | 1 | 1 |
| holes | (0.5, 0.5, 0) | 0.096 | 1 | 2 |
| holes | (0.5, 0.5, 0) | 0.122 | 1 | 2 |
| holes | (0.5, 0.5, 0) | 0.156 | 1 | 1 |
| holes | (0.5, 0, 0) | 0.173 | 1 | 2 |
| holes | (0.5, 0, 0.5) | 0.196 | 1 | 2 |
| holes | (0.5, 0, 0) | 0.221 | 1 | 7 |
| holes | (0.5, 0.5, 0.5) | 0.287 | 1 | 2 |
| electrons | (0, 0, 0) | 0.000 | 1 | 1 |

The highest valence band is 0.03 eV wide among the calculated points, and the lowest conduction band 0.29 eV.

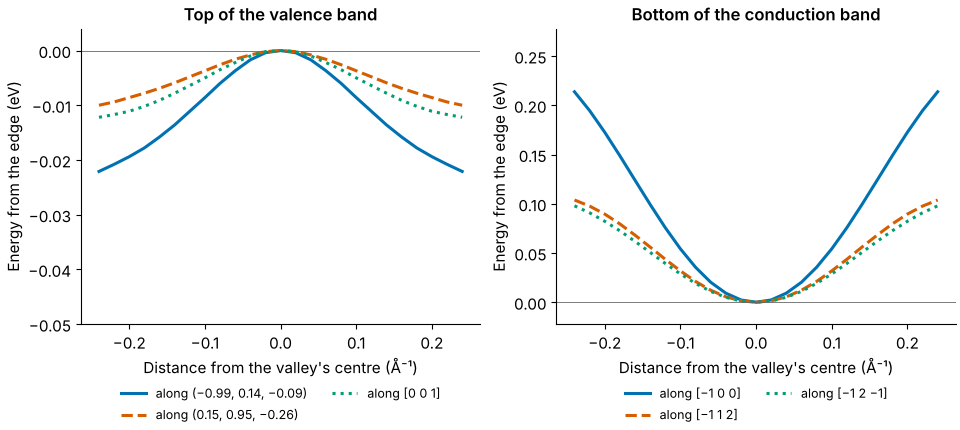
The interpolated bands of ordering F1-149 of Rb3SrCaCdCl9 (F1) near each edge, in r²SCAN, along the three principal axes of that side's conductivity. Thick lines are the band at the edge, and thin ones any of the next three that come into view. The two panels have their own scales.

The band at the holes' edge, in eV from that edge, through k = (0.5, 0, 0):

| Distance (Å⁻¹) | Along (−0.99, 0.14, −0.09) | Along (0.15, 0.95, −0.26) | Along [0 0 1] |
| --- | --- | --- | --- |
| −0.24 | −0.0221 | −0.0100 | −0.0122 |
| −0.22 | −0.0208 | −0.0094 | −0.0117 |
| −0.20 | −0.0194 | −0.0086 | −0.0111 |
| −0.18 | −0.0178 | −0.0078 | −0.0102 |
| −0.16 | −0.0158 | −0.0069 | −0.0091 |
| −0.14 | −0.0136 | −0.0059 | −0.0078 |
| −0.12 | −0.0111 | −0.0048 | −0.0064 |
| −0.10 | −0.0086 | −0.0037 | −0.0050 |
| −0.08 | −0.0060 | −0.0026 | −0.0035 |
| −0.06 | −0.0037 | −0.0016 | −0.0022 |
| −0.04 | −0.0017 | −0.0008 | −0.0010 |
| −0.02 | −0.0004 | −0.0002 | −0.0002 |
| 0.00 | 0.0000 | 0.0000 | 0.0000 |
| 0.02 | −0.0004 | −0.0002 | −0.0002 |
| 0.04 | −0.0017 | −0.0008 | −0.0010 |
| 0.06 | −0.0037 | −0.0016 | −0.0022 |
| 0.08 | −0.0060 | −0.0026 | −0.0035 |
| 0.10 | −0.0086 | −0.0037 | −0.0050 |
| 0.12 | −0.0111 | −0.0048 | −0.0064 |
| 0.14 | −0.0136 | −0.0059 | −0.0078 |
| 0.16 | −0.0158 | −0.0069 | −0.0091 |
| 0.18 | −0.0178 | −0.0078 | −0.0102 |
| 0.20 | −0.0194 | −0.0086 | −0.0111 |
| 0.22 | −0.0208 | −0.0094 | −0.0117 |
| 0.24 | −0.0221 | −0.0100 | −0.0122 |

Its rise is its mean move away from the gap at ±0.04 Å⁻¹, and a parabola has m/mₑ = 3.81 eV Å² × k² over that rise. These masses are the fitted series' at this one point, and the next section's average over all the warm carriers. A rise that is smaller than the fit's miss of 1.8 meV gives only a rough one.

| Along | Rise (meV) | Mass (mₑ) |
| --- | --- | --- |
| (−0.99, 0.14, −0.09) | 1.70 | 3.6 |
| (0.15, 0.95, −0.26) | 0.80 | 7.6 |
| [0 0 1] | 1.00 | 6.1 |

The band at the electrons' edge, in eV from that edge, through k = (0, 0, 0):

| Distance (Å⁻¹) | Along [−1 0 0] | Along [−1 1 2] | Along [−1 2 −1] |
| --- | --- | --- | --- |
| −0.24 | 0.2137 | 0.1038 | 0.0979 |
| −0.22 | 0.1946 | 0.0976 | 0.0908 |
| −0.20 | 0.1726 | 0.0895 | 0.0822 |
| −0.18 | 0.1487 | 0.0795 | 0.0725 |
| −0.16 | 0.1239 | 0.0681 | 0.0618 |
| −0.14 | 0.0993 | 0.0560 | 0.0506 |
| −0.12 | 0.0757 | 0.0436 | 0.0394 |
| −0.10 | 0.0542 | 0.0318 | 0.0287 |
| −0.08 | 0.0355 | 0.0211 | 0.0191 |
| −0.06 | 0.0203 | 0.0122 | 0.0110 |
| −0.04 | 0.0092 | 0.0055 | 0.0050 |
| −0.02 | 0.0023 | 0.0014 | 0.0012 |
| 0.00 | 0.0000 | 0.0000 | 0.0000 |
| 0.02 | 0.0023 | 0.0014 | 0.0012 |
| 0.04 | 0.0092 | 0.0055 | 0.0050 |
| 0.06 | 0.0203 | 0.0122 | 0.0110 |
| 0.08 | 0.0355 | 0.0211 | 0.0191 |
| 0.10 | 0.0542 | 0.0318 | 0.0287 |
| 0.12 | 0.0757 | 0.0436 | 0.0394 |
| 0.14 | 0.0993 | 0.0560 | 0.0506 |
| 0.16 | 0.1239 | 0.0681 | 0.0618 |
| 0.18 | 0.1487 | 0.0795 | 0.0725 |
| 0.20 | 0.1726 | 0.0895 | 0.0822 |
| 0.22 | 0.1946 | 0.0976 | 0.0908 |
| 0.24 | 0.2137 | 0.1038 | 0.0979 |

Its rises and masses are found in the same way.

| Along | Rise (meV) | Mass (mₑ) |
| --- | --- | --- |
| [−1 0 0] | 9.20 | 0.66 |
| [−1 1 2] | 5.50 | 1.1 |
| [−1 2 −1] | 5.00 | 1.2 |

#### Effective masses

The mass that counts for conduction averages over every valley and band that the carriers occupy. With one time τ between collisions, σ = ne²τ/m, so the calculated σ/τ and n give the tensor 1/m without any knowledge of τ.

For holes at 300 K, BoltzTraP2 returned these densities and conductivities, with σ/τ in 10¹⁶ S/(m s):

| Fermi level into the band (eV) | Holes per cm³ | xx | xy | xz | yy | yz | zz |
| --- | --- | --- | --- | --- | --- | --- | --- |
| −0.290 | 1.03×10¹⁶ | 0.0007 | 0.0000 | 0.0000 | 0.0005 | −0.0001 | 0.0002 |
| −0.270 | 2.23×10¹⁶ | 0.0015 | −0.0001 | 0.0001 | 0.0010 | −0.0002 | 0.0005 |
| −0.250 | 4.83×10¹⁶ | 0.0033 | −0.0001 | 0.0001 | 0.0022 | −0.0004 | 0.0011 |
| −0.230 | 1.05×10¹⁷ | 0.0071 | −0.0003 | 0.0003 | 0.0048 | −0.0008 | 0.0024 |
| −0.210 | 2.27×10¹⁷ | 0.0154 | −0.0005 | 0.0007 | 0.0105 | −0.0017 | 0.0052 |
| −0.190 | 4.92×10¹⁷ | 0.0333 | −0.0012 | 0.0015 | 0.0227 | −0.0037 | 0.0112 |
| −0.170 | 1.07×10¹⁸ | 0.0721 | −0.0026 | 0.0032 | 0.0492 | −0.0079 | 0.0243 |
| −0.150 | 2.31×10¹⁸ | 0.1561 | −0.0055 | 0.0069 | 0.1066 | −0.0172 | 0.0525 |
| −0.130 | 5.00×10¹⁸ | 0.3371 | −0.0119 | 0.0148 | 0.2303 | −0.0371 | 0.1134 |
| −0.110 | 1.08×10¹⁹ | 0.7253 | −0.0256 | 0.0319 | 0.4957 | −0.0795 | 0.2440 |
| −0.090 | 2.32×10¹⁹ | 1.5470 | −0.0543 | 0.0681 | 1.0587 | −0.1685 | 0.5204 |
| −0.070 | 4.94×10¹⁹ | 3.2404 | −0.1125 | 0.1428 | 2.2232 | −0.3482 | 1.0906 |

Between those rows, the 1.0×10¹⁷ holes per cm³ of a net doping of 10¹⁷ have this σ/τ, in the same unit:

```
    0.006764    -0.000240     0.000297
   -0.000240     0.004621    -0.000746
    0.000297    -0.000746     0.002276
```

Dividing by ne²/mₑ = 0.2818, also in that unit, gives 1/m in 1/mₑ:

```
    0.02400    -0.00085     0.00106
   -0.00085     0.01640    -0.00265
    0.00106    -0.00265     0.00808
```

Its principal masses are over 30 along (0.99, −0.14, 0.09), over 30 along (0.16, 0.95, −0.26) and over 30 along [0 0 1]. The conductivity mass of grains side by side is their harmonic mean, 61.9 mₑ, which says only that the band is flat and its carriers are localised. The Fermi level lies 0.231 eV from the edge, inside the gap, where one parabolic band of free electrons would hold 3.28×10¹⁵ per cm³. The density-of-states mass is therefore (1.00×10¹⁷/3.28×10¹⁵)^(2/3) = 9.76 mₑ.

With four different tenths of the k-points left out of the fit, though never the two at the edges, the conductivity mass is 62.34, 62.47, 62.48 and 62.19. Its largest change, 0.60 mₑ, is taken as the error from the sampling.

For electrons at 300 K, BoltzTraP2 returned these densities and conductivities, with σ/τ in 10¹⁶ S/(m s):

| Fermi level into the band (eV) | Electrons per cm³ | xx | xy | xz | yy | yz | zz |
| --- | --- | --- | --- | --- | --- | --- | --- |
| −0.200 | 1.41×10¹⁶ | 0.0500 | −0.0001 | 0.0009 | 0.0178 | 0.0013 | 0.0182 |
| −0.180 | 3.05×10¹⁶ | 0.1083 | −0.0003 | 0.0019 | 0.0385 | 0.0029 | 0.0395 |
| −0.160 | 6.60×10¹⁶ | 0.2348 | −0.0006 | 0.0041 | 0.0835 | 0.0062 | 0.0855 |
| −0.140 | 1.43×10¹⁷ | 0.5085 | −0.0013 | 0.0088 | 0.1808 | 0.0134 | 0.1851 |
| −0.120 | 3.09×10¹⁷ | 1.1004 | −0.0028 | 0.0190 | 0.3911 | 0.0290 | 0.4002 |
| −0.100 | 6.69×10¹⁷ | 2.3766 | −0.0060 | 0.0410 | 0.8436 | 0.0626 | 0.8631 |
| −0.080 | 1.44×10¹⁸ | 5.1118 | −0.0127 | 0.0880 | 1.8100 | 0.1346 | 1.8506 |
| −0.060 | 3.07×10¹⁸ | 10.9006 | −0.0267 | 0.1861 | 3.8391 | 0.2868 | 3.9197 |
| −0.040 | 6.47×10¹⁸ | 22.8485 | −0.0540 | 0.3838 | 7.9586 | 0.6005 | 8.1013 |
| −0.020 | 1.32×10¹⁹ | 46.3952 | −0.1022 | 0.7545 | 15.8095 | 1.2160 | 15.9967 |
| 0.000 | 2.58×10¹⁹ | 89.4803 | −0.1721 | 1.3708 | 29.2733 | 2.3308 | 29.2865 |
| +0.020 | 4.74×10¹⁹ | 160.9070 | −0.2393 | 2.2279 | 49.1203 | 4.1351 | 48.1943 |
| +0.040 | 8.10×10¹⁹ | 267.3290 | −0.2415 | 3.1678 | 73.3235 | 6.6851 | 69.8398 |

Between those rows, the 1.0×10¹⁷ electrons per cm³ of a net doping of 10¹⁷ have this σ/τ, in the same unit:

```
    0.3556    -0.0009     0.0062
   -0.0009     0.1265     0.0094
    0.0062     0.0094     0.1295
```

Dividing by ne²/mₑ = 0.2818, also in that unit, gives 1/m in 1/mₑ:

```
    1.262    -0.003     0.022
   -0.003     0.449     0.033
    0.022     0.033     0.459
```

Its principal masses are 0.79 along [1 0 0], 2.1 along [−1 1 2] and 2.4 along [−1 2 −1]. The conductivity mass of grains side by side is their harmonic mean, 1.38 mₑ. The Fermi level lies 0.149 eV from the edge, inside the gap, where one parabolic band of free electrons would hold 7.79×10¹⁶ per cm³. The density-of-states mass is therefore (1.00×10¹⁷/7.79×10¹⁶)^(2/3) = 1.18 mₑ.

With four different tenths of the k-points left out of the fit, though never the two at the edges, the conductivity mass is 1.381, 1.387, 1.379 and 1.379. Its largest change, 0.0048 mₑ, is taken as the error from the sampling. BoltzTraP2's four fits and sums, for both carriers, took 17 s on 4 CPUs (Intel Xeon @ 2.80GHz).

Hotter carriers reach further from the edge, where a band is no longer a parabola and other valleys begin:

| Carriers | T (K) | Lightest | Middle | Heaviest | Conductivity mass | Density-of-states mass |
| --- | --- | --- | --- | --- | --- | --- |
| holes | 300 | over 30 | over 30 | over 30 | over 30 | 9.76 |
| holes | 600 | over 30 | over 30 | over 30 | over 30 | 8.67 |
| holes | 900 | over 30 | over 30 | over 30 | over 30 | 8.67 |
| electrons | 300 | 0.792 | 2.05 | 2.38 | 1.38 | 1.18 |
| electrons | 600 | 1.02 | 4.24 | 5.22 | 2.13 | 1.33 |
| electrons | 900 | 1.32 | 6.93 | 8.86 | 2.95 | 1.33 |

#### The undoped crystal

A band holds carriers as N = 2(m kT/2πħ²)^(3/2) levels at its edge would, with m the density-of-states mass above. Heat then excites nᵢ = √(N_c N_v) exp(−E_g/2kT) of each kind. The gap is 4.644 + 2.838 = 7.482 eV, with the correction from the dielectric-dependent hybrid of r²SCAN, and is kept at its value for atoms at rest. Hybrids differ in how much exact exchange they mix in, and so in the gap. In the calculation of this polymorph's optics, HSE06 widens it by 5.552 − 4.778 = 0.774 eV. That would multiply nᵢ at 300 K by exp((2.838 − 0.774) eV/2kT), which is about 2.2×10¹⁷, and shows how uncertain nᵢ is.

| T (K) | N_c (per cm³) | N_v (per cm³) | E_g/2kT | nᵢ (per cm³) | Fermi level above the valence top (eV) |
| --- | --- | --- | --- | --- | --- |
| 300 | 3.22×10¹⁹ | 7.65×10²⁰ | 144.70 | 2.26×10⁻⁴³ | 3.782 |
| 600 | 1.09×10²⁰ | 1.81×10²¹ | 72.35 | 1.69×10⁻¹¹ | 3.813 |
| 900 | 2.00×10²⁰ | 3.33×10²¹ | 48.23 | 0.920 | 3.850 |

#### The Hall effect

With one kind of carrier alone, a Hall measurement gives n/r in place of the carriers' density n. With one time between collisions, the factor r is 1 for a single parabolic band, and departs from it where bands are warped or where light and heavy carriers conduct together. The sums were taken on a mesh of 55×45×33. For each carrier, S is the sum of v²(−∂f/∂E) along an axis, in 1/mₑ, and A is that of the slopes times the band's curvature in the plane of two axes, in 1/mₑ². For a field along axis 3, r₃ = A₁₂/(S₁S₂), and likewise for the others. None is given where the carriers would have to move along an axis with a mass over 3, since they would hop. A time that changes with energy would raise r. The fit and these sums took 17 s on 16 CPUs (Intel Xeon).

For electrons, axes 1, 2 and 3 lie along [−1 0 0], [−1 1 2] and [−1 2 −1].

| T (K) | Per cm³ | S₁ | S₂ | S₃ | A₂₃ | A₁₃ | A₁₂ | r₁ | r₂ | r₃ |
| --- | --- | --- | --- | --- | --- | --- | --- | --- | --- | --- |
| 300 | 10¹⁷ | 1.263 | 0.4875 | 0.4201 | 0.2709 | 0.5675 | 0.6514 | 1.32 | 1.07 | 1.06 |
| 300 | 10¹⁹ | 1.250 | 0.4660 | 0.4002 | 0.2515 | 0.5364 | 0.6172 | 1.35 | 1.07 | 1.06 |
| 300 | 10²⁰ | 1.154 | 0.3154 | 0.2621 | 0.1338 | 0.3310 | 0.3883 | 1.62 | 1.09 | 1.07 |
| 600 | 10¹⁷ | 0.9783 | 0.2349 | 0.1928 | 0.1034 | 0.2428 | 0.2811 | 2.29 | 1.29 | 1.22 |
| 600 | 10¹⁹ | 0.9707 | 0.2282 | 0.1868 | 0.09904 | 0.2342 | 0.2713 | 2.33 | 1.29 | 1.23 |
| 600 | 10²⁰ | 0.9042 | 0.1770 | 0.1410 | 0.06770 | 0.1701 | 0.1975 | 2.72 | 1.34 | 1.23 |
| 900 | 10¹⁷ | 0.7583 | 0.1438 | 0.1136 | 0.05567 | 0.1363 | 0.1560 | 3.41 | 1.58 | 1.43 |
| 900 | 10¹⁹ | 0.7523 | 0.1408 | 0.1109 | 0.05399 | 0.1327 | 0.1518 | 3.46 | 1.59 | 1.43 |
| 900 | 10²⁰ | 0.6981 | 0.1163 | 0.08951 | 0.04096 | 0.1037 | 0.1179 | 3.94 | 1.66 | 1.45 |

### The polymorph's means

Each ordering counts by the share that it stands for at 300 K, among those that have the value.

| Ordering | Share | Holes' mass | Electrons' mass |
| --- | --- | --- | --- |
| F1-1 | 0.370 | 24.9 | 0.745 |
| F1-149 | 0.363 | 61.9 | 1.38 |
| Mean | 0.732 | none | 1.06 |

#### Limits

A mass's error bar is its largest change when a tenth of the k-points is left out of the fit. That covers the sampling alone, and not the functional or the model. Two of the holes' bands meet within 0.1 eV of the edge. The series rounds such a crossing, which can move the mass by more than its error bar. No Boltzmann mobility of F1-1 is given for holes. The holes' conductivity mass is over 3 electron masses, so they would go only about an atomic spacing between collisions, and band transport doesn't describe them. No Boltzmann mobility of F1-1 is given for electrons. It would need the static permittivity and the elastic constants of this cell from DFT. Whether the crystal can be doped is a question for its defects.

